# Simulated properties of Mn3VSb3O13, polymorph F3 (part 1 of 2)

The nominal charges in Mn3VSb3O13 are Mn +2, V +5, Sb +5 and O -2. A structure search gave the polymorphs and their orderings their names. “The learned potential” is the interatomic potential of that search. PET-MAD and PET-OMat are open learned potentials, and are named wherever they're used. Our DFT code, like VASP, is a plane-wave DFT code. These logs supplement a report on the compound, whose other calculations supply the inputs that aren't derived here.

F3-1, one ordering of polymorph F3, as relaxed in r²SCAN+rVV10 with no U, in fractional coordinates:
P1; a 4.913, b 5.240, c 9.427, α 79.8, β 78.3, γ 87.5
Mn 0.004 0.041 0.452
Mn 0.109 0.604 0.259
Mn 0.884 0.408 0.823
V 0.637 0.300 0.198
Sb 0.782 0.873 0.033
Sb 0.469 0.505 0.542
Sb 0.415 0.946 0.737
O 0.620 0.220 0.009
O 0.465 0.665 0.149
O 0.672 0.769 0.858
O 0.654 0.267 0.689
O 0.313 0.226 0.293
O 0.765 0.406 0.379
O 0.231 0.184 0.591
O 0.223 0.630 0.721
O 0.860 0.987 0.215
O 0.122 0.044 0.894
O 0.970 0.540 0.090
O 0.668 0.817 0.563
O 0.213 0.690 0.426
Mn has 5 O at 1.85–2.28 Å (uncounted ones from 2.32); V has 6 O at 1.68–2.10 Å; Sb has 6 O at 1.95–2.05 Å.
By those neighbours, the Mn polyhedra share corners and edges with one another and form isolated groups and chains; no two V share an anion; the Sb polyhedra share corners and edges with one another and form sheets. All the bonds between cations and anions together form a three-dimensional network.

A calculation below may use another cell or other axes, or relax the structure again.

## Magnetism of Mn3VSb3O13, polymorph F3

The report has this polymorph's magnetic study, which fixed its Hubbard U as follows.

Our DFT code, linear response in r²SCAN+U, polymorph F3, in a first state, with U in = Mn 4.0 eV, V 4.0 eV, cell repeated 2×2×1
Crystal: 80 atoms, lattice volume = 935.318 Å³
V (atom 13 and its equivalents): n₀ = 3.1114, χ₀ = -0.3930 eV⁻¹, χ = -0.1277 eV⁻¹, U = 5.277 eV
Mn (atom 14 and its equivalents): n₀ = 5.1643, χ₀ = -0.0527 eV⁻¹, χ = -0.0424 eV⁻¹, U = 4.560 eV
Mn (atom 15 and its equivalents): n₀ = 4.9703, χ₀ = -0.1785 eV⁻¹, χ = -0.0912 eV⁻¹, U = 5.352 eV
Mn (atom 16 and its equivalents): n₀ = 5.1719, χ₀ = -0.0447 eV⁻¹, χ = -0.0382 eV⁻¹, U = 3.812 eV

Our DFT code, linear response in r²SCAN+U, polymorph F3, in the lowest state of that study, with U in = Mn 4.57 eV, V 5.28 eV, cell repeated 2×2×1
Crystal: 80 atoms, lattice volume = 935.318 Å³
V (atom 13 and its equivalents): n₀ = 3.0682, χ₀ = -0.3805 eV⁻¹, χ = -0.1265 eV⁻¹, U = 5.272 eV
Mn (atom 14 and its equivalents): n₀ = 5.1589, χ₀ = -0.0485 eV⁻¹, χ = -0.0398 eV⁻¹, U = 4.419 eV
Mn (atom 15 and its equivalents): n₀ = 4.9597, χ₀ = -0.1724 eV⁻¹, χ = -0.0896 eV⁻¹, U = 5.360 eV
Mn (atom 16 and its equivalents): n₀ = 5.1656, χ₀ = -0.0414 eV⁻¹, χ = -0.0359 eV⁻¹, U = 3.677 eV

U by element, polymorph F3. The U used comes from the state before the last search, as the mean over that element's sites, and the last column is how far it moves when recalculated in that search's lowest state
element  U used (eV)  from             change (eV)
Mn       4.57         linear response  -0.08
V        5.28         linear response  -0.01

## The Hubbard U of Mn3VSb3O13, polymorph F3

Semilocal functionals spread the electrons of a partly filled d or f shell too far, because each electron partly repels itself. DFT+U adds a penalty on fractional occupations of that shell, and its strength U has to come from somewhere. Here it is calculated in two ways, in VASP 6.6.1 with r²SCAN.

The structure is state F3-1 of polymorph F3. These are its lattice vectors in Å, and its atoms with their fractional coordinates:

```
   4.9125   -0.0213    0.0044
   0.2544    5.2337    0.0051
   1.9156    1.5657    9.0961
1 O 0.6195 0.2198 0.0093
2 O 0.4648 0.6648 0.1492
3 O 0.6720 0.7685 0.8580
4 O 0.6543 0.2665 0.6890
5 O 0.3135 0.2263 0.2925
6 O 0.7650 0.4062 0.3790
7 O 0.2312 0.1841 0.5907
8 O 0.2228 0.6297 0.7205
9 O 0.8600 0.9867 0.2146
10 O 0.1219 0.0440 0.8941
11 O 0.9697 0.5398 0.0904
12 O 0.6678 0.8173 0.5627
13 O 0.2134 0.6900 0.4264
14 V 0.6370 0.3005 0.1980
15 Mn 0.0043 0.0413 0.4521
16 Mn 0.1094 0.6037 0.2593
17 Mn 0.8835 0.4083 0.8228
18 Sb 0.7824 0.8725 0.0330
19 Sb 0.4689 0.5054 0.5424
20 Sb 0.4148 0.9460 0.7372
```

### The U that matches a hybrid functional

A hybrid functional removes part of the same self-interaction error as a U does, with no parameter for each element. So one way to fix U is to ask at which value r²SCAN+U leaves the same moment on the open shell as HSE06 does. That moment measures how far the shell's electrons are shared with its neighbours. All these runs have the cell of 20 atoms, a 3×3×2 k-mesh and a cutoff of 500 eV, so that they can be compared directly. The U has Dudarev's form, in which it stands for U − J, and is the same on every open shell. Every run starts from the orbitals at U = 4 eV, directly or through its neighbours in U, and is restarted if it doesn't settle, sometimes from free atoms. The inputs shown are excerpts, and the cycles shown are the last start's last. HSE06 has PRECFOCK = Fast. In the tables of moments, ion 14 is V, ion 15 is Mn, ion 16 is Mn, ion 17 is Mn.

#### r²SCAN+U at U = 0 eV

```
DAV:  13    -0.257747182286E+03    0.22070E-04   -0.21094E-04  6600   0.283E-01    0.294E-02
DAV:  14    -0.257747178525E+03    0.37610E-05   -0.27557E-05  3648   0.122E-01
   1 F= -.25774718E+03 E0= -.25774718E+03  d E =-.119652E-27  mag=    13.0000

 magnetization (x)
# of ion       s       p       d       f       tot
   14       -0.002  -0.002  -0.771   0.001  -0.774
   15        0.019   0.021   4.320   0.001   4.360
   16        0.022   0.020   3.599   0.000   3.641
   17        0.020   0.023   4.338   0.000   4.381
```

| Spin | Highest filled level (eV) | Lowest empty level (eV) |
| --- | --- | --- |
| 1 | 5.8890 | 6.7836 |
| 2 | 5.7982 | 6.8641 |

The gap is 6.7836 − (5.8890) = 0.8946 eV.

#### r²SCAN+U at U = 2 eV

```
DAV:  11    -0.254331782310E+03   -0.13458E-03   -0.10838E-03  8072   0.752E-01    0.435E-02
DAV:  12    -0.254331787852E+03   -0.55428E-05   -0.15564E-04  5832   0.374E-01
   1 F= -.25433179E+03 E0= -.25433179E+03  d E =-.122137E-13  mag=    13.0000

 magnetization (x)
# of ion       s       p       d       f       tot
   14       -0.002  -0.003  -0.839   0.000  -0.843
   15        0.019   0.021   4.398   0.001   4.439
   16        0.022   0.021   3.681   0.000   3.724
   17        0.020   0.023   4.409   0.000   4.452
```

| Spin | Highest filled level (eV) | Lowest empty level (eV) |
| --- | --- | --- |
| 1 | 5.5004 | 6.8090 |
| 2 | 5.0217 | 6.9060 |

The gap is 6.8090 − (5.5004) = 1.3086 eV.

#### r²SCAN+U at U = 4 eV

```
ENCUT = 500
LASPH = True
LMAXMIX = 6
EDIFF = 1.9999999999999998e-05
ISMEAR = 0
SIGMA = 0.03
ISPIN = 2
LDAU = True
LDAUTYPE = 2
LDAUL = -1 2 2 -1
LDAUU = 0 4 4 0
LDAUJ = 0 0 0 0
METAGGA = R2SCAN
ISTART = 0
ICHARG = 2
```

```
DAV:  22    -0.251161300675E+03   -0.23465E-04   -0.10435E-04  4168   0.128E-01    0.163E-02
DAV:  23    -0.251161314509E+03   -0.13835E-04   -0.71364E-05  4264   0.111E-01
   1 F= -.25116131E+03 E0= -.25116131E+03  d E =-.326179E-11  mag=    12.9999

 magnetization (x)
# of ion       s       p       d       f       tot
   14       -0.002  -0.003  -0.883   0.000  -0.888
   15        0.019   0.021   4.458   0.001   4.498
   16        0.022   0.021   3.750   0.000   3.794
   17        0.019   0.023   4.464   0.001   4.507
```

| Spin | Highest filled level (eV) | Lowest empty level (eV) |
| --- | --- | --- |
| 1 | 5.1252 | 6.8228 |
| 2 | 4.4228 | 6.9479 |

The gap is 6.8228 − (5.1252) = 1.6976 eV.

#### r²SCAN+U at U = 6 eV

```
DAV:   9    -0.248195018167E+03   -0.15049E-03   -0.80112E-04  8288   0.553E-01    0.352E-02
DAV:  10    -0.248195027001E+03   -0.88340E-05   -0.16307E-04  6616   0.223E-01
   1 F= -.24819503E+03 E0= -.24819503E+03  d E =-.774525E-16  mag=    13.0000

 magnetization (x)
# of ion       s       p       d       f       tot
   14       -0.003  -0.003  -0.916   0.000  -0.922
   15        0.019   0.021   4.505   0.001   4.545
   16        0.022   0.022   3.808   0.001   3.853
   17        0.019   0.023   4.509   0.001   4.551
```

| Spin | Highest filled level (eV) | Lowest empty level (eV) |
| --- | --- | --- |
| 1 | 4.8146 | 6.8565 |
| 2 | 4.2355 | 6.9881 |

The gap is 6.8565 − (4.8146) = 2.0419 eV.

#### r²SCAN+U at U = 8 eV

```
DAV:  10    -0.245406773630E+03   -0.37791E-04   -0.29088E-04  7560   0.249E-01    0.216E-02
DAV:  11    -0.245406775510E+03   -0.18795E-05   -0.38390E-05  4200   0.128E-01
   1 F= -.24540678E+03 E0= -.24540678E+03  d E =-.584145E-11  mag=    13.0000

 magnetization (x)
# of ion       s       p       d       f       tot
   14       -0.003  -0.004  -0.943   0.000  -0.949
   15        0.019   0.021   4.543   0.001   4.584
   16        0.023   0.023   3.856   0.001   3.902
   17        0.019   0.022   4.546   0.001   4.588
```

| Spin | Highest filled level (eV) | Lowest empty level (eV) |
| --- | --- | --- |
| 1 | 4.5586 | 6.8890 |
| 2 | 4.2001 | 7.0231 |

The gap is 6.8890 − (4.5586) = 2.3304 eV.

#### r²SCAN+U at U = 10 eV

```
DAV:  10    -0.242778215259E+03   -0.29212E-04   -0.26392E-04  7760   0.237E-01    0.198E-02
DAV:  11    -0.242778225094E+03   -0.98350E-05   -0.39002E-05  4296   0.150E-01
   1 F= -.24277823E+03 E0= -.24277823E+03  d E =-.144017E-55  mag=    13.0000

 magnetization (x)
# of ion       s       p       d       f       tot
   14       -0.003  -0.004  -0.966   0.000  -0.972
   15        0.019   0.021   4.576   0.001   4.617
   16        0.023   0.023   3.892   0.001   3.939
   17        0.019   0.022   4.578   0.001   4.620
```

| Spin | Highest filled level (eV) | Lowest empty level (eV) |
| --- | --- | --- |
| 1 | 4.3613 | 6.9147 |
| 2 | 4.1998 | 7.0556 |

The gap is 6.9147 − (4.3613) = 2.5534 eV.

#### HSE06

```
ENCUT = 500
LASPH = True
LMAXMIX = 6
EDIFF = 7.999999999999999e-05
ISMEAR = 0
SIGMA = 0.03
ISPIN = 2
GGA = PE
LHFCALC = True
HFSCREEN = 0.20787
PRECFOCK = Fast
ISTART = 1
ICHARG = 0
```

```
DAV:   6    -0.195749836077E+03   -0.21560E-03   -0.20897E-03  7648   0.628E-01    0.241E-01
DAV:   7    -0.195749858596E+03   -0.22519E-04   -0.60791E-04  6088   0.349E-01
   1 F= -.19574986E+03 E0= -.19574986E+03  d E =-.234757E-98  mag=    13.0000

 magnetization (x)
# of ion       s       p       d       f       tot
   14       -0.001  -0.002  -0.844   0.001  -0.847
   15        0.015   0.020   4.402   0.001   4.437
   16        0.020   0.020   3.644   0.000   3.684
   17        0.015   0.021   4.407   0.000   4.444
```

| Spin | Highest filled level (eV) | Lowest empty level (eV) |
| --- | --- | --- |
| 1 | 4.8098 | 7.0209 |
| 2 | 4.2074 | 7.1115 |

The gap is 7.0209 − (4.8098) = 2.2111 eV.

#### Matching

The gap matches HSE06's at U = 6 + 2 × (2.2111 − 2.0419) / (2.3304 − 2.0419) = 7.17 eV. Between those runs, 0.1 eV of gap is worth 0.69 eV of U.

The gap reaches half of HSE06's at U = 0 + 2 × (1.1056 − 0.8946) / (1.3086 − 0.8946) = 1.02 eV. No shell that gets a U is given a lower one, so that the crystal stays clearly an insulator, as it is in HSE06.

V's mean moment is 0.8440 μB in HSE06, and 0.8390 and 0.8830 at U = 2 and 4 eV. So U = 2 + 2 × (0.8440 − 0.8390) / (0.8830 − 0.8390) = 2.23 eV. The moment changes by 0.0220 μB per eV there, so its last printed digit is worth 0.05 eV. In quadrature these give ± 0.05 eV, which is numerical only.

Mn's mean moment is 4.1510 μB in HSE06, and 4.0857 and 4.1627 at U = 0 and 2 eV. So U = 0 + 2 × (4.1510 − 4.0857) / (4.1627 − 4.0857) = 1.70 eV. Atom by atom the same working gives 2.13, 1.10, 1.94, and those that match have a standard deviation of 0.45 eV. The moment changes by 0.0385 μB per eV there, so its last printed digit is worth 0.03 eV. In quadrature these give ± 0.45 eV, which is numerical only.

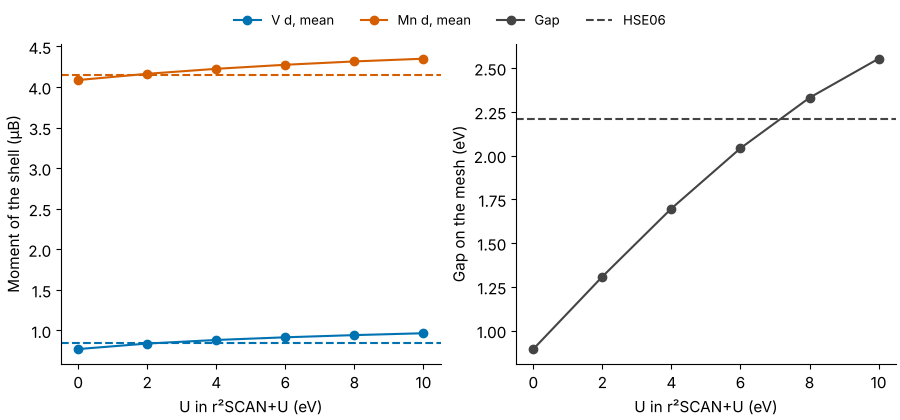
The open shell's moment (left) and the gap (right) in r²SCAN+U against U. The dashed lines are HSE06's values on the same cell and k-mesh.

### Linear response

The exact energy is straight between whole numbers of electrons, and a semilocal functional's is curved. DFT+U assumes that the same should hold for one shell. Linear response measures that curvature. The levels of one atom's shell are lowered by a small amount α, and the shell's electrons N are counted. With the density held the answer is χ₀ = dN/dα, which comes from the orbitals mixing anew, and in a metal also from their refilling. Once the density is self-consistent it is χ, which the electrons' repulsion has made smaller. Then U = 1/χ − 1/χ₀. In VASP the shift is LDAUTYPE = 3, whose LDAUU and LDAUJ lower the two spins' levels. It can't be joined with a U, so the state that answers is plain r²SCAN's. A meta-GGA's potential depends on the kinetic-energy density too, so that is held along with the density. The occupation matrices are held with them, which is why the bare count is read from the table of charges. Only the shifted atom's own answer is inverted, and not the matrix over all sites.

#### V (atom 14), in a cell of 20 atoms

The cell is the primitive one, which puts the shifted atom's nearest image 4.91 Å away, and the k-mesh is 4×3×2. The shifted atom is made a species of its own, so these outputs number the ions anew, with it as ion 1.

The main lines of the ground state's input and its cycles, both from its last start if it needed several, the shell's occupation matrix for each spin, and the charges and moments:

```
ENCUT = 500
LASPH = True
LMAXMIX = 6
EDIFF = 4e-07
ISMEAR = 0
SIGMA = 0.03
ISPIN = 2
METAGGA = R2SCAN
LDAU = True
LDAUTYPE = 3
LDAUL = 2 -1 -1 -1
LDAUU = 0 0 0 0
LDAUJ = 0 0 0 0
ISTART = 0
ICHARG = 2
```

```
       N       E                     dE             d eps       ncg     rms          rms(c)
DAV:   1     0.466563709464E+04    0.46656E+04   -0.58073E+04 11872   0.126E+04
DAV:   2     0.151716176137E+04   -0.31485E+04   -0.28587E+04 11660   0.251E+03
DAV:   3     0.157202945368E+03   -0.13600E+04   -0.12690E+04 12348   0.913E+02
DAV:   4    -0.217855851148E+03   -0.37506E+03   -0.34970E+03 12876   0.602E+02
DAV:   5    -0.307662043091E+03   -0.89806E+02   -0.86073E+02 12312   0.410E+02
DAV:   6    -0.340682194414E+03   -0.33020E+02   -0.31711E+02 12992   0.198E+02    0.626E+01
DAV:   7    -0.256309156589E+03    0.84373E+02   -0.13425E+02 12064   0.197E+02    0.358E+01
DAV:   8    -0.256297238953E+03    0.11918E-01   -0.70133E+01 12992   0.107E+02    0.271E+01
DAV:   9    -0.256735814386E+03   -0.43858E+00   -0.23714E+01 12976   0.640E+01    0.243E+01
DAV:  10    -0.257259271065E+03   -0.52346E+00   -0.89790E+00 12976   0.511E+01    0.155E+01
DAV:  11    -0.257646661104E+03   -0.38739E+00   -0.36808E+00 12576   0.347E+01    0.760E+00
DAV:  12    -0.257819218264E+03   -0.17256E+00   -0.12546E+00 12544   0.175E+01    0.347E+00
DAV:  13    -0.257738414373E+03    0.80804E-01   -0.48549E-01 12960   0.131E+01    0.140E+00
DAV:  14    -0.257744189732E+03   -0.57754E-02   -0.13477E-01 12392   0.661E+00    0.757E-01
DAV:  15    -0.257747876041E+03   -0.36863E-02   -0.64003E-02 12968   0.325E+00    0.476E-01
DAV:  16    -0.257747971333E+03   -0.95293E-04   -0.15956E-02 12752   0.195E+00    0.271E-01
DAV:  17    -0.257747907969E+03    0.63364E-04   -0.59087E-03 12880   0.121E+00    0.120E-01
DAV:  18    -0.257748088174E+03   -0.18020E-03   -0.21322E-03 12976   0.530E-01    0.657E-02
DAV:  19    -0.257748094591E+03   -0.64173E-05   -0.70205E-04 12760   0.469E-01    0.257E-02
DAV:  20    -0.257748108976E+03   -0.14384E-04   -0.22507E-04 12992   0.159E-01    0.172E-02
DAV:  21    -0.257748123275E+03   -0.14299E-04   -0.80726E-05 11672   0.862E-02    0.779E-03
DAV:  22    -0.257748127650E+03   -0.43749E-05   -0.31621E-05  8904   0.562E-02    0.377E-03
DAV:  23    -0.257748130968E+03   -0.33180E-05   -0.13251E-05  8192   0.343E-02    0.239E-03
DAV:  24    -0.257748131721E+03   -0.75289E-06   -0.54416E-06  7112   0.252E-02    0.152E-03
DAV:  25    -0.257748132514E+03   -0.79350E-06   -0.23881E-06  6552   0.194E-02    0.966E-04
DAV:  26    -0.257748132683E+03   -0.16938E-06   -0.10208E-06  6008   0.162E-02
   1 F= -.25774813E+03 E0= -.25774813E+03  d E =-.128791E-21  mag=    13.0000
```

```
spin component  1
  0.1801 -0.0178  0.0299 -0.0061  0.0285
 -0.0178  0.1249  0.0414  0.0397  0.0268
  0.0299  0.0414  0.1591  0.0017 -0.0245
 -0.0061  0.0397  0.0017  0.1854 -0.0689
  0.0285  0.0268 -0.0245 -0.0689  0.1746
spin component  2
  0.2260  0.1086 -0.0666 -0.0868 -0.0625
  0.1086  0.4341 -0.1580 -0.1488 -0.2212
 -0.0666 -0.1580  0.2908  0.1092  0.1264
 -0.0868 -0.1488  0.1092  0.3083  0.0688
 -0.0625 -0.2212  0.1264  0.0688  0.3406
```

```
 total charge
# of ion       s       p       d       f       tot
    1        2.089   6.110   2.397   0.041  10.636

 magnetization (x)
# of ion       s       p       d       f       tot
    1       -0.002  -0.002  -0.771   0.001  -0.774
```

The two traces add to 0.8241 + 1.5998 = 2.4239 d electrons. The table of charges is a slightly different projection, and has 2.397. A run with the density held has this input, and a self-consistent one ICHARG = 1 in place of 11:

```
ENCUT = 500
LASPH = True
LMAXMIX = 6
EDIFF = 4e-07
ISMEAR = 0
SIGMA = 0.03
ISPIN = 2
METAGGA = R2SCAN
LDAU = True
LDAUTYPE = 3
LDAUL = 2 -1 -1 -1
LDAUU = 0.2 0.0 0.0 0.0
LDAUJ = 0.2 0.0 0.0 0.0
ISTART = 1
ICHARG = 11
```

With the density held, and LDAUU = 0 and LDAUJ = 0, which should give back the ground state:

```
DAV:   5    -0.257748132643E+03   -0.13119E-07   -0.13110E-07  5144   0.799E-03
DAV:   6    -0.257748132654E+03   -0.11460E-07   -0.11682E-07  4976   0.772E-03
   1 F= -.25774813E+03 E0= -.25774813E+03  d E =-.114234E-46  mag=    13.0000

 total charge
# of ion       s       p       d       f       tot
    1        2.089   6.110   2.397   0.041  10.636

 magnetization (x)
# of ion       s       p       d       f       tot
    1       -0.002  -0.002  -0.771   0.001  -0.774
```

With the density held, and LDAUU = 0.2 and LDAUJ = 0.2:

```
DAV:   5    -0.258239662065E+03   -0.25291E-06   -0.25265E-06  5600   0.232E-02
DAV:   6    -0.258239662189E+03   -0.12376E-06   -0.12379E-06  5528   0.190E-02
   1 F= -.25823966E+03 E0= -.25823966E+03  d E =-.807182E-48  mag=    13.0000

 total charge
# of ion       s       p       d       f       tot
    1        2.088   6.110   2.464   0.041  10.703

 magnetization (x)
# of ion       s       p       d       f       tot
    1       -0.002  -0.002  -0.771   0.001  -0.774
```

With the density held, and LDAUU = -0.2 and LDAUJ = -0.2:

```
DAV:   5    -0.257269939267E+03   -0.25833E-06   -0.25839E-06  5600   0.238E-02
DAV:   6    -0.257269939390E+03   -0.12327E-06   -0.12322E-06  5488   0.186E-02
   1 F= -.25726994E+03 E0= -.25726994E+03  d E =-.322258E-38  mag=    13.0000

 total charge
# of ion       s       p       d       f       tot
    1        2.089   6.110   2.332   0.041  10.572

 magnetization (x)
# of ion       s       p       d       f       tot
    1       -0.002  -0.002  -0.770   0.001  -0.773
```

Self-consistent, with LDAUU = 0.2 and LDAUJ = 0.2:

```
DAV:   9    -0.258234537578E+03   -0.50082E-06   -0.71811E-07  5760   0.176E-02    0.413E-03
DAV:  10    -0.258234537783E+03   -0.20541E-06   -0.50166E-07  5504   0.142E-02
   1 F= -.25823454E+03 E0= -.25823454E+03  d E =-.423803E-39  mag=    13.0000

spin component  1
  0.1819 -0.0180  0.0302 -0.0059  0.0285
 -0.0180  0.1264  0.0416  0.0400  0.0274
  0.0302  0.0416  0.1607  0.0017 -0.0249
 -0.0059  0.0400  0.0017  0.1869 -0.0693
  0.0285  0.0274 -0.0249 -0.0693  0.1765
spin component  2
  0.2277  0.1086 -0.0667 -0.0868 -0.0625
  0.1086  0.4357 -0.1579 -0.1487 -0.2212
 -0.0667 -0.1579  0.2925  0.1091  0.1264
 -0.0868 -0.1487  0.1091  0.3099  0.0685
 -0.0625 -0.2212  0.1264  0.0685  0.3422
```

The traces are 0.8324 + 1.6080 = 2.4404.

Self-consistent, with LDAUU = -0.2 and LDAUJ = -0.2:

```
DAV:   9    -0.257265026513E+03    0.91370E-06   -0.75241E-07  5632   0.200E-02    0.497E-03
DAV:  10    -0.257265026159E+03    0.35413E-06   -0.49490E-07  5520   0.140E-02
   1 F= -.25726503E+03 E0= -.25726503E+03  d E =-.262221E-36  mag=    13.0000

spin component  1
  0.1782 -0.0176  0.0295 -0.0062  0.0285
 -0.0176  0.1234  0.0411  0.0394  0.0262
  0.0295  0.0411  0.1575  0.0018 -0.0242
 -0.0062  0.0394  0.0018  0.1839 -0.0686
  0.0285  0.0262 -0.0242 -0.0686  0.1727
spin component  2
  0.2242  0.1086 -0.0666 -0.0868 -0.0625
  0.1086  0.4326 -0.1581 -0.1489 -0.2212
 -0.0666 -0.1581  0.2890  0.1093  0.1264
 -0.0868 -0.1489  0.1093  0.3067  0.0690
 -0.0625 -0.2212  0.1264  0.0690  0.3391
```

The traces are 0.8157 + 1.5916 = 2.4073.

With the density held, and LDAUU = 0.1 and LDAUJ = 0.1:

```
DAV:   5    -0.257992195556E+03   -0.10827E-06   -0.10815E-06  5480   0.195E-02
DAV:   6    -0.257992195615E+03   -0.59175E-07   -0.59115E-07  4976   0.135E-02
   1 F= -.25799220E+03 E0= -.25799220E+03  d E =-.310166E-47  mag=    13.0000

 total charge
# of ion       s       p       d       f       tot
    1        2.088   6.110   2.430   0.041  10.669

 magnetization (x)
# of ion       s       p       d       f       tot
    1       -0.002  -0.002  -0.771   0.001  -0.774
```

With the density held, and LDAUU = -0.1 and LDAUJ = -0.1:

```
DAV:   5    -0.257507401766E+03   -0.10456E-06   -0.10431E-06  5376   0.195E-02
DAV:   6    -0.257507401826E+03   -0.59168E-07   -0.59235E-07  4984   0.136E-02
   1 F= -.25750740E+03 E0= -.25750740E+03  d E =-.379048E-46  mag=    13.0000

 total charge
# of ion       s       p       d       f       tot
    1        2.089   6.110   2.364   0.041  10.604

 magnetization (x)
# of ion       s       p       d       f       tot
    1       -0.002  -0.002  -0.771   0.001  -0.774
```

Self-consistent, with LDAUU = 0.1 and LDAUJ = 0.1:

```
DAV:   9    -0.257990922360E+03   -0.14795E-06   -0.23496E-07  5256   0.124E-02    0.242E-03
DAV:  10    -0.257990922445E+03   -0.85718E-07   -0.21825E-07  4952   0.831E-03
   1 F= -.25799092E+03 E0= -.25799092E+03  d E =-.184968E-38  mag=    13.0000

spin component  1
  0.1810 -0.0179  0.0300 -0.0060  0.0285
 -0.0179  0.1256  0.0415  0.0398  0.0271
  0.0300  0.0415  0.1599  0.0017 -0.0247
 -0.0060  0.0398  0.0017  0.1861 -0.0691
  0.0285  0.0271 -0.0247 -0.0691  0.1756
spin component  2
  0.2268  0.1086 -0.0667 -0.0868 -0.0625
  0.1086  0.4349 -0.1580 -0.1488 -0.2212
 -0.0667 -0.1580  0.2917  0.1091  0.1264
 -0.0868 -0.1488  0.1091  0.3091  0.0687
 -0.0625 -0.2212  0.1264  0.0687  0.3414
```

The traces are 0.8282 + 1.6039 = 2.4321.

Self-consistent, with LDAUU = -0.1 and LDAUJ = -0.1:

```
DAV:   9    -0.257506167869E+03    0.20351E-06   -0.31948E-07  5200   0.144E-02    0.260E-03
DAV:  10    -0.257506167794E+03    0.74997E-07   -0.27414E-07  4976   0.100E-02
   1 F= -.25750617E+03 E0= -.25750617E+03  d E =-.471591E-37  mag=    13.0000

spin component  1
  0.1791 -0.0177  0.0297 -0.0061  0.0285
 -0.0177  0.1242  0.0413  0.0395  0.0265
  0.0297  0.0413  0.1583  0.0018 -0.0244
 -0.0061  0.0395  0.0018  0.1846 -0.0688
  0.0285  0.0265 -0.0244 -0.0688  0.1737
spin component  2
  0.2251  0.1086 -0.0666 -0.0868 -0.0625
  0.1086  0.4334 -0.1580 -0.1489 -0.2212
 -0.0666 -0.1580  0.2899  0.1093  0.1264
 -0.0868 -0.1489  0.1093  0.3075  0.0689
 -0.0625 -0.2212  0.1264  0.0689  0.3398
```

The traces are 0.8199 + 1.5957 = 2.4156.

With the density held, and LDAUU = 0.2 and LDAUJ = -0.2:

```
DAV:   5    -0.257599706155E+03   -0.25741E-06   -0.25735E-06  5600   0.234E-02
DAV:   6    -0.257599706279E+03   -0.12395E-06   -0.12401E-06  5488   0.188E-02
   1 F= -.25759971E+03 E0= -.25759971E+03  d E =-.322258E-38  mag=    13.0000

 total charge
# of ion       s       p       d       f       tot
    1        2.089   6.110   2.398   0.041  10.637

 magnetization (x)
# of ion       s       p       d       f       tot
    1       -0.002  -0.002  -0.704   0.000  -0.708
```

With the density held, and LDAUU = -0.2 and LDAUJ = 0.2:

```
DAV:   5    -0.257909895177E+03   -0.25383E-06   -0.25368E-06  5600   0.237E-02
DAV:   6    -0.257909895300E+03   -0.12308E-06   -0.12300E-06  5528   0.188E-02
   1 F= -.25790990E+03 E0= -.25790990E+03  d E =-.403881E-45  mag=    13.0000

 total charge
# of ion       s       p       d       f       tot
    1        2.089   6.110   2.398   0.041  10.638

 magnetization (x)
# of ion       s       p       d       f       tot
    1       -0.002  -0.002  -0.837   0.001  -0.839
```

Self-consistent, with LDAUU = 0.2 and LDAUJ = -0.2:

```
DAV:   9    -0.257603739514E+03    0.29035E-07   -0.17508E-06  7808   0.218E-02    0.245E-03
DAV:  10    -0.257603739597E+03   -0.83131E-07   -0.33898E-07  5696   0.106E-02
   1 F= -.25760374E+03 E0= -.25760374E+03  d E =-.104887E-19  mag=    13.0000

spin component  1
  0.1920 -0.0201  0.0308 -0.0042  0.0274
 -0.0201  0.1341  0.0420  0.0413  0.0313
  0.0308  0.0420  0.1702 -0.0002 -0.0281
 -0.0042  0.0413 -0.0002  0.1948 -0.0705
  0.0274  0.0313 -0.0281 -0.0705  0.1875
spin component  2
  0.2146  0.1087 -0.0649 -0.0873 -0.0615
  0.1087  0.4250 -0.1578 -0.1494 -0.2219
 -0.0649 -0.1578  0.2788  0.1115  0.1276
 -0.0873 -0.1494  0.1115  0.2982  0.0700
 -0.0615 -0.2219  0.1276  0.0700  0.3297
```

The traces are 0.8786 + 1.5463 = 2.4249.

Self-consistent, with LDAUU = -0.2 and LDAUJ = 0.2:

```
DAV:   9    -0.257913758197E+03   -0.40582E-06   -0.15105E-06  7520   0.200E-02    0.176E-03
DAV:  10    -0.257913758125E+03    0.71512E-07   -0.32792E-07  5728   0.962E-03
   1 F= -.25791376E+03 E0= -.25791376E+03  d E =-.148320E-35  mag=    13.0000

spin component  1
  0.1687 -0.0157  0.0289 -0.0076  0.0291
 -0.0157  0.1163  0.0405  0.0382  0.0228
  0.0289  0.0405  0.1486  0.0034 -0.0214
 -0.0076  0.0382  0.0034  0.1761 -0.0672
  0.0291  0.0228 -0.0214 -0.0672  0.1626
spin component  2
  0.2371  0.1079 -0.0680 -0.0858 -0.0631
  0.1079  0.4427 -0.1576 -0.1481 -0.2197
 -0.0680 -0.1576  0.3025  0.1065  0.1245
 -0.0858 -0.1481  0.1065  0.3185  0.0677
 -0.0631 -0.2197  0.1245  0.0677  0.3513
```

The traces are 0.7723 + 1.6521 = 2.4244.

For shifts of ±0.2 eV, χ₀ = (2.464 − 2.332) / 0.4 = 0.33000 and χ = (2.4404 − 2.4073) / 0.4 = 0.08275 electrons per eV. So U = 1/χ − 1/χ₀ = 12.08 − 3.03 = 9.05 eV, which the rounding of the printed numbers leaves uncertain by 0.05.

The energy falls by Nα + χα²/2, so the last cycles' energies give the same quantities by another road: χ₀ = (2 × (-257.7481327) − (-258.2396622) − (-257.2699394)) / 0.2² = 0.33341, and χ = (2 × (-257.7481327) − (-258.2345378) − (-257.2650262)) / 0.2² = 0.08246. From these U = 9.13 eV.

For shifts of ±0.1 eV, χ₀ = (2.430 − 2.364) / 0.2 = 0.33000 and χ = (2.4321 − 2.4156) / 0.2 = 0.08250 electrons per eV. So U = 1/χ − 1/χ₀ = 12.12 − 3.03 = 9.09 eV, which the rounding of the printed numbers leaves uncertain by 0.10.

The energy falls by Nα + χα²/2, so the last cycles' energies give the same quantities by another road: χ₀ = (2 × (-257.7481327) − (-257.9921956) − (-257.5074018)) / 0.1² = 0.33321, and χ = (2 × (-257.7481327) − (-257.9909224) − (-257.5061678)) / 0.1² = 0.08249. From these U = 9.12 eV.

For Hund's J the two spins are counted apart. With the density held they are half the sum and half the difference of the charge and the moment.

| Run | Lowering of ↑ (eV) | Of ↓ (eV) | ↑ electrons | ↓ electrons |
| --- | --- | --- | --- | --- |
| bare | 0.2 | 0.2 | 0.8465 | 1.6175 |
| bare | -0.2 | -0.2 | 0.7810 | 1.5510 |
| bare | 0.2 | -0.2 | 0.8470 | 1.5510 |
| bare | -0.2 | 0.2 | 0.7805 | 1.6175 |
| screened | 0.2 | 0.2 | 0.8324 | 1.6080 |
| screened | -0.2 | -0.2 | 0.8157 | 1.5916 |
| screened | 0.2 | -0.2 | 0.8786 | 1.5463 |
| screened | -0.2 | 0.2 | 0.7723 | 1.6521 |

Half the sum of the two kinds of shift's slopes is the answer to ↑ alone, and half their difference that to ↓ alone. With a row for each spin that answers and a column for each that is shifted, χ₀ = [[0.1650, -0.0012], [0.0000, 0.1662]] and χ = [[0.1538, -0.1120], [-0.1117, 0.1528]]. Then f = χ⁻¹ − χ₀⁻¹ = [[7.86, 10.16], [10.19, 8.00]] eV, and J = (f↑↓ + f↓↑ − f↑↑ − f↓↓) / 4 = 1.12 eV. With no numerical error f↑↓ and f↓↑ would be equal. That formula weighs the two spins equally. Under opposite shifts they really change by a = 0.2658 and b = -0.2645 per eV, and with those weights J = −((f↑↑ − f↓↑)a + (f↑↓ − f↓↓)b) / (2(a − b)) = 1.12 eV. The latter is the one quoted, and moving the printed numbers at random by their rounding moves it by 0.009 eV.

#### Mn (atom 17), in a cell of 20 atoms

The cell is the primitive one, which puts the shifted atom's nearest image 4.91 Å away, and the k-mesh is 4×3×2. The shifted atom is made a species of its own, so these outputs number the ions anew, with it as ion 1. Of the other Mn, ion 19 lies 4.21 Å from it, ion 20 lies 4.76 Å from it.

The main lines of the ground state's input and its cycles, both from its last start if it needed several, the shell's occupation matrix for each spin, and the charges and moments:

```
ENCUT = 500
LASPH = True
LMAXMIX = 6
EDIFF = 4e-07
ISMEAR = 0
SIGMA = 0.03
ISPIN = 2
METAGGA = R2SCAN
LDAU = True
LDAUTYPE = 3
LDAUL = 2 -1 -1 -1 2
LDAUU = 0 0 0 0 0
LDAUJ = 0 0 0 0 0
ISTART = 0
ICHARG = 2
```

```
       N       E                     dE             d eps       ncg     rms          rms(c)
DAV:   1     0.466591682647E+04    0.46659E+04   -0.58073E+04 11872   0.126E+04
DAV:   2     0.153027349135E+04   -0.31356E+04   -0.28283E+04 11532   0.251E+03
DAV:   3     0.160588500914E+03   -0.13697E+04   -0.12803E+04 12272   0.907E+02
DAV:   4    -0.216182697486E+03   -0.37677E+03   -0.34998E+03 12896   0.603E+02
DAV:   5    -0.307806006624E+03   -0.91623E+02   -0.87565E+02 12384   0.411E+02
DAV:   6    -0.340583667195E+03   -0.32778E+02   -0.31531E+02 12968   0.198E+02    0.622E+01
DAV:   7    -0.256338671285E+03    0.84245E+02   -0.13188E+02 12032   0.195E+02    0.355E+01
DAV:   8    -0.255826945022E+03    0.51173E+00   -0.68507E+01 12992   0.108E+02    0.257E+01
DAV:   9    -0.256870339572E+03   -0.10434E+01   -0.19351E+01 12992   0.637E+01    0.219E+01
DAV:  10    -0.257345310373E+03   -0.47497E+00   -0.10193E+01 12976   0.553E+01    0.117E+01
DAV:  11    -0.257754262053E+03   -0.40895E+00   -0.33498E+00 12800   0.314E+01    0.698E+00
DAV:  12    -0.257807746942E+03   -0.53485E-01   -0.94005E-01 12992   0.132E+01    0.302E+00
DAV:  13    -0.257734221273E+03    0.73526E-01   -0.37608E-01 12696   0.131E+01    0.168E+00
DAV:  14    -0.257750924415E+03   -0.16703E-01   -0.18482E-01 12992   0.471E+00    0.901E-01
DAV:  15    -0.257747276696E+03    0.36477E-02   -0.42740E-02 12816   0.439E+00    0.738E-01
DAV:  16    -0.257747676786E+03   -0.40009E-03   -0.12648E-02 12992   0.152E+00    0.182E-01
DAV:  17    -0.257747918131E+03   -0.24134E-03   -0.39971E-03 12984   0.959E-01    0.137E-01
DAV:  18    -0.257748018586E+03   -0.10046E-03   -0.13565E-03 12992   0.403E-01    0.319E-02
DAV:  19    -0.257748083970E+03   -0.65384E-04   -0.51263E-04 12992   0.246E-01    0.380E-02
DAV:  20    -0.257748112657E+03   -0.28686E-04   -0.20222E-04 12320   0.139E-01    0.178E-02
DAV:  21    -0.257748123484E+03   -0.10827E-04   -0.84305E-05 10720   0.101E-01    0.758E-03
DAV:  22    -0.257748129480E+03   -0.59961E-05   -0.35581E-05  8920   0.577E-02    0.662E-03
DAV:  23    -0.257748130799E+03   -0.13195E-05   -0.14738E-05  8016   0.357E-02    0.198E-03
DAV:  24    -0.257748131388E+03   -0.58886E-06   -0.58123E-06  6952   0.257E-02    0.174E-03
DAV:  25    -0.257748132384E+03   -0.99625E-06   -0.24595E-06  6600   0.187E-02    0.628E-04
DAV:  26    -0.257748132670E+03   -0.28587E-06   -0.10502E-06  5992   0.151E-02
   1 F= -.25774813E+03 E0= -.25774813E+03  d E =-.230140E-71  mag=    13.0000
```

```
spin component  1
  0.9158  0.0003  0.0081  0.0008  0.0100
  0.0003  0.8997 -0.0002 -0.0047  0.0036
  0.0081 -0.0002  0.9078 -0.0042 -0.0005
  0.0008 -0.0047 -0.0042  0.9008  0.0013
  0.0100  0.0036 -0.0005  0.0013  0.9087
spin component  2
  0.0474 -0.0051  0.0094 -0.0078  0.0178
 -0.0051  0.0301 -0.0060  0.0202 -0.0002
  0.0094 -0.0060  0.0310 -0.0086  0.0037
 -0.0078  0.0202 -0.0086  0.0449 -0.0033
  0.0178 -0.0002  0.0037 -0.0033  0.0257
```

```
 total charge
# of ion       s       p       d       f       tot
    1        2.085   6.055   4.689   0.012  12.842
   19        2.084   6.057   4.680   0.013  12.833
   20        2.129   6.172   4.540   0.031  12.871

 magnetization (x)
# of ion       s       p       d       f       tot
    1        0.020   0.023   4.338   0.000   4.381
   19        0.019   0.021   4.320   0.001   4.360
   20        0.022   0.020   3.599   0.000   3.641
```

The two traces add to 4.5328 + 0.1791 = 4.7119 d electrons. The table of charges is a slightly different projection, and has 4.689. A run with the density held has this input, and a self-consistent one ICHARG = 1 in place of 11:

```
ENCUT = 500
LASPH = True
LMAXMIX = 6
EDIFF = 4e-07
ISMEAR = 0
SIGMA = 0.03
ISPIN = 2
METAGGA = R2SCAN
LDAU = True
LDAUTYPE = 3
LDAUL = 2 -1 -1 -1 2
LDAUU = 0.2 0.0 0.0 0.0 0.0
LDAUJ = 0.2 0.0 0.0 0.0 0.0
ISTART = 1
ICHARG = 11
```

With the density held, and LDAUU = 0 and LDAUJ = 0, which should give back the ground state:

```
DAV:   5    -0.257748132680E+03   -0.11718E-07   -0.11740E-07  5160   0.787E-03
DAV:   6    -0.257748132690E+03   -0.10441E-07   -0.10407E-07  4984   0.706E-03
   1 F= -.25774813E+03 E0= -.25774813E+03  d E =-.138192E-48  mag=    13.0000

 total charge
# of ion       s       p       d       f       tot
    1        2.085   6.055   4.689   0.012  12.842
   19        2.084   6.057   4.680   0.013  12.833
   20        2.129   6.172   4.540   0.031  12.871

 magnetization (x)
# of ion       s       p       d       f       tot
    1        0.020   0.023   4.338   0.000   4.381
   19        0.019   0.021   4.320   0.001   4.360
   20        0.022   0.020   3.599   0.000   3.641
```

With the density held, and LDAUU = 0.2 and LDAUJ = 0.2:

```
DAV:   5    -0.258692414068E+03   -0.87908E-06   -0.87896E-06  6024   0.295E-02
DAV:   6    -0.258692414362E+03   -0.29402E-06   -0.29384E-06  5616   0.208E-02
   1 F= -.25869241E+03 E0= -.25869241E+03  d E =-.221219E-62  mag=    13.0000

 total charge
# of ion       s       p       d       f       tot
    1        2.085   6.055   4.708   0.012  12.860
   19        2.084   6.057   4.680   0.013  12.833
   20        2.129   6.172   4.538   0.031  12.870

 magnetization (x)
# of ion       s       p       d       f       tot
    1        0.020   0.023   4.343   0.000   4.387
   19        0.019   0.021   4.319   0.001   4.360
   20        0.022   0.020   3.597   0.000   3.640
```

With the density held, and LDAUU = -0.2 and LDAUJ = -0.2:

```
DAV:   5    -0.256807759462E+03   -0.98889E-06   -0.98877E-06  5840   0.293E-02
DAV:   6    -0.256807759823E+03   -0.36044E-06   -0.36018E-06  5600   0.210E-02
   1 F= -.25680776E+03 E0= -.25680776E+03  d E =-.335731E-31  mag=    13.0000

 total charge
# of ion       s       p       d       f       tot
    1        2.085   6.056   4.670   0.012  12.822
   19        2.084   6.057   4.681   0.013  12.834
   20        2.129   6.172   4.542   0.031  12.873

 magnetization (x)
# of ion       s       p       d       f       tot
    1        0.020   0.023   4.330   0.000   4.374
   19        0.019   0.021   4.320   0.001   4.361
   20        0.022   0.020   3.601   0.000   3.643
```

Self-consistent, with LDAUU = 0.2 and LDAUJ = 0.2:

```
DAV:  10    -0.258691451681E+03   -0.65006E-06   -0.20901E-07  5208   0.966E-03    0.381E-04
DAV:  11    -0.258691451883E+03   -0.20273E-06   -0.16996E-07  4952   0.880E-03
   1 F= -.25869145E+03 E0= -.25869145E+03  d E =-.163332E-39  mag=    13.0000

spin component  1
  0.9169  0.0000  0.0080  0.0005  0.0101
  0.0000  0.9012 -0.0003 -0.0039  0.0033
  0.0080 -0.0003  0.9087 -0.0043 -0.0004
  0.0005 -0.0039 -0.0043  0.9027  0.0011
  0.0101  0.0033 -0.0004  0.0011  0.9096
spin component  2
  0.0483 -0.0052  0.0096 -0.0079  0.0181
 -0.0052  0.0307 -0.0061  0.0205 -0.0001
  0.0096 -0.0061  0.0316 -0.0087  0.0037
 -0.0079  0.0205 -0.0087  0.0458 -0.0034
  0.0181 -0.0001  0.0037 -0.0034  0.0262
```

The traces are 4.5391 + 0.1826 = 4.7217.

Self-consistent, with LDAUU = -0.2 and LDAUJ = -0.2:

```
DAV:   9    -0.256806795768E+03    0.33779E-06   -0.69452E-07  5680   0.168E-02    0.900E-04
DAV:  10    -0.256806795533E+03    0.23546E-06   -0.34579E-07  5216   0.104E-02
   1 F= -.25680680E+03 E0= -.25680680E+03  d E =-.752338E-30  mag=    13.0000

spin component  1
  0.9146  0.0005  0.0081  0.0013  0.0100
  0.0005  0.8982 -0.0001 -0.0055  0.0038
  0.0081 -0.0001  0.9068 -0.0042 -0.0007
  0.0013 -0.0055 -0.0042  0.8989  0.0015
  0.0100  0.0038 -0.0007  0.0015  0.9078
spin component  2
  0.0465 -0.0050  0.0092 -0.0077  0.0174
 -0.0050  0.0295 -0.0059  0.0198 -0.0002
  0.0092 -0.0059  0.0303 -0.0084  0.0036
 -0.0077  0.0198 -0.0084  0.0441 -0.0033
  0.0174 -0.0002  0.0036 -0.0033  0.0252
```

The traces are 4.5263 + 0.1756 = 4.7019.

With the density held, and LDAUU = 0.1 and LDAUJ = 0.1:

```
DAV:   5    -0.258219796188E+03   -0.21284E-06   -0.21262E-06  5504   0.205E-02
DAV:   6    -0.258219796262E+03   -0.74044E-07   -0.74130E-07  5264   0.149E-02
   1 F= -.25821980E+03 E0= -.25821980E+03  d E =-.474141E-56  mag=    13.0000

 total charge
# of ion       s       p       d       f       tot
    1        2.085   6.055   4.699   0.012  12.851
   19        2.084   6.057   4.680   0.013  12.833
   20        2.129   6.172   4.539   0.031  12.870

 magnetization (x)
# of ion       s       p       d       f       tot
    1        0.020   0.023   4.341   0.000   4.384
   19        0.019   0.021   4.319   0.001   4.360
   20        0.022   0.020   3.598   0.000   3.641
```

With the density held, and LDAUU = -0.1 and LDAUJ = -0.1:

```
DAV:   5    -0.257277444439E+03   -0.25273E-06   -0.25248E-06  5552   0.205E-02
DAV:   6    -0.257277444513E+03   -0.73753E-07   -0.73569E-07  5264   0.148E-02
   1 F= -.25727744E+03 E0= -.25727744E+03  d E =-.356365E-40  mag=    13.0000

 total charge
# of ion       s       p       d       f       tot
    1        2.085   6.056   4.680   0.012  12.832
   19        2.084   6.057   4.680   0.013  12.833
   20        2.129   6.172   4.541   0.031  12.872

 magnetization (x)
# of ion       s       p       d       f       tot
    1        0.020   0.023   4.334   0.000   4.378
   19        0.019   0.021   4.320   0.001   4.360
   20        0.022   0.020   3.600   0.000   3.642
```

Self-consistent, with LDAUU = 0.1 and LDAUJ = 0.1:

```
DAV:   9    -0.258219545333E+03   -0.35917E-06   -0.19210E-07  5120   0.115E-02    0.375E-04
DAV:  10    -0.258219545630E+03   -0.29647E-06   -0.17289E-07  4968   0.788E-03
   1 F= -.25821955E+03 E0= -.25821955E+03  d E =-.810011E-40  mag=    13.0000

spin component  1
  0.9164  0.0001  0.0081  0.0007  0.0101
  0.0001  0.9005 -0.0003 -0.0043  0.0034
  0.0081 -0.0003  0.9082 -0.0043 -0.0005
  0.0007 -0.0043 -0.0043  0.9018  0.0012
  0.0101  0.0034 -0.0005  0.0012  0.9092
spin component  2
  0.0478 -0.0051  0.0095 -0.0078  0.0179
 -0.0051  0.0304 -0.0061  0.0203 -0.0001
  0.0095 -0.0061  0.0313 -0.0086  0.0037
 -0.0078  0.0203 -0.0086  0.0453 -0.0033
  0.0179 -0.0001  0.0037 -0.0033  0.0259
```

The traces are 4.5361 + 0.1807 = 4.7168.

Self-consistent, with LDAUU = -0.1 and LDAUJ = -0.1:

```
DAV:   9    -0.257277215540E+03    0.26480E-06   -0.17780E-07  5160   0.112E-02    0.328E-04
DAV:  10    -0.257277215335E+03    0.20505E-06   -0.18544E-07  5032   0.746E-03
   1 F= -.25727722E+03 E0= -.25727722E+03  d E =-.220425E-33  mag=    13.0000

spin component  1
  0.9152  0.0004  0.0081  0.0010  0.0100
  0.0004  0.8990 -0.0002 -0.0051  0.0037
  0.0081 -0.0002  0.9073 -0.0042 -0.0006
  0.0010 -0.0051 -0.0042  0.8999  0.0014
  0.0100  0.0037 -0.0006  0.0014  0.9082
spin component  2
  0.0469 -0.0051  0.0093 -0.0077  0.0176
 -0.0051  0.0298 -0.0059  0.0200 -0.0002
  0.0093 -0.0059  0.0306 -0.0085  0.0036
 -0.0077  0.0200 -0.0085  0.0445 -0.0033
  0.0176 -0.0002  0.0036 -0.0033  0.0254
```

The traces are 4.5296 + 0.1772 = 4.7068.

With the density held, and LDAUU = 0.2 and LDAUJ = -0.2:

```
DAV:   5    -0.258620811649E+03   -0.87790E-06   -0.87782E-06  5984   0.291E-02
DAV:   6    -0.258620811942E+03   -0.29268E-06   -0.29244E-06  5600   0.208E-02
   1 F= -.25862081E+03 E0= -.25862081E+03  d E =-.992629E-64  mag=    13.0000

 total charge
# of ion       s       p       d       f       tot
    1        2.085   6.055   4.696   0.012  12.848
   19        2.084   6.057   4.680   0.013  12.833
   20        2.129   6.172   4.539   0.031  12.870

 magnetization (x)
# of ion       s       p       d       f       tot
    1        0.020   0.023   4.356   0.000   4.399
   19        0.019   0.021   4.319   0.001   4.360
   20        0.022   0.020   3.597   0.000   3.640
```

With the density held, and LDAUU = -0.2 and LDAUJ = 0.2:

```
DAV:   5    -0.256879361881E+03   -0.99007E-06   -0.98991E-06  5880   0.296E-02
DAV:   6    -0.256879362243E+03   -0.36179E-06   -0.36158E-06  5616   0.211E-02
   1 F= -.25687936E+03 E0= -.25687936E+03  d E =-.277551E-30  mag=    13.0000

 total charge
# of ion       s       p       d       f       tot
    1        2.085   6.055   4.682   0.012  12.835
   19        2.084   6.057   4.680   0.013  12.834
   20        2.129   6.172   4.542   0.031  12.873

 magnetization (x)
# of ion       s       p       d       f       tot
    1        0.020   0.024   4.317   0.000   4.361
   19        0.019   0.021   4.320   0.001   4.361
   20        0.022   0.020   3.601   0.000   3.643
```

Self-consistent, with LDAUU = 0.2 and LDAUJ = -0.2:

```
DAV:   9    -0.258620771392E+03    0.30353E-06   -0.39788E-07  5624   0.119E-02    0.569E-04
DAV:  10    -0.258620771464E+03   -0.72723E-07   -0.16916E-07  5288   0.964E-03
   1 F= -.25862077E+03 E0= -.25862077E+03  d E =-.308942E-48  mag=    13.0000

spin component  1
  0.9177 -0.0002  0.0081  0.0002  0.0101
 -0.0002  0.9022 -0.0004 -0.0033  0.0032
  0.0081 -0.0004  0.9093 -0.0043 -0.0003
  0.0002 -0.0033 -0.0043  0.9040  0.0009
  0.0101  0.0032 -0.0003  0.0009  0.9103
spin component  2
  0.0454 -0.0049  0.0090 -0.0075  0.0171
 -0.0049  0.0287 -0.0057  0.0193 -0.0002
  0.0090 -0.0057  0.0295 -0.0082  0.0036
 -0.0075  0.0193 -0.0082  0.0430 -0.0032
  0.0171 -0.0002  0.0036 -0.0032  0.0245
```

The traces are 4.5435 + 0.1711 = 4.7146.

Self-consistent, with LDAUU = -0.2 and LDAUJ = 0.2:

```
DAV:   9    -0.256879359508E+03   -0.63853E-06   -0.45943E-07  5808   0.116E-02    0.601E-04
DAV:  10    -0.256879359412E+03    0.95188E-07   -0.17638E-07  5360   0.953E-03
   1 F= -.25687936E+03 E0= -.25687936E+03  d E =-.196108E-23  mag=    13.0000

spin component  1
  0.9137  0.0008  0.0081  0.0017  0.0099
  0.0008  0.8970  0.0000 -0.0062  0.0041
  0.0081  0.0000  0.9061 -0.0041 -0.0008
  0.0017 -0.0062 -0.0041  0.8973  0.0018
  0.0099  0.0041 -0.0008  0.0018  0.9071
spin component  2
  0.0495 -0.0053  0.0099 -0.0081  0.0185
 -0.0053  0.0315 -0.0063  0.0211 -0.0001
  0.0099 -0.0063  0.0326 -0.0090  0.0038
 -0.0081  0.0211 -0.0090  0.0470 -0.0034
  0.0185 -0.0001  0.0038 -0.0034  0.0269
```

The traces are 4.5212 + 0.1875 = 4.7087.

For shifts of ±0.2 eV, χ₀ = (4.708 − 4.670) / 0.4 = 0.09500 and χ = (4.7217 − 4.7019) / 0.4 = 0.04950 electrons per eV. So U = 1/χ − 1/χ₀ = 20.20 − 10.53 = 9.68 eV, which the rounding of the printed numbers leaves uncertain by 0.17.

The energy falls by Nα + χα²/2, so the last cycles' energies give the same quantities by another road: χ₀ = (2 × (-257.7481327) − (-258.6924144) − (-256.8077598)) / 0.2² = 0.09772, and χ = (2 × (-257.7481327) − (-258.6914519) − (-256.8067955)) / 0.2² = 0.04955. From these U = 9.95 eV.

For shifts of ±0.1 eV, χ₀ = (4.699 − 4.680) / 0.2 = 0.09500 and χ = (4.7168 − 4.7068) / 0.2 = 0.05000 electrons per eV. So U = 1/χ − 1/χ₀ = 20.00 − 10.53 = 9.47 eV, which the rounding of the printed numbers leaves uncertain by 0.34.

The energy falls by Nα + χα²/2, so the last cycles' energies give the same quantities by another road: χ₀ = (2 × (-257.7481327) − (-258.2197963) − (-257.2774445)) / 0.1² = 0.09754, and χ = (2 × (-257.7481327) − (-258.2195456) − (-257.2772153)) / 0.1² = 0.04956. From these U = 9.92 eV.

For Hund's J the two spins are counted apart. With the density held they are half the sum and half the difference of the charge and the moment.

| Run | Lowering of ↑ (eV) | Of ↓ (eV) | ↑ electrons | ↓ electrons |
| --- | --- | --- | --- | --- |
| bare | 0.2 | 0.2 | 4.5255 | 0.1825 |
| bare | -0.2 | -0.2 | 4.5000 | 0.1700 |
| bare | 0.2 | -0.2 | 4.5260 | 0.1700 |
| bare | -0.2 | 0.2 | 4.4995 | 0.1825 |
| screened | 0.2 | 0.2 | 4.5391 | 0.1826 |
| screened | -0.2 | -0.2 | 4.5263 | 0.1756 |
| screened | 0.2 | -0.2 | 4.5435 | 0.1711 |
| screened | -0.2 | 0.2 | 4.5212 | 0.1875 |

Half the sum of the two kinds of shift's slopes is the answer to ↑ alone, and half their difference that to ↓ alone. With a row for each spin that answers and a column for each that is shifted, χ₀ = [[0.0650, -0.0012], [0.0000, 0.0313]] and χ = [[0.0439, -0.0119], [-0.0117, 0.0293]]. Then f = χ⁻¹ − χ₀⁻¹ = [[10.19, 9.77], [10.27, 6.36]] eV, and J = (f↑↓ + f↓↑ − f↑↑ − f↓↓) / 4 = 0.87 eV. With no numerical error f↑↓ and f↓↑ would be equal. That formula weighs the two spins equally. Under opposite shifts they really change by a = 0.0557 and b = -0.0410 per eV, and with those weights J = −((f↑↑ − f↓↑)a + (f↑↓ − f↓↓)b) / (2(a − b)) = 0.75 eV. The latter is the one quoted, and moving the printed numbers at random by their rounding moves it by 0.149 eV.

#### Mn (atom 16), in a cell of 20 atoms

The cell is the primitive one, which puts the shifted atom's nearest image 4.91 Å away, and the k-mesh is 4×3×2. The shifted atom is made a species of its own, so these outputs number the ions anew, with it as ion 1. Of the other Mn, ion 19 lies 3.13 Å from it, ion 20 lies 4.76 Å from it.

The main lines of the ground state's input and its cycles, both from its last start if it needed several, the shell's occupation matrix for each spin, and the charges and moments:

```
ENCUT = 500
LASPH = True
LMAXMIX = 6
EDIFF = 4e-07
ISMEAR = 0
SIGMA = 0.03
ISPIN = 2
METAGGA = R2SCAN
LDAU = True
LDAUTYPE = 3
LDAUL = 2 -1 -1 -1 2
LDAUU = 0 0 0 0 0
LDAUJ = 0 0 0 0 0
ISTART = 0
ICHARG = 2
```

```
       N       E                     dE             d eps       ncg     rms          rms(c)
DAV:   1     0.466557590307E+04    0.46656E+04   -0.58073E+04 11872   0.126E+04
DAV:   2     0.152531403716E+04   -0.31403E+04   -0.28454E+04 11576   0.251E+03
DAV:   3     0.161106029544E+03   -0.13642E+04   -0.12748E+04 12272   0.911E+02
DAV:   4    -0.215811726174E+03   -0.37692E+03   -0.35022E+03 12864   0.601E+02
DAV:   5    -0.306972775795E+03   -0.91161E+02   -0.87190E+02 12320   0.412E+02
DAV:   6    -0.340452424470E+03   -0.33480E+02   -0.32128E+02 12992   0.199E+02    0.627E+01
DAV:   7    -0.256268852138E+03    0.84184E+02   -0.13729E+02 12048   0.197E+02    0.356E+01
DAV:   8    -0.255994875857E+03    0.27398E+00   -0.68270E+01 12992   0.107E+02    0.261E+01
DAV:   9    -0.256857658168E+03   -0.86278E+00   -0.20130E+01 12992   0.635E+01    0.228E+01
DAV:  10    -0.257301698479E+03   -0.44404E+00   -0.10101E+01 12992   0.549E+01    0.127E+01
DAV:  11    -0.257714397137E+03   -0.41270E+00   -0.33847E+00 12640   0.317E+01    0.751E+00
DAV:  12    -0.257815531048E+03   -0.10113E+00   -0.10325E+00 12944   0.147E+01    0.304E+00
DAV:  13    -0.257734438626E+03    0.81092E-01   -0.39681E-01 12672   0.133E+01    0.149E+00
DAV:  14    -0.257750547332E+03   -0.16109E-01   -0.18131E-01 12960   0.489E+00    0.909E-01
DAV:  15    -0.257747591251E+03    0.29561E-02   -0.40409E-02 12896   0.377E+00    0.644E-01
DAV:  16    -0.257747532934E+03    0.58317E-04   -0.11676E-02 12992   0.179E+00    0.175E-01
DAV:  17    -0.257747884830E+03   -0.35190E-03   -0.45802E-03 12992   0.840E-01    0.990E-02
DAV:  18    -0.257748040636E+03   -0.15581E-03   -0.14855E-03 12992   0.399E-01    0.298E-02
DAV:  19    -0.257748085769E+03   -0.45133E-04   -0.49217E-04 12992   0.272E-01    0.206E-02
DAV:  20    -0.257748111542E+03   -0.25773E-04   -0.20336E-04 12776   0.175E-01    0.176E-02
DAV:  21    -0.257748121128E+03   -0.95860E-05   -0.82515E-05 11576   0.104E-01    0.609E-03
DAV:  22    -0.257748130601E+03   -0.94730E-05   -0.32989E-05  8912   0.590E-02    0.690E-03
DAV:  23    -0.257748131609E+03   -0.10080E-05   -0.13594E-05  8184   0.360E-02    0.274E-03
DAV:  24    -0.257748132351E+03   -0.74257E-06   -0.51271E-06  6920   0.230E-02    0.153E-03
DAV:  25    -0.257748132434E+03   -0.82615E-07   -0.22499E-06  6592   0.199E-02
   1 F= -.25774813E+03 E0= -.25774813E+03  d E =-.181061E-18  mag=    13.0000
```

```
spin component  1
  0.9255 -0.0048 -0.0026 -0.0102  0.0075
 -0.0048  0.8411 -0.0625 -0.1642  0.0315
 -0.0026 -0.0625  0.8761 -0.1448  0.0247
 -0.0102 -0.1642 -0.1448  0.5449  0.0766
  0.0075  0.0315  0.0247  0.0766  0.9002
spin component  2
  0.0737  0.0092  0.0104  0.0033  0.0273
  0.0092  0.0664  0.0276  0.0518 -0.0012
  0.0104  0.0276  0.0928  0.0308 -0.0011
  0.0033  0.0518  0.0308  0.1682 -0.0282
  0.0273 -0.0012 -0.0011 -0.0282  0.0762
```

```
 total charge
# of ion       s       p       d       f       tot
    1        2.129   6.172   4.540   0.031  12.871
   19        2.084   6.057   4.680   0.013  12.833
   20        2.085   6.055   4.689   0.012  12.842

 magnetization (x)
# of ion       s       p       d       f       tot
    1        0.022   0.020   3.599   0.000   3.641
   19        0.019   0.021   4.320   0.001   4.360
   20        0.020   0.023   4.338   0.000   4.381
```

The two traces add to 4.0878 + 0.4773 = 4.5651 d electrons. The table of charges is a slightly different projection, and has 4.540. A run with the density held has this input, and a self-consistent one ICHARG = 1 in place of 11:

```
ENCUT = 500
LASPH = True
LMAXMIX = 6
EDIFF = 4e-07
ISMEAR = 0
SIGMA = 0.03
ISPIN = 2
METAGGA = R2SCAN
LDAU = True
LDAUTYPE = 3
LDAUL = 2 -1 -1 -1 2
LDAUU = 0.2 0.0 0.0 0.0 0.0
LDAUJ = 0.2 0.0 0.0 0.0 0.0
ISTART = 1
ICHARG = 11
```

With the density held, and LDAUU = 0 and LDAUJ = 0, which should give back the ground state:

```
DAV:   5    -0.257748132558E+03   -0.12573E-07   -0.12528E-07  5240   0.805E-03
DAV:   6    -0.257748132569E+03   -0.11063E-07   -0.10932E-07  5080   0.687E-03
   1 F= -.25774813E+03 E0= -.25774813E+03  d E =-.202460E-48  mag=    13.0000

 total charge
# of ion       s       p       d       f       tot
    1        2.129   6.172   4.540   0.031  12.871
   19        2.084   6.057   4.680   0.013  12.833
   20        2.085   6.055   4.689   0.012  12.842

 magnetization (x)
# of ion       s       p       d       f       tot
    1        0.022   0.020   3.599   0.000   3.641
   19        0.019   0.021   4.320   0.001   4.360
   20        0.020   0.023   4.338   0.000   4.381
```

With the density held, and LDAUU = 0.2 and LDAUJ = 0.2:

```
DAV:   5    -0.258665454358E+03   -0.49697E-06   -0.49699E-06  6264   0.277E-02
DAV:   6    -0.258665454507E+03   -0.14932E-06   -0.14916E-06  5792   0.193E-02
   1 F= -.25866545E+03 E0= -.25866545E+03  d E =-.130390E-48  mag=    13.0000

 total charge
# of ion       s       p       d       f       tot
    1        2.128   6.172   4.583   0.031  12.914
   19        2.084   6.057   4.676   0.013  12.829
   20        2.085   6.055   4.688   0.012  12.840

 magnetization (x)
# of ion       s       p       d       f       tot
    1        0.022   0.020   3.604   0.000   3.646
   19        0.019   0.021   4.316   0.001   4.356
   20        0.020   0.023   4.336   0.000   4.379
```

With the density held, and LDAUU = -0.2 and LDAUJ = -0.2:

```
DAV:   5    -0.256839260660E+03   -0.57067E-06   -0.57059E-06  6280   0.286E-02
DAV:   6    -0.256839260827E+03   -0.16656E-06   -0.16652E-06  5824   0.195E-02
   1 F= -.25683926E+03 E0= -.25683926E+03  d E =-.492970E-48  mag=    13.0000

 total charge
# of ion       s       p       d       f       tot
    1        2.129   6.172   4.499   0.031  12.830
   19        2.084   6.057   4.684   0.013  12.837
   20        2.085   6.055   4.691   0.012  12.843

 magnetization (x)
# of ion       s       p       d       f       tot
    1        0.022   0.020   3.593   0.000   3.636
   19        0.019   0.021   4.323   0.001   4.364
   20        0.020   0.023   4.339   0.000   4.382
```

Self-consistent, with LDAUU = 0.2 and LDAUJ = 0.2:

```
DAV:   9    -0.258662567307E+03    0.36519E-06   -0.56126E-07  5960   0.169E-02    0.109E-03
DAV:  10    -0.258662567067E+03    0.23944E-06   -0.26532E-07  5432   0.133E-02
   1 F= -.25866257E+03 E0= -.25866257E+03  d E =-.123764E-31  mag=    13.0000

spin component  1
  0.9260 -0.0047 -0.0025 -0.0103  0.0076
 -0.0047  0.8424 -0.0619 -0.1625  0.0311
 -0.0025 -0.0619  0.8769 -0.1435  0.0245
 -0.0103 -0.1625 -0.1435  0.5490  0.0755
  0.0076  0.0311  0.0245  0.0755  0.9010
spin component  2
  0.0749  0.0094  0.0105  0.0034  0.0277
  0.0094  0.0673  0.0278  0.0523 -0.0011
  0.0105  0.0278  0.0942  0.0309 -0.0011
  0.0034  0.0523  0.0309  0.1700 -0.0285
  0.0277 -0.0011 -0.0011 -0.0285  0.0774
```

The traces are 4.0953 + 0.4838 = 4.5791.

Self-consistent, with LDAUU = -0.2 and LDAUJ = -0.2:

```
DAV:  10    -0.256836505627E+03   -0.42895E-06   -0.29465E-07  5376   0.129E-02    0.656E-04
DAV:  11    -0.256836505812E+03   -0.18549E-06   -0.24145E-07  5008   0.106E-02
   1 F= -.25683651E+03 E0= -.25683651E+03  d E =-.106578E-19  mag=    13.0000

spin component  1
  0.9251 -0.0048 -0.0027 -0.0102  0.0074
 -0.0048  0.8399 -0.0632 -0.1659  0.0318
 -0.0027 -0.0632  0.8753 -0.1461  0.0248
 -0.0102 -0.1659 -0.1461  0.5407  0.0776
  0.0074  0.0318  0.0248  0.0776  0.8993
spin component  2
  0.0726  0.0091  0.0103  0.0032  0.0269
  0.0091  0.0655  0.0273  0.0514 -0.0013
  0.0103  0.0273  0.0914  0.0306 -0.0012
  0.0032  0.0514  0.0306  0.1664 -0.0280
  0.0269 -0.0013 -0.0012 -0.0280  0.0750
```

The traces are 4.0803 + 0.4709 = 4.5512.

With the density held, and LDAUU = 0.1 and LDAUJ = 0.1:

```
DAV:   5    -0.258205712919E+03   -0.12610E-06   -0.12594E-06  5688   0.207E-02
DAV:   6    -0.258205712990E+03   -0.71192E-07   -0.71143E-07  5464   0.159E-02
   1 F= -.25820571E+03 E0= -.25820571E+03  d E =-.162215E-48  mag=    13.0000

 total charge
# of ion       s       p       d       f       tot
    1        2.128   6.172   4.561   0.031  12.892
   19        2.084   6.057   4.678   0.013  12.831
   20        2.085   6.055   4.689   0.012  12.841

 magnetization (x)
# of ion       s       p       d       f       tot
    1        0.022   0.020   3.601   0.000   3.644
   19        0.019   0.021   4.318   0.001   4.358
   20        0.020   0.023   4.337   0.000   4.380
```

With the density held, and LDAUU = -0.1 and LDAUJ = -0.1:

```
DAV:   5    -0.257292662958E+03   -0.13473E-06   -0.13466E-06  5720   0.209E-02
DAV:   6    -0.257292663030E+03   -0.72716E-07   -0.72720E-07  5472   0.162E-02
   1 F= -.25729266E+03 E0= -.25729266E+03  d E =-.307886E-48  mag=    13.0000

 total charge
# of ion       s       p       d       f       tot
    1        2.129   6.172   4.519   0.031  12.850
   19        2.084   6.057   4.682   0.013  12.835
   20        2.085   6.055   4.690   0.012  12.843

 magnetization (x)
# of ion       s       p       d       f       tot
    1        0.022   0.020   3.596   0.000   3.639
   19        0.019   0.021   4.321   0.001   4.362
   20        0.020   0.023   4.338   0.000   4.382
```

Self-consistent, with LDAUU = 0.1 and LDAUJ = 0.1:

```
DAV:   9    -0.258204998555E+03    0.26147E-06   -0.24338E-07  5400   0.115E-02    0.548E-04
DAV:  10    -0.258204998433E+03    0.12195E-06   -0.15780E-07  5160   0.873E-03
   1 F= -.25820500E+03 E0= -.25820500E+03  d E =-.217615E-29  mag=    13.0000

spin component  1
  0.9258 -0.0047 -0.0025 -0.0103  0.0075
 -0.0047  0.8418 -0.0622 -0.1633  0.0313
 -0.0025 -0.0622  0.8765 -0.1441  0.0246
 -0.0103 -0.1633 -0.1441  0.5469  0.0760
  0.0075  0.0313  0.0246  0.0760  0.9006
spin component  2
  0.0743  0.0093  0.0104  0.0033  0.0275
  0.0093  0.0669  0.0277  0.0521 -0.0012
  0.0104  0.0277  0.0935  0.0309 -0.0011
  0.0033  0.0521  0.0309  0.1691 -0.0284
  0.0275 -0.0012 -0.0011 -0.0284  0.0768
```

The traces are 4.0916 + 0.4806 = 4.5722.

Self-consistent, with LDAUU = -0.1 and LDAUJ = -0.1:

```
DAV:   9    -0.257291968710E+03   -0.35212E-06   -0.20924E-07  5344   0.114E-02    0.539E-04
DAV:  10    -0.257291968893E+03   -0.18268E-06   -0.14661E-07  5144   0.861E-03
   1 F= -.25729197E+03 E0= -.25729197E+03  d E =-.276749E-25  mag=    13.0000

spin component  1
  0.9253 -0.0048 -0.0026 -0.0102  0.0074
 -0.0048  0.8405 -0.0629 -0.1650  0.0317
 -0.0026 -0.0629  0.8757 -0.1455  0.0248
 -0.0102 -0.1650 -0.1455  0.5428  0.0771
  0.0074  0.0317  0.0248  0.0771  0.8997
spin component  2
  0.0731  0.0092  0.0104  0.0033  0.0271
  0.0092  0.0660  0.0274  0.0516 -0.0013
  0.0104  0.0274  0.0921  0.0307 -0.0011
  0.0033  0.0516  0.0307  0.1673 -0.0281
  0.0271 -0.0013 -0.0011 -0.0281  0.0756
```

The traces are 4.0840 + 0.4741 = 4.5581.

With the density held, and LDAUU = 0.2 and LDAUJ = -0.2:

```
DAV:   5    -0.258474440769E+03   -0.49924E-06   -0.49920E-06  6264   0.279E-02
DAV:   6    -0.258474440919E+03   -0.14990E-06   -0.14976E-06  5792   0.194E-02
   1 F= -.25847444E+03 E0= -.25847444E+03  d E =-.738001E-49  mag=    13.0000

 total charge
# of ion       s       p       d       f       tot
    1        2.128   6.172   4.546   0.031  12.877
   19        2.084   6.057   4.676   0.013  12.829
   20        2.085   6.055   4.688   0.012  12.840

 magnetization (x)
# of ion       s       p       d       f       tot
    1        0.022   0.020   3.641   0.000   3.683
   19        0.019   0.021   4.315   0.001   4.356
   20        0.020   0.023   4.336   0.000   4.379
```

With the density held, and LDAUU = -0.2 and LDAUJ = 0.2:

```
DAV:   5    -0.257030274249E+03   -0.56841E-06   -0.56838E-06  6280   0.284E-02
DAV:   6    -0.257030274415E+03   -0.16598E-06   -0.16593E-06  5824   0.194E-02
   1 F= -.25703027E+03 E0= -.25703027E+03  d E =-.868476E-48  mag=    13.0000

 total charge
# of ion       s       p       d       f       tot
    1        2.129   6.172   4.536   0.031  12.867
   19        2.084   6.057   4.684   0.013  12.837
   20        2.085   6.055   4.691   0.012  12.843

 magnetization (x)
# of ion       s       p       d       f       tot
    1        0.023   0.020   3.556   0.000   3.599
   19        0.019   0.021   4.323   0.001   4.364
   20        0.020   0.023   4.339   0.000   4.383
```

Self-consistent, with LDAUU = 0.2 and LDAUJ = -0.2:

```
DAV:   9    -0.258475656596E+03    0.87241E-06   -0.55389E-07  6080   0.156E-02    0.104E-03
DAV:  10    -0.258475656270E+03    0.32617E-06   -0.26856E-07  5608   0.121E-02
   1 F= -.25847566E+03 E0= -.25847566E+03  d E =-.444941E-29  mag=    13.0000

spin component  1
  0.9271 -0.0045 -0.0022 -0.0101  0.0077
 -0.0045  0.8458 -0.0599 -0.1575  0.0301
 -0.0022 -0.0599  0.8792 -0.1395  0.0239
 -0.0101 -0.1575 -0.1395  0.5607  0.0727
  0.0077  0.0301  0.0239  0.0727  0.9029
spin component  2
  0.0696  0.0089  0.0103  0.0030  0.0259
  0.0089  0.0628  0.0263  0.0494 -0.0013
  0.0103  0.0263  0.0872  0.0295 -0.0010
  0.0030  0.0494  0.0295  0.1595 -0.0270
  0.0259 -0.0013 -0.0010 -0.0270  0.0719
```

The traces are 4.1157 + 0.4510 = 4.5667.

Self-consistent, with LDAUU = -0.2 and LDAUJ = 0.2:

```
DAV:   9    -0.257031690256E+03   -0.60030E-06   -0.52765E-07  5976   0.158E-02    0.105E-03
DAV:  10    -0.257031690430E+03   -0.17349E-06   -0.26976E-07  5640   0.114E-02
   1 F= -.25703169E+03 E0= -.25703169E+03  d E =-.791101E-26  mag=    13.0000

spin component  1
  0.9238 -0.0051 -0.0030 -0.0103  0.0072
 -0.0051  0.8364 -0.0652 -0.1707  0.0328
 -0.0030 -0.0652  0.8729 -0.1500  0.0254
 -0.0103 -0.1707 -0.1500  0.5291  0.0804
  0.0072  0.0328  0.0254  0.0804  0.8971
spin component  2
  0.0781  0.0096  0.0104  0.0037  0.0287
  0.0096  0.0702  0.0289  0.0544 -0.0011
  0.0104  0.0289  0.0988  0.0321 -0.0013
  0.0037  0.0544  0.0321  0.1774 -0.0295
  0.0287 -0.0011 -0.0013 -0.0295  0.0808
```

The traces are 4.0593 + 0.5053 = 4.5646.

For shifts of ±0.2 eV, χ₀ = (4.583 − 4.499) / 0.4 = 0.21000 and χ = (4.5791 − 4.5512) / 0.4 = 0.06975 electrons per eV. So U = 1/χ − 1/χ₀ = 14.34 − 4.76 = 9.58 eV, which the rounding of the printed numbers leaves uncertain by 0.07.

The energy falls by Nα + χα²/2, so the last cycles' energies give the same quantities by another road: χ₀ = (2 × (-257.7481326) − (-258.6654545) − (-256.8392608)) / 0.2² = 0.21125, and χ = (2 × (-257.7481324) − (-258.6625671) − (-256.8365058)) / 0.2² = 0.07020. From these U = 9.51 eV.

For shifts of ±0.1 eV, χ₀ = (4.561 − 4.519) / 0.2 = 0.21000 and χ = (4.5722 − 4.5581) / 0.2 = 0.07050 electrons per eV. So U = 1/χ − 1/χ₀ = 14.18 − 4.76 = 9.42 eV, which the rounding of the printed numbers leaves uncertain by 0.14.

The energy falls by Nα + χα²/2, so the last cycles' energies give the same quantities by another road: χ₀ = (2 × (-257.7481326) − (-258.2057130) − (-257.2926630)) / 0.1² = 0.21109, and χ = (2 × (-257.7481324) − (-258.2049984) − (-257.2919689)) / 0.1² = 0.07025. From these U = 9.50 eV.

For Hund's J the two spins are counted apart. With the density held they are half the sum and half the difference of the charge and the moment.

| Run | Lowering of ↑ (eV) | Of ↓ (eV) | ↑ electrons | ↓ electrons |
| --- | --- | --- | --- | --- |
| bare | 0.2 | 0.2 | 4.0935 | 0.4895 |
| bare | -0.2 | -0.2 | 4.0460 | 0.4530 |
| bare | 0.2 | -0.2 | 4.0935 | 0.4525 |
| bare | -0.2 | 0.2 | 4.0460 | 0.4900 |
| screened | 0.2 | 0.2 | 4.0953 | 0.4838 |
| screened | -0.2 | -0.2 | 4.0803 | 0.4709 |
| screened | 0.2 | -0.2 | 4.1157 | 0.4510 |
| screened | -0.2 | 0.2 | 4.0593 | 0.5053 |

Half the sum of the two kinds of shift's slopes is the answer to ↑ alone, and half their difference that to ↓ alone. With a row for each spin that answers and a column for each that is shifted, χ₀ = [[0.1188, 0.0000], [-0.0012, 0.0925]] and χ = [[0.0892, -0.0518], [-0.0517, 0.0840]]. Then f = χ⁻¹ − χ₀⁻¹ = [[9.01, 10.74], [10.63, 7.71]] eV, and J = (f↑↓ + f↓↑ − f↑↑ − f↓↓) / 4 = 1.16 eV. With no numerical error f↑↓ and f↓↑ would be equal. That formula weighs the two spins equally. Under opposite shifts they really change by a = 0.1410 and b = -0.1357 per eV, and with those weights J = −((f↑↑ − f↓↑)a + (f↑↓ − f↓↓)b) / (2(a − b)) = 1.15 eV. The latter is the one quoted, and moving the printed numbers at random by their rounding moves it by 0.024 eV.

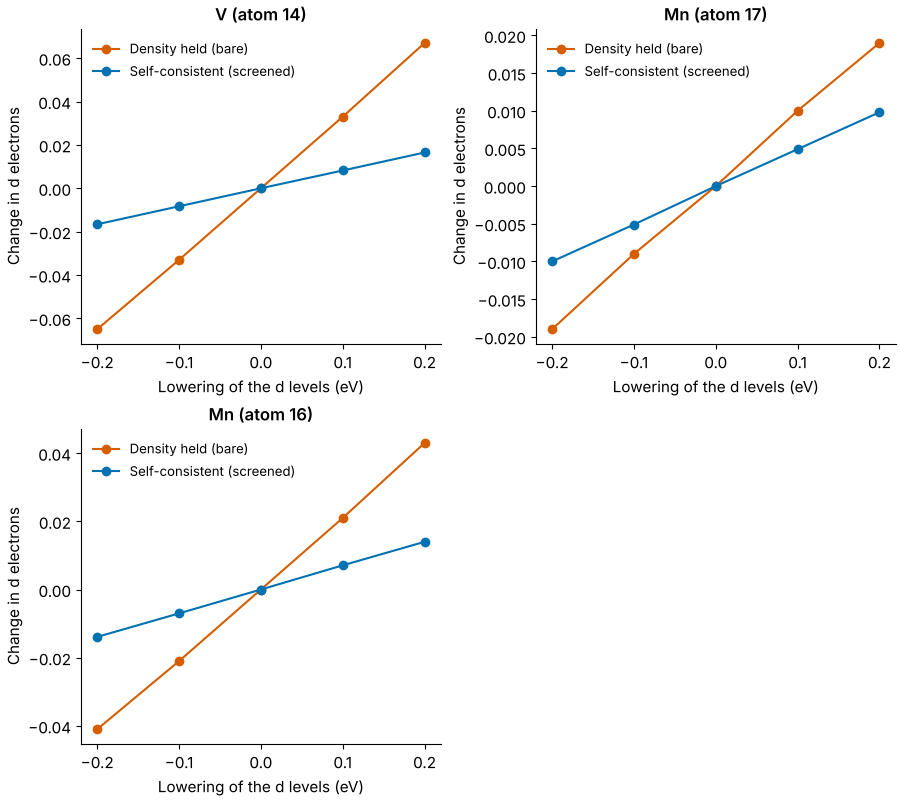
The electrons that one atom's shell gains as its levels are lowered, in the cell of 20 atoms. U is the inverse slope of the screened line less that of the bare one.

#### Results of the linear response

V (atom 14) has U = 9.05 eV in the cell of 20 atoms, from the counts. Its errors are 0.05 eV from the printed digits, 0.07 eV from the difference between counts and energies, 0.01 eV from halving the shift (by the energies), or 0.09 eV in quadrature. Its J is 1.12 ± 0.01 eV, with 0.01 from the printed digits, 0.00 from the weighting of the spins.

Mn (atom 17) has U = 9.68 eV in the cell of 20 atoms, from the counts. Its errors are 0.17 eV from the printed digits, 0.27 eV from the difference between counts and energies, 0.02 eV from halving the shift (by the energies), or 0.32 eV in quadrature. Its J is 0.75 ± 0.20 eV, with 0.15 from the printed digits, 0.13 from the weighting of the spins.

Mn (atom 16) has U = 9.58 eV in the cell of 20 atoms, from the counts. Its errors are 0.07 eV from the printed digits, 0.06 eV from the difference between counts and energies, 0.01 eV from halving the shift (by the energies), or 0.10 eV in quadrature. Its J is 1.15 ± 0.03 eV, with 0.02 from the printed digits, 0.01 from the weighting of the spins.

### The U that is adopted

All of this crystal's polymorphs share one U for each element, so that their results can be compared. It was fixed on polymorph F3, and is rounded to 0.1 eV. Each of V and Mn takes the U that matches HSE06's moment, since a d shell's sharing of electrons with its neighbours sets bond lengths and magnetic couplings.

| Element | U (eV) | Fixed by |
| --- | --- | --- |
| V | 2.2 | HSE06's moment |
| Mn | 1.7 | HSE06's moment |


```
```

### Limits

The open shells' moments start with some opposed to the others. That need not be the lowest spin order, so gaps in another order or on another k-mesh will differ. There is no spin–orbit coupling, and the atoms are held where r²SCAN+rVV10 put them. The runs leave out rVV10. A U belongs to the projectors on which it acts, here those of VASP's V_sv_GW, Mn_sv_GW, and doesn't carry over to another code or another PAW file. Only the atoms named were shifted. Any other kind of site may answer differently, which the errors leave out. A matched U is a fit to HSE06, and the linear response's is a curvature of r²SCAN's energy, so the two need not agree, and neither's error covers their difference. The scan gives the same U to every open shell, so its gaps answer to those shells together. The response is from one cell only, whose size is untested, for V (atom 14), Mn (atom 17), Mn (atom 16).

## Charges and bonding of Mn3VSb3O13 in polymorph F3

Values are for ordering F3-1 (P1) alone. It stands for 100% of this polymorph's weight at 300 K, which includes any orderings that have no DFT of their own.

Bader's analysis divides space at the surfaces across which the electron density has no gradient, so that each nucleus has a basin. The basins were found in the density of all electrons, rebuilt from the projector-augmented waves, with the weights of Yu and Trinkle in critic2. The smooth valence density was then added up in them, since a grid can't resolve the cusps at the nuclei.

The cell has 20 atoms, and these vectors in Å, which fix the axes x, y and z and all fractional coordinates: a₁ = (4.9125, -0.0213, 0.0044); a₂ = (0.2544, 5.2337, 0.0051); a₃ = (1.9156, 1.5657, 9.0961). The density is that of r²SCAN+rVV10 in VASP at 600 eV, on a 5×5×3 mesh of k-points, and is tabulated on a grid of 90×90×160 points. A Hubbard U − J of 2.2 eV on the d shell of V and 1.7 eV on the d shell of Mn is added, as calculated in VASP for this composition, chosen within the range tried to match HSE06's moment, and the structure is kept as it was relaxed, without a U and with the relaxation's own spins. The spins are in the lowest collinear order that was found for a cell of 20 atoms, with all parallel.

```
       N       E                     dE             d eps       ncg     rms          rms(c)
DAV:   1     0.519329267305E+04    0.51933E+04   -0.63106E+04 32272   0.137E+04
DAV:   2     0.179419036784E+04   -0.33991E+04   -0.30533E+04 30724   0.272E+03
DAV:   3     0.249915352628E+03   -0.15443E+04   -0.14505E+04 32672   0.102E+03
DAV:   4    -0.174223863697E+03   -0.42414E+03   -0.39099E+03 34304   0.641E+02
DAV:   5    -0.289028174152E+03   -0.11480E+03   -0.10871E+03 33956   0.490E+02
DAV:   6    -0.326972670496E+03   -0.37944E+02   -0.36292E+02 35248   0.247E+02    0.593E+01
DAV:   7    -0.246029435822E+03    0.80943E+02   -0.14476E+02 33504   0.218E+02    0.377E+01
DAV:   8    -0.247370238364E+03   -0.13408E+01   -0.84561E+01 35264   0.120E+02    0.290E+01
DAV:   9    -0.247630517784E+03   -0.26028E+00   -0.23718E+01 35208   0.754E+01    0.250E+01
DAV:  10    -0.248673952951E+03   -0.10434E+01   -0.14360E+01 35264   0.564E+01    0.163E+01
DAV:  11    -0.249140526516E+03   -0.46657E+00   -0.47564E+00 31640   0.519E+01    0.686E+00
DAV:  12    -0.249468220975E+03   -0.32769E+00   -0.24987E+00 35264   0.190E+01    0.547E+00
DAV:  13    -0.249562630691E+03   -0.94410E-01   -0.44888E-01 33728   0.127E+01    0.332E+00
DAV:  14    -0.249589146707E+03   -0.26516E-01   -0.25730E-01 34600   0.101E+01    0.131E+00
DAV:  15    -0.249597253893E+03   -0.81072E-02   -0.10962E-01 33280   0.504E+00    0.582E-01
DAV:  16    -0.249600696359E+03   -0.34425E-02   -0.43655E-02 35256   0.251E+00    0.337E-01
DAV:  17    -0.249601614151E+03   -0.91779E-03   -0.11108E-02 35088   0.184E+00    0.175E-01
DAV:  18    -0.249602129697E+03   -0.51555E-03   -0.39445E-03 35144   0.864E-01    0.119E-01
DAV:  19    -0.249602352074E+03   -0.22238E-03   -0.13723E-03 34512   0.449E-01    0.454E-02
DAV:  20    -0.249602405357E+03   -0.53283E-04   -0.46631E-04 27368   0.295E-01    0.345E-02
DAV:  21    -0.249602445873E+03   -0.40516E-04   -0.21283E-04 25392   0.170E-01    0.212E-02
DAV:  22    -0.249602476161E+03   -0.30288E-04   -0.10047E-04 22008   0.147E-01    0.158E-02
DAV:  23    -0.249602488140E+03   -0.11979E-04   -0.42810E-05 21048   0.926E-02    0.103E-02
DAV:  24    -0.249602493238E+03   -0.50983E-05   -0.21590E-05 18056   0.783E-02
   1 F= -.24960249E+03 E0= -.24960249E+03  d E =-.332355E-13  mag=    14.9998
```

This is critic2's table, with the atoms in order of atomic number. Volumes are in bohr³, each of 0.14818 Å³. The last column has the valence electrons in each basin, and the columns cp, ncp and mult, which label the sites, aren't used. Nor are Pop and Lap, the sums of the whole density and its Laplacian, which the cusps spoil.

```
* Integrated atomic properties
# Integrable properties 1 to 4
# Id   cp   ncp   Name  Z   mult     Volume            Pop             Lap          electrons
  1    1    1      O    8   --   9.19246340E+01  9.20687440E+00 -9.72417343E-01  7.21956785E+00
  2    2    2      O    8   --   8.48845587E+01  9.25584983E+00 -2.93352682E-03  7.22530962E+00
  3    3    3      O    8   --   8.91332990E+01  9.28034694E+00  1.76447630E-01  7.29009735E+00
  4    4    4      O    8   --   8.64173823E+01  9.33729906E+00  1.73309929E-02  7.29260378E+00
  5    5    5      O    8   --   8.55003522E+01  9.07639258E+00  1.15790390E-01  7.07882352E+00
  6    6    6      O    8   --   8.30938631E+01  9.27000810E+00 -3.00631546E-01  7.28998118E+00
  7    7    7      O    8   --   8.46102277E+01  9.26703697E+00 -3.87849508E-02  7.28888673E+00
  8    8    8      O    8   --   9.03770152E+01  9.29977598E+00 -2.66611052E-02  7.29846741E+00
  9    9    9      O    8   --   9.46454619E+01  9.26209191E+00 -1.24879742E-02  7.27530287E+00
  10   10   10     O    8   --   9.65431250E+01  9.39981158E+00 -1.45446560E-01  7.27537458E+00
  11   11   11     O    8   --   9.03966365E+01  9.20185821E+00 -2.72408917E-01  7.22724499E+00
  12   12   12     O    8   --   8.82166592E+01  9.29534820E+00  5.46467660E-02  7.29191932E+00
  13   13   13     O    8   --   8.65547627E+01  9.25420857E+00  3.00829741E-02  7.23838577E+00
  14   14   14     V    23  --   4.81915259E+01  2.08053290E+01  1.32441483E+00  1.08222585E+01
  15   15   15     Mn   25  --   6.61296046E+01  2.26594391E+01 -3.62524013E-01  1.33878947E+01
  16   16   16     Mn   25  --   5.43706518E+01  2.24039830E+01  6.98231973E-02  1.31490701E+01
  17   17   17     Mn   25  --   6.94091460E+01  2.26081106E+01  2.08637060E-01  1.34154576E+01
  18   18   18     Sb   51  --   6.12016405E+01  4.62602319E+01  9.91115056E-02  1.19788130E+01
  19   19   19     Sb   51  --   6.33585965E+01  4.63904352E+01 -4.62027779E-02  1.19884864E+01
  20   20   20     Sb   51  --   6.30027977E+01  4.79042351E+01  8.42133721E-02  1.19660566E+01
------------------------------------------------------------------------------------------------
  Sum                            1.57796194E+03  3.49438666E+02  2.04128381E-13  1.81000002E+02
```

critic2 took 2.7 s, reading the grids included, with 16 threads (AMD EPYC).

The basins hold 181.000 of the cell's 181 valence electrons, and fill 233.83 of its 233.83 Å³. An atom's charge is the valence count that the calculation gives it, less the electrons N in its basin. Its radius is that of a sphere of the basin's volume.

The moments are sums of VASP's spin density in soft-edged spheres round the atoms, as large as can be without overlapping (radii V 0.76 Å, Mn 0.84 Å). They miss the spin between the spheres, so they can lie below VASP's projected moments.

| Site | Atoms | Fractional position | Valence | N | Charge (e) | Volume (Å³) | Radius (Å) | Moment in a sphere (μB) |
| --- | --- | --- | --- | --- | --- | --- | --- | --- |
| Mn1 | 1 | 0.004 0.041 0.452 | 15 | 13.388 | +1.612 | 9.80 | 1.33 | +3.87 |
| Mn2 | 1 | 0.109 0.604 0.259 | 15 | 13.149 | +1.851 | 8.06 | 1.24 | +3.29 |
| Mn3 | 1 | 0.884 0.408 0.823 | 15 | 13.415 | +1.585 | 10.29 | 1.35 | +3.89 |
| V | 1 | 0.637 0.300 0.198 | 13 | 10.822 | +2.178 | 7.14 | 1.19 | +0.84 |
| Sb1 | 1 | 0.782 0.873 0.033 | 15 | 11.979 | +3.021 | 9.07 | 1.29 | +0.01 |
| Sb2 | 1 | 0.469 0.505 0.542 | 15 | 11.989 | +3.011 | 9.39 | 1.31 | +0.01 |
| Sb3 | 1 | 0.415 0.946 0.737 | 15 | 11.966 | +3.034 | 9.34 | 1.31 | +0.01 |
| O1 | 1 | 0.620 0.220 0.009 | 6 | 7.220 | -1.220 | 13.62 | 1.48 | +0.01 |
| O2 | 1 | 0.465 0.665 0.149 | 6 | 7.225 | -1.225 | 12.58 | 1.44 | +0.03 |
| O3 | 1 | 0.672 0.769 0.858 | 6 | 7.290 | -1.290 | 13.21 | 1.47 | +0.03 |
| O4 | 1 | 0.654 0.267 0.689 | 6 | 7.293 | -1.293 | 12.81 | 1.45 | +0.03 |
| O5 | 1 | 0.314 0.226 0.293 | 6 | 7.079 | -1.079 | 12.67 | 1.45 | -0.04 |
| O6 | 1 | 0.765 0.406 0.379 | 6 | 7.290 | -1.290 | 12.31 | 1.43 | +0.02 |
| O7 | 1 | 0.231 0.184 0.591 | 6 | 7.289 | -1.289 | 12.54 | 1.44 | +0.04 |
| O8 | 1 | 0.223 0.630 0.721 | 6 | 7.298 | -1.298 | 13.39 | 1.47 | +0.02 |
| O9 | 1 | 0.860 0.987 0.215 | 6 | 7.275 | -1.275 | 14.02 | 1.50 | +0.04 |
| O10 | 1 | 0.122 0.044 0.894 | 6 | 7.275 | -1.275 | 14.31 | 1.51 | +0.03 |
| O11 | 1 | 0.970 0.540 0.090 | 6 | 7.227 | -1.227 | 13.40 | 1.47 | -0.02 |
| O12 | 1 | 0.668 0.817 0.563 | 6 | 7.292 | -1.292 | 13.07 | 1.46 | +0.03 |
| O13 | 1 | 0.213 0.690 0.426 | 6 | 7.238 | -1.238 | 12.83 | 1.45 | +0.01 |

For an error bar the charges were found again in r²SCAN+U with lighter settings: 500 eV, a 2×2×1 mesh, a grid of 72×72×144 points and no rVV10.

```
* Integrated atomic properties
# Integrable properties 1 to 4
# Id   cp   ncp   Name  Z   mult     Volume            Pop             Lap          electrons
  1    1    1      O    8   --   9.21472639E+01  9.20567065E+00  9.50433746E-02  7.22020061E+00
  2    2    2      O    8   --   8.45887655E+01  9.19471100E+00 -1.95115525E-01  7.22248990E+00
  3    3    3      O    8   --   8.93749856E+01  9.24952917E+00 -2.92647141E-01  7.29374249E+00
  4    4    4      O    8   --   8.63157418E+01  9.32976697E+00 -2.17146469E-01  7.29363666E+00
  5    5    5      O    8   --   8.52302493E+01  9.04607375E+00  5.67825777E-02  7.07400147E+00
  6    6    6      O    8   --   8.33135064E+01  9.29618421E+00 -3.22109221E-02  7.29529381E+00
  7    7    7      O    8   --   8.46389031E+01  9.28579233E+00 -1.41672875E-01  7.28987883E+00
  8    8    8      O    8   --   9.02365471E+01  9.30967442E+00 -2.81273753E-01  7.30049163E+00
  9    9    9      O    8   --   9.47427145E+01  9.45300931E+00  1.37030050E+00  7.27751060E+00
  10   10   10     O    8   --   9.64820577E+01  9.29902553E+00 -4.39004224E-01  7.27569359E+00
  11   11   11     O    8   --   9.04627781E+01  9.32336482E+00  1.27904985E-01  7.22720770E+00
  12   12   12     O    8   --   8.81695374E+01  9.42942887E+00  3.19215665E-01  7.29289619E+00
  13   13   13     O    8   --   8.66333354E+01  9.19540823E+00 -2.48182004E-01  7.23814497E+00
  14   14   14     V    23  --   4.81819218E+01  2.00032841E+01  1.88324459E-01  1.08243593E+01
  15   15   15     Mn   25  --   6.59942170E+01  2.41367092E+01 -1.15002272E+00  1.33842382E+01
  16   16   16     Mn   25  --   5.43149958E+01  2.21658484E+01  1.38370579E-01  1.31515935E+01
  17   17   17     Mn   25  --   6.93478691E+01  2.21508779E+01 -7.42015150E-02  1.34133862E+01
  18   18   18     Sb   51  --   6.13527392E+01  4.65967019E+01  4.93321506E-01  1.19776060E+01
  19   19   19     Sb   51  --   6.34239454E+01  4.62157812E+01  4.26027902E-04  1.19850314E+01
  20   20   20     Sb   51  --   6.30098664E+01  5.34991963E+01  2.81787476E-01  1.19625994E+01
------------------------------------------------------------------------------------------------
  Sum                            1.57796194E+03  3.55386038E+02 -2.30754305E-12  1.81000002E+02
```

critic2 took 2.4 s, reading the grids included, with 16 threads (AMD EPYC).

Then they were found with those settings in the hybrid HSE06, with no U.

```
       N       E                     dE             d eps       ncg     rms          rms(c)
DAV:   1    -0.195769149994E+03   -0.19577E+03   -0.25393E+00  3104   0.208E+01    0.111E+00
DAV:   2    -0.195814558075E+03   -0.45408E-01   -0.38323E-01  3440   0.821E+00    0.901E-01
DAV:   3    -0.195814365051E+03    0.19302E-03   -0.61582E-02  3124   0.412E+00    0.764E-01
DAV:   4    -0.195814217966E+03    0.14708E-03   -0.21737E-02  2768   0.189E+00    0.562E-01
DAV:   5    -0.195814455388E+03   -0.23742E-03   -0.10125E-02  2664   0.124E+00    0.409E-01
DAV:   6    -0.195814586870E+03   -0.13148E-03   -0.24455E-03  1820   0.842E-01    0.301E-01
DAV:   7    -0.195814589509E+03   -0.26394E-05   -0.73959E-04  1360   0.659E-01    0.223E-01
DAV:   8    -0.195814609060E+03   -0.19550E-04   -0.54629E-04  1312   0.582E-01    0.168E-01
DAV:   9    -0.195814637359E+03   -0.28299E-04   -0.44429E-04  1260   0.553E-01    0.124E-01
DAV:  10    -0.195814673350E+03   -0.35991E-04   -0.41737E-04  1212   0.504E-01    0.940E-02
DAV:  11    -0.195814709277E+03   -0.35927E-04   -0.36981E-04  1184   0.520E-01    0.689E-02
DAV:  12    -0.195814744457E+03   -0.35179E-04   -0.33614E-04  1144   0.451E-01    0.529E-02
DAV:  13    -0.195814776574E+03   -0.32117E-04   -0.30166E-04  1116   0.461E-01    0.386E-02
DAV:  14    -0.195814805699E+03   -0.29125E-04   -0.26914E-04  1104   0.413E-01
   1 F= -.19581481E+03 E0= -.19581481E+03  d E =-.105075E-32  mag=    15.0000
```

```
* Integrated atomic properties
# Integrable properties 1 to 4
# Id   cp   ncp   Name  Z   mult     Volume            Pop             Lap          electrons
  1    1    1      O    8   --   9.22543292E+01  9.21101140E+00  1.22001235E-01  7.22555151E+00
  2    2    2      O    8   --   8.45134269E+01  9.20051653E+00 -2.00927106E-01  7.22824443E+00
  3    3    3      O    8   --   8.94438455E+01  9.25397190E+00 -2.97433986E-01  7.29807625E+00
  4    4    4      O    8   --   8.64049946E+01  9.33546588E+00 -1.98828619E-01  7.29915642E+00
  5    5    5      O    8   --   8.51455130E+01  9.04655364E+00  3.52448715E-02  7.07472155E+00
  6    6    6      O    8   --   8.33607085E+01  9.30434364E+00 -9.77178503E-02  7.30328870E+00
  7    7    7      O    8   --   8.47470893E+01  9.29209536E+00 -1.34268409E-01  7.29597915E+00
  8    8    8      O    8   --   9.03239245E+01  9.31493305E+00 -3.45117534E-01  7.30564922E+00
  9    9    9      O    8   --   9.48323728E+01  9.46017361E+00  1.50615673E+00  7.28477324E+00
  10   10   10     O    8   --   9.66123836E+01  9.30530845E+00 -4.12259758E-01  7.28197749E+00
  11   11   11     O    8   --   9.05988572E+01  9.33360379E+00  1.20856878E-01  7.23742635E+00
  12   12   12     O    8   --   8.82520057E+01  9.43470512E+00  3.33410276E-01  7.29806442E+00
  13   13   13     O    8   --   8.67079364E+01  9.20477166E+00 -2.68151026E-01  7.24729161E+00
  14   14   14     V    23  --   4.82867939E+01  1.99913090E+01  2.09000119E-01  1.08123932E+01
  15   15   15     Mn   25  --   6.61497844E+01  2.41462829E+01 -1.16061147E+00  1.33936623E+01
  16   16   16     Mn   25  --   5.42281501E+01  2.21400268E+01  1.48895726E-01  1.31257734E+01
  17   17   17     Mn   25  --   6.93471021E+01  2.21508084E+01 -8.35846237E-02  1.34132989E+01
  18   18   18     Sb   51  --   6.10388845E+01  4.65811707E+01  3.46431792E-01  1.19624425E+01
  19   19   19     Sb   51  --   6.30413752E+01  4.61961004E+01  3.09603181E-02  1.19657720E+01
  20   20   20     Sb   51  --   6.26724628E+01  5.34828753E+01  3.45942434E-01  1.19464598E+01
------------------------------------------------------------------------------------------------
  Sum                            1.57796194E+03  3.55386028E+02 -7.73126008E-12  1.81000002E+02
```

The error bar is the root of the sum of the squares of the two changes in each element's mean. It covers the settings and the choice between these two functionals, and not the choice of how to divide space.

| Element | First run (e) | Lighter settings (e) | HSE06 (e) | ± |
| --- | --- | --- | --- | --- |
| Mn | +1.682 | +1.684 | +1.689 | 0.006 |
| V | +2.178 | +2.176 | +2.188 | 0.012 |
| Sb | +3.022 | +3.025 | +3.042 | 0.017 |
| O | -1.253 | -1.254 | -1.260 | 0.006 |

Hirshfeld's rule divides space otherwise. It shares the density at each point among the atoms in proportion to their free, neutral densities, and usually gives smaller charges. Here it was applied to the smooth valence density of the first run.

```
* Integrated atomic properties
# Integrable properties 1 to 4
# Id   cp   ncp   Name  Z   mult     Volume            Pop             Lap          electrons
  1    1    1      O    8   --   5.78672597E+01  8.28564877E+00 -2.34183208E+00  6.29645017E+00
  2    2    2      O    8   --   5.29113974E+01  8.33487674E+00 -2.39337422E+00  6.30388903E+00
  3    3    3      O    8   --   5.36430220E+01  8.27832018E+00 -2.60711527E+00  6.28145513E+00
  4    4    4      O    8   --   5.25596939E+01  8.33349440E+00 -2.61172618E+00  6.28374838E+00
  5    5    5      O    8   --   5.44621384E+01  8.27535418E+00 -2.10070437E+00  6.28175719E+00
  6    6    6      O    8   --   5.02063105E+01  8.25575230E+00 -2.65675868E+00  6.27527222E+00
  7    7    7      O    8   --   5.19610646E+01  8.26470058E+00 -2.61409515E+00  6.28130542E+00
  8    8    8      O    8   --   5.38972564E+01  8.29891288E+00 -2.59013333E+00  6.29250938E+00
  9    9    9      O    8   --   5.61441946E+01  8.29825527E+00 -2.49894216E+00  6.31021961E+00
  10   10   10     O    8   --   5.79384259E+01  8.41999831E+00 -2.55642524E+00  6.28898440E+00
  11   11   11     O    8   --   5.62327133E+01  8.25317722E+00 -2.43563190E+00  6.27767478E+00
  12   12   12     O    8   --   5.31634902E+01  8.29461003E+00 -2.60140352E+00  6.28615019E+00
  13   13   13     O    8   --   5.28653508E+01  8.30755135E+00 -2.42142303E+00  6.29109037E+00
  14   14   14     V    23  --   1.13124686E+02  2.25324813E+01  4.64460360E+00  1.25387892E+01
  15   15   15     Mn   25  --   1.20974686E+02  2.39184743E+01  3.57656397E+00  1.46375250E+01
  16   16   16     Mn   25  --   1.08298028E+02  2.38406956E+01  3.69540047E+00  1.45708301E+01
  17   17   17     Mn   25  --   1.29585343E+02  2.38509293E+01  3.53885653E+00  1.46466774E+01
  18   18   18     Sb   51  --   1.33268616E+02  4.85484191E+01  5.61870231E+00  1.42991176E+01
  19   19   19     Sb   51  --   1.31990811E+02  4.86495042E+01  5.62807220E+00  1.42730076E+01
  20   20   20     Sb   51  --   1.36867453E+02  5.01975103E+01  5.72736604E+00  1.42835487E+01
------------------------------------------------------------------------------------------------
  Sum                            1.57796194E+03  3.49438666E+02 -2.52557975E-10  1.81000002E+02
```

critic2 took 5.4 s, reading the grids included, with 16 threads (AMD EPYC).

| Element | Valence | Mean N | Hirshfeld charge (e) | Bader charge (e) |
| --- | --- | --- | --- | --- |
| Mn | 15 | 14.618 | +0.382 | +1.682 |
| V | 13 | 12.539 | +0.461 | +2.178 |
| Sb | 15 | 14.285 | +0.715 | +3.022 |
| O | 6 | 6.289 | -0.289 | -1.253 |

The nominal charges are oxidation states that were assumed with the composition, and not calculated, so they need not be this structure's. Against them the mean Bader charges are Mn +1.68 for +2 (84%), V +2.18 for +5 (44%), Sb +3.02 for +5 (60%) and O -1.25 for -2 (63%).

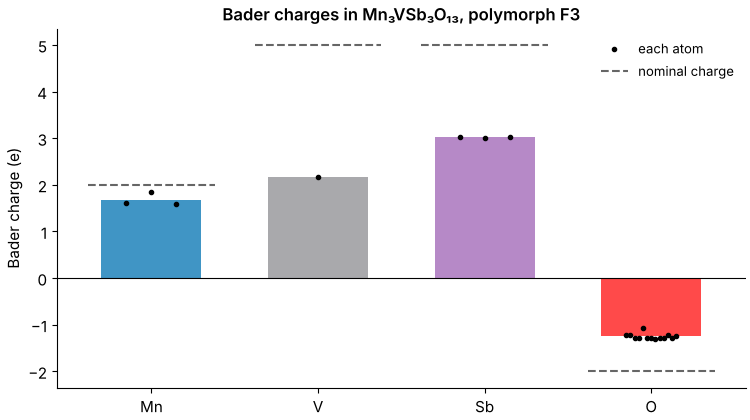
The Bader charge of each atom (dots) and each element's mean (bars), with the assumed nominal charges (dashed).

Neighbours are pairs with no third atom in the sphere that they span, and within 1.2 times either atom's nearest distance, with each distance scaled by the two covalent radii. A contact with under a fifth of the density of the densest one between the same elements is left out, as is one whose line dips twice. Along each pair's straight line the density of all electrons was interpolated, and its least value found. That lies close to the bond critical point of an unbent bond. It is low where closed shells touch, and higher where electrons are shared. Its place divides the distance into two radii.

| Pair | Distance (Å) | In the cell | Least density (e/Å³) | First radius (Å) | Second radius (Å) |
| --- | --- | --- | --- | --- | --- |
| Sb2–O13 | 1.946 | 1 | 0.915 | 0.99 | 0.95 |
| Sb1–O1 | 1.950 | 1 | 0.929 | 0.99 | 0.96 |
| Sb1–O2 | 1.962 | 1 | 0.862 | 1.00 | 0.96 |
| Sb3–O10 | 1.964 | 1 | 0.875 | 1.00 | 0.96 |
| Sb3–O3 | 1.966 | 1 | 0.863 | 1.00 | 0.96 |
| Sb1–O11 | 1.977 | 1 | 0.872 | 1.01 | 0.97 |
| Sb3–O8 | 1.988 | 1 | 0.836 | 1.01 | 0.97 |
| Sb2–O12 | 1.998 | 1 | 0.815 | 1.02 | 0.98 |
| Sb1–O3 | 2.005 | 1 | 0.793 | 1.02 | 0.98 |
| Sb2–O6 | 2.015 | 1 | 0.788 | 1.03 | 0.99 |
| Sb3–O7 | 2.019 | 1 | 0.791 | 1.03 | 0.99 |
| Sb1–O9 | 2.020 | 1 | 0.782 | 1.03 | 0.99 |
| Sb2–O7 | 2.022 | 1 | 0.779 | 1.03 | 0.99 |
| Sb3–O4 | 2.024 | 1 | 0.777 | 1.03 | 0.99 |
| Sb2–O4 | 2.026 | 1 | 0.774 | 1.03 | 0.99 |
| Sb1–O10 | 2.033 | 1 | 0.736 | 1.04 | 1.00 |
| Sb3–O12 | 2.048 | 1 | 0.735 | 1.04 | 1.00 |
| Sb2–O8 | 2.049 | 1 | 0.737 | 1.04 | 1.00 |
| V–O5 | 1.681 | 1 | 1.446 | 0.86 | 0.82 |
| V–O1 | 1.919 | 1 | 0.758 | 0.96 | 0.96 |
| V–O9 | 1.936 | 1 | 0.719 | 0.95 | 0.99 |
| V–O2 | 2.068 | 1 | 0.511 | 1.01 | 1.05 |
| V–O11 | 2.081 | 1 | 0.511 | 1.02 | 1.06 |
| V–O6 | 2.102 | 1 | 0.459 | 1.01 | 1.09 |
| Mn2–O2 | 1.850 | 1 | 0.837 | 0.93 | 0.93 |
| Mn2–O13 | 1.883 | 1 | 0.778 | 0.92 | 0.96 |
| Mn2–O11 | 1.942 | 1 | 0.681 | 0.95 | 0.99 |
| Mn2–O6 | 2.043 | 1 | 0.514 | 1.00 | 1.04 |
| Mn3–O8 | 2.043 | 1 | 0.506 | 1.00 | 1.04 |
| Mn1–O5 | 2.048 | 1 | 0.503 | 1.02 | 1.02 |
| Mn1–O12 | 2.058 | 1 | 0.490 | 1.01 | 1.05 |
| Mn3–O1 | 2.078 | 1 | 0.482 | 1.02 | 1.06 |
| Mn1–O13 | 2.095 | 1 | 0.452 | 1.03 | 1.07 |
| Mn3–O4 | 2.096 | 1 | 0.449 | 1.03 | 1.07 |
| Mn1–O7 | 2.126 | 1 | 0.419 | 1.04 | 1.08 |
| Mn3–O3 | 2.159 | 1 | 0.390 | 1.06 | 1.10 |
| Mn2–O5 | 2.179 | 1 | 0.390 | 1.07 | 1.11 |
| Mn3–O10 | 2.266 | 1 | 0.314 | 1.11 | 1.16 |
| Mn1–O6 | 2.275 | 1 | 0.307 | 1.11 | 1.16 |

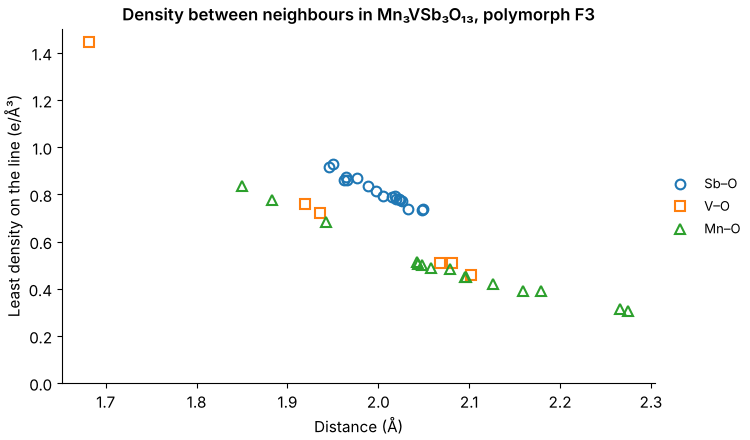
The least electron density on the straight line between each pair of neighbours, against their distance.

This is the density in e/Å³ along the densest contact of each pair of elements, against the share of the way from the first atom to the second.

| Share | Sb–O, 1.95 Å | V–O, 1.68 Å | Mn–O, 1.85 Å |
| --- | --- | --- | --- |
| 0.15 | 38.1 | 21.8 | 22 |
| 0.20 | 25.2 | 12.6 | 15.2 |
| 0.25 | 13.8 | 9.4 | 8.86 |
| 0.30 | 6.55 | 6.18 | 4.62 |
| 0.35 | 3.09 | 3.8 | 2.4 |
| 0.40 | 1.64 | 2.4 | 1.36 |
| 0.45 | 1.09 | 1.7 | 0.935 |
| 0.50 | 0.932 | 1.45 | 0.837 |
| 0.55 | 0.981 | 1.53 | 0.943 |
| 0.60 | 1.2 | 1.86 | 1.23 |
| 0.65 | 1.61 | 2.44 | 1.72 |
| 0.70 | 2.25 | 3.32 | 2.47 |
| 0.75 | 3.22 | 4.52 | 3.57 |
| 0.80 | 4.55 | 5.97 | 5.01 |
| 0.85 | 6.25 | 8.09 | 6.84 |

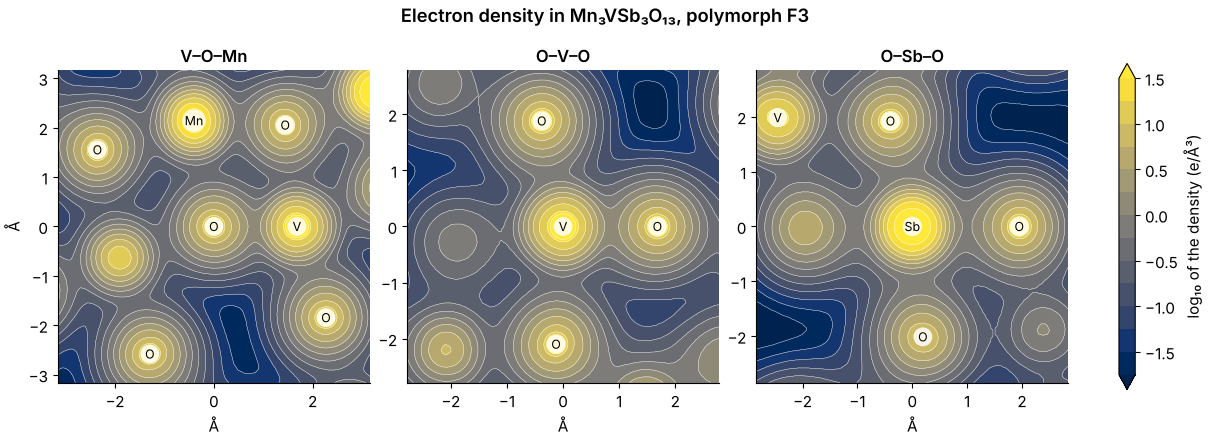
The density of all electrons in planes through V–O–Mn, O–V–O and O–Sb–O, with contours a quarter of a decade apart. Atoms within 0.35 Å of a plane are labelled.

The electron localisation function, ELF, is near 1 where electrons pair, 0.5 in a uniform gas, and near 0 between closed shells. It was found from the smooth valence orbitals, as the mean of the two spins', on a grid of 30×32×56 points, so it is only qualitative near a nucleus, and means nothing inside the cores. These are its values along the same lines.

| Share | Sb–O | V–O | Mn–O |
| --- | --- | --- | --- |
| 0.25 | 0.05 | 0.76 | 0.67 |
| 0.30 | 0.12 | 0.74 | 0.58 |
| 0.35 | 0.22 | 0.63 | 0.41 |
| 0.40 | 0.29 | 0.45 | 0.23 |
| 0.45 | 0.34 | 0.30 | 0.15 |
| 0.50 | 0.41 | 0.29 | 0.23 |
| 0.55 | 0.53 | 0.44 | 0.45 |
| 0.60 | 0.68 | 0.65 | 0.68 |
| 0.65 | 0.78 | 0.79 | 0.81 |
| 0.70 | 0.81 | 0.81 | 0.83 |
| 0.75 | 0.77 | 0.77 | 0.79 |

| Pair | Mean ELF where the density is least |
| --- | --- |
| Sb–O | 0.40 |
| V–O | 0.20 |
| Mn–O | 0.16 |

Its maxima above 0.6 that lie over 0.45 Å from every nucleus mark bonding pairs, lone pairs, or the closed outer shell of an anion or a cation. One this close to a heavy atom can lie inside its core. In a void with almost no density the function is unreliable. Those over 0.5 Å beyond the nearest atom's covalent radius aren't listed. This is the highest beside each site.

| Nearest site | ELF | Fractional position | Distance (Å) | Next nearest | Its distance (Å) |
| --- | --- | --- | --- | --- | --- |
| O11 | 0.89 | 0.067 0.500 0.054 | 0.58 | Mn2 | 2.16 |
| O10 | 0.88 | 0.200 0.062 0.929 | 0.57 | Sb3 | 2.07 |
| O1 | 0.88 | 0.500 0.219 0.000 | 0.61 | V | 2.22 |
| O7 | 0.88 | 0.133 0.219 0.625 | 0.56 | Sb2 | 2.21 |
| O4 | 0.88 | 0.767 0.219 0.661 | 0.62 | Mn3 | 2.14 |
| O3 | 0.88 | 0.600 0.688 0.893 | 0.57 | Mn3 | 2.07 |
| O12 | 0.88 | 0.767 0.781 0.589 | 0.60 | Mn1 | 1.95 |
| O8 | 0.87 | 0.133 0.688 0.696 | 0.58 | Mn3 | 2.00 |
| O13 | 0.87 | 0.100 0.656 0.464 | 0.61 | Mn2 | 1.99 |
| O6 | 0.87 | 0.800 0.312 0.411 | 0.57 | Mn1 | 1.74 |
| O2 | 0.87 | 0.400 0.656 0.107 | 0.57 | Mn2 | 1.80 |
| O9 | 0.86 | 0.967 0.031 0.196 | 0.56 | V | 2.10 |
| O5 | 0.85 | 0.200 0.188 0.321 | 0.60 | Mn1 | 1.51 |
| V | 0.83 | 0.733 0.312 0.179 | 0.47 | O11 | 1.68 |
| Mn2 | 0.73 | 0.033 0.562 0.250 | 0.47 | O11 | 1.62 |
| Mn3 | 0.72 | 0.800 0.375 0.821 | 0.46 | O4 | 1.74 |
| Mn1 | 0.72 | 0.967 0.969 0.482 | 0.45 | O12 | 1.67 |

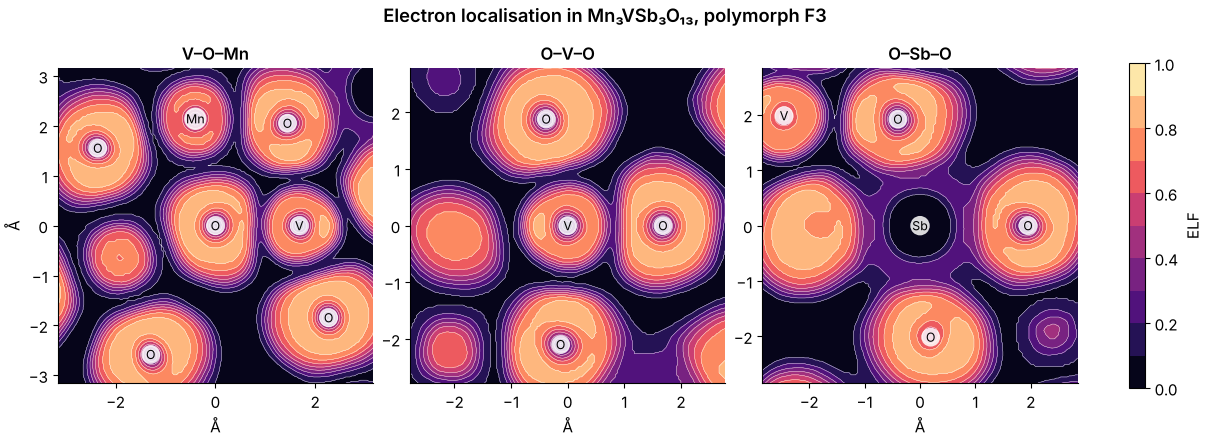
The electron localisation function of the valence electrons in planes through V–O–Mn, O–V–O and O–Sb–O. Atoms within 0.35 Å of a plane are labelled, and values inside their cores mean nothing. Any specks or ragged edges where the density is low are numerical noise.

VASP averages an electron's electrostatic energy in the smooth density over a small sphere round each nucleus. Between atoms of one element, a lower energy tends to bind the core electrons more tightly. It isn't a core level, which also feels exchange and correlation, and the true shape of the atom's own shells inside its sphere. So calculated core levels can split by more or less. These are VASP's values in eV, with the atoms in order of atomic number.

```
 average (electrostatic) potential at core
       1-118.2015       2-118.0471       3-118.7206       4-118.7296       5-118.4502
       6-118.8686       7-118.6592       8-118.6560       9-118.0061      10-118.5720
      11-118.5319      12-118.6972      13-118.4235      14-101.7415      15 -92.2554
      16 -94.2378      17 -92.1658      18 -87.4277      19 -87.8139      20 -87.8083
```

| Site | Energy at the core (eV) | Below the element's mean (eV) | Madelung potential of the Bader charges (V) | Of the nominal charges (V) |
| --- | --- | --- | --- | --- |
| Mn1 | -92.255 | -0.63 | -18.93 | -27.88 |
| Mn2 | -94.238 | +1.35 | -22.03 | -28.87 |
| Mn3 | -92.166 | -0.72 | -18.37 | -24.92 |
| V | -101.742 | 0.00 | -25.23 | -50.87 |
| Sb1 | -87.428 | -0.26 | -30.70 | -48.62 |
| Sb2 | -87.814 | +0.13 | -30.42 | -50.62 |
| Sb3 | -87.808 | +0.13 | -30.81 | -49.90 |
| O1 | -118.201 | -0.30 | +15.09 | +28.24 |
| O2 | -118.047 | -0.46 | +15.47 | +26.16 |
| O3 | -118.721 | +0.22 | +16.74 | +26.88 |
| O4 | -118.730 | +0.22 | +16.76 | +25.64 |
| O5 | -118.450 | -0.05 | +13.00 | +24.73 |
| O6 | -118.869 | +0.36 | +16.61 | +25.60 |
| O7 | -118.659 | +0.15 | +16.73 | +24.98 |
| O8 | -118.656 | +0.15 | +16.88 | +25.87 |
| O9 | -118.006 | -0.50 | +15.43 | +26.41 |
| O10 | -118.572 | +0.07 | +16.28 | +26.52 |
| O11 | -118.532 | +0.03 | +15.21 | +26.20 |
| O12 | -118.697 | +0.19 | +16.80 | +25.09 |
| O13 | -118.424 | -0.08 | +15.44 | +21.12 |

The Madelung potentials are Ewald sums over point charges at the other nuclei. A higher one binds electrons more tightly, but it leaves out the atom's own charge and the shapes of its neighbours, so it need not follow small shifts. Their energy, E = ½ Σ qV, is -17.32 eV per atom with the Bader charges and -45.76 with the nominal ones.

## Elastic constants of Mn3VSb3O13, polymorph F3

The elastic tensor says how hard the crystal is to deform in each way, and so whether it is mechanically stable, how stiff a polycrystal or a film of it would be, and how fast sound travels in it. It is found here by straining the cell a little, relaxing the atoms and reading the stress.

The values are for this polymorph's structure F3-1.

### The set-up

The calculations are in VASP, with the projector augmented-wave method, plane waves up to 600 eV and r²SCAN+rVV10 with a Hubbard U of 1.7 eV on Mn's d shell (fitted to HSE06's moment) and 2.2 eV on V's d shell (fitted to HSE06's moment). The cell has 20 atoms, and its k-mesh is 5×5×3, centred on Γ. There is no spin–orbit coupling. Every distorted cell keeps that mesh and the same Fourier grids, of which the finer is 100×108×192, so that the errors of the grids cancel between cells. VASP calculates one fixed geometry at a time, which is called a point, and a quasi-Newton optimiser outside it moves the atoms between points, with a first guess at the curvatures that it corrects as it goes. The U comes from a separate calculation on this compound, and is held fixed as the cell is strained. No error bar here covers its uncertainty. The spins are in the lowest collinear order that fits this cell. A larger cell may hold a lower one. The cell's moment is 15.00 μB, and the moments within the atoms' spheres are 0.86 μB on V and 3.90, 3.31, 3.92 μB on Mn.

The U and these settings move the minimum a little, so the cell was relaxed again, from where an earlier relaxation had ended, and then the atoms alone. The points' volumes were 233.83, 234.55, 234.64, 234.64, 234.64, 234.64, 234.64, 234.64, 234.64, 234.64, 234.64, 234.64, 234.64, 234.64, 234.64, 234.64, 234.64, 234.64, 234.64, 234.64, 234.64 and 234.64 Å³. A soft crystal's stress depends strongly on where its atoms sit, so the limit on forces is 3 meV/Å, or 6 after eight points. VASP's input for the last of these points was:

```
ENCUT = 600
PREC = Normal
LASPH = True
GGA_COMPAT = False
LMAXMIX = 6
LREAL = False
ISIF = 2
ALGO = Normal
EDIFF = 1e-06
NELM = 100
NELMIN = 14
NBANDS = 116
ISMEAR = 0
SIGMA = 0.03
NGXF = 100
NGYF = 108
NGZF = 192
NGX = 32
NGY = 36
NGZ = 60
AMIX = 0.2
AMIX_MAG = 0.6
BMIX_MAG = 0.3
AMIN = 0.03
ISPIN = 2
MAGMOM = 0.0 0.0 0.0 0.0 0.0 0.0 0.0 0.0 0.0 0.0 0.0 0.0 0.0 0.772 4.352 3.635 4.372 0.0 0.0 0.0
LDAU = True
LDAUTYPE = 2
LDAUL = -1 2 2 -1
LDAUU = 0.0 2.2 1.7 0.0
LDAUJ = 0 0 0 0
METAGGA = R2SCAN
LUSE_VDW = True
IVDW_NL = 2
BPARAM = 11.95
CPARAM = 0.0093
```

At the first point the electrons settled in these cycles, whose columns are the step, the energy in eV, its change, the change of the band energy, the number of evaluations, and the residuals of the orbitals and of the density:

```
DAV:   1     0.519341048199E+04    0.51934E+04   -0.63118E+04 32300   0.137E+04
DAV:   2     0.180522876622E+04   -0.33882E+04   -0.30211E+04 30380   0.272E+03
DAV:   3     0.252663459912E+03   -0.15526E+04   -0.14603E+04 32632   0.102E+03
DAV:   4    -0.173300810393E+03   -0.42596E+03   -0.39212E+03 34364   0.641E+02
DAV:   5    -0.288612244303E+03   -0.11531E+03   -0.10932E+03 34012   0.491E+02
DAV:   6    -0.326850732354E+03   -0.38238E+02   -0.36566E+02 35264   0.248E+02    0.593E+01
DAV:   7    -0.246091689044E+03    0.80759E+02   -0.14673E+02 33616   0.219E+02    0.378E+01
DAV:   8    -0.247376321539E+03   -0.12846E+01   -0.84098E+01 35264   0.121E+02    0.289E+01
DAV:   9    -0.247635716015E+03   -0.25939E+00   -0.23857E+01 35176   0.755E+01    0.250E+01
DAV:  10    -0.248708444369E+03   -0.10727E+01   -0.14156E+01 35248   0.567E+01    0.163E+01
DAV:  11    -0.249162317337E+03   -0.45387E+00   -0.46482E+00 31552   0.502E+01    0.675E+00
DAV:  12    -0.249505318714E+03   -0.34300E+00   -0.24790E+00 35256   0.192E+01    0.522E+00
DAV:  13    -0.249585484323E+03   -0.80166E-01   -0.45017E-01 33616   0.129E+01    0.279E+00
DAV:  14    -0.249592828164E+03   -0.73438E-02   -0.25241E-01 34616   0.920E+00    0.138E+00
DAV:  15    -0.249598526367E+03   -0.56982E-02   -0.91228E-02 33168   0.488E+00    0.579E-01
DAV:  16    -0.249601092520E+03   -0.25662E-02   -0.41726E-02 35232   0.274E+00    0.463E-01
DAV:  17    -0.249602262066E+03   -0.11695E-02   -0.10916E-02 35152   0.190E+00    0.186E-01
DAV:  18    -0.249602856930E+03   -0.59486E-03   -0.42544E-03 35248   0.932E-01    0.115E-01
DAV:  19    -0.249603045862E+03   -0.18893E-03   -0.13194E-03 35264   0.486E-01    0.474E-02
DAV:  20    -0.249603109604E+03   -0.63743E-04   -0.46628E-04 35240   0.243E-01    0.343E-02
DAV:  21    -0.249603134039E+03   -0.24435E-04   -0.18506E-04 30680   0.185E-01    0.227E-02
DAV:  22    -0.249603165322E+03   -0.31282E-04   -0.10194E-04 27400   0.140E-01    0.137E-02
DAV:  23    -0.249603173993E+03   -0.86715E-05   -0.41241E-05 27056   0.831E-02    0.853E-03
DAV:  24    -0.249603181597E+03   -0.76037E-05   -0.20296E-05 22700   0.585E-02    0.725E-03
DAV:  25    -0.249603180918E+03    0.67860E-06   -0.88413E-06 20664   0.392E-02
```

For each point the next listing has VASP's last cycle, its energy in eV and its stress, and then the largest force. The stress is in kbar, in the order xx, yy, zz, xy, yz, zx, and is positive in compression. Below, stresses are multiplied by −0.1, to be in GPa and positive in tension, and are put in the order xx, yy, zz, yz, xz, xy.

```
point 1
DAV:  25    -0.249603180918E+03    0.67860E-06   -0.88413E-06 20664   0.392E-02
   1 F= -.24960318E+03 E0= -.24960318E+03  d E =-.199345E-41  mag=    15.0000
  in kB       3.29205    -4.08956    -0.59461     1.84360    -0.37169    -2.66657
  largest force 499.5 meV/Å
point 2
DAV:  13    -0.249622014269E+03   -0.61732E-06   -0.67557E-06 20592   0.408E-02
   1 F= -.24962201E+03 E0= -.24962201E+03  d E =-.911206E-43  mag=    15.0000
  in kB      -7.82325    -7.67036    -8.16199     0.11780     0.05167    -0.23865
  largest force 71.1 meV/Å
point 3
DAV:  12    -0.249622447550E+03   -0.65746E-06   -0.13591E-06 16488   0.241E-02
   1 F= -.24962245E+03 E0= -.24962245E+03  d E =-.461506E-29  mag=    15.0000
  in kB      -8.32953    -8.29681    -8.41292    -0.03087     0.00851    -0.02430
  largest force 12.5 meV/Å
point 4
DAV:   5    -0.249622447702E+03    0.10226E-07   -0.50371E-07 11840   0.112E-02
   1 F= -.24962245E+03 E0= -.24962245E+03  d E =-.286711E-25  mag=    15.0000
  in kB      -8.30458    -8.26133    -8.37204    -0.03040     0.01286    -0.03268
  largest force 11.5 meV/Å
point 5
DAV:  10    -0.249622471822E+03   -0.27519E-06   -0.31510E-06 18776   0.310E-02
   1 F= -.24962247E+03 E0= -.24962247E+03  d E =-.230026E-19  mag=    15.0000
  in kB      -8.29189    -8.58031    -8.74876     0.11397    -0.00298     0.08293
  largest force 13.2 meV/Å
point 6
DAV:   9    -0.249622496070E+03   -0.40709E-06   -0.41836E-06 19824   0.324E-02
   1 F= -.24962250E+03 E0= -.24962250E+03  d E =-.616423E-15  mag=    15.0000
  in kB      -8.36446    -8.44282    -8.46100     0.05734     0.04116     0.02648
  largest force 10.7 meV/Å
point 7
DAV:   8    -0.249622495069E+03   -0.53073E-06   -0.26240E-06 18920   0.315E-02
   1 F= -.24962250E+03 E0= -.24962250E+03  d E =-.507615E-12  mag=    15.0000
  in kB      -8.36779    -8.52454    -8.64117     0.07005     0.00884     0.00858
  largest force 6.5 meV/Å
point 8
DAV:  14    -0.249622498558E+03   -0.33171E-07   -0.30537E-07 10500   0.119E-02
   1 F= -.24962250E+03 E0= -.24962250E+03  d E =-.123150E-88  mag=    15.0000
  in kB      -8.35852    -8.51910    -8.63328     0.08306     0.01592     0.08209
  largest force 7.6 meV/Å
point 9
DAV:  14    -0.249622489046E+03   -0.20202E-07   -0.21200E-07 10896   0.107E-02
   1 F= -.24962249E+03 E0= -.24962249E+03  d E =-.361062E-21  mag=    15.0000
  in kB      -8.34949    -8.55381    -8.62297     0.11024    -0.01265     0.07918
  largest force 5.9 meV/Å
point 10
DAV:  14    -0.249622499735E+03   -0.30981E-07   -0.18241E-07  9816   0.107E-02
   1 F= -.24962250E+03 E0= -.24962250E+03  d E =-.732326E-20  mag=    15.0000
  in kB      -8.34922    -8.51521    -8.60663     0.07976     0.00267     0.01308
  largest force 5.1 meV/Å
point 11
DAV:  14    -0.249622500405E+03   -0.12842E-08   -0.21872E-07  9728   0.120E-02
   1 F= -.24962250E+03 E0= -.24962250E+03  d E =-.671094E-19  mag=    15.0000
  in kB      -8.35575    -8.52872    -8.58084     0.12037     0.02077     0.07908
  largest force 5.4 meV/Å
point 12
DAV:  14    -0.249622495693E+03   -0.29107E-07   -0.17905E-07  9728   0.111E-02
   1 F= -.24962250E+03 E0= -.24962250E+03  d E =-.521634E-18  mag=    15.0000
  in kB      -8.36669    -8.51560    -8.59991     0.09560     0.00824     0.04424
  largest force 6.9 meV/Å
point 13
DAV:  14    -0.249622499238E+03    0.44452E-07   -0.16403E-07  9728   0.905E-03
   1 F= -.24962250E+03 E0= -.24962250E+03  d E =-.233554E-17  mag=    15.0000
  in kB      -8.34635    -8.53403    -8.57248     0.09097     0.01002     0.03552
  largest force 7.5 meV/Å
point 14
DAV:  14    -0.249622499286E+03   -0.41044E-07   -0.25700E-07  9768   0.141E-02
   1 F= -.24962250E+03 E0= -.24962250E+03  d E =-.634058E-17  mag=    15.0000
  in kB      -8.34715    -8.52592    -8.52347     0.09675     0.03046     0.02926
  largest force 6.1 meV/Å
point 15
DAV:  14    -0.249622501472E+03   -0.49804E-08   -0.24123E-07  9728   0.972E-03
   1 F= -.24962250E+03 E0= -.24962250E+03  d E =-.677134E-17  mag=    15.0000
  in kB      -8.37019    -8.50870    -8.51427     0.10146     0.02830     0.02141
  largest force 7.6 meV/Å
point 16
DAV:  14    -0.249622496131E+03   -0.34521E-07   -0.18937E-07 10080   0.102E-02
   1 F= -.24962250E+03 E0= -.24962250E+03  d E =-.810963E-17  mag=    15.0000
  in kB      -8.35415    -8.48005    -8.49931     0.12917     0.04297     0.02105
  largest force 10.9 meV/Å
point 17
DAV:  14    -0.249622502681E+03   -0.23731E-07   -0.19048E-07  9716   0.934E-03
   1 F= -.24962250E+03 E0= -.24962250E+03  d E =-.881731E-17  mag=    15.0000
  in kB      -8.35131    -8.49586    -8.55083     0.09338     0.02954     0.01714
  largest force 6.8 meV/Å
point 18
DAV:  14    -0.249622501477E+03   -0.29915E-07   -0.25164E-07  9728   0.118E-02
   1 F= -.24962250E+03 E0= -.24962250E+03  d E =-.869572E-17  mag=    15.0000
  in kB      -8.37780    -8.54227    -8.58146     0.09550     0.02320     0.06943
  largest force 8.2 meV/Å
point 19
DAV:  14    -0.249622499053E+03   -0.13995E-07   -0.20174E-07  9704   0.118E-02
   1 F= -.24962250E+03 E0= -.24962250E+03  d E =-.105844E-16  mag=    15.0000
  in kB      -8.39533    -8.51269    -8.57201     0.09564     0.00017     0.04556
  largest force 7.4 meV/Å
point 20
DAV:  14    -0.249622501781E+03   -0.15552E-07   -0.21197E-07  9680   0.919E-03
   1 F= -.24962250E+03 E0= -.24962250E+03  d E =-.960267E-17  mag=    15.0000
  in kB      -8.35879    -8.51504    -8.56212     0.10014     0.02768     0.04149
  largest force 8.4 meV/Å
point 21
DAV:  14    -0.249622498590E+03   -0.20165E-07   -0.28012E-07 10080   0.918E-03
   1 F= -.24962250E+03 E0= -.24962250E+03  d E =-.786961E-17  mag=    15.0000
  in kB      -8.27653    -8.49129    -8.54741     0.10475     0.04344     0.03045
  largest force 5.2 meV/Å
point 22
DAV:  14    -0.249622498698E+03   -0.57080E-08   -0.57321E-08  9692   0.637E-03
   1 F= -.24962250E+03 E0= -.24962250E+03  d E =-.796145E-17  mag=    15.0000
  in kB      -8.28046    -8.48814    -8.55269     0.10405     0.03982     0.03067
  largest force 4.1 meV/Å
```

The last point's cell, and its atoms' positions in Å and forces in eV/Å, follow. The atoms are in the order 13 O, 1 V, 3 Mn and 3 Sb.

```
  volume of cell :      234.64
      direct lattice vectors                 reciprocal lattice vectors
     4.929945138  0.009151048  0.000422186     0.202863037 -0.009416659 -0.041383784
     0.242301733  5.236521946 -0.003781058    -0.000351625  0.190958806 -0.033117524
     1.927432957  1.579795922  9.088789642    -0.000009570  0.000079879  0.110013796

 POSITION                                       TOTAL-FORCE (eV/Angst)
 -----------------------------------------------------------------------------------
      3.12027      1.16022      0.07536         0.000238     -0.000866      0.001567
      2.74212      3.72646      1.34537         0.001256      0.001315     -0.000890
      5.16107      5.39130      7.78925         0.000830      0.000546      0.002059
      4.61809      2.48074      6.24892        -0.000118      0.000557      0.000000
      2.14951      1.67070      2.66385         0.000469     -0.001385     -0.000916
      4.58989      2.73292      3.44400        -0.000334      0.002355     -0.001256
      2.32432      1.91305      5.38693        -0.001951     -0.000348      0.002158
      2.65269      4.44414      6.54820        -0.003411      0.000769     -0.002031
      4.89840      5.49560      1.95061         0.002199      0.001376      0.000149
      2.33978      1.63135      8.13551         0.002047      0.000978      0.000506
      5.07933      2.97273      0.81622        -0.000430     -0.001118     -0.002070
      4.56837      5.17110      5.10956         0.000421     -0.001305     -0.000149
      2.04098      4.28438      3.87812        -0.002772      0.000537      0.000980
      3.59180      1.89596      1.79784         0.002917      0.000136     -0.002077
      0.91013      0.94043      4.11500         0.000989     -0.001759     -0.001230
      1.17696      3.58047      2.35396        -0.003749     -0.000491      0.001643
      6.05167      3.43601      7.46588         0.000770      0.002167      0.002091
      4.12923      4.62667      0.29592         0.001574     -0.001262      0.002252
      3.47855      3.50956      4.93009         0.000586     -0.001483     -0.001947
      3.70062      6.12329      6.69940        -0.001531     -0.000718     -0.000841
 -----------------------------------------------------------------------------------
    total drift:                               -0.002677     -0.011938      0.005302
```

This is the unstrained structure of polymorph F3. Reduced by its symmetry, with the conventional cell in Å and degrees and one atom of each site, it is:

```
P1; a 4.930, b 5.242, c 9.424, α 79.9, β 78.2, γ 87.2
Mn 0.005 0.043 0.453
Mn 0.108 0.605 0.259
Mn 0.886 0.407 0.822
V 0.636 0.301 0.198
Sb 0.782 0.872 0.033
Sb 0.469 0.506 0.543
Sb 0.416 0.946 0.737
O 0.619 0.218 0.008
O 0.466 0.666 0.148
O 0.674 0.770 0.857
O 0.655 0.265 0.688
O 0.310 0.230 0.293
O 0.763 0.406 0.379
O 0.231 0.186 0.593
O 0.225 0.631 0.721
O 0.861 0.983 0.215
O 0.123 0.041 0.895
O 0.969 0.539 0.090
O 0.667 0.817 0.562
O 0.213 0.689 0.427
Mn has 5 O at 1.87–2.28 Å; V has 6 O at 1.70–2.10 Å; Sb has 6 O at 1.94–2.05 Å.
```

Tensors and directions refer to the frame that has x along a and y in the plane of a and b. In it the conventional cell's vectors, in Å, are:

```
a = 4.9299 0.0092 0.0004
b = 0.2423 5.2365 -0.0038
c = 1.9274 1.5798 9.0888
```

### The strained cells

Hooke's law in Voigt's notation is σ = C ε, where the indices 1 to 6 stand for xx, yy, zz, yz, xz and xy, and a shear is the engineering strain, twice the tensor's entry. The symmetry of this cell leaves 21 independent constants. Each strain gives six stresses, and 6 strains fix them all. Each is taken with both signs, and half the difference of the two stresses is used, which cancels the stress at rest and the term of second order. In each run the first point has the atoms carried along by the strain, and the later ones relax them at a fixed cell. The last geometry is calculated again, from its own orbitals, since the stress settles later than the energy. The forces' change between such repeats is their noise, and can take them a little over the limit.

Strain 1 is ε₁ = 1%.

```
point 1
DAV:  27    -0.249597637298E+03   -0.10243E-06   -0.25369E-06 18128   0.251E-02
   1 F= -.24959764E+03 E0= -.24959764E+03  d E =-.488571E-18  mag=    15.0001
  in kB     -41.08196   -20.45640   -22.15584    -0.73838     1.07749     2.31494
  largest force 334.2 meV/Å
point 2
DAV:  13    -0.249604899135E+03   -0.49430E-06   -0.23481E-06 18656   0.215E-02
   1 F= -.24960490E+03 E0= -.24960490E+03  d E =-.138093E-63  mag=    15.0000
  in kB     -30.74079   -18.80303   -19.91106    -0.81197     0.36958     1.90670
  largest force 38.3 meV/Å
point 3
DAV:   9    -0.249605000217E+03   -0.24897E-06   -0.35211E-06 19704   0.307E-02
   1 F= -.24960500E+03 E0= -.24960500E+03  d E =-.307532E-41  mag=    15.0000
  in kB     -31.03669   -18.61267   -19.64141    -0.82303     0.28196     1.78542
  largest force 10.2 meV/Å
point 4
DAV:   9    -0.249604981500E+03    0.25881E-06   -0.37424E-06 19448   0.319E-02
   1 F= -.24960498E+03 E0= -.24960498E+03  d E =-.568211E-28  mag=    15.0000
  in kB     -31.04786   -18.82884   -20.00448    -0.76476     0.23156     1.84512
  largest force 11.7 meV/Å
point 5
DAV:  14    -0.249605002382E+03   -0.27692E-07   -0.26556E-07 11552   0.131E-02
   1 F= -.24960500E+03 E0= -.24960500E+03  d E =-.436313E-15  mag=    15.0000
  in kB     -30.93238   -18.78036   -19.80166    -0.78427     0.32038     1.84235
  largest force 5.9 meV/Å
point 6
DAV:  14    -0.249605005824E+03    0.12071E-07   -0.23284E-07 11464   0.128E-02
   1 F= -.24960501E+03 E0= -.24960501E+03  d E =-.313713E-21  mag=    15.0000
  in kB     -31.01944   -18.78859   -19.80259    -0.78517     0.27924     1.78949
  largest force 5.0 meV/Å
point 7
DAV:  14    -0.249605005445E+03   -0.47254E-07   -0.22638E-07 10212   0.104E-02
   1 F= -.24960501E+03 E0= -.24960501E+03  d E =-.325698E-19  mag=    15.0000
  in kB     -31.03214   -18.79641   -19.85788    -0.78113     0.27413     1.83342
  largest force 4.5 meV/Å
point 8
DAV:  14    -0.249605006444E+03   -0.47668E-07   -0.27813E-07  9816   0.996E-03
   1 F= -.24960501E+03 E0= -.24960501E+03  d E =-.158916E-18  mag=    15.0000
  in kB     -31.01230   -18.81792   -19.84649    -0.79886     0.27725     1.82178
  largest force 6.9 meV/Å
point 9
DAV:  14    -0.249605000242E+03   -0.73996E-07   -0.26925E-07  9784   0.997E-03
   1 F= -.24960500E+03 E0= -.24960500E+03  d E =-.585603E-18  mag=    15.0000
  in kB     -31.02798   -18.80130   -19.85250    -0.81488     0.26914     1.81007
  largest force 5.3 meV/Å
point 10
DAV:  14    -0.249605000480E+03   -0.11427E-07   -0.52468E-08  9720   0.599E-03
   1 F= -.24960500E+03 E0= -.24960500E+03  d E =-.174304E-17  mag=    15.0000
  in kB     -31.02129   -18.79318   -19.84758    -0.81675     0.26641     1.81111
  largest force 3.9 meV/Å
```

The last point's cell, positions and forces are:

```
  volume of cell :      236.99
      direct lattice vectors                 reciprocal lattice vectors
     4.979244600  0.009151000  0.000422200     0.200854492 -0.009416657 -0.041383784
     0.244724700  5.236521900 -0.003781100    -0.000348142  0.190958808 -0.033117524
     1.946707300  1.579795900  9.088789600    -0.000009475  0.000079880  0.110013797

 POSITION                                       TOTAL-FORCE (eV/Angst)
 -----------------------------------------------------------------------------------
      3.16841      1.16406      0.07270        -0.000381     -0.000841      0.000564
      2.77185      3.72644      1.34471        -0.000142     -0.001192      0.001376
      5.21322      5.39443      7.78604         0.000185     -0.000405     -0.000459
      4.65560      2.48011      6.24645        -0.000931      0.000669      0.000730
      2.17694      1.67024      2.66472         0.001905      0.001139      0.001808
      4.63473      2.73351      3.44379        -0.000587     -0.000127     -0.000396
      2.35322      1.91433      5.39112         0.000326      0.000461      0.000151
      2.68460      4.44332      6.54768        -0.002062      0.002095     -0.002160
      4.93902      5.49869      1.95277        -0.000714     -0.000374      0.000411
      2.35752      1.62466      8.13423         0.000713     -0.001103      0.001812
      5.12424      2.97696      0.82442        -0.000011     -0.000342      0.001045
      4.60646      5.17167      5.10779         0.000669     -0.000049      0.001201
      2.05904      4.27988      3.87996         0.002245      0.000932     -0.001359
      3.62517      1.89687      1.80388         0.002061      0.001794      0.002727
      0.92160      0.94167      4.12303        -0.000579     -0.000594     -0.002200
      1.19349      3.57951      2.35056        -0.000733      0.002113     -0.000451
      6.11289      3.43263      7.44867        -0.001586     -0.000033     -0.002236
      4.16944      4.62556      0.29702        -0.001104     -0.001218      0.000924
      3.51180      3.51012      4.92655        -0.000468     -0.000344     -0.001609
      3.73780      6.12242      6.70391         0.001194     -0.002581     -0.001878
 -----------------------------------------------------------------------------------
    total drift:                                0.001819     -0.012163     -0.002869
```

Strain 1 reversed is ε₁ = −1%.

```
point 1
DAV:  26    -0.249598132521E+03   -0.97131E-06   -0.25676E-06 17144   0.283E-02
   1 F= -.24959813E+03 E0= -.24959813E+03  d E =-.150301E-15  mag=    15.0000
  in kB      26.02699     4.39808     6.21798     1.11252    -1.14937    -2.56475
  largest force 361.9 meV/Å
point 2
DAV:  13    -0.249606044316E+03   -0.15715E-06   -0.27221E-06 18800   0.225E-02
   1 F= -.24960604E+03 E0= -.24960604E+03  d E =-.447147E-54  mag=    15.0000
  in kB      14.81914     2.68012     3.77827     1.03663    -0.42012    -2.17481
  largest force 46.0 meV/Å
point 3
DAV:  10    -0.249606174401E+03   -0.34792E-06   -0.47178E-06 21200   0.354E-02
   1 F= -.24960617E+03 E0= -.24960617E+03  d E =-.998678E-34  mag=    15.0000
  in kB      15.18488     2.35064     3.20865     1.12982    -0.32575    -2.01199
  largest force 14.2 meV/Å
point 4
DAV:   9    -0.249606187197E+03   -0.29480E-06   -0.74400E-06 21712   0.349E-02
   1 F= -.24960619E+03 E0= -.24960619E+03  d E =-.849263E-27  mag=    15.0000
  in kB      15.14136     2.61388     3.65278     1.02989    -0.27322    -2.09563
  largest force 14.0 meV/Å
point 5
DAV:  14    -0.249606206521E+03   -0.33087E-07   -0.29913E-07 11552   0.136E-02
   1 F= -.24960621E+03 E0= -.24960621E+03  d E =-.172389E-20  mag=    15.0000
  in kB      15.03207     2.50062     3.43092     1.05822    -0.35535    -2.09499
  largest force 4.9 meV/Å
point 6
DAV:  14    -0.249606204938E+03   -0.35870E-08   -0.24156E-07 11312   0.125E-02
   1 F= -.24960620E+03 E0= -.24960620E+03  d E =-.214734E-16  mag=    15.0000
  in kB      15.10378     2.50882     3.44445     1.08605    -0.34220    -2.04247
  largest force 5.8 meV/Å
point 7
DAV:  14    -0.249606208810E+03   -0.26972E-07   -0.26402E-07 10272   0.116E-02
   1 F= -.24960621E+03 E0= -.24960621E+03  d E =-.864952E-14  mag=    15.0000
  in kB      15.08577     2.54159     3.49204     1.06654    -0.33258    -2.08284
  largest force 5.5 meV/Å
point 8
DAV:  14    -0.249606205079E+03   -0.13304E-07   -0.20305E-07 11096   0.111E-02
   1 F= -.24960621E+03 E0= -.24960621E+03  d E =-.308759E-13  mag=    15.0000
  in kB      15.03662     2.55303     3.55995     1.07207    -0.31984    -2.13128
  largest force 5.9 meV/Å
point 9
DAV:  14    -0.249606209462E+03   -0.21904E-07   -0.21887E-07  9816   0.913E-03
   1 F= -.24960621E+03 E0= -.24960621E+03  d E =-.401569E-13  mag=    15.0000
  in kB      15.04753     2.52574     3.47816     1.07155    -0.34254    -2.08831
  largest force 6.3 meV/Å
point 10
DAV:  14    -0.249606209253E+03   -0.26070E-07   -0.21662E-07  9728   0.938E-03
   1 F= -.24960621E+03 E0= -.24960621E+03  d E =-.515552E-13  mag=    15.0000
  in kB      15.07150     2.51564     3.45950     1.07485    -0.34204    -2.06682
  largest force 9.6 meV/Å
point 11
DAV:  14    -0.249606209044E+03   -0.16124E-07   -0.24207E-07  9728   0.945E-03
   1 F= -.24960621E+03 E0= -.24960621E+03  d E =-.627408E-13  mag=    15.0000
  in kB      15.06091     2.51022     3.45554     1.09175    -0.34107    -2.07641
  largest force 5.8 meV/Å
point 12
DAV:  14    -0.249606209069E+03   -0.46202E-08   -0.44250E-08  9728   0.558E-03
   1 F= -.24960621E+03 E0= -.24960621E+03  d E =-.696979E-13  mag=    15.0000
  in kB      15.05743     2.50521     3.45033     1.09060    -0.34145    -2.08084
  largest force 3.9 meV/Å
```

The last point's cell, positions and forces are:

```
  volume of cell :      232.29
      direct lattice vectors                 reciprocal lattice vectors
     4.880645600  0.009151000  0.000422200     0.204912162 -0.009416659 -0.041383786
     0.239878700  5.236521900 -0.003781100    -0.000355175  0.190958808 -0.033117524
     1.908158700  1.579795900  9.088789600    -0.000009667  0.000079880  0.110013797

 POSITION                                       TOTAL-FORCE (eV/Angst)
 -----------------------------------------------------------------------------------
      3.07248      1.15625      0.07826        -0.000001     -0.000388     -0.000417
      2.71351      3.72725      1.34709        -0.000201     -0.000014     -0.000194
      5.10838      5.38809      7.79326         0.000850      0.000430     -0.000534
      4.58028      2.48182      6.25195        -0.000402      0.000885      0.001756
      2.12182      1.67073      2.66172        -0.000380      0.000095     -0.000262
      4.54418      2.73233      3.44428        -0.000812      0.000113     -0.000513
      2.29491      1.91168      5.38293         0.001756     -0.000167      0.000041
      2.61996      4.44547      6.54805         0.000253      0.000484      0.000212
      4.85883      5.49303      1.94812        -0.000751      0.000234     -0.000160
      2.32214      1.63853      8.13632         0.001040      0.000083      0.001510
      5.03498      2.96835      0.80693        -0.000270      0.000014      0.000248
      4.52957      5.17062      5.11095         0.001303     -0.000536      0.001534
      2.02123      4.28801      3.87711         0.001314      0.000645      0.000271
      3.55867      1.89500      1.79146         0.000345      0.002015      0.001187
      0.89899      0.93868      4.10651        -0.000193     -0.001229     -0.000372
      1.16020      3.58152      2.35729         0.000081     -0.003274     -0.002195
      5.99224      3.43892      7.48418        -0.002641      0.000685     -0.000637
      4.08960      4.62784      0.29495         0.000290      0.000316     -0.001475
      3.44501      3.50877      4.93384        -0.000845     -0.000385     -0.000152
      3.66354      6.12418      6.69478        -0.000736     -0.000006      0.000151
 -----------------------------------------------------------------------------------
    total drift:                               -0.004334     -0.016253      0.010545
```

Strain 2 is ε₂ = 1%.

```
point 1
DAV:  25    -0.249595931991E+03   -0.71695E-06   -0.80408E-06 20224   0.420E-02
   1 F= -.24959593E+03 E0= -.24959593E+03  d E =-.176512E-48  mag=    15.0000
  in kB     -20.24223   -42.77788   -20.30476     0.12860     0.61130     0.14225
  largest force 229.8 meV/Å
point 2
DAV:  14    -0.249602565900E+03   -0.98336E-06   -0.21812E-06 18392   0.268E-02
   1 F= -.24960257E+03 E0= -.24960257E+03  d E =-.162054E-66  mag=    15.0000
  in kB     -18.65652   -33.16214   -18.04905    -1.38559     0.33846     0.34670
  largest force 13.2 meV/Å
point 3
DAV:   9    -0.249602644677E+03   -0.88785E-07   -0.43876E-06 18264   0.308E-02
   1 F= -.24960264E+03 E0= -.24960264E+03  d E =-.725303E-43  mag=    15.0000
  in kB     -18.36228   -33.43086   -18.29551    -1.30797     0.14922     0.37012
  largest force 10.2 meV/Å
point 4
DAV:   8    -0.249602630682E+03    0.55031E-06   -0.44457E-06 19040   0.332E-02
   1 F= -.24960263E+03 E0= -.24960263E+03  d E =-.264591E-38  mag=    15.0000
  in kB     -18.46412   -33.41382   -18.14016    -1.36531     0.18920     0.32238
  largest force 8.5 meV/Å
point 5
DAV:  14    -0.249602647320E+03   -0.17648E-07   -0.23119E-07 11536   0.106E-02
   1 F= -.24960265E+03 E0= -.24960265E+03  d E =-.856948E-32  mag=    15.0000
  in kB     -18.53552   -33.49532   -18.23931    -1.31638     0.19823     0.33075
  largest force 4.3 meV/Å
point 6
DAV:  14    -0.249602649829E+03   -0.69394E-07   -0.20858E-07 11416   0.101E-02
   1 F= -.24960265E+03 E0= -.24960265E+03  d E =-.493536E-25  mag=    15.0000
  in kB     -18.56047   -33.54098   -18.34924    -1.30810     0.17362     0.36893
  largest force 4.9 meV/Å
point 7
DAV:  14    -0.249602652563E+03   -0.12900E-07   -0.20458E-07 10304   0.991E-03
   1 F= -.24960265E+03 E0= -.24960265E+03  d E =-.431616E-18  mag=    15.0000
  in kB     -18.53084   -33.52715   -18.33130    -1.32699     0.16168     0.34314
  largest force 6.3 meV/Å
point 8
DAV:  14    -0.249602640553E+03   -0.24753E-07   -0.20237E-07 10392   0.990E-03
   1 F= -.24960264E+03 E0= -.24960264E+03  d E =-.170994E-14  mag=    15.0000
  in kB     -18.47154   -33.46593   -18.30149    -1.35296     0.17247     0.34132
  largest force 7.2 meV/Å
point 9
DAV:  14    -0.249602652415E+03    0.10161E-07   -0.23282E-07  9728   0.101E-02
   1 F= -.24960265E+03 E0= -.24960265E+03  d E =-.119917E-13  mag=    15.0000
  in kB     -18.52044   -33.50583   -18.32968    -1.31572     0.16999     0.37774
  largest force 7.9 meV/Å
point 10
DAV:  14    -0.249602644927E+03   -0.13499E-06   -0.20677E-07 10576   0.100E-02
   1 F= -.24960264E+03 E0= -.24960264E+03  d E =-.873215E-13  mag=    15.0000
  in kB     -18.53765   -33.58011   -18.44378    -1.34553     0.14123     0.35136
  largest force 7.5 meV/Å
point 11
DAV:  14    -0.249602652655E+03    0.20147E-07   -0.31869E-07  9728   0.105E-02
   1 F= -.24960265E+03 E0= -.24960265E+03  d E =-.371274E-12  mag=    15.0000
  in kB     -18.50949   -33.56881   -18.39334    -1.32257     0.15557     0.37135
  largest force 4.3 meV/Å
point 12
DAV:  14    -0.249602652710E+03   -0.53478E-09   -0.52079E-08  9728   0.529E-03
   1 F= -.24960265E+03 E0= -.24960265E+03  d E =-.163446E-11  mag=    15.0000
  in kB     -18.51387   -33.57276   -18.39992    -1.32241     0.15351     0.37128
  largest force 2.1 meV/Å
```

The last point's cell, positions and forces are:

```
  volume of cell :      236.99
      direct lattice vectors                 reciprocal lattice vectors
     4.929945100  0.009242500  0.000422200     0.202863039 -0.009323424 -0.041383785
     0.242301700  5.288887100 -0.003781100    -0.000351623  0.189068127 -0.033117525
     1.927433000  1.595593900  9.088789600    -0.000009570  0.000079089  0.110013797

 POSITION                                       TOTAL-FORCE (eV/Angst)
 -----------------------------------------------------------------------------------
      3.12631      1.16880      0.07645         0.000226      0.000346      0.000026
      2.74219      3.76186      1.34830        -0.000076      0.000033      0.000311
      5.15534      5.45105      7.79274         0.000293     -0.000136     -0.000341
      4.61408      2.50264      6.25624        -0.000204      0.000370      0.000083
      2.15199      1.69362      2.65691        -0.000073     -0.000044      0.000024
      4.59290      2.76224      3.44652        -0.000194      0.000356      0.000024
      2.32891      1.92912      5.37720         0.000426     -0.000016      0.000353
      2.65269      4.48892      6.54955        -0.000481      0.001075     -0.000302
      4.89425      5.56056      1.95052        -0.000184      0.000077     -0.000012
      2.33294      1.64065      8.12776        -0.000671     -0.000470     -0.000266
      5.07447      3.01722      0.81835        -0.000275      0.000398     -0.000272
      4.56978      5.21573      5.11062         0.000118      0.000136      0.000853
      2.04530      4.32149      3.88153         0.000289      0.000529     -0.000045
      3.59657      1.91900      1.79302         0.000247     -0.001203     -0.000357
      0.91374      0.93746      4.10290         0.001070     -0.001492      0.000354
      1.17976      3.60890      2.35983        -0.001294     -0.000973     -0.001307
      6.04808      3.47842      7.47186         0.000685      0.000818      0.001398
      4.12560      4.67826      0.29950        -0.001299     -0.000027     -0.001117
      3.48154      3.54127      4.93816         0.000996      0.001103      0.000775
      3.69735      6.18174      6.69201         0.000401     -0.000878     -0.000181
 -----------------------------------------------------------------------------------
    total drift:                               -0.000706     -0.004207      0.011577
```

Strain 2 reversed is ε₂ = −1%.

```
point 1
DAV:  26    -0.249596966294E+03   -0.53221E-06   -0.44396E-06 18784   0.358E-02
   1 F= -.24959697E+03 E0= -.24959697E+03  d E =-.628576E-17  mag=    15.0001
  in kB       4.60131    27.98019     4.03889    -0.13918    -0.71920    -0.06155
  largest force 252.9 meV/Å
point 2
DAV:  13    -0.249604659763E+03    0.51577E-06   -0.44308E-06 19520   0.305E-02
   1 F= -.24960466E+03 E0= -.24960466E+03  d E =-.135840E-65  mag=    15.0000
  in kB       2.81523    17.34009     1.33158     1.24309    -0.47193    -0.14235
  largest force 19.0 meV/Å
point 3
DAV:   9    -0.249604739693E+03   -0.16161E-06   -0.75905E-06 21672   0.371E-02
   1 F= -.24960474E+03 E0= -.24960474E+03  d E =-.155798E-44  mag=    15.0000
  in kB       2.70710    17.55557     1.93953     1.22181    -0.19148    -0.25177
  largest force 15.4 meV/Å
point 4
DAV:   9    -0.249604740092E+03   -0.35949E-06   -0.49024E-06 20336   0.301E-02
   1 F= -.24960474E+03 E0= -.24960474E+03  d E =-.309857E-30  mag=    15.0000
  in kB       2.79920    17.34720     1.57194     1.29585    -0.24255    -0.13444
  largest force 12.6 meV/Å
point 5
DAV:  14    -0.249604748764E+03   -0.18528E-07   -0.29842E-07 11552   0.119E-02
   1 F= -.24960475E+03 E0= -.24960475E+03  d E =-.230598E-21  mag=    15.0000
  in kB       2.80099    17.38656     1.74554     1.28395    -0.27447    -0.14073
  largest force 8.5 meV/Å
point 6
DAV:  14    -0.249604756481E+03   -0.31225E-07   -0.22145E-07 11480   0.128E-02
   1 F= -.24960476E+03 E0= -.24960476E+03  d E =-.100178E-15  mag=    15.0000
  in kB       2.83106    17.43516     1.80232     1.26846    -0.21100    -0.21299
  largest force 7.0 meV/Å
point 7
DAV:  14    -0.249604758612E+03   -0.41357E-07   -0.23040E-07 10724   0.950E-03
   1 F= -.24960476E+03 E0= -.24960476E+03  d E =-.203979E-14  mag=    15.0000
  in kB       2.84153    17.41417     1.74845     1.29638    -0.23010    -0.14543
  largest force 5.4 meV/Å
point 8
DAV:  14    -0.249604760721E+03   -0.23258E-07   -0.22232E-07  9824   0.115E-02
   1 F= -.24960476E+03 E0= -.24960476E+03  d E =-.171381E-13  mag=    15.0000
  in kB       2.81057    17.39038     1.74653     1.27882    -0.24473    -0.19369
  largest force 5.9 meV/Å
point 9
DAV:  14    -0.249604758652E+03   -0.33549E-07   -0.33406E-07  9944   0.111E-02
   1 F= -.24960476E+03 E0= -.24960476E+03  d E =-.948015E-13  mag=    15.0000
  in kB       2.78615    17.41208     1.78317     1.27399    -0.24645    -0.20908
  largest force 6.3 meV/Å
point 10
DAV:  14    -0.249604693418E+03   -0.58524E-07   -0.33127E-07 11552   0.155E-02
   1 F= -.24960469E+03 E0= -.24960469E+03  d E =-.254892E-12  mag=    15.0000
  in kB       2.71138    17.41735     1.92620     1.27133    -0.19519    -0.22428
  largest force 16.8 meV/Å
point 11
DAV:  14    -0.249604757233E+03    0.75888E-08   -0.41955E-07 11528   0.165E-02
   1 F= -.24960476E+03 E0= -.24960476E+03  d E =-.178151E-11  mag=    15.0000
  in kB       2.79424    17.43278     1.82977     1.27787    -0.22380    -0.18984
  largest force 6.8 meV/Å
point 12
DAV:  14    -0.249604453687E+03   -0.81338E-07   -0.28377E-07 11936   0.149E-02
   1 F= -.24960445E+03 E0= -.24960445E+03  d E =-.373541E-11  mag=    15.0000
  in kB       2.88516    17.55715     2.25234     1.32909     0.17887    -0.00867
  largest force 32.6 meV/Å
point 13
DAV:  14    -0.249604749084E+03    0.68103E-08   -0.31556E-07 11736   0.154E-02
   1 F= -.24960475E+03 E0= -.24960475E+03  d E =-.146200E-92  mag=    15.0000
  in kB       2.78655    17.43343     1.86639     1.27424    -0.17443    -0.17673
  largest force 5.1 meV/Å
point 14
DAV:  14    -0.249604749299E+03   -0.68358E-08   -0.70032E-08  9728   0.686E-03
   1 F= -.24960475E+03 E0= -.24960475E+03  d E =-.454866E-91  mag=    15.0000
  in kB       2.78908    17.42923     1.86726     1.27490    -0.17411    -0.17532
  largest force 5.3 meV/Å
```

The last point's cell, positions and forces are:

```
  volume of cell :      232.29
      direct lattice vectors                 reciprocal lattice vectors
     4.929945100  0.009059500  0.000422200     0.202863039 -0.009511776 -0.041383785
     0.242301700  5.184156700 -0.003781100    -0.000351623  0.192887684 -0.033117523
     1.927433000  1.563997900  9.088789600    -0.000009570  0.000080687  0.110013797

 POSITION                                       TOTAL-FORCE (eV/Angst)
 -----------------------------------------------------------------------------------
      3.11509      1.15192      0.07386         0.000445      0.000455     -0.000284
      2.74217      3.69180      1.34214        -0.000103      0.001184     -0.000501
      5.16767      5.33256      7.78602        -0.000115     -0.000014     -0.000583
      4.62136      2.45952      6.24183        -0.000826     -0.001474     -0.001203
      2.14637      1.64736      2.66973         0.002086      0.001313      0.001025
      4.58593      2.70408      3.44071         0.001903     -0.000915      0.001268
      2.31933      1.89614      5.39745         0.000019      0.000396      0.000852
      2.65129      4.39975      6.54578         0.001916     -0.002079      0.000058
      4.90248      5.43191      1.95120        -0.000007     -0.000008     -0.000564
      2.34863      1.62186      8.14509        -0.000607     -0.000076     -0.001314
      5.08454      2.92799      0.81405        -0.000897      0.000386     -0.001081
      4.56730      5.12582      5.10931        -0.001363      0.000006     -0.002297
      2.03549      4.24605      3.87485        -0.000781     -0.001849      0.000873
      3.58675      1.87319      1.80220        -0.001398     -0.001526      0.000949
      0.90737      0.94302      4.12741        -0.001678     -0.000895     -0.000314
      1.17414      3.55100      2.34772         0.002507      0.000864      0.002464
      6.05494      3.39423      7.45890         0.001212     -0.001980     -0.000763
      4.13381      4.57535      0.29275         0.001909      0.001572      0.000458
      3.47512      3.47723      4.92151        -0.002471      0.003052      0.003557
      3.70401      6.06442      6.70749        -0.001752      0.001586     -0.002601
 -----------------------------------------------------------------------------------
    total drift:                               -0.001848     -0.009215     -0.007731
```

Strain 3 is ε₃ = 1%.

```
point 1
DAV:  26    -0.249598453514E+03   -0.42551E-06   -0.34934E-06 18320   0.330E-02
   1 F= -.24959845E+03 E0= -.24959845E+03  d E =-.443993E-15  mag=    15.0001
  in kB     -22.01116   -20.42299   -39.64626    -0.00512    -0.45794     0.39088
  largest force 163.1 meV/Å
point 2
DAV:  13    -0.249605099700E+03   -0.30179E-06   -0.42214E-06 19696   0.382E-02
   1 F= -.24960510E+03 E0= -.24960510E+03  d E =-.765999E-50  mag=    15.0000
  in kB     -19.76014   -18.05674   -29.71206    -0.46401     1.60473     0.87068
  largest force 22.6 meV/Å
point 3
DAV:  10    -0.249605279002E+03   -0.18025E-06   -0.66965E-06 23016   0.383E-02
   1 F= -.24960528E+03 E0= -.24960528E+03  d E =-.553002E-32  mag=    15.0000
  in kB     -19.40725   -18.39319   -30.51628    -0.41620     1.53363     1.05282
  largest force 12.0 meV/Å
point 4
DAV:   9    -0.249605289505E+03    0.48716E-07   -0.58699E-06 20632   0.343E-02
   1 F= -.24960529E+03 E0= -.24960529E+03  d E =-.487676E-25  mag=    15.0000
  in kB     -19.61427   -18.27384   -30.42025    -0.48951     1.53991     0.91674
  largest force 15.4 meV/Å
point 5
DAV:  14    -0.249605310940E+03   -0.18612E-07   -0.26510E-07 11560   0.135E-02
   1 F= -.24960531E+03 E0= -.24960531E+03  d E =-.238503E-18  mag=    15.0000
  in kB     -19.58950   -18.40274   -30.47141    -0.42113     1.52219     0.94538
  largest force 5.5 meV/Å
point 6
DAV:  14    -0.249605309942E+03   -0.42262E-07   -0.23179E-07 11408   0.118E-02
   1 F= -.24960531E+03 E0= -.24960531E+03  d E =-.142429E-12  mag=    15.0000
  in kB     -19.53913   -18.41336   -30.46668    -0.41441     1.51043     1.01555
  largest force 5.3 meV/Å
point 7
DAV:  14    -0.249605314532E+03   -0.32469E-07   -0.29909E-07 10280   0.101E-02
   1 F= -.24960531E+03 E0= -.24960531E+03  d E =-.292169E-20  mag=    15.0000
  in kB     -19.57620   -18.42287   -30.45940    -0.43334     1.50631     0.96445
  largest force 6.6 meV/Å
point 8
DAV:  14    -0.249605274574E+03   -0.26921E-07   -0.28247E-07 11552   0.138E-02
   1 F= -.24960527E+03 E0= -.24960527E+03  d E =-.102144E-16  mag=    15.0000
  in kB     -19.63989   -18.35875   -30.38687    -0.47797     1.52241     0.84867
  largest force 13.3 meV/Å
point 9
DAV:  14    -0.249605314539E+03    0.14599E-07   -0.42043E-07 11608   0.104E-02
   1 F= -.24960531E+03 E0= -.24960531E+03  d E =-.198761E-15  mag=    15.0000
  in kB     -19.57318   -18.38655   -30.42526    -0.43194     1.51221     0.96287
  largest force 3.5 meV/Å
point 10
DAV:  14    -0.249605314607E+03    0.55406E-08   -0.59683E-08  9720   0.607E-03
   1 F= -.24960531E+03 E0= -.24960531E+03  d E =-.752591E-15  mag=    15.0000
  in kB     -19.58074   -18.39826   -30.43815    -0.43069     1.51445     0.96207
  largest force 1.8 meV/Å
```

The last point's cell, positions and forces are:

```
  volume of cell :      236.99
      direct lattice vectors                 reciprocal lattice vectors
     4.929945100  0.009151000  0.000426400     0.202863039 -0.009416658 -0.040974045
     0.242301700  5.236521900 -0.003818900    -0.000351623  0.190958808 -0.032789628
     1.927433000  1.579795900  9.179677500    -0.000009569  0.000079879  0.108924551

 POSITION                                       TOTAL-FORCE (eV/Angst)
 -----------------------------------------------------------------------------------
      3.12878      1.16850      0.08382        -0.000042     -0.000533     -0.000040
      2.74350      3.73186      1.36325        -0.000298     -0.000412     -0.000497
      5.14606      5.39119      7.88166         0.000014      0.000376     -0.000203
      4.61427      2.47962      6.31403        -0.000040      0.000497      0.000189
      2.15358      1.67112      2.68803        -0.000300      0.000208     -0.000208
      4.59185      2.73204      3.48267         0.000246     -0.000016      0.000697
      2.32993      1.90456      5.43283         0.000035      0.000523      0.000181
      2.64270      4.44151      6.59710        -0.000102      0.000497     -0.000764
      4.90113      5.50009      1.95702        -0.000129     -0.000377      0.000216
      2.32545      1.62505      8.19775         0.000027      0.000290      0.000033
      5.08087      2.98155      0.83999        -0.000298     -0.000568     -0.000032
      4.57864      5.16379      5.17512         0.000259      0.000231      0.000319
      2.04940      4.28232      3.91196         0.000443      0.000014     -0.000551
      3.59385      1.89854      1.81657        -0.001514     -0.000578      0.000624
      0.91529      0.93990      4.15482         0.000287     -0.000362      0.000648
      1.17988      3.58574      2.38096         0.000571     -0.001018     -0.001402
      6.04325      3.43723      7.54163         0.000972      0.000537      0.001154
      4.12724      4.62879      0.29949        -0.000824     -0.000138     -0.000338
      3.48024      3.50520      4.97877         0.000850      0.001298      0.000735
      3.69786      6.11847      6.76300        -0.000159     -0.000468     -0.000763
 -----------------------------------------------------------------------------------
    total drift:                               -0.000254     -0.016964      0.002201
```

Strain 3 reversed is ε₃ = −1%.

```
point 1
DAV:  25    -0.249599444818E+03   -0.22938E-06   -0.78587E-06 20808   0.379E-02
   1 F= -.24959944E+03 E0= -.24959944E+03  d E =-.320266E-35  mag=    15.0000
  in kB       6.45158     4.05718    24.57096     0.22880     0.94682    -0.25865
  largest force 177.2 meV/Å
point 2
DAV:  13    -0.249606565809E+03   -0.48307E-06   -0.68241E-06 22448   0.444E-02
   1 F= -.24960657E+03 E0= -.24960657E+03  d E =-.569034E-12  mag=    15.0000
  in kB       3.81642     1.14025    12.44953     0.77220    -1.64933    -0.57396
  largest force 28.5 meV/Å
point 3
DAV:  11    -0.249607039717E+03    0.71908E-07   -0.62864E-06 22304   0.358E-02
   1 F= -.24960704E+03 E0= -.24960704E+03  d E =-.266022E-73  mag=    15.0000
  in kB       3.55048     1.69679    13.91348     0.73147    -1.57271    -1.02192
  largest force 11.4 meV/Å
point 4
DAV:   9    -0.249607082529E+03   -0.35241E-07   -0.78679E-06 21488   0.360E-02
   1 F= -.24960708E+03 E0= -.24960708E+03  d E =-.812519E-51  mag=    15.0000
  in kB       3.77785     1.57311    13.88064     0.78575    -1.56616    -0.91323
  largest force 15.3 meV/Å
point 5
DAV:  14    -0.249607087184E+03   -0.33553E-07   -0.29692E-07 11552   0.133E-02
   1 F= -.24960709E+03 E0= -.24960709E+03  d E =-.226797E-30  mag=    15.0000
  in kB       3.71729     1.70398    13.95816     0.71476    -1.54858    -0.89561
  largest force 6.6 meV/Å
point 6
DAV:  14    -0.249607091468E+03   -0.29006E-07   -0.22190E-07 11488   0.988E-03
   1 F= -.24960709E+03 E0= -.24960709E+03  d E =-.943381E-19  mag=    15.0000
  in kB       3.65655     1.70256    13.85421     0.67883    -1.54752    -0.96700
  largest force 4.4 meV/Å
point 7
DAV:  14    -0.249607094794E+03    0.13279E-08   -0.24683E-07 10912   0.110E-02
   1 F= -.24960709E+03 E0= -.24960709E+03  d E =-.271653E-12  mag=    15.0000
  in kB       3.69419     1.65460    13.82119     0.73841    -1.56387    -0.89011
  largest force 5.6 meV/Å
point 8
DAV:  14    -0.249607094965E+03   -0.22905E-07   -0.25925E-07  9828   0.123E-02
   1 F= -.24960709E+03 E0= -.24960709E+03  d E =-.996039E-92  mag=    15.0000
  in kB       3.70218     1.67523    13.83009     0.70037    -1.55747    -0.90732
  largest force 7.4 meV/Å
point 9
DAV:  14    -0.249607098223E+03   -0.10332E-08   -0.19664E-07  9728   0.936E-03
   1 F= -.24960710E+03 E0= -.24960710E+03  d E =-.750414E-91  mag=    15.0000
  in kB       3.69530     1.65252    13.84433     0.70539    -1.56625    -0.93338
  largest force 7.5 meV/Å
point 10
DAV:  14    -0.249607094840E+03   -0.10100E-06   -0.19280E-07  9728   0.112E-02
   1 F= -.24960709E+03 E0= -.24960709E+03  d E =-.315567E-90  mag=    15.0000
  in kB       3.68494     1.68147    13.86251     0.71625    -1.54946    -0.93402
  largest force 7.1 meV/Å
point 11
DAV:  14    -0.249607087892E+03    0.19609E-08   -0.24806E-07  9856   0.103E-02
   1 F= -.24960709E+03 E0= -.24960709E+03  d E =-.127418E-89  mag=    15.0000
  in kB       3.70439     1.69153    13.90340     0.70634    -1.52281    -0.92660
  largest force 3.6 meV/Å
point 12
DAV:  14    -0.249607087967E+03   -0.57007E-08   -0.57982E-08  9716   0.604E-03
   1 F= -.24960709E+03 E0= -.24960709E+03  d E =-.362078E-89  mag=    15.0000
  in kB       3.69418     1.68400    13.89992     0.70602    -1.52454    -0.92723
  largest force 4.3 meV/Å
```

The last point's cell, positions and forces are:

```
  volume of cell :      232.29
      direct lattice vectors                 reciprocal lattice vectors
     4.929945100  0.009151000  0.000418000     0.202863039 -0.009416658 -0.041801803
     0.242301700  5.236521900 -0.003743300    -0.000351623  0.190958808 -0.033452045
     1.927433000  1.579795900  8.997901700    -0.000009570  0.000079880  0.111125047

 POSITION                                       TOTAL-FORCE (eV/Angst)
 -----------------------------------------------------------------------------------
      3.11225      1.15118      0.06652        -0.000966      0.000300      0.000967
      2.74020      3.72067      1.32634         0.001445      0.000355      0.001056
      5.17712      5.39126      7.69610         0.000592      0.001385     -0.000864
      4.62117      2.48243      6.18442         0.000741     -0.000583     -0.002475
      2.14470      1.67001      2.63855         0.001096      0.000407      0.002040
      4.58765      2.73423      3.40516         0.000116      0.000945      0.001297
      2.31814      1.92216      5.34206        -0.001193      0.001467      0.001655
      2.66189      4.44776      6.49869         0.001150     -0.000357      0.000626
      4.89504      5.49091      1.94460         0.001304      0.000756     -0.001285
      2.35589      1.63766      8.07512        -0.001297      0.000210     -0.002008
      5.07764      2.96312      0.79232        -0.000899     -0.000180     -0.000930
      4.55782      5.17844      5.04417        -0.002036      0.002300     -0.002240
      2.03235      4.28709      3.84400        -0.003363     -0.002595      0.000878
      3.58942      1.89294      1.77856         0.000685     -0.000421     -0.002012
      0.90567      0.94132      4.07618        -0.000632     -0.001660     -0.001098
      1.17381      3.57539      2.32659        -0.000976     -0.001830      0.000776
      6.06124      3.43407      7.39007         0.002624     -0.000196      0.001312
      4.13158      4.62401      0.29249         0.000239     -0.000276      0.000541
      3.47659      3.51426      4.88121         0.001078     -0.000742      0.000527
      3.70362      6.12816      6.63632         0.000293      0.000715      0.001237
 -----------------------------------------------------------------------------------
    total drift:                               -0.000768     -0.011035      0.005393
```

Strain 4 is ε₄ = 1.5%.

```
point 1
DAV:  26    -0.249603023796E+03   -0.98240E-06   -0.46920E-06 18720   0.355E-02
   1 F= -.24960302E+03 E0= -.24960302E+03  d E =-.170609E-20  mag=    15.0001
  in kB      -6.48233    -7.16546    -9.39944    -0.21593   -17.69531    -0.67780
  largest force 281.6 meV/Å
point 2
DAV:  12    -0.249610195699E+03    0.53768E-06   -0.78069E-06 19872   0.364E-02
   1 F= -.24961020E+03 E0= -.24961020E+03  d E =-.528590E-58  mag=    15.0000
  in kB      -7.61791    -7.60117    -6.08184     1.07021   -11.19988    -0.33881
  largest force 16.6 meV/Å
point 3
DAV:   9    -0.249610242071E+03   -0.48858E-07   -0.83110E-06 22816   0.387E-02
   1 F= -.24961024E+03 E0= -.24961024E+03  d E =-.162933E-45  mag=    15.0000
  in kB      -7.78001    -8.06412    -6.54070     1.20570   -11.28086    -0.39500
  largest force 19.7 meV/Å
point 4
DAV:   9    -0.249610261850E+03   -0.27092E-06   -0.49924E-06 20600   0.301E-02
   1 F= -.24961026E+03 E0= -.24961026E+03  d E =-.255836E-34  mag=    15.0000
  in kB      -7.80498    -7.87638    -6.21464     1.13848   -11.21549    -0.41675
  largest force 10.9 meV/Å
point 5
DAV:  14    -0.249610273383E+03   -0.22941E-07   -0.29166E-07 11552   0.121E-02
   1 F= -.24961027E+03 E0= -.24961027E+03  d E =-.898748E-20  mag=    15.0000
  in kB      -7.67239    -7.94743    -6.33513     1.17239   -11.15640    -0.31490
  largest force 6.8 meV/Å
point 6
DAV:  14    -0.249610273865E+03   -0.16298E-07   -0.21764E-07 11456   0.111E-02
   1 F= -.24961027E+03 E0= -.24961027E+03  d E =-.229132E-88  mag=    15.0000
  in kB      -7.73515    -7.98856    -6.35541     1.20736   -11.18944    -0.32225
  largest force 6.0 meV/Å
point 7
DAV:  14    -0.249610278935E+03   -0.24240E-07   -0.23045E-07 10464   0.102E-02
   1 F= -.24961028E+03 E0= -.24961028E+03  d E =-.156721E-17  mag=    15.0000
  in kB      -7.74208    -7.97317    -6.31985     1.17318   -11.16527    -0.36570
  largest force 5.2 meV/Å
point 8
DAV:  14    -0.249610276182E+03   -0.18852E-07   -0.22843E-07  9848   0.119E-02
   1 F= -.24961028E+03 E0= -.24961028E+03  d E =-.742464E-15  mag=    15.0000
  in kB      -7.71766    -7.94860    -6.29118     1.20934   -11.14860    -0.33212
  largest force 7.3 meV/Å
point 9
DAV:  14    -0.249610276866E+03   -0.89665E-07   -0.19959E-07  9752   0.103E-02
   1 F= -.24961028E+03 E0= -.24961028E+03  d E =-.985211E-14  mag=    15.0000
  in kB      -7.70122    -7.95390    -6.30534     1.20276   -11.15429    -0.33918
  largest force 8.5 meV/Å
point 10
DAV:  14    -0.249610272239E+03   -0.25044E-07   -0.25799E-07 10736   0.934E-03
   1 F= -.24961027E+03 E0= -.24961027E+03  d E =-.117551E-13  mag=    15.0000
  in kB      -7.71389    -8.01534    -6.36486     1.17698   -11.18134    -0.34014
  largest force 7.1 meV/Å
point 11
DAV:  14    -0.249610278541E+03   -0.33713E-07   -0.34909E-07  9728   0.105E-02
   1 F= -.24961028E+03 E0= -.24961028E+03  d E =-.144728E-13  mag=    15.0000
  in kB      -7.72148    -7.98172    -6.33599     1.19130   -11.16583    -0.35141
  largest force 5.1 meV/Å
point 12
DAV:  14    -0.249610278662E+03   -0.67485E-08   -0.54838E-08  9716   0.552E-03
   1 F= -.24961028E+03 E0= -.24961028E+03  d E =-.164885E-13  mag=    15.0000
  in kB      -7.72482    -7.98207    -6.33608     1.19110   -11.16733    -0.34999
  largest force 2.2 meV/Å
```

The last point's cell, positions and forces are:

```
  volume of cell :      234.63
      direct lattice vectors                 reciprocal lattice vectors
     4.929945100  0.009154200  0.000490800     0.202863039 -0.009106792 -0.041315484
     0.242301700  5.236493500  0.035492800    -0.000351624  0.191217947 -0.034551658
     1.927433000  1.647961800  9.100638100    -0.000009569 -0.000745265  0.110019386

 POSITION                                       TOTAL-FORCE (eV/Angst)
 -----------------------------------------------------------------------------------
      3.12215      1.16994      0.08492        -0.000416     -0.000136      0.000358
      2.74105      3.73631      1.37369         0.000257     -0.000499      0.000187
      5.16179      5.45318      7.83628        -0.000205     -0.000216      0.000486
      4.61625      2.52589      6.27022        -0.000093      0.001142      0.000967
      2.15047      1.68389      2.67664        -0.000305     -0.000296     -0.000099
      4.58827      2.75730      3.46781        -0.000095      0.000347     -0.000037
      2.32593      1.95378      5.39623         0.000636     -0.000407     -0.000002
      2.65074      4.48900      6.57504        -0.000294      0.000944      0.000065
      4.89838      5.50070      1.99137         0.000455     -0.000224     -0.000065
      2.33826      1.68915      8.14074        -0.000185      0.000173     -0.000020
      5.08122      2.98209      0.84839         0.000216      0.000089     -0.000562
      4.57231      5.21128      5.15324         0.000088      0.000268      0.000086
      2.04023      4.31535      3.90461        -0.000007     -0.000031      0.000370
      3.59460      1.90372      1.81266         0.000975     -0.000476      0.000439
      0.91709      0.96843      4.12836         0.001035      0.000301      0.001335
      1.17621      3.60160      2.38312        -0.000471     -0.001384     -0.001550
      6.04050      3.50148      7.48137        -0.000359      0.001228      0.000463
      4.12872      4.63431      0.33098        -0.001364     -0.000207     -0.001748
      3.48357      3.55141      4.95196         0.000168     -0.000269     -0.000509
      3.69605      6.16614      6.74625        -0.000035     -0.000350     -0.000165
 -----------------------------------------------------------------------------------
    total drift:                                0.006310     -0.015310     -0.002053
```

Strain 4 reversed is ε₄ = −1.5%.

```
point 1
DAV:  25    -0.249602982282E+03   -0.64174E-06   -0.72663E-06 20016   0.403E-02
   1 F= -.24960298E+03 E0= -.24960298E+03  d E =-.273158E-49  mag=    14.9999
  in kB      -9.71703    -9.05033    -7.18881     0.43766    17.87355     0.79586
  largest force 273.2 meV/Å
point 2
DAV:  13    -0.249610083194E+03    0.13802E-06   -0.25872E-06 17152   0.240E-02
   1 F= -.24961008E+03 E0= -.24961008E+03  d E =-.557016E-70  mag=    15.0000
  in kB      -8.82179    -8.86229   -10.93312    -0.80685    11.36424     0.40267
  largest force 21.7 meV/Å
point 3
DAV:   9    -0.249610147521E+03   -0.68248E-07   -0.36740E-06 18336   0.305E-02
   1 F= -.24961015E+03 E0= -.24961015E+03  d E =-.167284E-30  mag=    15.0000
  in kB      -8.66747    -8.59036   -10.86679    -1.04358    11.33406     0.36346
  largest force 13.8 meV/Å
point 4
DAV:   8    -0.249610133214E+03    0.87989E-06   -0.74685E-06 21680   0.436E-02
   1 F= -.24961013E+03 E0= -.24961013E+03  d E =-.109610E-21  mag=    15.0000
  in kB      -8.59198    -8.75693   -11.12650    -0.96207    11.29965     0.43103
  largest force 12.0 meV/Å
point 5
DAV:  14    -0.249610142996E+03   -0.45187E-07   -0.23489E-07 11552   0.120E-02
   1 F= -.24961014E+03 E0= -.24961014E+03  d E =-.376980E-18  mag=    15.0000
  in kB      -8.76250    -8.70388   -10.97956    -0.99914    11.29883     0.34548
  largest force 5.8 meV/Å
point 6
DAV:  14    -0.249610149263E+03   -0.13770E-07   -0.40959E-07 11344   0.948E-03
   1 F= -.24961015E+03 E0= -.24961015E+03  d E =-.135427E-15  mag=    15.0000
  in kB      -8.69238    -8.68350   -11.00195    -1.01438    11.29213     0.31686
  largest force 5.6 meV/Å
point 7
DAV:  14    -0.249610151347E+03   -0.58972E-08   -0.20837E-07 10712   0.105E-02
   1 F= -.24961015E+03 E0= -.24961015E+03  d E =-.803847E-14  mag=    15.0000
  in kB      -8.67303    -8.68068   -10.99907    -0.98319    11.29611     0.35275
  largest force 5.8 meV/Å
point 8
DAV:  14    -0.249610153115E+03   -0.27558E-07   -0.19793E-07  9848   0.105E-02
   1 F= -.24961015E+03 E0= -.24961015E+03  d E =-.150126E-12  mag=    15.0000
  in kB      -8.71338    -8.68649   -10.99883    -1.00183    11.27228     0.29552
  largest force 6.2 meV/Å
point 9
DAV:  14    -0.249610150446E+03   -0.24203E-07   -0.28421E-07 10680   0.884E-03
   1 F= -.24961015E+03 E0= -.24961015E+03  d E =-.100778E-11  mag=    15.0000
  in kB      -8.78107    -8.69085   -10.95454    -1.01943    11.29524     0.27074
  largest force 4.3 meV/Å
point 10
DAV:  14    -0.249610150611E+03   -0.56934E-08   -0.48011E-08  9728   0.472E-03
   1 F= -.24961015E+03 E0= -.24961015E+03  d E =-.484626E-11  mag=    15.0000
  in kB      -8.77395    -8.68146   -10.94533    -1.01711    11.29462     0.27305
  largest force 3.8 meV/Å
```

The last point's cell, positions and forces are:

```
  volume of cell :      234.63
      direct lattice vectors                 reciprocal lattice vectors
     4.929945100  0.009147800  0.000353600     0.202863039 -0.009727583 -0.041456742
     0.242301700  5.236550300 -0.043055000    -0.000351621  0.190721153 -0.031687116
     1.927433000  1.511630000  9.076941100    -0.000009571  0.000905034  0.110020585

 POSITION                                       TOTAL-FORCE (eV/Angst)
 -----------------------------------------------------------------------------------
      3.11826      1.15005      0.06563         0.000433      0.000641     -0.001448
      2.74285      3.71659      1.31677         0.001034      0.000468      0.002418
      5.16080      5.32914      7.74246        -0.001197      0.000450     -0.000641
      4.61950      2.43641      6.22834        -0.000451     -0.001993     -0.002517
      2.14855      1.65649      2.65074        -0.000171      0.000858     -0.000367
      4.59132      2.70903      3.41998         0.000025     -0.000675     -0.000928
      2.32228      1.87260      5.37839        -0.000140      0.000899      0.000929
      2.65305      4.40093      6.51962         0.000592     -0.001992      0.002135
      4.89859      5.49074      1.90951         0.000207      0.000913      0.000185
      2.34259      1.57400      8.13127        -0.002512      0.000210     -0.000547
      5.07734      2.96277      0.78339        -0.000412      0.001549      0.000437
      4.56467      5.13053      5.06625        -0.000544      0.000781     -0.000546
      2.04083      4.25293      3.85152         0.000153      0.000310      0.001354
      3.58854      1.88807      1.78236         0.002921     -0.000394      0.002345
      0.90411      0.91184      4.10248         0.000315      0.000010      0.001669
      1.17732      3.55898      2.32476        -0.000746     -0.003039     -0.001605
      6.06423      3.37094      7.45068        -0.001793      0.001194     -0.001603
      4.13014      4.61893      0.26109        -0.001266     -0.000997     -0.002036
      3.47332      3.46764      4.90779         0.001818      0.000265     -0.000257
      3.70550      6.08059      6.65304         0.001734      0.000542      0.001023
 -----------------------------------------------------------------------------------
    total drift:                               -0.002839     -0.005759      0.015147
```

Strain 5 is ε₅ = 1.5%.

```
point 1
DAV:  26    -0.249596664796E+03    0.82640E-07   -0.29230E-06 17392   0.268E-02
   1 F= -.24959666E+03 E0= -.24959666E+03  d E =-.402236E-27  mag=    15.0000
  in kB      -3.93497    -8.09216    -7.44973     1.69856    -0.73523   -23.54682
  largest force 429.6 meV/Å
point 2
DAV:  14    -0.249609308057E+03    0.10432E-06   -0.27464E-06 18960   0.231E-02
   1 F= -.24960931E+03 E0= -.24960931E+03  d E =-.488657E-33  mag=    15.0000
  in kB      -4.79410    -8.15424    -7.19459     0.88567    -0.34885   -11.27603
  largest force 41.1 meV/Å
point 3
DAV:  10    -0.249609472011E+03    0.43463E-06   -0.33929E-06 19792   0.331E-02
   1 F= -.24960947E+03 E0= -.24960947E+03  d E =-.589832E-24  mag=    15.0000
  in kB      -5.11342    -8.03191    -6.76028     0.62201    -0.28318   -11.74398
  largest force 11.7 meV/Å
point 4
DAV:  10    -0.249609482444E+03   -0.32166E-06   -0.10914E-06 14632   0.234E-02
   1 F= -.24960948E+03 E0= -.24960948E+03  d E =-.457402E-20  mag=    15.0000
  in kB      -5.02116    -8.26539    -7.08732     0.76812    -0.31830   -11.63939
  largest force 13.7 meV/Å
point 5
DAV:  14    -0.249609502844E+03   -0.64338E-07   -0.31406E-07 11552   0.131E-02
   1 F= -.24960950E+03 E0= -.24960950E+03  d E =-.762302E-17  mag=    15.0000
  in kB      -5.09443    -8.12055    -6.88535     0.70927    -0.25231   -11.65344
  largest force 5.5 meV/Å
point 6
DAV:  14    -0.249609491630E+03   -0.54461E-07   -0.22956E-07 11216   0.103E-02
   1 F= -.24960949E+03 E0= -.24960949E+03  d E =-.642298E-15  mag=    15.0000
  in kB      -5.05113    -8.13264    -6.96057     0.69932    -0.28118   -11.71702
  largest force 5.9 meV/Å
point 7
DAV:  14    -0.249609499494E+03   -0.13002E-07   -0.19436E-07 10384   0.995E-03
   1 F= -.24960950E+03 E0= -.24960950E+03  d E =-.708747E-14  mag=    15.0000
  in kB      -5.06778    -8.15290    -6.93310     0.72384    -0.27517   -11.69534
  largest force 5.2 meV/Å
point 8
DAV:  14    -0.249609502689E+03   -0.15731E-07   -0.25608E-07  9800   0.106E-02
   1 F= -.24960950E+03 E0= -.24960950E+03  d E =-.507072E-13  mag=    15.0000
  in kB      -5.06418    -8.15524    -6.97402     0.70990    -0.26857   -11.68413
  largest force 5.6 meV/Å
point 9
DAV:  14    -0.249609496415E+03   -0.23741E-07   -0.23471E-07  9728   0.116E-02
   1 F= -.24960950E+03 E0= -.24960950E+03  d E =-.235845E-12  mag=    15.0000
  in kB      -5.07352    -8.11380    -6.97959     0.70056    -0.28010   -11.69855
  largest force 6.8 meV/Å
point 10
DAV:  14    -0.249609499710E+03   -0.32622E-07   -0.19715E-07  9728   0.105E-02
   1 F= -.24960950E+03 E0= -.24960950E+03  d E =-.695989E-12  mag=    15.0000
  in kB      -5.07426    -8.13716    -6.95074     0.71634    -0.27072   -11.68999
  largest force 4.9 meV/Å
point 11
DAV:  14    -0.249609499768E+03    0.52751E-09   -0.40896E-08  9728   0.530E-03
   1 F= -.24960950E+03 E0= -.24960950E+03  d E =-.197976E-11  mag=    15.0000
  in kB      -5.06809    -8.13528    -6.94560     0.71662    -0.27031   -11.69062
  largest force 2.8 meV/Å
```

The last point's cell, positions and forces are:

```
  volume of cell :      234.63
      direct lattice vectors                 reciprocal lattice vectors
     4.929948300  0.009151000  0.037396800     0.203184845 -0.009416656 -0.042907671
     0.242273300  5.236521900 -0.001963800    -0.000103247  0.190958808 -0.033116750
     1.995598900  1.579795900  9.103245300    -0.000834721  0.000079879  0.110020058

 POSITION                                       TOTAL-FORCE (eV/Angst)
 -----------------------------------------------------------------------------------
      3.12299      1.15928      0.10541         0.000323     -0.000340      0.000505
      2.75360      3.72254      1.36840         0.000830     -0.000422      0.000251
      5.22286      5.40031      7.82320        -0.000386     -0.000011      0.000161
      4.66267      2.48199      6.26723         0.000163      0.000535      0.000195
      2.16939      1.67086      2.68657         0.000406      0.000599      0.000154
      4.61167      2.73083      3.47323         0.000302      0.000158      0.000089
      2.36722      1.90847      5.41638        -0.000040      0.000830      0.000621
      2.70026      4.44428      6.57732        -0.000348      0.000386     -0.000226
      4.90940      5.49352      1.97721         0.000635     -0.000219     -0.000323
      2.40674      1.63964      8.15369        -0.000180     -0.000057     -0.000483
      5.09377      2.97710      0.85292         0.000203     -0.000085      0.000258
      4.60636      5.16779      5.13585        -0.000768      0.000470     -0.000886
      2.06350      4.27802      3.90113        -0.000075      0.000078     -0.000072
      3.61457      1.89368      1.82329        -0.000332      0.000719     -0.000022
      0.95373      0.94731      4.13965        -0.000675     -0.001504     -0.002301
      1.18905      3.58316      2.36557         0.000946     -0.001350      0.001925
      6.08466      3.43217      7.49719        -0.000474      0.000116     -0.000725
      4.13532      4.62534      0.32473         0.001654      0.000372      0.000792
      3.50598      3.51013      4.95399        -0.000874     -0.000577     -0.000343
      3.75792      6.12065      6.72697        -0.001310      0.000304      0.000430
 -----------------------------------------------------------------------------------
    total drift:                               -0.002471     -0.016377     -0.000895
```

Strain 5 reversed is ε₅ = −1.5%.

```
point 1
DAV:  26    -0.249596864021E+03   -0.65516E-06   -0.44321E-06 18896   0.363E-02
   1 F= -.24959686E+03 E0= -.24959686E+03  d E =-.398670E-57  mag=    15.0001
  in kB     -11.31240    -8.48636    -8.49277    -1.38428     0.74752    23.45627
  largest force 405.3 meV/Å
point 2
DAV:  13    -0.249609464026E+03    0.57547E-06   -0.58761E-06 19664   0.309E-02
   1 F= -.24960946E+03 E0= -.24960946E+03  d E =-.337706E-15  mag=    15.0000
  in kB     -10.97684    -8.84121    -9.43864    -0.71899     0.40966    11.67104
  largest force 28.4 meV/Å
point 3
DAV:  10    -0.249609633803E+03   -0.74660E-06   -0.34664E-06 19696   0.327E-02
   1 F= -.24960963E+03 E0= -.24960963E+03  d E =-.263725E-65  mag=    15.0000
  in kB     -10.87659    -9.06670   -10.08090    -0.36812     0.25672    11.99711
  largest force 12.4 meV/Å
point 4
DAV:   9    -0.249609637362E+03    0.97848E-06   -0.40715E-06 19400   0.291E-02
   1 F= -.24960964E+03 E0= -.24960964E+03  d E =-.598915E-41  mag=    15.0000
  in kB     -11.02557    -8.84538    -9.80588    -0.52288     0.30606    11.87320
  largest force 13.1 meV/Å
point 5
DAV:  14    -0.249609647808E+03   -0.39654E-08   -0.28087E-07 11552   0.122E-02
   1 F= -.24960965E+03 E0= -.24960965E+03  d E =-.136219E-15  mag=    15.0000
  in kB     -10.95290    -9.01623   -10.03932    -0.47184     0.24261    11.84528
  largest force 6.2 meV/Å
point 6
DAV:  14    -0.249609653047E+03    0.55028E-07   -0.22145E-07 11432   0.112E-02
   1 F= -.24960965E+03 E0= -.24960965E+03  d E =-.331164E-14  mag=    15.0000
  in kB     -11.00055    -9.00065    -9.94828    -0.43744     0.23103    11.90736
  largest force 4.9 meV/Å
point 7
DAV:  14    -0.249609654586E+03   -0.10539E-06   -0.29150E-07 10432   0.114E-02
   1 F= -.24960965E+03 E0= -.24960965E+03  d E =-.583128E-13  mag=    15.0000
  in kB     -11.00690    -8.98461    -9.98704    -0.47477     0.23424    11.87037
  largest force 5.0 meV/Å
point 8
DAV:  14    -0.249609654771E+03   -0.37515E-07   -0.26544E-07  9776   0.117E-02
   1 F= -.24960965E+03 E0= -.24960965E+03  d E =-.654361E-12  mag=    15.0000
  in kB     -10.98253    -8.98746    -9.96978    -0.46976     0.24199    11.87365
  largest force 6.0 meV/Å
point 9
DAV:  14    -0.249609654910E+03   -0.13348E-07   -0.18269E-07  9728   0.893E-03
   1 F= -.24960965E+03 E0= -.24960965E+03  d E =-.530935E-11  mag=    15.0000
  in kB     -10.98424    -8.98798    -9.97358    -0.47129     0.22980    11.86309
  largest force 7.4 meV/Å
point 10
DAV:  14    -0.249609648925E+03   -0.45155E-07   -0.35924E-07  9728   0.108E-02
   1 F= -.24960965E+03 E0= -.24960965E+03  d E =-.490982E-91  mag=    15.0000
  in kB     -11.00538    -9.00078    -9.99296    -0.47674     0.21976    11.86266
  largest force 5.7 meV/Å
point 11
DAV:  14    -0.249609649098E+03   -0.74433E-08   -0.59050E-08  9728   0.619E-03
   1 F= -.24960965E+03 E0= -.24960965E+03  d E =-.141598E-88  mag=    15.0000
  in kB     -10.99105    -8.98748    -9.97830    -0.47605     0.22311    11.86256
  largest force 3.3 meV/Å
```

The last point's cell, positions and forces are:

```
  volume of cell :      234.63
      direct lattice vectors                 reciprocal lattice vectors
     4.929941900  0.009151000 -0.036552400     0.202564056 -0.009416660 -0.039864555
     0.242330100  5.236521900 -0.005598400    -0.000600038  0.190958807 -0.033122024
     1.859267100  1.579795900  9.074333900     0.000815580  0.000079880  0.110019913

 POSITION                                       TOTAL-FORCE (eV/Angst)
 -----------------------------------------------------------------------------------
      3.11743      1.16128      0.04470         0.000314     -0.000759      0.000591
      2.73010      3.73121      1.32204        -0.000396     -0.001474     -0.000353
      5.09996      5.38212      7.75501         0.000715      0.000831     -0.000505
      4.57436      2.47874      6.22933         0.000149      0.001173      0.001149
      2.12900      1.67043      2.64051        -0.000435      0.000148      0.000382
      4.56676      2.73556      3.41367         0.000806     -0.000336      0.001452
      2.28102      1.91767      5.35885         0.001026      0.001062      0.000021
      2.60531      4.44356      6.51934        -0.000677      0.001940     -0.001556
      4.88739      5.49838      1.92334        -0.002028     -0.001588      0.002042
      2.27457      1.62340      8.11820         0.000131      0.000332      0.000497
      5.06455      2.96829      0.77862        -0.000028     -0.000581      0.000588
      4.52971      5.17430      5.08268         0.001228      0.000263      0.000270
      2.01734      4.29014      3.85628         0.001592      0.000127     -0.000387
      3.56826      1.89862      1.77166         0.003059     -0.001169     -0.000424
      0.86770      0.93362      4.09346        -0.002092      0.000883      0.000608
      1.16411      3.57787      2.34232         0.002276     -0.000846     -0.002022
      6.02024      3.43943      7.43464        -0.002785     -0.000768     -0.000044
      4.12323      4.62832      0.26727        -0.001920      0.000454     -0.001267
      3.45117      3.50867      4.90606        -0.001054      0.000116      0.000370
      3.64368      6.12546      6.67208         0.000117      0.000191     -0.001411
 -----------------------------------------------------------------------------------
    total drift:                                0.002722     -0.015375      0.012636
```

Strain 6 is ε₆ = 1.5%.

```
point 1
DAV:  26    -0.249602654577E+03   -0.97390E-06   -0.38741E-06 18656   0.336E-02
   1 F= -.24960265E+03 E0= -.24960265E+03  d E =-.689125E-20  mag=    15.0002
  in kB      -9.21204    -7.81577    -8.52289   -18.53845    -0.36663     1.57571
  largest force 217.9 meV/Å
point 2
DAV:  13    -0.249613938815E+03    0.92939E-06   -0.49356E-06 19328   0.307E-02
   1 F= -.24961394E+03 E0= -.24961394E+03  d E =-.157314E-44  mag=    15.0000
  in kB      -9.32002   -10.08839    -9.35745    -8.52953     0.89554     0.83995
  largest force 24.2 meV/Å
point 3
DAV:   9    -0.249614052891E+03   -0.96638E-06   -0.50719E-06 19832   0.336E-02
   1 F= -.24961405E+03 E0= -.24961405E+03  d E =-.984135E-41  mag=    15.0000
  in kB      -9.38273   -10.15945    -9.22144    -8.16394     1.12688     0.56364
  largest force 13.8 meV/Å
point 4
DAV:   8    -0.249614047742E+03   -0.24846E-06   -0.85440E-06 21600   0.397E-02
   1 F= -.24961405E+03 E0= -.24961405E+03  d E =-.915106E-41  mag=    15.0000
  in kB      -9.32266   -10.37465    -9.42585    -8.10644     1.06853     0.63813
  largest force 11.2 meV/Å
point 5
DAV:  14    -0.249614057066E+03   -0.30286E-07   -0.26560E-07 11552   0.120E-02
   1 F= -.24961406E+03 E0= -.24961406E+03  d E =-.489392E-38  mag=    15.0000
  in kB      -9.33675   -10.24960    -9.30490    -8.25008     1.05187     0.65823
  largest force 5.9 meV/Å
point 6
DAV:  14    -0.249614063950E+03   -0.62646E-08   -0.25986E-07 11360   0.103E-02
   1 F= -.24961406E+03 E0= -.24961406E+03  d E =-.253115E-35  mag=    15.0000
  in kB      -9.34535   -10.26936    -9.33184    -8.26100     1.07058     0.62089
  largest force 4.9 meV/Å
point 7
DAV:  14    -0.249614066153E+03   -0.36565E-07   -0.22236E-07 10240   0.104E-02
   1 F= -.24961407E+03 E0= -.24961407E+03  d E =-.275990E-32  mag=    15.0000
  in kB      -9.35317   -10.26940    -9.32087    -8.19758     1.07601     0.63312
  largest force 5.9 meV/Å
point 8
DAV:  14    -0.249614066821E+03    0.29977E-08   -0.18442E-07  9776   0.102E-02
   1 F= -.24961407E+03 E0= -.24961407E+03  d E =-.270536E-28  mag=    15.0000
  in kB      -9.36109   -10.28006    -9.28760    -8.19346     1.06309     0.61125
  largest force 7.7 meV/Å
point 9
DAV:  14    -0.249614066422E+03   -0.12773E-07   -0.35606E-07  9728   0.905E-03
   1 F= -.24961407E+03 E0= -.24961407E+03  d E =-.819424E-24  mag=    15.0000
  in kB      -9.36284   -10.25955    -9.28756    -8.21839     1.07818     0.62138
  largest force 6.4 meV/Å
point 10
DAV:  14    -0.249614041543E+03   -0.64603E-07   -0.20241E-07 11312   0.118E-02
   1 F= -.24961404E+03 E0= -.24961404E+03  d E =-.661681E-19  mag=    15.0000
  in kB      -9.32472   -10.14838    -9.25931    -8.31627     1.10510     0.65656
  largest force 11.1 meV/Å
point 11
DAV:  14    -0.249614065974E+03    0.14250E-07   -0.19747E-07  9940   0.994E-03
   1 F= -.24961407E+03 E0= -.24961407E+03  d E =-.147745E-14  mag=    15.0000
  in kB      -9.35724   -10.23548    -9.26797    -8.23442     1.07516     0.62798
  largest force 5.5 meV/Å
point 12
DAV:  14    -0.249614066051E+03   -0.24484E-08   -0.56285E-08  9724   0.536E-03
   1 F= -.24961407E+03 E0= -.24961407E+03  d E =-.126242E-10  mag=    15.0000
  in kB      -9.36389   -10.24460    -9.28093    -8.23185     1.07821     0.62586
  largest force 3.2 meV/Å
```

The last point's cell, positions and forces are:

```
  volume of cell :      234.63
      direct lattice vectors                 reciprocal lattice vectors
     4.930013700  0.046125600  0.000422200     0.202945081 -0.010938745 -0.041383786
     0.281575600  5.238339200 -0.003781100    -0.001783915  0.190972186 -0.033117523
     1.939281500  1.594251600  9.088789600    -0.000010170  0.000079956  0.110013797

 POSITION                                       TOTAL-FORCE (eV/Angst)
 -----------------------------------------------------------------------------------
      3.12685      1.19372      0.07388         0.000417     -0.000142     -0.000030
      2.76693      3.75739      1.34482         0.000005     -0.000181     -0.000301
      5.20565      5.42417      7.79066         0.000696     -0.000302     -0.000221
      4.63589      2.49862      6.24762        -0.000030     -0.000044     -0.000332
      2.17350      1.69298      2.66957         0.000280      0.000242     -0.000600
      4.61297      2.76354      3.44503         0.000213      0.000031      0.000563
      2.33520      1.94746      5.39240         0.000032      0.000078     -0.000242
      2.68500      4.47148      6.54744         0.000036      0.000357      0.000196
      4.94330      5.52207      1.94526        -0.000143     -0.000220      0.000582
      2.34549      1.64192      8.13661         0.000409     -0.000169      0.000664
      5.10648      3.00324      0.82170         0.000017     -0.000573      0.000399
      4.60591      5.19561      5.10766         0.000562     -0.000045      0.000238
      2.06783      4.30668      3.87546         0.000164     -0.000065     -0.000360
      3.61042      1.92543      1.79556        -0.002174      0.001693     -0.000044
      0.91999      0.95931      4.12659        -0.000013     -0.000686     -0.000868
      1.19941      3.59557      2.35504         0.001629     -0.001401      0.002423
      6.08001      3.46991      7.45198        -0.001074      0.001338     -0.001018
      4.15709      4.65447      0.29473        -0.000241      0.000365      0.000249
      3.50438      3.53690      4.93105        -0.000164      0.000017     -0.000374
      3.74540      6.14655      6.69694        -0.000623     -0.000292     -0.000926
 -----------------------------------------------------------------------------------
    total drift:                               -0.008526     -0.011863     -0.005868
```

Strain 6 reversed is ε₆ = −1.5%.

```
point 1
DAV:  25    -0.249601302150E+03    0.15690E-06   -0.68322E-06 20144   0.362E-02
   1 F= -.24960130E+03 E0= -.24960130E+03  d E =-.117772E-12  mag=    15.0000
  in kB      -6.39321    -8.16370    -8.11194    18.72246     0.30564    -1.49775
  largest force 222.0 meV/Å
point 2
DAV:  14    -0.249612464470E+03   -0.58587E-06   -0.23286E-06 18784   0.262E-02
   1 F= -.24961246E+03 E0= -.24961246E+03  d E =-.145886E-25  mag=    15.0000
  in kB      -6.54542    -6.15954    -7.51771     8.62891    -0.95060    -0.75801
  largest force 21.0 meV/Å
point 3
DAV:   9    -0.249612584734E+03    0.14587E-06   -0.61823E-06 21760   0.343E-02
   1 F= -.24961258E+03 E0= -.24961258E+03  d E =-.162641E-20  mag=    15.0000
  in kB      -6.54794    -6.38138    -7.68461     8.22679    -1.17301    -0.52161
  largest force 13.2 meV/Å
point 4
DAV:   8    -0.249612570875E+03    0.70095E-06   -0.90354E-06 21624   0.425E-02
   1 F= -.24961257E+03 E0= -.24961257E+03  d E =-.763420E-17  mag=    15.0000
  in kB      -6.64544    -6.19810    -7.46392     8.21804    -1.09963    -0.61594
  largest force 14.3 meV/Å
point 5
DAV:  14    -0.249612589263E+03   -0.18881E-07   -0.24912E-07 11552   0.113E-02
   1 F= -.24961259E+03 E0= -.24961259E+03  d E =-.473288E-13  mag=    15.0000
  in kB      -6.60747    -6.31289    -7.61136     8.40640    -1.09121    -0.62117
  largest force 6.5 meV/Å
point 6
DAV:  14    -0.249612594115E+03   -0.37820E-07   -0.21830E-07 11504   0.109E-02
   1 F= -.24961259E+03 E0= -.24961259E+03  d E =-.108158E-10  mag=    15.0000
  in kB      -6.60411    -6.32571    -7.54114     8.41574    -1.10681    -0.57765
  largest force 5.8 meV/Å
point 7
DAV:  14    -0.249612594433E+03   -0.20675E-07   -0.21445E-07 10472   0.913E-03
   1 F= -.24961259E+03 E0= -.24961259E+03  d E =-.691805E-88  mag=    15.0000
  in kB      -6.61113    -6.32838    -7.58787     8.34006    -1.10983    -0.59510
  largest force 6.1 meV/Å
point 8
DAV:  14    -0.249612595246E+03   -0.16920E-07   -0.22575E-07  9856   0.108E-02
   1 F= -.24961260E+03 E0= -.24961260E+03  d E =-.946275E-21  mag=    15.0000
  in kB      -6.58590    -6.32397    -7.60328     8.36201    -1.10107    -0.55017
  largest force 8.4 meV/Å
point 9
DAV:  14    -0.249612596179E+03    0.10885E-07   -0.24137E-07  9784   0.108E-02
   1 F= -.24961260E+03 E0= -.24961260E+03  d E =-.119652E-19  mag=    15.0000
  in kB      -6.59934    -6.36577    -7.64584     8.40241    -1.12700    -0.55321
  largest force 5.2 meV/Å
point 10
DAV:  14    -0.249612596291E+03   -0.59663E-08   -0.53080E-08  9724   0.588E-03
   1 F= -.24961260E+03 E0= -.24961260E+03  d E =-.672500E-19  mag=    15.0000
  in kB      -6.59621    -6.36912    -7.64919     8.40516    -1.12454    -0.55703
  largest force 3.9 meV/Å
```

The last point's cell, positions and forces are:

```
  volume of cell :      234.63
      direct lattice vectors                 reciprocal lattice vectors
     4.929876500 -0.027823600  0.000422200     0.202803820 -0.007895630 -0.041383784
     0.203027800  5.234704600 -0.003781100     0.001080629  0.190966914 -0.033117526
     1.915584500  1.565340200  9.088789600    -0.000008971  0.000079812  0.110013797

 POSITION                                       TOTAL-FORCE (eV/Angst)
 -----------------------------------------------------------------------------------
      3.11373      1.12662      0.07669         0.000475      0.000360     -0.000339
      2.71800      3.69594      1.34569        -0.000808      0.001028      0.000143
      5.11692      5.35864      7.78824        -0.000781     -0.000126      0.000239
      4.59974      2.46221      6.24977         0.000226     -0.000224     -0.001120
      2.12634      1.64842      2.65799        -0.000958      0.001156      0.000048
      4.56605      2.70324      3.44245        -0.000259      0.000667     -0.000601
      2.31226      1.87873      5.38299         0.000094     -0.000590     -0.000360
      2.61914      4.41705      6.54817         0.000004     -0.000686     -0.000365
      4.85389      5.47057      1.95541        -0.001184      0.000820      0.000995
      2.33553      1.62071      8.13543         0.000253      0.000367     -0.000788
      5.05291      2.94249      0.81062         0.000021      0.000828     -0.000102
      4.53020      5.14580      5.11196         0.001125     -0.000722     -0.000344
      2.01334      4.26148      3.88090         0.000315      0.000604     -0.000119
      3.57359      1.86709      1.79930        -0.001276     -0.002569      0.002639
      0.90112      0.92081      4.10379         0.001867     -0.000546     -0.000174
      1.15491      3.56460      2.35288        -0.000740     -0.002637      0.000870
      6.02233      3.40256      7.47892         0.000670      0.001656      0.000343
      4.10212      4.59933      0.29734         0.000938     -0.000667      0.000745
      3.45202      3.48151      4.92910         0.000449      0.000515     -0.001327
      3.65573      6.09934      6.70233        -0.000430      0.000766     -0.000383
 -----------------------------------------------------------------------------------
    total drift:                               -0.000061     -0.006336      0.015106
```

### From the stresses to their changes

With a finite basis, VASP's normal stresses carry an offset, which its energies don't, and which falls as one over the volume. It can be read from any strain that changes the volume, provided that both its cells settled and stayed in the same state. Between the two signs, Simpson's rule gives the work per volume as (σ₊ + 4σ₀ + σ₋)·ε/3, and the excess of that over the rise in energy per volume, divided by the change in relative volume, is the offset.

| strain | work (MPa) | rise in energy (MPa) | change in relative volume | offset (GPa) |
| --- | --- | --- | --- | --- |
| 1 | 16.36 | 0.83 | 0.020 | 0.777 |
| 2 | 16.70 | 1.43 | 0.020 | 0.763 |
| 3 | 16.92 | 1.21 | 0.020 | 0.785 |

Their median, 0.777 GPa, times the unstrained volume over the cell's own, is taken off every normal stress from here on. The values span 0.022 GPa. That leaves the unstrained cell with a stress of 0.051 0.072 0.078 -0.004 -0.003 -0.010 GPa.

Strain 1. Less the offset, the relaxed stress is 2.333 1.110 1.216 -0.027 -0.181 0.082 GPa, and the opposite strain's -2.290 -1.035 -1.130 0.034 0.208 -0.109. Half their difference is 2.312 1.073 1.173 -0.030 -0.195 0.095 GPa. From the first points, with the atoms clamped, it is 3.363 1.250 1.426 -0.111 -0.244 0.093 GPa. The atoms relaxed away from where the strain put them. Taking half the difference between the two signs, the root mean square and the largest shift of each element are, in mÅ: O 8.4 and 17.4; V 6.8 and 6.8; Mn 12.1 and 18.0; Sb 3.7 and 4.7.

Strain 2. Less the offset, the relaxed stress is 1.082 2.588 1.071 -0.015 -0.037 0.132 GPa, and the opposite strain's -1.064 -2.528 -0.971 0.017 0.018 -0.127. Half their difference is 1.073 2.558 1.021 -0.016 -0.027 0.130 GPa. From the first points, with the atoms clamped, it is 1.250 3.546 1.225 -0.067 -0.010 -0.013 GPa. The atoms relaxed away from where the strain put them. Taking half the difference between the two signs, the root mean square and the largest shift of each element are, in mÅ: O 9.2 and 15.9; V 7.8 and 7.8; Mn 13.1 and 17.6; Sb 8.6 and 9.4.

Strain 3. Less the offset, the relaxed stress is 1.189 1.071 2.275 -0.151 -0.096 0.043 GPa, and the opposite strain's -1.154 -0.953 -2.175 0.152 0.093 -0.071. Half their difference is 1.172 1.012 2.225 -0.152 -0.094 0.057 GPa. From the first points, with the atoms clamped, it is 1.431 1.232 3.219 0.070 -0.032 0.012 GPa. The atoms relaxed away from where the strain put them. Taking half the difference between the two signs, the root mean square and the largest shift of each element are, in mÅ: O 15.3 and 25.9; V 3.7 and 3.7; Mn 7.3 and 9.2; Sb 5.2 and 6.7.

Strain 4. Less the offset, the relaxed stress is -0.004 0.021 -0.143 1.117 0.035 -0.119 GPa, and the opposite strain's 0.101 0.091 0.318 -1.129 -0.027 0.102. Half their difference is -0.052 -0.035 -0.230 1.123 0.031 -0.110 GPa. From the first points, with the atoms clamped, it is -0.162 -0.094 0.111 1.778 0.074 0.033 GPa. The atoms relaxed away from where the strain put them. Taking half the difference between the two signs, the root mean square and the largest shift of each element are, in mÅ: O 7.2 and 11.0; V 6.5 and 6.5; Mn 12.1 and 18.3; Sb 7.7 and 8.9.

Strain 5. Less the offset, the relaxed stress is -0.270 0.037 -0.082 0.027 1.169 -0.072 GPa, and the opposite strain's 0.322 0.122 0.221 -0.022 -1.186 0.048. Half their difference is -0.296 -0.043 -0.152 0.025 1.178 -0.060 GPa. From the first points, with the atoms clamped, it is -0.369 -0.020 -0.052 0.074 2.350 -0.154 GPa. The atoms relaxed away from where the strain put them. Taking half the difference between the two signs, the root mean square and the largest shift of each element are, in mÅ: O 9.9 and 16.0; V 10.0 and 10.0; Mn 20.6 and 27.9; Sb 7.6 and 9.8.

Strain 6. Less the offset, the relaxed stress is 0.160 0.248 0.151 -0.108 -0.063 0.823 GPa, and the opposite strain's -0.117 -0.140 -0.012 0.112 0.056 -0.841. Half their difference is 0.138 0.194 0.082 -0.110 -0.059 0.832 GPa. From the first points, with the atoms clamped, it is 0.141 -0.017 0.021 0.034 -0.154 1.863 GPa. The atoms relaxed away from where the strain put them. Taking half the difference between the two signs, the root mean square and the largest shift of each element are, in mÅ: O 11.4 and 17.8; V 5.1 and 5.1; Mn 15.1 and 18.1; Sb 5.6 and 8.1.

### Checks

The energies give a second estimate of each strain's stiffness, ε·Cε/|ε|², which owes nothing to the stresses. It can be much noisier, since the number of plane waves changes in steps with the cell, and so is only a check against gross errors. The sag is the work done on a cell, by the trapezoid rule, less its rise in energy, as a mean over the two signs. It is near zero if the response is linear, and large if the atoms or electrons fell into another state.

| strain | stiffness from the stresses (GPa) | from the energies (GPa) | mean sag (meV/atom) | largest shift of an atom (mÅ) | largest stress that the fit misses (GPa) |
| --- | --- | --- | --- | --- | --- |
| 1 | 231.2 | 230.7 | 0.002 | 18.6 | 0.003 |
| 2 | 255.8 | 256.7 | -0.003 | 17.7 | 0.005 |
| 3 | 222.5 | 222.6 | 0.000 | 27.2 | 0.005 |
| 4 | 74.9 | 74.6 | 0.003 | 18.8 | 0.003 |
| 5 | 78.5 | 78.4 | 0.001 | 28.6 | 0.003 |
| 6 | 55.5 | 55.6 | -0.002 | 18.2 | 0.001 |

To test the k-mesh, strain 1's relaxed cells were calculated again on a 7×7×4 mesh, without relaxing further. Less the offset, the stress came out, in GPa, as:

```
strain 1          2.3382 1.1152 1.2194 -0.0261 -0.1808 0.0822
strain 1 reversed -2.2911 -1.0362 -1.1324 0.0346 0.2083 -0.1087
```

Divided by the strain's smallest component, 1%, the change in half their difference moves a constant by at most 0.33 GPa.

To test the strain's size, strain 6 was repeated at half of it.

For ε₆ = 0.75%, the points were:

```
point 1
DAV:  26    -0.249617607933E+03   -0.77723E-06   -0.30352E-06 17212   0.304E-02
   1 F= -.24961761E+03 E0= -.24961761E+03  d E =-.958915E-18  mag=    15.0001
  in kB      -8.91456    -8.32631    -8.62135    -9.22972    -0.14078     0.79420
  largest force 112.1 meV/Å
point 2
DAV:  13    -0.249620451051E+03    0.30878E-06   -0.10542E-06 16656   0.184E-02
   1 F= -.24962045E+03 E0= -.24962045E+03  d E =-.771715E-19  mag=    15.0000
  in kB      -8.96678    -9.35036    -8.95838    -4.20326     0.48479     0.43013
  largest force 11.9 meV/Å
point 3
DAV:   8    -0.249620481333E+03   -0.36816E-07   -0.32030E-06 18104   0.346E-02
   1 F= -.24962048E+03 E0= -.24962048E+03  d E =-.210822E-12  mag=    15.0000
  in kB      -8.96727    -9.42790    -8.94616    -4.01050     0.58261     0.28966
  largest force 9.1 meV/Å
point 4
DAV:   7    -0.249620481755E+03   -0.73578E-06   -0.87358E-06 20160   0.393E-02
   1 F= -.24962048E+03 E0= -.24962048E+03  d E =-.802300E-67  mag=    15.0000
  in kB      -8.92095    -9.51110    -8.99416    -3.97885     0.55838     0.33470
  largest force 10.5 meV/Å
point 5
DAV:  14    -0.249620461522E+03   -0.44518E-07   -0.20003E-07 11552   0.103E-02
   1 F= -.24962046E+03 E0= -.24962046E+03  d E =-.313998E-37  mag=    15.0000
  in kB      -8.89937    -9.52357    -9.15012    -4.07897     0.50702     0.40747
  largest force 8.2 meV/Å
point 6
DAV:  14    -0.249620481863E+03    0.12318E-07   -0.20216E-07 11456   0.989E-03
   1 F= -.24962048E+03 E0= -.24962048E+03  d E =-.114450E-17  mag=    15.0000
  in kB      -8.92545    -9.43998    -9.00985    -4.10487     0.54733     0.36398
  largest force 4.7 meV/Å
point 7
DAV:  14    -0.249620479719E+03   -0.36936E-07   -0.27366E-07 10616   0.118E-02
   1 F= -.24962048E+03 E0= -.24962048E+03  d E =-.236900E-13  mag=    15.0000
  in kB      -8.90884    -9.50112    -9.03342    -4.03377     0.56625     0.31580
  largest force 5.7 meV/Å
point 8
DAV:  14    -0.249620482718E+03   -0.26841E-07   -0.24172E-07  9776   0.110E-02
   1 F= -.24962048E+03 E0= -.24962048E+03  d E =-.302941E-12  mag=    15.0000
  in kB      -8.92045    -9.45913    -8.99991    -4.03451     0.56482     0.33426
  largest force 6.5 meV/Å
point 9
DAV:  14    -0.249620482692E+03    0.55952E-08   -0.22306E-07 10024   0.995E-03
   1 F= -.24962048E+03 E0= -.24962048E+03  d E =-.186902E-11  mag=    15.0000
  in kB      -8.91966    -9.47853    -8.93016    -4.07023     0.55416     0.35789
  largest force 5.8 meV/Å
point 10
DAV:  14    -0.249620482662E+03   -0.10456E-07   -0.57311E-08  9720   0.557E-03
   1 F= -.24962048E+03 E0= -.24962048E+03  d E =-.924547E-11  mag=    15.0000
  in kB      -8.91823    -9.47870    -8.92868    -4.07112     0.55428     0.35847
  largest force 4.1 meV/Å
```

For ε₆ = −0.75%, the points were:

```
point 1
DAV:  26    -0.249617102999E+03    0.20723E-06   -0.28117E-06 17772   0.264E-02
   1 F= -.24961710E+03 E0= -.24961710E+03  d E =-.190442E-18  mag=    15.0000
  in kB      -7.44416    -8.44086    -8.38129     9.39980     0.19693    -0.73171
  largest force 110.7 meV/Å
point 2
DAV:  13    -0.249619884496E+03   -0.41470E-06   -0.12415E-06 17496   0.190E-02
   1 F= -.24961988E+03 E0= -.24961988E+03  d E =-.198446E-55  mag=    15.0000
  in kB      -7.55620    -7.40376    -8.05791     4.36878    -0.44616    -0.36588
  largest force 10.1 meV/Å
point 3
DAV:   8    -0.249619910897E+03   -0.53659E-06   -0.52258E-06 19760   0.394E-02
   1 F= -.24961991E+03 E0= -.24961991E+03  d E =-.106458E-44  mag=    15.0000
  in kB      -7.52918    -7.48952    -8.14603     4.18804    -0.56394    -0.23869
  largest force 9.2 meV/Å
point 4
DAV:   8    -0.249619909898E+03   -0.19703E-06   -0.38311E-06 18040   0.298E-02
   1 F= -.24961991E+03 E0= -.24961991E+03  d E =-.162070E-42  mag=    15.0000
  in kB      -7.58953    -7.39951    -8.04954     4.15234    -0.53944    -0.27203
  largest force 8.9 meV/Å
point 5
DAV:  14    -0.249619913172E+03   -0.28707E-07   -0.27235E-07 11552   0.126E-02
   1 F= -.24961991E+03 E0= -.24961991E+03  d E =-.382976E-40  mag=    15.0000
  in kB      -7.59470    -7.45600    -8.04266     4.24271    -0.52241    -0.31453
  largest force 6.6 meV/Å
point 6
DAV:  14    -0.249619913796E+03   -0.17357E-06   -0.19420E-07 11384   0.137E-02
   1 F= -.24961991E+03 E0= -.24961991E+03  d E =-.105283E-37  mag=    15.0000
  in kB      -7.57684    -7.45224    -8.08886     4.24443    -0.53327    -0.29281
  largest force 6.4 meV/Å
point 7
DAV:  14    -0.249619900451E+03   -0.30570E-07   -0.33437E-07 11504   0.132E-02
   1 F= -.24961990E+03 E0= -.24961990E+03  d E =-.402488E-35  mag=    15.0000
  in kB      -7.55054    -7.50913    -8.26637     4.23064    -0.57299    -0.23165
  largest force 11.3 meV/Å
point 8
DAV:  14    -0.249619915581E+03   -0.28216E-07   -0.27198E-07 10576   0.105E-02
   1 F= -.24961992E+03 E0= -.24961992E+03  d E =-.480349E-32  mag=    15.0000
  in kB      -7.57326    -7.45194    -8.10331     4.21908    -0.54548    -0.27804
  largest force 6.6 meV/Å
point 9
DAV:  14    -0.249619911625E+03   -0.14115E-07   -0.27608E-07  9824   0.111E-02
   1 F= -.24961991E+03 E0= -.24961991E+03  d E =-.882299E-29  mag=    15.0000
  in kB      -7.57202    -7.48426    -8.17668     4.23699    -0.53691    -0.30269
  largest force 7.0 meV/Å
point 10
DAV:  14    -0.249619912914E+03    0.16713E-07   -0.27235E-07  9728   0.122E-02
   1 F= -.24961991E+03 E0= -.24961991E+03  d E =-.973533E-25  mag=    15.0000
  in kB      -7.58874    -7.47942    -8.17763     4.23456    -0.55345    -0.26211
  largest force 6.2 meV/Å
point 11
DAV:  14    -0.249619909079E+03   -0.55217E-07   -0.25972E-07  9736   0.117E-02
   1 F= -.24961991E+03 E0= -.24961991E+03  d E =-.184823E-20  mag=    15.0000
  in kB      -7.56955    -7.47427    -8.17675     4.20381    -0.56135    -0.25339
  largest force 5.8 meV/Å
point 12
DAV:  14    -0.249619909308E+03   -0.72141E-08   -0.60837E-08  9720   0.636E-03
   1 F= -.24961991E+03 E0= -.24961991E+03  d E =-.478647E-16  mag=    15.0000
  in kB      -7.57232    -7.47456    -8.17721     4.20337    -0.56044    -0.25300
  largest force 3.8 meV/Å
```

Less the offset, the relaxed stress is 0.115 0.171 0.116 -0.055 -0.036 0.407 GPa, and the opposite strain's -0.020 -0.029 0.041 0.056 0.025 -0.420. Half their difference is 0.067 0.100 0.038 -0.056 -0.031 0.414 GPa. Doubled, that is 0.135 0.200 0.075 -0.111 -0.061 0.827 GPa, against the whole strain's 0.138 0.194 0.082 -0.110 -0.059 0.832. The difference has a part of 0.0012 GPa that is common to the three normal stresses, and at most 0.0078 GPa besides. The first is read as noise in the pressure, which any strain would have, and over a normal strain of 1% it is 0.12 GPa in a constant. The second holds noise as well as any curvature, and over the whole strain's smallest component, 1.5%, it is 0.52 GPa.

### The tensor

A least-squares fit of a tensor with the crystal's symmetry to all these stresses has 15 to spare. It leaves at most 0.48 GPa unexplained in a constant, and a standard deviation of 0.30 GPa. With the atoms relaxed it is, in GPa:

```
   231.2    107.3    117.2     -3.4    -19.7      9.3
   107.3    255.8    101.7     -2.1     -2.8     12.9
   117.2    101.7    222.5    -15.3     -9.9      5.5
    -3.4     -2.1    -15.3     74.9      1.9     -7.4
   -19.7     -2.8     -9.9      1.9     78.5     -4.0
     9.3     12.9      5.5     -7.4     -4.0     55.5
```

With the atoms clamped it is:

```
   336.3    125.0    142.9    -10.9    -24.5      9.4
   125.0    354.6    122.8     -6.4     -1.2     -1.2
   142.9    122.8    321.9      7.3     -3.4      1.3
   -10.9     -6.4      7.3    118.6      4.9      2.2
   -24.5     -1.2     -3.4      4.9    156.7    -10.3
     9.4     -1.2      1.3      2.2    -10.3    124.2
```

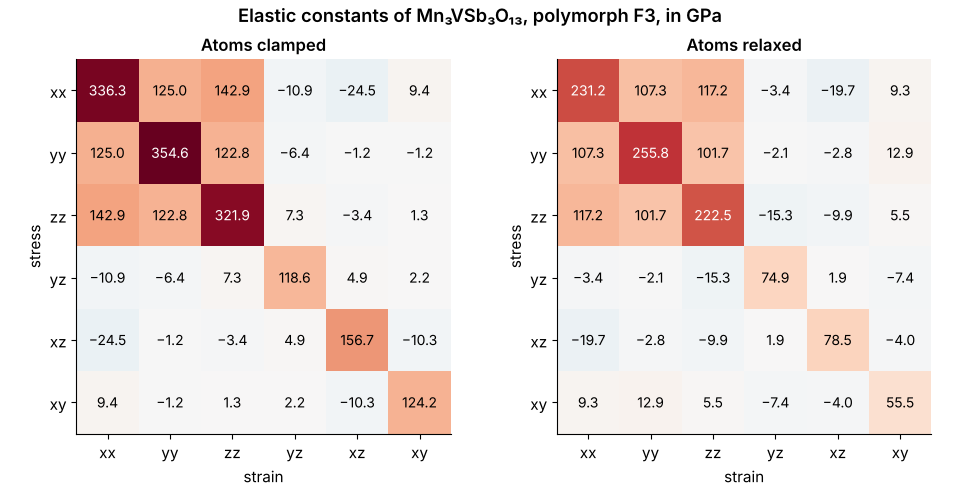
The elastic constants of polymorph F3 in GPa, with the atoms carried along by the strain (left) and after they relax (right). The atoms' own relaxation lowers the six diagonal constants by 28 to 55%.

The error bar of a constant is taken as the root of the summed squares of the fit's scatter, the change with the mesh and the change with the size of the strain, which is √(0.30² + 0.33² + 0.52²) = 0.68 GPa. A constant with an index of 1, 2 or 3 also has the noise in the pressure, which makes √(0.68² + 0.12²) = 0.69 GPa. It covers those alone, as far as the runs here test them. It leaves out the cutoff, the Fourier grids, the limit on forces, the stress left in the unstrained cell, the functional's error and the effect of temperature.

A crystal is mechanically stable if every strain costs energy, which needs all six eigenvalues to be positive in Kelvin's form, where each shear's row and column is multiplied by √2. They are 98.3, 108.4, 137.9, 154.7, 168.6 and 459.1 GPa. It is mechanically stable, since the tensor's least eigenvalue is 98.3 GPa, for a strain in the proportions ε₁ = −0.38, ε₂ = −0.13, ε₃ = 0.48, ε₄ = 0.51, ε₆ = 1. This tests uniform strains only. The atoms relax within each strained cell's own size and symmetry, so an unstable vibration need not show.

### A polycrystal's moduli

The compliance is the tensor's inverse. In 1/TPa it is:

```
    6.56    -1.67    -2.66    -0.37     1.24    -0.41
   -1.67     5.26    -1.55    -0.32    -0.46    -0.87
   -2.66    -1.55     6.68     1.23     0.11     0.31
   -0.37    -0.32     1.23    13.77    -0.18     1.82
    1.24    -0.46     0.11    -0.18    13.09     0.80
   -0.41    -0.87     0.31     1.82     0.80    18.57
```

Voigt's bound gives every grain the same strain. With A = C₁₁ + C₂₂ + C₃₃ = 709.4, B = C₁₂ + C₁₃ + C₂₃ = 326.1 and D = C₄₄ + C₅₅ + C₆₆ = 208.8 GPa, the bulk modulus is (A + 2B)/9 = 151.3 GPa and the shear modulus (A − B + 3D)/15 = 67.3 GPa. Reuss's bound gives every grain the same stress. The same sums of the compliance are A′ = 18.50, B′ = -5.87 and D′ = 45.43 per TPa, so the bulk modulus is 1/(A′ + 2B′) = 147.8 GPa and the shear modulus 15/(4A′ − 4B′ + 3D′) = 64.2 GPa.

Hill's means of the two bounds are K = 149.5 GPa and G = 65.7 GPa. Young's modulus is then 9KG/(3K + G) = 172.0 GPa, and Poisson's ratio (3K − 2G)/(6K + 2G) = 0.308. The universal index of anisotropy comes from the ratios of the bounds, as 5 × 67.320/64.168 + 151.300/147.756 − 6 = 0.27, where an isotropic solid has 0.

Pugh's ratio K/G is 2.27. The larger it is, the more easily the crystal shears for its resistance to compression.

### How it depends on direction

Written with four indices, C_ijkl is the entry of Voigt's matrix, and S_ijkl is that of the compliance above, halved for each of its two pairs of indices that is a shear. Along a unit vector n, Young's modulus is 1/(S_ijkl n_i n_j n_k n_l), and the linear compressibility, by which a pressure shortens that direction, is S_ijkk n_i n_j. The shear modulus and Poisson's ratio also depend on a second direction at right angles, so the table has their ranges. The squares of the three sound speeds are the eigenvalues of C_ijkl n_j n_l over the density. The directions are those of the conventional cell.

| direction | Young's modulus (GPa) | linear compressibility (1/TPa) | shear modulus (GPa) | Poisson's ratio | sound speeds (km/s) |
| --- | --- | --- | --- | --- | --- |
| [1 0 0] | 152.4 | 2.24 | 53.5 to 77.1 | 0.25 to 0.41 | 3.13, 3.70, 6.48 |
| [0 1 0] | 192.7 | 2.00 | 52.0 to 76.2 | 0.27 to 0.35 | 3.06, 3.72, 6.81 |
| [0 0 1] | 146.0 | 2.69 | 66.1 to 73.1 | 0.24 to 0.37 | 3.51, 3.67, 6.16 |
| [1 1 0] | 163.6 | 1.66 | 63.6 to 78.8 | 0.32 to 0.41 | 3.38, 3.80, 6.76 |
| [1 −1 0] | 136.1 | 2.61 | 63.2 to 77.4 | 0.26 to 0.39 | 3.40, 3.73, 6.14 |
| [1 0 1] | 164.1 | 2.78 | 51.9 to 63.1 | 0.20 to 0.35 | 3.05, 3.43, 6.26 |
| [1 0 −1] | 157.7 | 2.32 | 68.8 to 79.7 | 0.25 to 0.39 | 3.53, 3.77, 6.54 |
| [0 1 1] | 152.2 | 2.60 | 60.6 to 71.2 | 0.18 to 0.42 | 3.35, 3.57, 6.27 |
| [0 1 −1] | 176.9 | 2.43 | 57.7 to 73.0 | 0.17 to 0.40 | 3.28, 3.65, 6.59 |
| [1 1 1] | 154.4 | 2.55 | 54.6 to 71.0 | 0.16 to 0.45 | 3.14, 3.58, 6.29 |
| [1 1 −1] | 193.3 | 1.88 | 63.9 to 77.5 | 0.18 to 0.45 | 3.38, 3.74, 7.00 |
| [1 −1 1] | 176.1 | 2.78 | 50.4 to 62.8 | 0.18 to 0.33 | 3.02, 3.40, 6.39 |
| [1 −1 −1] | 159.8 | 2.54 | 56.3 to 80.4 | 0.20 to 0.39 | 3.22, 3.82, 6.37 |

Over all directions, given as Cartesian unit vectors, Young's modulus runs from 132.1 GPa along (0.77, -0.63, 0.14) to 227.8 GPa along (0.72, 0.22, -0.65), and the linear compressibility runs from 1.42 per TPa along (0.62, 0.66, -0.43) to 2.83 per TPa along (0.67, -0.16, 0.72). The shear modulus runs from 49.6 to 83.5 GPa, and Poisson's ratio from 0.14 to 0.46.

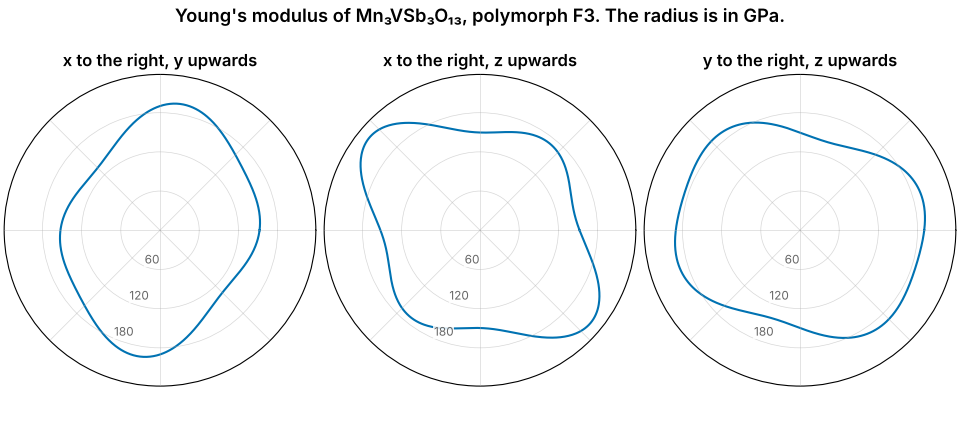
Young's modulus of polymorph F3 along each direction in the three Cartesian planes. An isotropic solid would give three equal circles. Over all directions, in these planes or not, it runs from 132.1 to 227.8 GPa.

### Sound and the Debye temperature

With the standard atomic masses, the cell's 789.02 u in 234.64 Å³ make a density ρ of 5.584 g/cm³. In a polycrystal the longitudinal speed is √((K + 4G/3)/ρ) = 6.517 km/s and the transverse √(G/ρ) = 3.431 km/s. With these as v_l and v_t, Debye's mean speed is v = [(2/v_t³ + 1/v_l³)/3]^(−1/3) = 3.837 km/s. Averaging the single crystal's own 1/v³ over directions gives 3.818 km/s instead. With 20 atoms in the cell, Debye's wave number is k_D = (6π² N/V)^(1/3) = 1.7154 per Å, and the Debye temperature is ħ k_D v/k_B = 503 K. It governs the lattice's heat capacity at low temperatures, and ignores the optical branches.

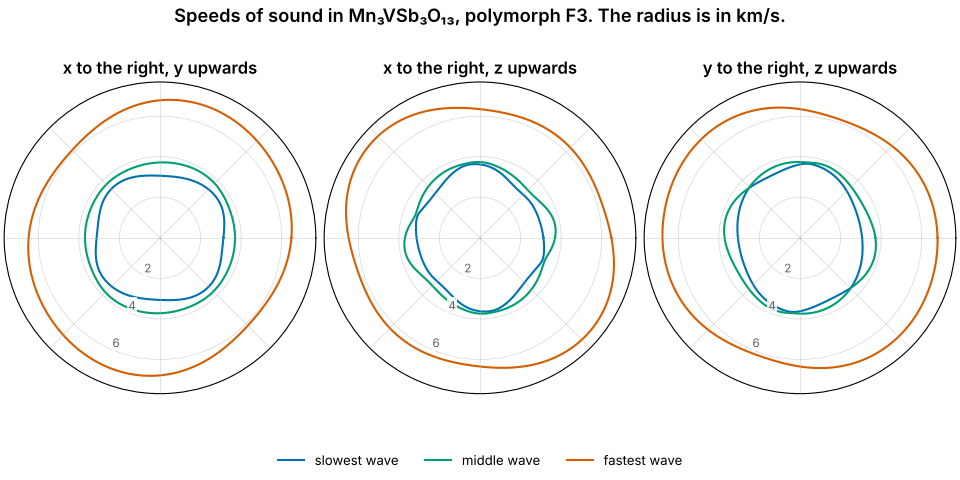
The phase speeds of the three sound waves of polymorph F3 along each direction in the three Cartesian planes. In these planes the slowest falls to 3.00 km/s, and the fastest reaches 7.11 km/s.

For error bars, the working above was repeated on 1,000 tensors. In each, every independent constant was shifted by a Gaussian draw with a standard deviation of 0.68 GPa. The noise in the pressure, 0.12 GPa, was drawn once for all the constants whose indices are both at most 3, and separately for each that has one such index. Half the range that holds the middle 68% of the results gives K = 149.5 ± 0.3 GPa, G = 65.7 ± 0.3 GPa, a Young's modulus of 172.0 ± 0.6 GPa, a Poisson's ratio of 0.308 ± 0.001, a longitudinal speed of 6.52 ± 0.01 km/s, a transverse speed of 3.43 ± 0.01 km/s and a Debye temperature of 503 ± 1 K. These leave out the uncertainty of Hill's mean itself, which the bounds put within ±1.8 GPa for K and ±1.6 GPa for G.

### Films

A film that is held to a substrate has an equal strain e in its plane and no stress on its faces. Its energy per volume is M e², where M is the plane's biaxial modulus, and its strain along the normal is proportional to e. The tensor gives these for the low-index planes:

| plane | biaxial modulus (GPa) | normal strain over e | energy at a misfit of 2% (meV/atom) |
| --- | --- | --- | --- |
| (1 0 0) | 240.6 | -0.90 | 7.0 |
| (0 1 0) | 248.6 | -0.83 | 7.3 |
| (0 0 1) | 241.4 | -0.99 | 7.1 |
| (1 1 0) | 214.9 | -0.86 | 6.3 |
| (1 0 1) | 241.7 | -1.00 | 7.1 |
| (1 0 −1) | 268.4 | -0.71 | 7.9 |
| (1 −1 0) | 232.6 | -1.07 | 6.8 |
| (0 1 1) | 278.4 | -0.79 | 8.2 |
| (0 1 −1) | 248.0 | -0.81 | 7.3 |
| (1 1 1) | 210.5 | -0.96 | 6.2 |
| (1 1 −1) | 236.2 | -0.75 | 6.9 |
| (1 −1 1) | 238.8 | -1.06 | 7.0 |
| (1 −1 −1) | 257.1 | -0.93 | 7.5 |

### How far to trust it

These are the constants of a perfect crystal at 0 K without vibrations. Warming usually softens a crystal, and pores soften a polycrystal much more. No error bar here covers the functional's own error. The cell has no centre of inversion, so a strain may polarise it. These constants are at zero electric field, and the sound speeds leave out the stiffening that such a polarisation would bring.

## Compression and biaxial strain of Mn3VSb3O13, polymorph F3

The elastic constants hold for small strains. These calculations go further, to see how the crystal stiffens under pressure, which of its bonds give way, and what it would cost to hold it to a substrate. They also follow its gap.

The values are for this polymorph's structure F3-1.

### The set-up

The settings and the unstrained structure are those of the elastic constants: VASP with plane waves up to 600 eV and r²SCAN+rVV10 with a Hubbard U of 1.7 eV on Mn's d shell (fitted to HSE06's moment) and 2.2 eV on V's d shell (fitted to HSE06's moment), in a cell of 20 atoms with a 5×5×3 k-mesh. There is no spin–orbit coupling. The spins are in the lowest collinear order that fits this cell. A larger cell may hold a lower one. Normal stresses first have the finite basis's offset taken off, which the strained cells put at 0.777 GPa, with tension positive, times the unstrained volume over the cell's own. The unstrained cell keeps a stress of 0.051 0.072 0.078 -0.004 -0.003 -0.010 GPa, with tension positive and in the order xx, yy, zz, yz, xz, xy. All pressures, stresses and energies here are counted from the unstrained cell's. A gap is the least over the k-mesh and the two k-points at which an earlier k-mesh had its band edges, so an edge that moved elsewhere, or to another k-point that was equivalent before the strain, would be missed. That earlier run had no U, so the true gap may be smaller even at rest. The k-points are in the calculated cell's reciprocal vectors. A relaxation starts from a guess in the open learned potential PET-OMat, as far as that stays near the start, and DFT takes it to forces under 10 meV/Å, or 20 after eight points. One that doesn't get there may end by repeating its best geometry. For each point the listings have VASP's last cycle, its energy in eV and its stress, and then the largest force. The stress is in kbar, in the order xx, yy, zz, xy, yz, zx, and is positive in compression, so a tenth of the mean of the first three is a pressure in GPa. The unstrained cell's last point was:

```
DAV:  14    -0.249622498698E+03   -0.57080E-08   -0.57321E-08  9692   0.637E-03
   1 F= -.24962250E+03 E0= -.24962250E+03  d E =-.796145E-17  mag=    15.0000
  in kB      -8.28046    -8.48814    -8.55269     0.10405     0.03982     0.03067
```

The levels, in eV, are:

```
on the mesh  k = 0.4000 0.0000 0.3333  spin 1  highest filled 5.4659  lowest empty 6.6088
on the mesh  k = -0.4000 0.0000 0.3333  spin 1  highest filled 5.4313  lowest empty 6.6052
at an edge   k = 0.0000 -0.5000 0.0000  spin 1  highest filled 5.4378  lowest empty 6.9516
at an edge   k = 0.0000 0.0000 0.0000  spin 1  highest filled 5.3349  lowest empty 6.7216
at an edge   k = 0.0000 -0.5000 0.0000  spin 2  highest filled 3.8806  lowest empty 7.8719
at an edge   k = 0.0000 0.0000 0.0000  spin 2  highest filled 3.8691  lowest empty 6.8104
```

The gap is 6.6052 − 5.4659 = 1.1393 eV.

### Under pressure

At each pressure the cell and the atoms relax to the least enthalpy, E + PV. The cell keeps its atoms and whatever symmetry it has, so a transition that needs a larger or less symmetric one would not show. Space groups are those found within 0.01 Å.

At a target of -2.00 GPa the points were:

```
point 1
DAV:  26    -0.249601518196E+03   -0.78045E-06   -0.42216E-06 19080   0.370E-02
   1 F= -.24960152E+03 E0= -.24960152E+03  d E =-.176698E-20  mag=    15.0001
  in kB     -26.81138   -27.23735   -27.51121     0.11882    -0.09906    -0.22865
  largest force 16.5 meV/Å
point 2
DAV:  13    -0.249600728579E+03   -0.25054E-06   -0.48761E-07 14056   0.186E-02
   1 F= -.24960073E+03 E0= -.24960073E+03  d E =-.138330E-52  mag=    15.0000
  in kB     -28.03777   -28.19011   -28.29369     0.08529     0.01950     0.10705
  largest force 9.0 meV/Å
```

The last point's cell, positions and forces are:

```
  volume of cell :      237.89
      direct lattice vectors                 reciprocal lattice vectors
     4.952997140  0.004204564  0.004701253     0.201944976 -0.009153094 -0.041351606
     0.238134738  5.258402404 -0.000980254    -0.000130065  0.190171558 -0.033050131
     1.942733493  1.589051948  9.135812632    -0.000103934  0.000025115  0.109477071

 POSITION                                       TOTAL-FORCE (eV/Angst)
 -----------------------------------------------------------------------------------
      3.14875      1.16585      0.08251         0.000559      0.001693      0.002610
      2.75414      3.74033      1.35964        -0.000215     -0.003361     -0.000736
      5.17776      5.41887      7.84040        -0.001991     -0.000899      0.003242
      4.63479      2.48975      6.28606         0.000018      0.000513      0.001325
      2.16534      1.67805      2.67714         0.001630      0.004670     -0.006957
      4.61258      2.74265      3.46865        -0.000610     -0.001247     -0.000596
      2.34551      1.91448      5.41169         0.000945     -0.001199     -0.001971
      2.66411      4.46062      6.57784        -0.002421     -0.000702     -0.000222
      4.91222      5.52327      1.96085        -0.004135      0.004106     -0.000862
      2.34598      1.63155      8.16553        -0.004203      0.002191     -0.002915
      5.09667      2.99496      0.83872         0.000413     -0.000484     -0.000567
      4.59040      5.18642      5.14636         0.003607     -0.001458      0.003408
      2.05388      4.29470      3.90209         0.003011      0.001715     -0.001164
      3.61075      1.90398      1.81176         0.002998     -0.006260      0.005679
      0.92433      0.93943      4.13534        -0.002384     -0.002577     -0.000875
      1.18538      3.59394      2.37136         0.000155      0.002151      0.004389
      6.07402      3.45190      7.50355        -0.000960      0.000366      0.000425
      4.14202      4.64577      0.30551         0.003210     -0.002057     -0.002347
      3.49619      3.52021      4.95986         0.000522      0.000549     -0.003578
      3.71557      6.14455      6.73611        -0.000149      0.002289      0.001712
 -----------------------------------------------------------------------------------
    total drift:                                0.003735     -0.008843      0.004060
```

The levels, in eV, are:

```
on the mesh  k = 0.4000 0.0000 0.3333  spin 1  highest filled 5.2397  lowest empty 6.3945
on the mesh  k = -0.4000 0.0000 0.3333  spin 1  highest filled 5.2064  lowest empty 6.3904
at an edge   k = 0.0000 -0.5000 0.0000  spin 1  highest filled 5.2087  lowest empty 6.7518
at an edge   k = 0.0000 0.0000 0.0000  spin 1  highest filled 5.1108  lowest empty 6.4842
at an edge   k = 0.0000 -0.5000 0.0000  spin 2  highest filled 3.7459  lowest empty 7.6573
at an edge   k = 0.0000 0.0000 0.0000  spin 2  highest filled 3.7363  lowest empty 6.5700
```

The gap is 6.3904 − 5.2397 = 1.1507 eV.

At a target of 2.00 GPa the points were:

```
point 1
DAV:  26    -0.249605550588E+03   -0.10161E-06   -0.38801E-06 18784   0.307E-02
   1 F= -.24960555E+03 E0= -.24960555E+03  d E =-.115427E-10  mag=    15.0000
  in kB      10.22345    10.21033    10.35290     0.01224     0.19741     0.20666
  largest force 17.4 meV/Å
point 2
DAV:  11    -0.249605011931E+03   -0.30156E-06   -0.39547E-06 19600   0.320E-02
   1 F= -.24960501E+03 E0= -.24960501E+03  d E =-.280417E-50  mag=    15.0000
  in kB      11.45345    11.27066    11.16882     0.16052     0.04581    -0.01302
  largest force 8.5 meV/Å
```

The last point's cell, positions and forces are:

```
  volume of cell :      231.61
      direct lattice vectors                 reciprocal lattice vectors
     4.907771929  0.012810713 -0.003983944     0.203749978 -0.009628565 -0.041398317
     0.245137286  5.216442924 -0.006766990    -0.000527274  0.191683263 -0.033169043
     1.911847758  1.570294674  9.044310914     0.000089356  0.000139177  0.110523690

 POSITION                                       TOTAL-FORCE (eV/Angst)
 -----------------------------------------------------------------------------------
      3.09270      1.15413      0.06798         0.000649      0.001672     -0.002022
      2.72962      3.71410      1.33190        -0.000999     -0.000375      0.000775
      5.14259      5.36456      7.74121         0.002148     -0.000364     -0.006112
      4.60073      2.47189      6.21454         0.000085     -0.000105     -0.002019
      2.13280      1.66250      2.64942         0.003140     -0.000615      0.006021
      4.56694      2.72379      3.41998         0.000722     -0.000853     -0.001415
      2.30352      1.91011      5.36300        -0.001007      0.001978      0.002407
      2.63869      4.42882      6.51807         0.002000     -0.001387      0.003513
      4.88377      5.47093      1.94009         0.002245     -0.002330      0.002464
      2.33377      1.62952      8.10748         0.000884      0.003363      0.004167
      5.06138      2.95164      0.79390        -0.001159     -0.003076      0.000832
      4.54676      5.15530      5.07514        -0.005053      0.003166     -0.006097
      2.02746      4.27329      3.85540        -0.004351     -0.000396      0.001204
      3.57259      1.88840      1.78375        -0.001735      0.001670     -0.006407
      0.89723      0.93968      4.09477         0.001529      0.003044      0.003872
      1.16791      3.56698      2.33745         0.002135     -0.003897     -0.004348
      6.03008      3.42048      7.43170        -0.000182     -0.002991      0.000541
      4.11614      4.60903      0.28673        -0.001562      0.000741      0.001606
      3.46079      3.49831      4.90202        -0.001124     -0.001196     -0.001181
      3.68453      6.10249      6.66403         0.001636      0.001950      0.002198
 -----------------------------------------------------------------------------------
    total drift:                               -0.002559     -0.011181      0.012955
```

The levels, in eV, are:

```
on the mesh  k = 0.4000 0.0000 0.3333  spin 1  highest filled 5.6821  lowest empty 6.8138
on the mesh  k = -0.4000 0.0000 0.3333  spin 1  highest filled 5.6467  lowest empty 6.8106
at an edge   k = 0.0000 -0.5000 0.0000  spin 1  highest filled 5.6571  lowest empty 7.1415
at an edge   k = 0.0000 0.0000 0.0000  spin 1  highest filled 5.5490  lowest empty 6.9480
at an edge   k = 0.0000 -0.5000 0.0000  spin 2  highest filled 4.0104  lowest empty 8.0736
at an edge   k = 0.0000 0.0000 0.0000  spin 2  highest filled 3.9966  lowest empty 7.0412
```

The gap is 6.8106 − 5.6821 = 1.1285 eV.

At a target of 5.00 GPa the points were:

```
point 1
DAV:  26    -0.249518903249E+03   -0.63211E-06   -0.29335E-06 17880   0.285E-02
   1 F= -.24951890E+03 E0= -.24951890E+03  d E =-.351784E-41  mag=    15.0000
  in kB      37.78918    38.11734    38.70302    -0.19871     0.44038     0.40583
  largest force 41.4 meV/Å
point 2
DAV:  13    -0.249516303864E+03   -0.84747E-06   -0.46694E-06 19784   0.405E-02
   1 F= -.24951630E+03 E0= -.24951630E+03  d E =-.356603E-74  mag=    15.0000
  in kB      41.10014    41.14708    41.24981     0.17772     0.13796    -0.10914
  largest force 14.9 meV/Å
point 3
DAV:   9    -0.249514938286E+03   -0.71654E-06   -0.37212E-06 18528   0.354E-02
   1 F= -.24951494E+03 E0= -.24951494E+03  d E =-.219361E-55  mag=    15.0000
  in kB      41.43440    41.22522    41.20276     0.11360     0.02990     0.00666
  largest force 8.3 meV/Å
```

The last point's cell, positions and forces are:

```
  volume of cell :      227.34
      direct lattice vectors                 reciprocal lattice vectors
     4.879546202  0.018515178 -0.009802269     0.204891586 -0.009961826 -0.041468392
     0.249854144  5.188090186 -0.011812379    -0.000798001  0.192711914 -0.033235716
     1.892011626  1.555615727  8.974557905     0.000222738  0.000242768  0.111337063

 POSITION                                       TOTAL-FORCE (eV/Angst)
 -----------------------------------------------------------------------------------
      3.05630      1.14570      0.05497         0.000460     -0.002165     -0.001203
      2.71275      3.69586      1.30964         0.000403     -0.002241     -0.001594
      5.12517      5.32702      7.66179         0.000839     -0.002667     -0.001296
      4.58005      2.45907      6.15929         0.001046      0.003212      0.000819
      2.11351      1.65089      2.63064        -0.003084     -0.004399     -0.000818
      4.53803      2.71069      3.38251        -0.002582      0.000000      0.002397
      2.27468      1.90856      5.32965        -0.000857      0.000894      0.000634
      2.62637      4.40571      6.47448        -0.001836      0.003488     -0.003376
      4.86476      5.43592      1.92392        -0.002375     -0.001353      0.001006
      2.33006      1.62554      8.06631         0.001432      0.000129      0.001196
      5.03814      2.92089      0.76173        -0.000620     -0.002393     -0.003304
      4.51390      5.13689      5.01655        -0.000888      0.000887     -0.000451
      2.00710      4.25556      3.82208         0.000642      0.000975     -0.003470
      3.54781      1.87718      1.76134        -0.000250     -0.001532      0.004456
      0.88095      0.93865      4.06556        -0.001894      0.000031      0.002413
      1.15654      3.54470      2.31130         0.000259      0.002208     -0.000741
      6.00621      3.39623      7.37423         0.006160      0.001167      0.005512
      4.10002      4.58380      0.27294         0.003788     -0.000099     -0.001663
      3.43827      3.48280      4.85789        -0.001913     -0.000239      0.000836
      3.66576      6.07384      6.60976         0.001268      0.004098     -0.001354
 -----------------------------------------------------------------------------------
    total drift:                                0.001800     -0.001225      0.008713
```

The levels, in eV, are:

```
on the mesh  k = 0.4000 0.0000 0.3333  spin 1  highest filled 5.9895  lowest empty 7.1073
on the mesh  k = -0.4000 0.0000 0.3333  spin 1  highest filled 5.9529  lowest empty 7.1047
at an edge   k = 0.0000 -0.5000 0.0000  spin 1  highest filled 5.9708  lowest empty 7.4165
at an edge   k = 0.0000 0.0000 0.0000  spin 1  highest filled 5.8572  lowest empty 7.2744
at an edge   k = 0.0000 -0.5000 0.0000  spin 2  highest filled 4.1942  lowest empty 8.3557
at an edge   k = 0.0000 0.0000 0.0000  spin 2  highest filled 4.1774  lowest empty 7.3749
```

The gap is 7.1047 − 5.9895 = 1.1152 eV.

At a target of 7.00 GPa the points were:

```
point 1
DAV:  25    -0.249425196590E+03   -0.18327E-06   -0.65511E-06 20312   0.370E-02
   1 F= -.24942520E+03 E0= -.24942520E+03  d E =-.112117E-34  mag=    14.9999
  in kB      56.32830    56.86517    57.66955    -0.22204     0.63436     0.44659
  largest force 54.3 meV/Å
point 2
DAV:  13    -0.249418635183E+03   -0.11213E-06   -0.53076E-06 20832   0.372E-02
   1 F= -.24941864E+03 E0= -.24941864E+03  d E =-.873224E-71  mag=    15.0000
  in kB      60.85326    61.01653    61.40657     0.06924     0.03609    -0.00548
  largest force 20.5 meV/Å
point 3
DAV:  10    -0.249416413641E+03   -0.36964E-06   -0.30535E-06 18640   0.302E-02
   1 F= -.24941641E+03 E0= -.24941641E+03  d E =-.482421E-43  mag=    15.0000
  in kB      61.50707    61.23696    61.26367     0.06219    -0.04161     0.03483
  largest force 9.8 meV/Å
```

The last point's cell, positions and forces are:

```
  volume of cell :      224.67
      direct lattice vectors                 reciprocal lattice vectors
     4.864490599  0.022368434 -0.012755814     0.205509236 -0.010189260 -0.041563152
     0.253236966  5.169710908 -0.015229617    -0.000976516  0.193384199 -0.033282906
     1.881982866  1.545824871  8.926513763     0.000292003  0.000315375  0.111909640

 POSITION                                       TOTAL-FORCE (eV/Angst)
 -----------------------------------------------------------------------------------
      3.03703      1.13978      0.04563        -0.002849     -0.003349     -0.000802
      2.70340      3.68287      1.29342         0.001062     -0.001422      0.000356
      5.12201      5.30324      7.60495        -0.001874     -0.004145     -0.000664
      4.57034      2.45140      6.12033        -0.000664      0.003404      0.002338
      2.10298      1.64256      2.61887         0.000216     -0.001656      0.004058
      4.52186      2.70275      3.35734        -0.001880      0.000951      0.004027
      2.25763      1.90946      5.30992        -0.002248      0.003216      0.001732
      2.62337      4.39102      6.44586        -0.004784      0.004881     -0.004255
      4.85404      5.41284      1.91383         0.001325     -0.001990      0.000961
      2.33297      1.62144      8.03979         0.000317      0.001117      0.001696
      5.02642      2.90021      0.74195         0.000079     -0.002494     -0.005204
      4.49268      5.12744      4.97433        -0.000166     -0.000178      0.000501
      1.99399      4.24376      3.80039        -0.001465      0.000100     -0.005798
      3.53383      1.86907      1.74696         0.008454     -0.002476      0.002343
      0.87184      0.93933      4.04875         0.000354     -0.000341      0.000850
      1.15030      3.52973      2.29353         0.004311     -0.003731     -0.004456
      5.99766      3.37812      7.33243        -0.000020      0.003907      0.009018
      4.09306      4.56639      0.26410         0.002784      0.000809     -0.001095
      3.42574      3.47372      4.82770        -0.001031     -0.001213     -0.002563
      3.65831      6.05583      6.57352        -0.001920      0.004611     -0.003045
 -----------------------------------------------------------------------------------
    total drift:                                0.009007     -0.000771     -0.002267
```

The levels, in eV, are:

```
on the mesh  k = 0.4000 0.0000 0.3333  spin 1  highest filled 6.1802  lowest empty 7.2921
on the mesh  k = -0.4000 0.0000 0.3333  spin 1  highest filled 6.1432  lowest empty 7.2899
at an edge   k = 0.0000 -0.5000 0.0000  spin 1  highest filled 6.1668  lowest empty 7.5907
at an edge   k = 0.0000 0.0000 0.0000  spin 1  highest filled 6.0515  lowest empty 7.4831
at an edge   k = 0.0000 -0.5000 0.0000  spin 2  highest filled 4.3125  lowest empty 8.5311
at an edge   k = 0.0000 0.0000 0.0000  spin 2  highest filled 4.2949  lowest empty 7.5897
```

The gap is 7.2899 − 6.1802 = 1.1097 eV.

At a target of 15.00 GPa the points were:

```
point 1
DAV:  27    -0.248761132077E+03    0.74475E-06   -0.13213E-06 17016   0.218E-02
   1 F= -.24876113E+03 E0= -.24876113E+03  d E =-.311904E-17  mag=    15.0000
  in kB     130.49045   131.89469   133.91343    -0.44452     0.66851     1.11434
  largest force 141.8 meV/Å
point 2
DAV:  17    -0.248825505583E+03   -0.50280E-06   -0.47065E-06 18776   0.352E-02
   1 F= -.24882551E+03 E0= -.24882551E+03  d E =-.317058E-73  mag=    15.0000
  in kB     134.77258   138.24712   140.76340    -0.41312     0.90342    -0.42274
  largest force 127.8 meV/Å
point 3
DAV:  14    -0.248777360265E+03    0.46226E-06   -0.28298E-06 18472   0.321E-02
   1 F= -.24877736E+03 E0= -.24877736E+03  d E =-.352372E-57  mag=    15.0000
  in kB     142.48023   141.97010   142.31541     0.24102    -0.05161    -0.21403
  largest force 32.4 meV/Å
point 4
DAV:  12    -0.248787618790E+03   -0.38427E-06   -0.11469E-06 16672   0.216E-02
   1 F= -.24878762E+03 E0= -.24878762E+03  d E =-.668150E-48  mag=    15.0000
  in kB     141.30418   141.04574   140.88455     0.11380     0.06685     0.06489
  largest force 12.7 meV/Å
point 5
DAV:   9    -0.248788452335E+03   -0.72133E-06   -0.62733E-06 21696   0.379E-02
   1 F= -.24878845E+03 E0= -.24878845E+03  d E =-.197076E-42  mag=    15.0000
  in kB     140.79664   140.64643   140.55928     0.09579     0.02933     0.04245
  largest force 11.0 meV/Å
point 6
DAV:   9    -0.248789578279E+03    0.32658E-07   -0.32112E-06 18640   0.299E-02
   1 F= -.24878958E+03 E0= -.24878958E+03  d E =-.270003E-38  mag=    15.0000
  in kB     140.90971   140.71965   140.63520     0.10498     0.04133    -0.00509
  largest force 11.4 meV/Å
point 7
DAV:   9    -0.248789888608E+03   -0.43639E-06   -0.57148E-06 21360   0.356E-02
   1 F= -.24878989E+03 E0= -.24878989E+03  d E =-.667322E-37  mag=    15.0000
  in kB     140.52811   140.36290   140.32354     0.07036     0.01220    -0.01153
  largest force 17.2 meV/Å
point 8
DAV:   8    -0.248788298918E+03   -0.18527E-06   -0.56495E-06 21432   0.393E-02
   1 F= -.24878830E+03 E0= -.24878830E+03  d E =-.371218E-36  mag=    15.0000
  in kB     140.91926   140.69763   140.63189     0.09952     0.03444     0.02140
  largest force 6.9 meV/Å
```

The last point's cell, positions and forces are:

```
  volume of cell :      215.37
      direct lattice vectors                 reciprocal lattice vectors
     4.816568440  0.032204223 -0.021585470     0.207500983 -0.010873950 -0.042042121
     0.261336307  5.104122762 -0.030313231    -0.001458669  0.195796555 -0.033369877
     1.851002678  1.504483244  8.746590129     0.000507031  0.000651740  0.114110863

 POSITION                                       TOTAL-FORCE (eV/Angst)
 -----------------------------------------------------------------------------------
      2.97276      1.11526      0.00945        -0.000336      0.000013      0.000187
      2.66944      3.63553      1.22981        -0.000640     -0.000063      0.000225
      5.11974      5.21404      7.38797         0.000702      0.000526     -0.001162
      4.54138      2.41791      5.97352        -0.000112     -0.000010      0.000260
      2.06454      1.61046      2.57038        -0.000092      0.001015     -0.001731
      4.46790      2.66986      3.26304        -0.000007     -0.000412      0.000388
      2.20340      1.90385      5.23543        -0.000274      0.000555     -0.000371
      2.62068      4.32946      6.34269         0.000722      0.000257     -0.001254
      4.81296      5.33090      1.87753        -0.000162     -0.000161      0.000409
      2.34961      1.60079      7.94096         0.001291     -0.000320      0.000024
      4.98672      2.82417      0.67035        -0.000639      0.000526      0.000316
      4.41778      5.08738      4.81715        -0.000932     -0.000590     -0.001150
      1.94568      4.19372      3.72194         0.000102     -0.000365      0.000556
      3.48619      1.83782      1.69267        -0.005543     -0.003610      0.001942
      5.65935      0.96875      3.96313         0.003030      0.000156      0.003409
      1.12931      3.47049      2.22607        -0.003014      0.000453     -0.000783
      5.97020      3.30625      7.17758         0.005770     -0.000600      0.003435
      4.07157      4.50265      0.23136        -0.000212     -0.002430     -0.001416
      3.38401      3.43444      4.71575        -0.001731      0.004384     -0.001278
      3.63552      5.98588      6.43845         0.002077      0.000676     -0.002006
 -----------------------------------------------------------------------------------
    total drift:                                0.000098     -0.001337      0.010428
```

The levels, in eV, are:

```
on the mesh  k = 0.0000 0.4000 0.3333  spin 1  highest filled 6.8774  lowest empty 8.2545
on the mesh  k = 0.4000 0.0000 0.0000  spin 1  highest filled 6.7880  lowest empty 7.9510
at an edge   k = 0.0000 -0.5000 0.0000  spin 1  highest filled 6.8732  lowest empty 8.2206
at an edge   k = 0.0000 0.0000 0.0000  spin 1  highest filled 6.7539  lowest empty 8.2282
at an edge   k = 0.0000 -0.5000 0.0000  spin 2  highest filled 4.7457  lowest empty 9.1452
at an edge   k = 0.0000 0.0000 0.0000  spin 2  highest filled 4.7230  lowest empty 8.3755
```

The gap is 7.9510 − 6.8774 = 1.0736 eV.

Together, the points are:

| pressure (GPa) | volume (Å³/atom) | energy (meV/atom) | a, b, c (Å) | space group | gap (eV) | cell's moment (μB) | largest atom's moment (μB) | Mn–O (Å) | Sb–O (Å) | V–O (Å) |
| --- | --- | --- | --- | --- | --- | --- | --- | --- | --- | --- |
| -1.984 | 11.895 | 1.09 | 4.9530, 5.2638, 9.4743 | P1 | 1.151 | 15.00 | 3.93 | 2.0940 | 2.0042 | 1.9777 |
| 0.000 | 11.732 | 0.00 | 4.9300, 5.2421, 9.4243 | P1 | 1.139 | 15.00 | 3.92 | 2.0844 | 1.9986 | 1.9729 |
| 1.984 | 11.580 | 0.87 | 4.9078, 5.2222, 9.3766 | P1 | 1.129 | 15.00 | 3.91 | 2.0755 | 1.9932 | 1.9683 |
| 4.998 | 11.367 | 5.38 | 4.8796, 5.1941, 9.3028 | P1 | 1.115 | 15.00 | 3.90 | 2.0633 | 1.9857 | 1.9617 |
| 7.012 | 11.233 | 10.30 | 4.8646, 5.1759, 9.2528 | P1 | 1.110 | 15.00 | 3.89 | 2.0560 | 1.9809 | 1.9576 |
| 14.989 | 10.768 | 41.71 | 4.8167, 5.1109, 9.0660 | P1 | 1.074 | 15.00 | 3.86 | 2.0312 | 1.9644 | 1.9428 |

By 14.99 GPa the crystal's lengths have changed by -2.82% on average, and its mean bond lengths by -2.55% for Mn–O, -1.71% for Sb–O and -1.52% for V–O. The columns of bonds follow the same pairs of atoms at every pressure, those that at rest are within 1.2 times an atom's nearest distance and under 1 Å longer than the sum of the covalent radii, or else under 1.1 times that sum, counting only a cation's distances to anions.

The Birch–Murnaghan equation of third order is P = (3K/2)(x⁷ − x⁵)[1 + (3/4)(K′ − 4)(x² − 1)], with x = (V₀/V)^(1/3). With V₀ held at 11.732 Å³/atom, a fit to 6 points gives K = 148.7 ± 0.2 GPa and K′ = 3.80 ± 0.03, where the error bars are the standard errors of the fit. It returns the pressures -1.995 0.000 1.982 4.992 7.012 14.990 GPa, and misses none by more than 0.011. The same equation fitted to the energies, with V₀ free, gives V₀ = 11.727 Å³/atom, K = 147.8 GPa and K′ = 4.07. A single crystal under pressure has the same stress everywhere, so K should equal Reuss's bound from the elastic tensor, which is 147.8 GPa.

The parabola through the three points nearest to zero pressure gives the gap a slope of -5.6 ± 0.7 meV/GPa. Against the logarithm of the volume the slope, which is the gap's deformation potential, is +0.83 ± 0.10 eV. The error bar is the largest change as further points join the fit.

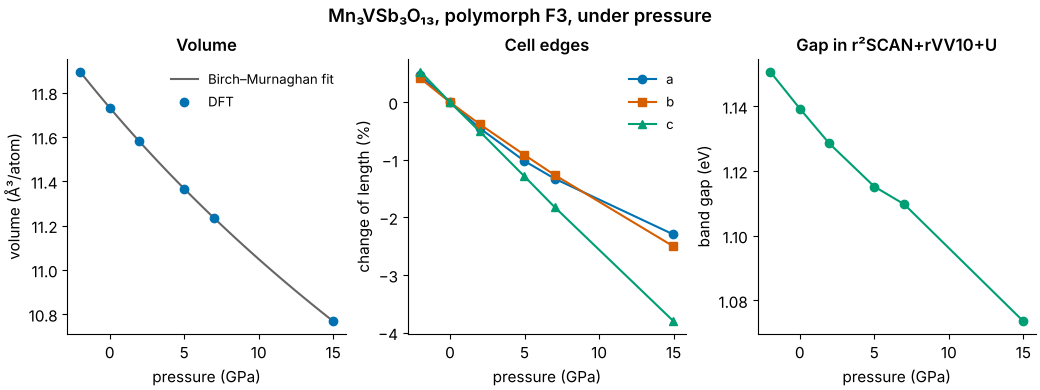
The volume of polymorph F3 against pressure (left), and the change in its cell's edges (middle) and its gap in DFT (right). That is the conventional P1 cell of these runs, whose a, b and c at rest are 4.93, 5.24 and 9.42 Å. At 14.99 GPa the volume is 8.2% smaller than at rest.

### As a strained film

The (0 0 1) planes are the lattice's most widely spaced, with the normal (0.00, 0.00, 1.00), and are the one orientation tried for a film. That plane is stretched or squeezed equally in all directions, as a substrate would hold it, with a positive misfit for a stretch, while the atoms, the thickness and the tilt of the cell's third axis relax. The cell is bulk crystal, with no surface or interface.

At a misfit of -3.0% the points were:

```
point 1
DAV:  27    -0.249291225812E+03   -0.10621E-06   -0.19372E-06 17512   0.239E-02
   1 F= -.24929123E+03 E0= -.24929123E+03  d E =-.157720E-87  mag=    15.0000
  in kB      54.17535    70.45390   -15.02415     1.78265     1.18551     0.41708
  largest force 80.9 meV/Å
point 2
DAV:  12    -0.249295086102E+03   -0.86065E-06   -0.80899E-06 21648   0.424E-02
   1 F= -.24929509E+03 E0= -.24929509E+03  d E =-.957165E-25  mag=    15.0000
  in kB      59.91714    75.31733    -9.04661     2.29327    -0.12119     0.09991
  largest force 22.6 meV/Å
point 3
DAV:  10    -0.249295262826E+03   -0.32566E-06   -0.89504E-06 23040   0.439E-02
   1 F= -.24929526E+03 E0= -.24929526E+03  d E =-.839928E-19  mag=    15.0000
  in kB      59.82881    75.65707    -8.33408     2.31047    -0.01612    -0.03454
  largest force 14.1 meV/Å
point 4
DAV:   9    -0.249295271686E+03   -0.39821E-06   -0.72392E-06 20184   0.387E-02
   1 F= -.24929527E+03 E0= -.24929527E+03  d E =-.130657E-15  mag=    15.0000
  in kB      59.73551    75.34021    -8.79097     2.34918     0.02202     0.05899
  largest force 16.9 meV/Å
point 5
DAV:   9    -0.249295257857E+03   -0.44902E-06   -0.24091E-06 16000   0.254E-02
   1 F= -.24929526E+03 E0= -.24929526E+03  d E =-.112273E-12  mag=    15.0000
  in kB      59.63762    75.29483    -8.89435     2.32397    -0.02580     0.02530
  largest force 8.9 meV/Å
```

The last point's cell, positions and forces are:

```
  volume of cell :      227.74
      direct lattice vectors                 reciprocal lattice vectors
     4.782048263  0.008864601 -0.010053617     0.209049917 -0.009641053 -0.039654343
     0.235031662  5.079434218  0.004091767    -0.000433208  0.196918488 -0.032427700
     1.849567135  1.547780159  9.374247455     0.000224389 -0.000096293  0.106646856

 POSITION                                       TOTAL-FORCE (eV/Angst)
 -----------------------------------------------------------------------------------
      2.98717      1.15433      0.09828         0.000993     -0.001859     -0.002069
      2.65931      3.64980      1.40019        -0.003360     -0.000696     -0.002884
      4.95628      5.22274      8.08352         0.003924     -0.002646     -0.000988
      4.49091      2.42386      6.44136         0.002245      0.005018      0.003085
      2.06322      1.60367      2.74845        -0.002794     -0.001645      0.000623
      4.43962      2.65164      3.55264        -0.002102     -0.000209      0.000892
      2.22950      1.83830      5.54099         0.000736      0.003059      0.002103
      2.51029      4.30944      6.70102         0.001289      0.005621     -0.002539
      4.79507      5.32297      1.96173        -0.002944     -0.001360      0.001348
      2.24918      1.61156      8.35948         0.003835     -0.002076      0.003108
      4.96298      2.85715      0.85231        -0.002497     -0.003489      0.000569
      4.47156      5.01971      5.32446         0.001180      0.002974     -0.000759
      1.98569      4.17798      3.97498         0.001280      0.001549     -0.002565
      3.47453      1.83716      1.84535        -0.004293      0.000474     -0.001602
      0.86681      0.94031      4.24298        -0.000017      0.001430      0.000662
      1.12839      3.50755      2.43505        -0.002379     -0.001559     -0.001104
      5.83760      3.34314      7.73193         0.008417     -0.000236      0.002932
      4.01804      4.48747      0.29301         0.001614      0.002262      0.000376
      3.36750      3.40574      5.07108         0.000654     -0.003399      0.000357
      3.57161      5.94407      6.91197        -0.005780     -0.003213     -0.001545
 -----------------------------------------------------------------------------------
    total drift:                               -0.008766     -0.010296     -0.002126
```

The levels, in eV, are:

```
on the mesh  k = 0.4000 0.0000 0.3333  spin 1  highest filled 6.0823  lowest empty 7.0529
on the mesh  k = -0.4000 0.0000 0.3333  spin 1  highest filled 6.0416  lowest empty 7.0511
at an edge   k = 0.0000 -0.5000 0.0000  spin 1  highest filled 6.0476  lowest empty 7.3581
at an edge   k = 0.0000 0.0000 0.0000  spin 1  highest filled 5.9317  lowest empty 7.1779
at an edge   k = 0.0000 -0.5000 0.0000  spin 2  highest filled 4.2410  lowest empty 8.2680
at an edge   k = 0.0000 0.0000 0.0000  spin 2  highest filled 4.2451  lowest empty 7.2299
```

The gap is 7.0511 − 6.0823 = 0.9688 eV.

At a misfit of -1.5% the points were:

```
point 1
DAV:  27    -0.249541393453E+03   -0.78828E-07   -0.18631E-06 17024   0.265E-02
   1 F= -.24954139E+03 E0= -.24954139E+03  d E =-.818706E-75  mag=    15.0000
  in kB      22.61961    30.02123   -11.62211     1.60261     0.65263     0.27274
  largest force 35.8 meV/Å
point 2
DAV:  12    -0.249542513723E+03    0.19354E-06   -0.26793E-06 19064   0.286E-02
   1 F= -.24954251E+03 E0= -.24954251E+03  d E =-.176295E-41  mag=    15.0000
  in kB      25.45222    32.04915    -8.81420     1.98765    -0.05596     0.11591
  largest force 11.8 meV/Å
point 3
DAV:   9    -0.249542597037E+03    0.33898E-06   -0.93610E-06 23256   0.397E-02
   1 F= -.24954260E+03 E0= -.24954260E+03  d E =-.433472E-34  mag=    15.0000
  in kB      25.38245    32.26490    -8.42235     1.97567    -0.00672     0.01963
  largest force 12.2 meV/Å
point 4
DAV:   9    -0.249542599148E+03   -0.33422E-06   -0.44644E-06 19680   0.325E-02
   1 F= -.24954260E+03 E0= -.24954260E+03  d E =-.120753E-31  mag=    15.0000
  in kB      25.42312    32.03161    -8.68055     2.02216     0.02113     0.03663
  largest force 12.7 meV/Å
point 5
DAV:   9    -0.249542566011E+03    0.36586E-06   -0.42112E-06 20256   0.323E-02
   1 F= -.24954257E+03 E0= -.24954257E+03  d E =-.266619E-28  mag=    15.0000
  in kB      25.32915    32.02362    -8.45007     2.02427     0.07487    -0.07958
  largest force 19.1 meV/Å
point 6
DAV:   8    -0.249542602208E+03    0.17189E-06   -0.29685E-06 19160   0.305E-02
   1 F= -.24954260E+03 E0= -.24954260E+03  d E =-.369074E-27  mag=    15.0000
  in kB      25.34258    32.04498    -8.64620     1.98663     0.02691     0.01556
  largest force 5.0 meV/Å
```

The last point's cell, positions and forces are:

```
  volume of cell :      231.12
      direct lattice vectors                 reciprocal lattice vectors
     4.855995481  0.009008921 -0.005084853     0.205906231 -0.009522196 -0.040523318
     0.238667403  5.157977804  0.000686814    -0.000394066  0.193897030 -0.032799103
     1.888189070  1.564581099  9.226580367     0.000113506 -0.000019681  0.108362625

 POSITION                                       TOTAL-FORCE (eV/Angst)
 -----------------------------------------------------------------------------------
      3.05323      1.15649      0.08641        -0.000426     -0.000547     -0.000292
      2.69958      3.68659      1.37100        -0.000794     -0.001275      0.000502
      5.05945      5.30555      7.93171         0.002470     -0.000086     -0.001707
      4.55482      2.45274      6.34098         0.000903     -0.000396     -0.000064
      2.10613      1.63776      2.70535         0.000937      0.001635     -0.001096
      4.51485      2.69135      3.49674         0.000522     -0.000212      0.000091
      2.27627      1.87768      5.46230         0.001249      0.000647      0.002021
      2.58153      4.37845      6.62066         0.001024      0.000276      0.001133
      4.84646      5.40615      1.95720         0.000888      0.000403      0.000489
      2.29415      1.62282      8.24321         0.001029      0.000316      0.000704
      5.02070      2.91410      0.83397         0.000064     -0.000205     -0.000006
      4.51949      5.09650      5.21304        -0.001299      0.000595     -0.000157
      2.01318      4.23341      3.92398        -0.000275     -0.001162      0.001762
      3.53334      1.86625      1.82134         0.001015      0.000833     -0.000578
      0.88941      0.94322      4.17904        -0.002899     -0.000552     -0.002517
      1.15103      3.54708      2.39310         0.002501     -0.002882      0.000781
      5.94609      3.38929      7.59478        -0.001732      0.001996     -0.000956
      4.07276      4.55644      0.29446         0.001129      0.000743      0.003923
      3.42272      3.45856      4.99711        -0.003019     -0.001182     -0.000357
      3.63654      6.03450      6.80261        -0.003287      0.001054     -0.003676
 -----------------------------------------------------------------------------------
    total drift:                               -0.007417      0.010681     -0.005222
```

The levels, in eV, are:

```
on the mesh  k = 0.4000 0.0000 0.3333  spin 1  highest filled 5.7776  lowest empty 6.8361
on the mesh  k = -0.4000 0.0000 0.3333  spin 1  highest filled 5.7398  lowest empty 6.8334
at an edge   k = 0.0000 -0.5000 0.0000  spin 1  highest filled 5.7482  lowest empty 7.1599
at an edge   k = 0.0000 0.0000 0.0000  spin 1  highest filled 5.6354  lowest empty 6.9567
at an edge   k = 0.0000 -0.5000 0.0000  spin 2  highest filled 4.0552  lowest empty 8.0741
at an edge   k = 0.0000 0.0000 0.0000  spin 2  highest filled 4.0478  lowest empty 7.0294
```

The gap is 6.8334 − 5.7776 = 1.0558 eV.

At a misfit of +1.5% the points were:

```
point 1
DAV:  25    -0.249541877978E+03   -0.63606E-06   -0.80411E-06 20616   0.414E-02
   1 F= -.24954188E+03 E0= -.24954188E+03  d E =-.421949E-24  mag=    14.9999
  in kB     -37.77801   -44.14660    -5.08570    -2.97708    -0.33113    -0.58276
  largest force 33.8 meV/Å
point 2
DAV:  12    -0.249542814562E+03    0.61339E-06   -0.40011E-06 19072   0.334E-02
   1 F= -.24954281E+03 E0= -.24954281E+03  d E =-.304932E-33  mag=    15.0000
  in kB     -40.89217   -46.01939    -8.49005    -3.26077     0.09089     0.03114
  largest force 18.2 meV/Å
point 3
DAV:  10    -0.249542950187E+03    0.28392E-06   -0.57432E-06 21456   0.338E-02
   1 F= -.24954295E+03 E0= -.24954295E+03  d E =-.278319E-24  mag=    15.0000
  in kB     -40.60812   -46.35380    -8.83135    -3.24850     0.08487     0.05796
  largest force 14.1 meV/Å
point 4
DAV:  10    -0.249542972606E+03   -0.76887E-06   -0.22158E-06 17912   0.293E-02
   1 F= -.24954297E+03 E0= -.24954297E+03  d E =-.817596E-19  mag=    15.0000
  in kB     -40.50735   -45.91534    -8.36194    -3.33254     0.03886     0.03950
  largest force 12.0 meV/Å
point 5
DAV:   9    -0.249542991157E+03    0.14100E-06   -0.21079E-06 17336   0.256E-02
   1 F= -.24954299E+03 E0= -.24954299E+03  d E =-.794110E-16  mag=    15.0000
  in kB     -40.42807   -45.98370    -8.33007    -3.29156     0.07157     0.03888
  largest force 8.5 meV/Å
```

The last point's cell, positions and forces are:

```
  volume of cell :      238.26
      direct lattice vectors                 reciprocal lattice vectors
     5.003890213  0.009293709  0.006198404     0.199914158 -0.009330325 -0.042234531
     0.245939831  5.315064144 -0.010049130    -0.000308022  0.188095658 -0.033362769
     1.966904831  1.592194834  8.958461674    -0.000138667  0.000217451  0.111618105

 POSITION                                       TOTAL-FORCE (eV/Angst)
 -----------------------------------------------------------------------------------
      3.18961      1.16504      0.06341        -0.000555      0.002175      0.001682
      2.78585      3.76887      1.32142         0.002398      0.001424      0.002579
      5.26179      5.47777      7.65396        -0.003031      0.000920      0.000789
      4.68023      2.50862      6.16395        -0.002030     -0.002563      0.000293
      2.19104      1.70115      2.62156         0.001920      0.000585     -0.002456
      4.66280      2.77575      3.39252         0.002073     -0.000880      0.000084
      2.37279      1.94527      5.31647         0.000908     -0.003651     -0.003479
      2.72123      4.50866      6.47780        -0.000068     -0.004133      0.002625
      4.94876      5.59200      1.94176         0.003004      0.001456     -0.000275
      2.38900      1.63429      8.03724        -0.003817      0.002056     -0.002955
      5.13790      3.03159      0.79782         0.002239      0.003089      0.000482
      4.61898      5.24266      5.01227        -0.000858     -0.002750      0.000254
      2.06753      4.32971      3.83503        -0.001367     -0.002133      0.002238
      3.64847      1.92643      1.77345         0.004179     -0.000014      0.001030
      0.93114      0.93207      4.05084        -0.000966     -0.002299     -0.002933
      1.20441      3.60657      2.31581         0.002312     -0.000052      0.000748
      6.15870      3.48163      7.34204        -0.007591      0.003177     -0.001959
      4.18773      4.69762      0.29674         0.000305      0.000750     -0.000361
      3.53458      3.55844      4.86753        -0.000663      0.002095     -0.000412
      3.76531      6.20995      6.60043         0.001608      0.000747      0.002028
 -----------------------------------------------------------------------------------
    total drift:                                0.009133      0.004303     -0.005433
```

The levels, in eV, are:

```
on the mesh  k = 0.4000 0.0000 0.3333  spin 1  highest filled 5.1527  lowest empty 6.3743
on the mesh  k = -0.4000 0.0000 0.3333  spin 1  highest filled 5.1226  lowest empty 6.3699
at an edge   k = 0.0000 -0.5000 0.0000  spin 1  highest filled 5.1214  lowest empty 6.7342
at an edge   k = 0.0000 0.0000 0.0000  spin 1  highest filled 5.0362  lowest empty 6.4771
at an edge   k = 0.0000 -0.5000 0.0000  spin 2  highest filled 3.7197  lowest empty 7.6672
at an edge   k = 0.0000 0.0000 0.0000  spin 2  highest filled 3.7087  lowest empty 6.5794
```

The gap is 6.3699 − 5.1527 = 1.2172 eV.

At a misfit of +3.0% the points were:

```
point 1
DAV:  26    -0.249310290278E+03   -0.23631E-06   -0.28303E-06 18092   0.272E-02
   1 F= -.24931029E+03 E0= -.24931029E+03  d E =-.327306E-15  mag=    15.0000
  in kB     -65.49521   -76.44836    -1.39781    -7.58823    -0.89969    -1.23845
  largest force 69.2 meV/Å
point 2
DAV:  13    -0.249315148559E+03    0.13448E-06   -0.99243E-06 21432   0.474E-02
   1 F= -.24931515E+03 E0= -.24931515E+03  d E =-.920178E-29  mag=    15.0000
  in kB     -71.62322   -79.69694    -8.40484    -8.28589     0.40422     0.22326
  largest force 38.4 meV/Å
point 3
DAV:  13    -0.249316216063E+03   -0.29958E-06   -0.13360E-06 15736   0.241E-02
   1 F= -.24931622E+03 E0= -.24931622E+03  d E =-.652779E-17  mag=    15.0000
  in kB     -70.75182   -79.94502    -8.80837    -8.11064     0.06744     0.09769
  largest force 7.7 meV/Å
```

The last point's cell, positions and forces are:

```
  volume of cell :      242.05
      direct lattice vectors                 reciprocal lattice vectors
     5.077827978  0.009437999  0.013020445     0.197062306 -0.009262154 -0.043091701
     0.249584585  5.393604466 -0.017931088    -0.000258437  0.185305249 -0.033532985
     2.007976529  1.602183802  8.838286742    -0.000290834  0.000389592  0.113139551

 POSITION                                       TOTAL-FORCE (eV/Angst)
 -----------------------------------------------------------------------------------
      3.26299      1.17270      0.05091        -0.003852     -0.000494     -0.000271
      2.83052      3.81361      1.29797        -0.000460     -0.000590      0.005010
      5.36538      5.56798      7.52634         0.000615     -0.004106      0.001456
      4.74219      2.53486      6.08585         0.002407      0.000765      0.002442
      2.23153      1.73146      2.58146        -0.000838     -0.000655     -0.007286
      4.73349      2.82026      3.34409         0.002996     -0.002380      0.003346
      2.42144      1.97411      5.25462        -0.000399      0.000648     -0.007698
      2.79043      4.56914      6.41442        -0.001956      0.000009      0.003362
      4.99643      5.69661      1.93247         0.000547      0.002210      0.000954
      2.44496      1.63086      7.95255        -0.001739      0.003094     -0.003100
      5.19748      3.09267      0.78220        -0.000687     -0.001032      0.000891
      4.67053      5.31084      4.92345         0.001473     -0.000179     -0.003732
      2.09420      4.36975      3.79636        -0.002399      0.000302      0.002528
      3.70401      1.95865      1.74944         0.004700      0.000333      0.003186
      0.95089      0.91688      3.98610        -0.002109     -0.001993      0.000275
      1.23471      3.62572      2.28027        -0.000578     -0.000456     -0.003432
      6.26444      3.52506      7.22300        -0.001413      0.002991      0.000779
      4.24863      4.77009      0.29722         0.001779     -0.002640      0.000134
      3.59081      3.60440      4.81187        -0.001712     -0.000196     -0.000563
      3.83111      6.29394      6.50830         0.003624      0.004368      0.001721
 -----------------------------------------------------------------------------------
    total drift:                                0.013197     -0.005190     -0.009934
```

The levels, in eV, are:

```
on the mesh  k = 0.4000 0.0000 0.3333  spin 1  highest filled 4.8371  lowest empty 6.1289
on the mesh  k = -0.4000 0.0000 0.3333  spin 1  highest filled 4.8141  lowest empty 6.1236
at an edge   k = 0.0000 -0.5000 0.0000  spin 1  highest filled 4.7964  lowest empty 6.5066
at an edge   k = 0.0000 0.0000 0.0000  spin 1  highest filled 4.7394  lowest empty 6.2223
at an edge   k = 0.0000 -0.5000 0.0000  spin 2  highest filled 3.5661  lowest empty 7.4566
at an edge   k = 0.0000 0.0000 0.0000  spin 2  highest filled 3.5594  lowest empty 6.3352
```

The gap is 6.1236 − 4.8371 = 1.2865 eV.

The stress that the unstrained cell keeps does work on any strain, which would favour one sign. So the strain energy is the energy less V₀ σ₀:ε, where ε is the whole strain of the relaxed cell. Together, the points are:

| misfit (%) | energy (meV/atom) | strain energy (meV/atom) | from the elastic tensor (meV/atom) | mean tension in the plane (GPa) | strain along the normal (%) | space group | gap (eV) | cell's moment (μB) | largest atom's moment (μB) |
| --- | --- | --- | --- | --- | --- | --- | --- | --- | --- |
| -3.0 | 16.36 | 16.45 | 15.91 | -7.609 | 3.16 | P1 | 0.969 | 15.00 | 3.88 |
| -1.5 | 3.99 | 4.04 | 3.98 | -3.720 | 1.52 | P1 | 1.056 | 15.00 | 3.90 |
| 0.0 | 0.00 | 0.00 | 0.00 | 0.000 | 0.00 | P1 | 1.139 | 15.00 | 3.92 |
| 1.5 | 3.98 | 3.92 | 3.98 | 3.494 | -1.44 | P1 | 1.217 | 15.00 | 3.93 |
| 3.0 | 15.31 | 15.20 | 15.91 | 6.720 | -2.76 | P1 | 1.286 | 15.00 | 3.95 |

The elastic tensor gives this plane a biaxial modulus M of 241.4 GPa, an energy of M e² per volume, and a strain along the normal of -0.99 e. The strain energies depart from that as the response stops being linear.

A strain can split a band edge or change which band it is, so the gap's slope is given for each side, from the unstrained point and the nearest other. For each 1% by which the misfit rises it is +56 ± 1 meV when squeezed and +52 ± 3 meV when stretched. The error bar is the change when the further point is used instead.

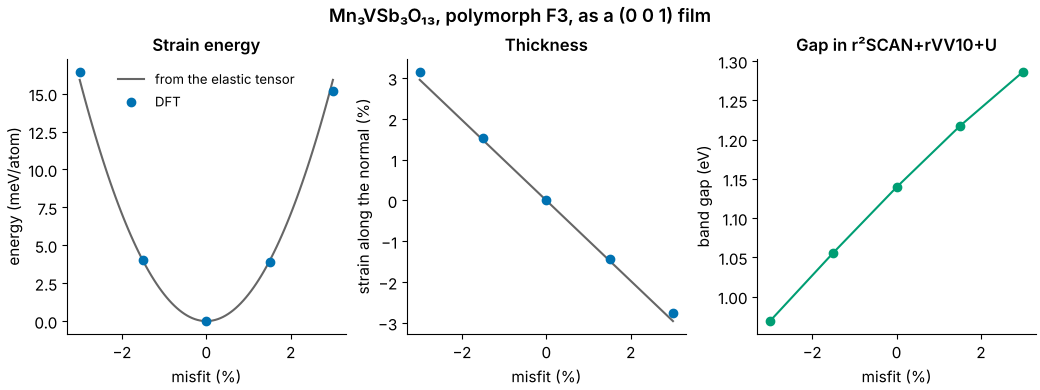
The strain energy of polymorph F3 when its (0 0 1) plane is stretched or squeezed equally in all directions (left), and its strain along the normal (middle) and its gap in DFT (right). The grey lines are what the elastic tensor predicts.

### How far to trust it

The error bars are those of the fits, and leave out the functional's error and the effect of temperature. These runs follow this polymorph alone, in its own cell and symmetry, so they would miss most transitions. These gaps are those of r²SCAN+rVV10+U, which are usually too small, so their changes mean more than their sizes.

## Ideal strength of Mn3VSb3O13, polymorph F3

The ideal strength is the highest stress that a perfect crystal bears before it gives way. A real one fails at its flaws far sooner, but the ideal strength sets the limit, and shows which bonds go first and whether shear or tension is the easier way to fail.

The values are for this polymorph's structure F3-1.

The settings and the unstrained structure are those of the elastic constants: VASP with plane waves up to 600 eV and r²SCAN+rVV10 with a Hubbard U of 1.7 eV on Mn's d shell (fitted to HSE06's moment) and 2.2 eV on V's d shell (fitted to HSE06's moment), in a cell of 20 atoms with a 5×5×3 k-mesh. There is no spin–orbit coupling. The spins are in the lowest collinear order that fits this cell. A larger cell may hold a lower one. A load is applied in steps, each to the last one's relaxed cell. One strain is imposed, and the other five and the atoms relax until those stresses match the unstrained cell's, to forces under 10 meV/Å, or 20 after eight points. A relaxation starts from a guess in the open learned potential PET-OMat, where that stays near the start. That guess could break a bond too soon, so where the stress falls by over 3% straight after its highest, the step is done again without it. A load ends once its stress has fallen by about 2% from its highest, or after twelve steps, or at a step that doesn't settle. So only the first peak is found, which may be a slip or a change of structure rather than a fracture. The first pull is across the most widely spaced planes. The shear slides the most widely spaced planes along their shortest repeat, in one sense only. The cell keeps whatever symmetry the load leaves it, so a weaker way of failing that breaks that symmetry, or needs a larger cell, would be missed. The numbers of k-points and of points in the Fourier grids stay as they were, so along a stretch the k-mesh gets finer and the grids coarser.

For each point the listings have VASP's last cycle, its energy in eV and its stress, and then the largest force. The stress is in kbar, in the order xx, yy, zz, xy, yz, zx, and is positive in compression. In the tables it is multiplied by −0.1 and resolved on the load. It is the true stress, and the strain is the engineering one. Normal stresses first have the finite basis's offset taken off, which is 0.777 GPa, with tension positive, times the unstrained volume over the cell's own. The unstrained cell keeps a stress of 0.051 0.072 0.078 -0.004 -0.003 -0.010 GPa, with tension positive and in the order xx, yy, zz, yz, xz, xy. Indices are the conventional cell's, and Cartesian directions refer to the frame that has x along a and y in the plane of a and b. The unstrained cell's last point was:

```
DAV:  14    -0.249622498698E+03   -0.57080E-08   -0.57321E-08  9692   0.637E-03
   1 F= -.24962250E+03 E0= -.24962250E+03  d E =-.796145E-17  mag=    15.0000
  in kB      -8.28046    -8.48814    -8.55269     0.10405     0.03982     0.03067
```

Gaps are followed on the k-mesh alone, whose points are in the calculated cell's reciprocal vectors, so the true one may be smaller.

The levels, in eV, are:

```
on the mesh  k = 0.4000 0.0000 0.3333  spin 1  highest filled 5.4659  lowest empty 6.6088
on the mesh  k = -0.4000 0.0000 0.3333  spin 1  highest filled 5.4313  lowest empty 6.6052
```

The gap is 6.6052 − 5.4659 = 1.1393 eV.

### The pull across (0 0 1)

In Cartesian axes the pull is along (0.00, 0.00, 1.00). Each step adds a strain of 3% to the last cell. At step 4 the stress fell when the relaxation started from the guess, so that run is set aside, and from that step on the listings are of runs without one.

Step 1:

```
point 1
DAV:  26    -0.249522991693E+03   -0.85520E-06   -0.39376E-06 18696   0.347E-02
   1 F= -.24952299E+03 E0= -.24952299E+03  d E =-.119083E-16  mag=    15.0002
  in kB      -6.14963    -7.50139   -50.33867     0.69868     0.30107    -0.12267
  largest force 44.1 meV/Å
point 2
DAV:  13    -0.249524095983E+03    0.26000E-06   -0.13997E-06 17152   0.228E-02
   1 F= -.24952410E+03 E0= -.24952410E+03  d E =-.334406E-34  mag=    15.0000
  in kB      -8.02496    -8.31730   -52.92008     0.12091    -0.05632     0.16627
  largest force 10.1 meV/Å
point 3
DAV:   9    -0.249524172821E+03   -0.31259E-06   -0.29335E-06 17880   0.311E-02
   1 F= -.24952417E+03 E0= -.24952417E+03  d E =-.238310E-13  mag=    15.0000
  in kB      -8.21420    -8.44134   -52.79409     0.13282    -0.00761     0.02277
  largest force 8.2 meV/Å
```

The last point's cell, positions and forces are:

```
  volume of cell :      237.19
      direct lattice vectors                 reciprocal lattice vectors
     4.872917141  0.011647774  0.003411664     0.205266744 -0.009480353 -0.040276172
     0.242240465  5.199680129  0.010654188    -0.000437030  0.192406848 -0.032681905
     1.911603015  1.595391212  9.366919302    -0.000074266 -0.000215396  0.106810529

 POSITION                                       TOTAL-FORCE (eV/Angst)
 -----------------------------------------------------------------------------------
      3.08751      1.17852      0.10739         0.000661      0.000807     -0.000247
      2.71528      3.72345      1.41014        -0.002645     -0.000415     -0.003707
      5.07032      5.37223      8.08472         0.005697      0.003043     -0.003563
      4.57090      2.48022      6.44975         0.001326      0.001472      0.000459
      2.13080      1.66203      2.74607        -0.000294     -0.000692      0.001512
      4.54447      2.72153      3.57032        -0.003096      0.000217     -0.001702
      2.30851      1.89358      5.53508        -0.000336      0.002353      0.003496
      2.59489      4.42254      6.71162         0.001313      0.000282      0.000113
      4.86668      5.46434      1.98199        -0.000745      0.000121     -0.000230
      2.28841      1.63640      8.33471         0.003460     -0.001737      0.003462
      5.03971      2.96731      0.89107        -0.001461     -0.000014      0.000609
      4.55785      5.13604      5.32317        -0.003487      0.004676     -0.003183
      2.04291      4.26956      3.98959        -0.002605     -0.003180      0.001600
      3.55876      1.88990      1.85600        -0.007379     -0.002391     -0.002642
      0.91636      0.95384      4.24301         0.005442      0.001276      0.002374
      1.16697      3.58725      2.44640        -0.003024     -0.003261      0.000421
      5.95686      3.43968      7.71415         0.006438     -0.002865      0.003582
      4.08334      4.60114      0.31690        -0.000836     -0.000123     -0.000323
      3.44879      3.49235      5.08541         0.001470      0.001405     -0.002429
      3.65798      6.08656      6.91002         0.000101     -0.000974      0.000397
 -----------------------------------------------------------------------------------
    total drift:                               -0.011862     -0.007451     -0.003956
```

The levels, in eV, are:

```
on the mesh  k = 0.4000 0.0000 0.3333  spin 1  highest filled 5.3637  lowest empty 6.4327
on the mesh  k = -0.4000 0.0000 0.3333  spin 1  highest filled 5.3271  lowest empty 6.4288
```

The gap is 6.4288 − 5.3637 = 1.0651 eV.

Step 2:

```
point 1
DAV:  27    -0.249229639208E+03   -0.27784E-06   -0.24820E-06 17760   0.244E-02
   1 F= -.24922964E+03 E0= -.24922964E+03  d E =-.138591E-13  mag=    15.0001
  in kB      -5.70369    -7.19301   -94.89965     0.36334     0.03490     0.17769
  largest force 55.2 meV/Å
point 2
DAV:  11    -0.249230758905E+03   -0.13897E-08   -0.35736E-06 19448   0.315E-02
   1 F= -.24923076E+03 E0= -.24923076E+03  d E =-.138800E-37  mag=    15.0000
  in kB      -7.93282    -8.32355   -96.90209     0.12427    -0.06200     0.05591
  largest force 9.6 meV/Å
```

The last point's cell, positions and forces are:

```
  volume of cell :      239.71
      direct lattice vectors                 reciprocal lattice vectors
     4.815398495  0.012687273  0.008427733     0.207760888 -0.009487974 -0.039285739
     0.240590686  5.162852682  0.025462775    -0.000454337  0.193871649 -0.032260941
     1.899087521  1.610940645  9.654178840    -0.000180169 -0.000503051  0.103701471

 POSITION                                       TOTAL-FORCE (eV/Angst)
 -----------------------------------------------------------------------------------
      3.05156      1.18918      0.13703         0.002578      0.003788      0.006216
      2.68485      3.71560      1.47448         0.001111     -0.003859      0.001897
      4.98533      5.35237      8.38154         0.000701     -0.002701      0.000355
      4.52578      2.48321      6.66036         0.000675      0.002352      0.002256
      2.11000      1.64948      2.82942         0.008682      0.003443      0.000246
      4.50154      2.71239      3.70560        -0.002236      0.001358     -0.000348
      2.29248      1.88160      5.69691        -0.000244     -0.004962     -0.004311
      2.54437      4.40321      6.88979        -0.004177      0.000658     -0.001277
      4.82981      5.43109      2.01136        -0.002746      0.005751     -0.001114
      2.24446      1.64099      8.54959        -0.001808      0.002869     -0.003359
      4.99655      2.95473      0.96684        -0.001960     -0.003156      0.002118
      4.53968      5.11071      5.53619         0.006887     -0.004317      0.005029
      2.04217      4.25370      4.11029         0.001978      0.003438     -0.003588
      3.52086      1.87694      1.90917        -0.001721      0.000342      0.002085
      0.92880      0.96922      4.37852        -0.006329     -0.003614     -0.004507
      1.15683      3.58818      2.54285         0.000719     -0.000100      0.003891
      5.86848      3.43914      7.97207        -0.003155      0.001050      0.002522
      4.03668      4.56927      0.33881         0.002028     -0.000375     -0.007433
      3.42132      3.48032      5.24912        -0.000580     -0.001170      0.000032
      3.61781      6.05359      7.13073        -0.000404     -0.000797     -0.000709
 -----------------------------------------------------------------------------------
    total drift:                               -0.005959      0.005839     -0.004575
```

The levels, in eV, are:

```
on the mesh  k = 0.4000 0.0000 0.3333  spin 1  highest filled 5.2607  lowest empty 6.2347
on the mesh  k = -0.4000 0.0000 0.3333  spin 1  highest filled 5.2230  lowest empty 6.2304
```

The gap is 6.2304 − 5.2607 = 0.9697 eV.

Step 3:

```
point 1
DAV:  27    -0.248741045782E+03    0.62255E-06   -0.43596E-06 19752   0.258E-02
   1 F= -.24874105E+03 E0= -.24874105E+03  d E =-.295855E-34  mag=    15.0000
  in kB      -5.11908    -7.08149  -136.36103     0.13585    -0.34055     0.52431
  largest force 73.4 meV/Å
point 2
DAV:  11    -0.248742261177E+03   -0.12200E-06   -0.21165E-06 17248   0.310E-02
   1 F= -.24874226E+03 E0= -.24874226E+03  d E =-.912763E-53  mag=    15.0000
  in kB      -7.93954    -8.36465  -137.78244     0.16821    -0.04656     0.00841
  largest force 15.1 meV/Å
point 3
DAV:   8    -0.248742292986E+03    0.71969E-06   -0.57718E-06 21128   0.385E-02
   1 F= -.24874229E+03 E0= -.24874229E+03  d E =-.304452E-41  mag=    15.0000
  in kB      -8.25691    -8.46938  -137.93116     0.15932    -0.05892     0.00597
  largest force 9.3 meV/Å
```

The last point's cell, positions and forces are:

```
  volume of cell :      242.26
      direct lattice vectors                 reciprocal lattice vectors
     4.755601792  0.015288802  0.016932574     0.210445948 -0.009533168 -0.038468769
     0.240509449  5.129922281  0.044447139    -0.000513749  0.195236019 -0.031993976
     1.893398948  1.635940196  9.952552432    -0.000355744 -0.000855686  0.100685068

 POSITION                                       TOTAL-FORCE (eV/Angst)
 -----------------------------------------------------------------------------------
      3.00286      1.19096      0.16267         0.001051     -0.000981      0.001129
      2.64651      3.70618      1.53928        -0.000202      0.000549      0.000767
      4.91104      5.34098      8.68617         0.002205     -0.000664     -0.000777
      4.48415      2.49912      6.88939        -0.000709     -0.000850     -0.001458
      2.09253      1.64084      2.91878        -0.002317     -0.003228     -0.002312
      4.47151      2.71939      3.86524        -0.000131      0.000453      0.003049
      2.28053      1.88565      5.87317         0.003060      0.000672      0.001032
      2.50367      4.39982      7.08727         0.002247      0.000058     -0.000598
      4.78856      5.40081      2.03691        -0.001550     -0.001604      0.000091
      2.20953      1.65576      8.78068        -0.000105      0.000389      0.000119
      4.94422      2.93550      1.04541        -0.002946     -0.001570     -0.001465
      4.52488      5.10254      5.76094        -0.000360      0.000370      0.000777
      2.05004      4.25244      4.24325         0.001178     -0.000066      0.001213
      3.47327      1.85857      1.94566        -0.008777      0.001645     -0.002703
      0.94873      0.99224      4.52439         0.005752     -0.000510      0.003161
      1.14821      3.58812      2.65153        -0.004330     -0.000667      0.000562
      5.78980      3.44708      8.24114         0.004830      0.003266      0.001538
      3.98906      4.53433      0.36357         0.000051      0.000194      0.000313
      3.40063      3.48423      5.42791         0.001633      0.001912     -0.000705
      3.58553      6.03629      7.36703        -0.000579      0.000631     -0.003734
 -----------------------------------------------------------------------------------
    total drift:                                0.002610      0.005414     -0.003725
```

The levels, in eV, are:

```
on the mesh  k = 0.4000 0.0000 0.3333  spin 1  highest filled 5.1670  lowest empty 5.9960
on the mesh  k = -0.4000 0.0000 0.3333  spin 1  highest filled 5.1267  lowest empty 5.9919
```

The gap is 5.9919 − 5.1670 = 0.8249 eV.

Step 4:

```
point 1
DAV:  27    -0.247986848266E+03    0.95304E-06   -0.54522E-06 19832   0.307E-02
   1 F= -.24798685E+03 E0= -.24798685E+03  d E =-.263486E-52  mag=    15.0000
  in kB     -41.63470   -41.93381  -207.06162     0.76243     3.91210     3.46719
  largest force 401.8 meV/Å
point 2
DAV:  19    -0.248101020237E+03   -0.52304E-06   -0.20588E-06 17624   0.217E-02
   1 F= -.24810102E+03 E0= -.24810102E+03  d E =-.824205E-35  mag=    15.0000
  in kB      -7.00042    -6.74815  -161.96975     1.69162     1.03829    -0.15406
  largest force 157.3 meV/Å
point 3
DAV:  18    -0.248120105859E+03   -0.56744E-06   -0.19394E-06 18656   0.186E-02
   1 F= -.24812011E+03 E0= -.24812011E+03  d E =-.140813E-13  mag=    15.0000
  in kB      -4.33531    -5.16596  -149.16301     1.74886     1.58044     0.68483
  largest force 192.0 meV/Å
point 4
DAV:  20    -0.248161667531E+03   -0.13845E-06   -0.24791E-06 18008   0.230E-02
   1 F= -.24816167E+03 E0= -.24816167E+03  d E =-.722965E-11  mag=    15.0000
  in kB      -2.93143    -5.28568  -120.45972     2.31796     2.43162     1.89887
  largest force 414.0 meV/Å
point 5
DAV:  21    -0.248192913072E+03   -0.23252E-06   -0.13938E-06 16928   0.179E-02
   1 F= -.24819291E+03 E0= -.24819291E+03  d E =-.270847E-05  mag=    15.0000
  in kB      -1.55360    -3.15360   -97.72225    -0.35335    -0.98579     2.13917
  largest force 505.3 meV/Å
point 6
DAV:  15    -0.248204805247E+03   -0.38581E-06   -0.54369E-06 19520   0.377E-02
   1 F= -.24820481E+03 E0= -.24820481E+03  d E =-.173849E-06  mag=    15.0000
  in kB      -8.96612   -10.62979  -109.17201    -1.46679    -2.90029     1.90940
  largest force 541.4 meV/Å
point 7
DAV:  16    -0.248225132485E+03    0.50871E-06   -0.31027E-06 17776   0.305E-02
   1 F= -.24822513E+03 E0= -.24822513E+03  d E =-.279536E-11  mag=    15.0000
  in kB      -7.51152   -10.79377  -101.89985     0.18885    -1.13559    -1.16052
  largest force 228.0 meV/Å
point 8
DAV:  18    -0.248233993060E+03   -0.41571E-07   -0.12209E-06 16600   0.196E-02
   1 F= -.24823399E+03 E0= -.24823399E+03  d E =-.960438E-10  mag=    15.0000
  in kB      -7.86124    -8.84977  -105.41834     0.87909    -1.08895    -2.27803
  largest force 80.7 meV/Å
point 9
DAV:  14    -0.248235919984E+03   -0.81918E-06   -0.27962E-06 18168   0.290E-02
   1 F= -.24823592E+03 E0= -.24823592E+03  d E =-.612140E-11  mag=    15.0000
  in kB      -8.04099    -6.53792  -102.65694    -0.58090    -2.04758    -0.44649
  largest force 91.7 meV/Å
point 10
DAV:  12    -0.248237047140E+03   -0.66540E-06   -0.14699E-06 16072   0.225E-02
   1 F= -.24823705E+03 E0= -.24823705E+03  d E =-.758686E-12  mag=    15.0000
  in kB      -8.02831    -8.10428  -104.21584     0.12400    -1.82154    -0.69478
  largest force 59.4 meV/Å
point 11
DAV:  10    -0.248237516482E+03   -0.32710E-06   -0.47017E-06 18712   0.315E-02
   1 F= -.24823752E+03 E0= -.24823752E+03  d E =-.285378E-12  mag=    15.0000
  in kB      -8.06877    -8.58949  -104.34844     0.17255    -1.20166    -0.75281
  largest force 44.8 meV/Å
point 12
DAV:  10    -0.248237805762E+03    0.62648E-06   -0.45496E-06 19944   0.325E-02
   1 F= -.24823781E+03 E0= -.24823781E+03  d E =-.114729E-11  mag=    15.0000
  in kB      -7.91830    -8.27039  -104.25628     0.05443    -1.45731    -0.94213
  largest force 17.5 meV/Å
```

The last point's cell, positions and forces are:

```
  volume of cell :      245.46
      direct lattice vectors                 reciprocal lattice vectors
     4.668528588  0.143930590  0.094740391     0.215456109 -0.014123381 -0.040428550
     0.374975999  5.158330370  0.196341573    -0.005289342  0.195637702 -0.036571596
     2.068209374  1.986606540 10.328115602    -0.001875839 -0.003589596  0.097889178

 POSITION                                       TOTAL-FORCE (eV/Angst)
 -----------------------------------------------------------------------------------
      2.77835      1.13391      0.18457         0.006581      0.006298      0.001218
      2.51702      3.74398      1.54239         0.006619     -0.006751     -0.011231
      5.09694      5.69306      9.17699        -0.002294      0.001112     -0.003758
      4.60315      2.85247      7.34625        -0.003623     -0.002786     -0.004025
      2.15593      1.95712      3.11596        -0.003861     -0.011297      0.000895
      4.75460      3.13619      4.41912        -0.008119     -0.000458      0.012747
      2.45104      2.27813      6.21373         0.001273     -0.000253      0.001197
      2.70999      4.79188      7.50483         0.003893      0.001397     -0.002760
      4.76808      5.34572      2.17243        -0.003939      0.002878      0.003603
      2.31048      1.93589      9.11779         0.003727     -0.001244     -0.002860
      4.77225      2.82233      1.01693         0.007580      0.000773     -0.000231
      4.79154      5.48256      6.27316        -0.000764     -0.001096     -0.006181
      2.40154      4.64066      4.56670         0.001454     -0.002569     -0.002880
      3.35608      1.88545      1.80739        -0.010725     -0.012871     -0.004970
      1.19197      1.26941      4.85769         0.001049      0.002290      0.002182
      1.29055      3.75477      2.96297         0.000826      0.014983      0.002750
      5.90948      3.84408      8.64732         0.000730     -0.002497      0.002315
      3.97981      4.52535      0.47041        -0.001387      0.014343      0.006855
      3.61853      3.88862      5.85813         0.000073     -0.005434      0.000123
      3.83113      6.40146      7.82757         0.000907      0.003182      0.005010
 -----------------------------------------------------------------------------------
    total drift:                               -0.006437      0.004443     -0.014331
```

The levels, in eV, are:

```
on the mesh  k = 0.4000 0.0000 0.3333  spin 1  highest filled 5.3268  lowest empty 5.6235
```

The gap is 5.6235 − 5.3268 = 0.2967 eV.

The table follows the longest of each kind of bond that the unstrained crystal has, which are the contacts within 1.2 times an atom's nearest distance and under 1 Å longer than the sum of the covalent radii, or else under 1.1 times that sum, counting only a cation's distances to anions. Together, the steps are:

| strain (%) | stress (GPa) | energy (meV/atom) | volume (Å³/atom) | space group | gap on the mesh (eV) | cell's moment (μB) | largest atom's moment (μB) | longest Mn–O (Å) | longest Sb–O (Å) | longest V–O (Å) |
| --- | --- | --- | --- | --- | --- | --- | --- | --- | --- | --- |
| 0.00 | 0.078 | 0.00 | 11.732 | P1 | 1.139 | 15.00 | 3.92 | 2.279 | 2.046 | 2.099 |
| 3.00 | 4.511 | 4.92 | 11.860 | P1 | 1.065 | 15.00 | 3.92 | 2.256 | 2.059 | 2.145 |
| 6.09 | 8.930 | 19.59 | 11.985 | P1 | 0.970 | 15.00 | 3.92 | 2.237 | 2.077 | 2.211 |
| 9.28 | 13.041 | 44.01 | 12.113 | P1 | 0.825 | 15.00 | 3.92 | 2.215 | 2.097 | 2.329 |
| 12.59 | 9.683 | 69.23 | 12.273 | P1 | 0.297 | 15.00 | 3.92 | 2.595 | 2.086 | 3.216 |

In the relaxed steps the other five stresses stay within 0.143 GPa of the unstrained cell's. The first step's rise in stress over its strain is 147.7 GPa, where the elastic tensor, calculated separately, gives 149.6 for a very small one. The work of a step is the mean of stress times volume at its two ends, times its logarithmic strain, summed over the components. Up to step 3 that comes to 44.0 meV per atom, against a rise in energy of 44.0.

The highest stress is 13.04 GPa, at step 3, so the peak lies at a strain between 6.1 and 12.6%. If the curve bends downwards, no step rises by more than the one before it, so the peak is at most 2 × 13.041 − 8.930 = 17.15 GPa. The strength is then 13.04 to 17.15 GPa. At step 4 the bond that has stretched most in proportion, which need not be the longest, is V–O, from 2.10 Å at rest to 3.22.

### The pull along [0 1 0]

In Cartesian axes the pull is along (0.05, 1.00, 0.00). Each step adds a strain of 3% to the last cell. Step 5, where the stress falls, started without a guess.

Step 1:

```
point 1
DAV:  25    -0.249495142489E+03   -0.99129E-06   -0.47879E-06 19024   0.371E-02
   1 F= -.24949514E+03 E0= -.24949514E+03  d E =-.450817E-18  mag=    15.0000
  in kB      -5.03328   -62.58693    -7.07311    -3.09398    -0.41685    -0.61008
  largest force 52.0 meV/Å
point 2
DAV:  12    -0.249496170646E+03    0.10496E-06   -0.18266E-06 17648   0.276E-02
   1 F= -.24949617E+03 E0= -.24949617E+03  d E =-.116101E-54  mag=    15.0000
  in kB      -8.16593   -64.74233    -8.40036    -2.54782     0.08518     0.10605
  largest force 16.6 meV/Å
point 3
DAV:   9    -0.249496215782E+03    0.52567E-06   -0.37881E-06 19856   0.299E-02
   1 F= -.24949622E+03 E0= -.24949622E+03  d E =-.201844E-36  mag=    15.0000
  in kB      -8.48599   -64.94591    -8.61540    -2.48485     0.08643     0.02400
  largest force 12.6 meV/Å
point 4
DAV:   9    -0.249496192295E+03   -0.44029E-06   -0.30679E-06 18816   0.296E-02
   1 F= -.24949619E+03 E0= -.24949619E+03  d E =-.208167E-25  mag=    15.0000
  in kB      -8.41333   -64.83594    -8.55529    -2.48570     0.08701     0.01280
  largest force 11.9 meV/Å
point 5
DAV:   9    -0.249496119359E+03   -0.39272E-07   -0.74565E-06 21904   0.398E-02
   1 F= -.24949612E+03 E0= -.24949612E+03  d E =-.327776E-19  mag=    15.0000
  in kB      -8.46734   -64.82003    -8.44969    -2.39354     0.09925    -0.08500
  largest force 24.5 meV/Å
point 6
DAV:  10    -0.249496241111E+03   -0.16026E-06   -0.83592E-07 14584   0.245E-02
   1 F= -.24949624E+03 E0= -.24949624E+03  d E =-.236662E-14  mag=    15.0000
  in kB      -8.32262   -64.87680    -8.52326    -2.49917     0.08762     0.03992
  largest force 6.5 meV/Å
```

The last point's cell, positions and forces are:

```
  volume of cell :      237.47
      direct lattice vectors                 reciprocal lattice vectors
     4.886026813  0.004321648 -0.004911124     0.204631445 -0.008958886 -0.041536221
     0.234227239  5.394332314 -0.009556699    -0.000197312  0.185329470 -0.033219092
     1.898673192  1.616175247  9.005371775     0.000111387  0.000191790  0.110986928

 POSITION                                       TOTAL-FORCE (eV/Angst)
 -----------------------------------------------------------------------------------
      3.08966      1.17171      0.06766         0.003562     -0.000645      0.000860
      2.71054      3.82704      1.33246        -0.000279     -0.003803     -0.003512
      5.09755      5.55756      7.70861         0.002493      0.001386     -0.002217
      4.56608      2.54147      6.21202        -0.001836      0.002559     -0.001054
      2.11946      1.73665      2.61251        -0.003075      0.002417     -0.001397
      4.54738      2.81370      3.41096        -0.002897      0.002640     -0.001009
      2.29880      1.95592      5.30731        -0.000220      0.000460      0.002178
      2.62298      4.57177      6.50395         0.002424     -0.001343      0.002868
      4.83744      5.68476      1.93561        -0.003585     -0.002630     -0.000158
      2.30894      1.65965      8.05755         0.002483      0.000339      0.003070
      5.01775      3.08973      0.78498        -0.003163     -0.001860      0.000421
      4.51680      5.30360      5.04643        -0.004047      0.003393     -0.003756
      2.01995      4.39213      3.85244        -0.000020     -0.000432      0.000744
      3.56739      1.95895      1.75617         0.000267     -0.003426      0.000713
      0.89753      0.91841      4.02500         0.004120      0.000530      0.003970
      1.16348      3.65306      2.34524         0.000716     -0.001242     -0.001150
      5.98725      3.55175      7.42432         0.003052     -0.002984     -0.000156
      4.08045      4.77796      0.29382        -0.000387     -0.000044      0.000361
      3.44714      3.59852      4.90916        -0.000703      0.001897     -0.000985
      3.64637      6.29588      6.60739         0.001093      0.002785      0.000209
 -----------------------------------------------------------------------------------
    total drift:                                0.003109     -0.015126     -0.003942
```

The levels, in eV, are:

```
on the mesh  k = 0.4000 0.0000 0.3333  spin 1  highest filled 5.2594  lowest empty 6.5661
on the mesh  k = 0.0000 0.0000 0.0000  spin 1  highest filled 5.1307  lowest empty 6.4982
```

The gap is 6.4982 − 5.2594 = 1.2388 eV.

Step 2:

```
point 1
DAV:  26    -0.249124416132E+03   -0.67490E-06   -0.24831E-06 16684   0.247E-02
   1 F= -.24912442E+03 E0= -.24912442E+03  d E =-.113552E-15  mag=    15.0000
  in kB      -5.67339  -116.27514    -6.78242    -5.92732    -0.53230    -0.49141
  largest force 45.4 meV/Å
point 2
DAV:  12    -0.249125697835E+03    0.65912E-06   -0.24706E-06 17360   0.304E-02
   1 F= -.24912570E+03 E0= -.24912570E+03  d E =-.706027E-33  mag=    15.0000
  in kB      -8.16922  -117.52085    -8.34347    -4.97053     0.15546     0.14725
  largest force 15.8 meV/Å
point 3
DAV:   9    -0.249125674378E+03   -0.77216E-07   -0.34945E-06 19072   0.307E-02
   1 F= -.24912567E+03 E0= -.24912567E+03  d E =-.467938E-19  mag=    15.0000
  in kB      -8.56564  -117.61634    -8.56740    -4.90069     0.16269     0.06959
  largest force 15.5 meV/Å
point 4
DAV:   9    -0.249125712797E+03   -0.57272E-06   -0.12857E-06 15064   0.246E-02
   1 F= -.24912571E+03 E0= -.24912571E+03  d E =-.577692E-12  mag=    15.0000
  in kB      -8.39722  -117.55978    -8.42275    -4.88767     0.15457     0.03740
  largest force 9.9 meV/Å
point 5
DAV:  10    -0.249125685548E+03   -0.48160E-06   -0.21910E-06 16928   0.310E-02
   1 F= -.24912569E+03 E0= -.24912569E+03  d E =-.899401E-21  mag=    15.0000
  in kB      -8.40673  -117.27656    -8.22961    -4.71520     0.10216    -0.12764
  largest force 23.2 meV/Å
point 6
DAV:   9    -0.249125694286E+03   -0.88255E-06   -0.36638E-06 18168   0.336E-02
   1 F= -.24912569E+03 E0= -.24912569E+03  d E =-.780913E-17  mag=    15.0000
  in kB      -8.34801  -117.53044    -8.42923    -4.87657     0.13860     0.02550
  largest force 14.2 meV/Å
point 7
DAV:  10    -0.249125688956E+03   -0.98835E-06   -0.27984E-06 17480   0.297E-02
   1 F= -.24912569E+03 E0= -.24912569E+03  d E =-.367175E-14  mag=    15.0000
  in kB      -8.09932  -117.18239    -8.39792    -4.93896     0.08922     0.04107
  largest force 16.8 meV/Å
point 8
DAV:   9    -0.249125697663E+03    0.77433E-06   -0.28471E-06 17392   0.272E-02
   1 F= -.24912570E+03 E0= -.24912570E+03  d E =-.179454E-12  mag=    15.0000
  in kB      -8.28738  -117.34003    -8.35909    -4.87859     0.13334     0.04261
  largest force 10.6 meV/Å
point 9
DAV:  10    -0.249125725515E+03   -0.79081E-06   -0.18829E-06 15728   0.266E-02
   1 F= -.24912573E+03 E0= -.24912573E+03  d E =-.709005E-11  mag=    15.0000
  in kB      -8.22293  -117.13509    -8.38084    -4.92833     0.14858     0.05113
  largest force 15.6 meV/Å
```

The last point's cell, positions and forces are:

```
  volume of cell :      240.73
      direct lattice vectors                 reciprocal lattice vectors
     4.851835645 -0.016500599 -0.004838748     0.206039005 -0.007858606 -0.041940353
     0.208356577  5.557823907 -0.017815016     0.000578306  0.179798247 -0.033259176
     1.878218056  1.643809624  8.919050605     0.000112935  0.000354868  0.112030371

 POSITION                                       TOTAL-FORCE (eV/Angst)
 -----------------------------------------------------------------------------------
      3.07572      1.17437      0.05958        -0.005902      0.000007      0.003709
      2.67595      3.92601      1.31780         0.001085      0.000744      0.002656
      5.04467      5.72724      7.61824        -0.007736     -0.003972      0.002367
      4.52021      2.59895      6.17043        -0.003116     -0.006847      0.000891
      2.07924      1.79535      2.55555         0.008375      0.009198      0.004090
      4.49447      2.88546      3.37474         0.005074     -0.002275      0.001723
      2.27983      1.97384      5.22931        -0.002896     -0.003081     -0.001267
      2.59679      4.68519      6.46445        -0.003798     -0.003748     -0.001729
      4.75768      5.88269      1.92748         0.006254      0.003592     -0.003154
      2.30761      1.66998      7.99177        -0.007129      0.003803     -0.005966
      4.95482      3.19731      0.75767         0.005157      0.006019      0.000937
      4.45736      5.42773      4.97986         0.000700     -0.007112      0.002893
      1.98191      4.47697      3.83334         0.002093      0.005737      0.000303
      3.54072      2.01347      1.71860         0.004822      0.003019      0.002049
      0.89535      0.87614      3.93296        -0.010646      0.000078     -0.008190
      1.14640      3.70715      2.33259         0.003825      0.006026      0.001137
      5.91161      3.67188      7.37819         0.003293     -0.014189     -0.005634
      4.03376      4.92607      0.29538         0.000249     -0.000675      0.000505
      3.41083      3.67460      4.88685         0.000359      0.001441      0.001109
      3.58917      6.46133      6.51585        -0.000064      0.002233      0.001572
 -----------------------------------------------------------------------------------
    total drift:                                0.006627      0.013267      0.004057
```

The levels, in eV, are:

```
on the mesh  k = 0.2000 -0.4000 0.3333  spin 1  highest filled 5.0484  lowest empty 6.8169
on the mesh  k = 0.0000 0.0000 0.0000  spin 1  highest filled 4.9353  lowest empty 6.2332
```

The gap is 6.2332 − 5.0484 = 1.1848 eV.

Step 3:

```
point 1
DAV:  25    -0.248535414888E+03   -0.17973E-06   -0.46669E-06 17912   0.329E-02
   1 F= -.24853541E+03 E0= -.24853541E+03  d E =-.353377E-90  mag=    15.0000
  in kB      -6.74850  -149.79153    -6.65544    -6.83058    -0.40941    -0.46404
  largest force 92.4 meV/Å
point 2
DAV:  16    -0.248538607668E+03    0.30845E-06   -0.27871E-06 18072   0.259E-02
   1 F= -.24853861E+03 E0= -.24853861E+03  d E =-.557537E-22  mag=    15.0000
  in kB      -9.86111  -159.43821    -8.09812    -6.55904     0.23678     0.50083
  largest force 84.2 meV/Å
point 3
DAV:  14    -0.248541450414E+03   -0.85052E-07   -0.32317E-06 18280   0.305E-02
   1 F= -.24854145E+03 E0= -.24854145E+03  d E =-.331450E-12  mag=    15.0000
  in kB      -8.16914  -155.80310    -8.20804    -6.72875     0.19584     0.04551
  largest force 10.7 meV/Å
point 4
DAV:  13    -0.248541453284E+03    0.41185E-06   -0.41088E-07 13072   0.157E-02
   1 F= -.24854145E+03 E0= -.24854145E+03  d E =-.287393E-64  mag=    15.0000
  in kB      -8.22082  -155.13575    -8.18322    -6.87323     0.11019     0.03049
  largest force 9.0 meV/Å
```

The last point's cell, positions and forces are:

```
  volume of cell :      244.87
      direct lattice vectors                 reciprocal lattice vectors
     4.842200750 -0.071212925  0.015447009     0.206576989 -0.005357850 -0.043296316
     0.143802220  5.728303623 -0.022753920     0.002671192  0.174371768 -0.033464360
     1.892579205  1.664450084  8.823971161    -0.000354740  0.000459023  0.113317160

 POSITION                                       TOTAL-FORCE (eV/Angst)
 -----------------------------------------------------------------------------------
      3.11540      1.16194      0.05429        -0.000141     -0.002425      0.000348
      2.63691      4.01495      1.30034         0.000598     -0.000398      0.002306
      5.03627      5.91006      7.51438        -0.003325     -0.007105      0.004379
      4.49033      2.64572      6.12203         0.000496     -0.000752      0.000887
      2.03608      1.84523      2.49718         0.002904      0.001110      0.005376
      4.43463      2.94688      3.34359         0.001727     -0.001021      0.000144
      2.27735      1.94014      5.16255         0.000524      0.000269      0.000924
      2.58044      4.77007      6.43848        -0.000134      0.001310     -0.002973
      4.50572      0.35182      1.97380         0.002341      0.000037     -0.001111
      2.41176      1.61954      7.97249        -0.003299      0.002265     -0.004181
      4.89373      3.28515      0.75912        -0.000055      0.000751      0.001467
      4.40388      5.51815      4.93072         0.001111      0.000226      0.001382
      1.92860      4.53042      3.82533         0.003642      0.000932     -0.002352
      3.52637      2.05044      1.69675         0.003037      0.000055      0.000410
      0.92220      0.79679      3.83777        -0.000161      0.000023     -0.000293
      1.12181      3.74635      2.31320         0.002191     -0.000503      0.000146
      5.76996      3.85553      7.30656         0.002312      0.000025      0.001230
      3.99499      5.06568      0.31879        -0.008524      0.001644     -0.000127
      3.36549      3.72124      4.86743         0.000205      0.004155     -0.001898
      3.53600      6.60564      6.43476        -0.005450     -0.000598     -0.006063
 -----------------------------------------------------------------------------------
    total drift:                                0.001656      0.018646     -0.012061
```

The levels, in eV, are:

```
on the mesh  k = 0.2000 -0.4000 0.3333  spin 1  highest filled 4.8805  lowest empty 6.6962
on the mesh  k = 0.0000 0.0000 0.0000  spin 1  highest filled 4.7030  lowest empty 5.9202
```

The gap is 5.9202 − 4.8805 = 1.0397 eV.

Step 4:

```
point 1
DAV:  25    -0.247779068138E+03   -0.28311E-07   -0.39395E-06 17376   0.286E-02
   1 F= -.24777907E+03 E0= -.24777907E+03  d E =-.199415E-60  mag=    15.0000
  in kB      -7.10551  -181.17316    -6.06714    -7.63793    -0.85045    -1.28136
  largest force 120.2 meV/Å
point 2
DAV:  16    -0.247791599310E+03   -0.44989E-06   -0.46884E-06 19336   0.317E-02
   1 F= -.24779160E+03 E0= -.24779160E+03  d E =-.154058E-14  mag=    15.0000
  in kB     -10.24202  -191.89265    -8.87664    -8.64957     0.67998     0.44348
  largest force 73.2 meV/Å
point 3
DAV:  12    -0.247793798959E+03    0.18351E-06   -0.91122E-06 21248   0.410E-02
   1 F= -.24779380E+03 E0= -.24779380E+03  d E =-.164586E-34  mag=    15.0000
  in kB      -8.16903  -189.90874    -8.02212    -8.66684     0.26622    -0.04824
  largest force 11.1 meV/Å
point 4
DAV:  10    -0.247793885397E+03   -0.94237E-06   -0.59578E-06 20080   0.354E-02
   1 F= -.24779389E+03 E0= -.24779389E+03  d E =-.924596E-19  mag=    15.0000
  in kB      -8.07506  -189.36790    -8.01474    -8.73341     0.17719    -0.02759
  largest force 14.8 meV/Å
point 5
DAV:  10    -0.247793890629E+03   -0.10778E-06   -0.32541E-06 18216   0.318E-02
   1 F= -.24779389E+03 E0= -.24779389E+03  d E =-.794904E-12  mag=    15.0000
  in kB      -8.08372  -189.67374    -8.04688    -8.76410     0.18188     0.07012
  largest force 13.3 meV/Å
point 6
DAV:  10    -0.247793899855E+03   -0.25183E-06   -0.99091E-07 13792   0.244E-02
   1 F= -.24779390E+03 E0= -.24779390E+03  d E =-.160927E-11  mag=    15.0000
  in kB      -8.37598  -189.66001    -8.39505    -8.81514     0.09398     0.21083
  largest force 16.7 meV/Å
point 7
DAV:   8    -0.247793911615E+03   -0.90604E-07   -0.23345E-06 16848   0.308E-02
   1 F= -.24779391E+03 E0= -.24779391E+03  d E =-.533096E-11  mag=    15.0000
  in kB      -8.22507  -189.65249    -8.17334    -8.77137     0.16319     0.12020
  largest force 6.5 meV/Å
```

The last point's cell, positions and forces are:

```
  volume of cell :      248.73
      direct lattice vectors                 reciprocal lattice vectors
     4.825021426 -0.116487208  0.036822311     0.207511801 -0.003409436 -0.044702250
     0.090769518  5.903689413 -0.028913680     0.004340535  0.169154090 -0.033645063
     1.909294770  1.688285479  8.734349888    -0.000860461  0.000574331  0.114567569

 POSITION                                       TOTAL-FORCE (eV/Angst)
 -----------------------------------------------------------------------------------
      3.16331      1.16043      0.04604         0.003804      0.000118      0.000546
      2.58724      4.12456      1.27548         0.004427      0.002822     -0.001051
      5.04013      6.10737      7.40709         0.002810     -0.001547      0.002905
      4.45869      2.71644      6.08191         0.000343     -0.000374     -0.000314
      1.99378      1.89812      2.44004         0.001910     -0.000679     -0.000054
      4.36802      3.02097      3.31466        -0.001051      0.000473     -0.000298
      2.27428      1.91483      5.10845         0.000721      0.000070      0.000635
      2.56636      4.87594      6.41146         0.003583      0.000612     -0.001327
      4.45497      0.36521      2.00225        -0.001149      0.000177     -0.000818
      2.51577      1.56503      7.96294        -0.001675     -0.001710      0.000552
      4.82482      3.36888      0.76183        -0.000653     -0.000669      0.002323
      4.35742      5.62782      4.87805        -0.002140     -0.000199      0.002704
      1.87866      4.59092      3.81544        -0.000523     -0.000599     -0.000175
      3.51304      2.07944      1.67928        -0.002122      0.001704      0.000548
      0.97144      0.72374      3.76190        -0.001445     -0.001036     -0.003519
      1.09116      3.80363      2.28916        -0.002028      0.002076      0.005847
      5.65178      4.03344      7.24754        -0.002440     -0.001132     -0.001751
      3.94757      5.20988      0.34005        -0.004697      0.004391     -0.000904
      3.32508      3.78745      4.85025         0.002189     -0.002623     -0.004561
      3.49671      6.76384      6.35542         0.000134     -0.001875     -0.001288
 -----------------------------------------------------------------------------------
    total drift:                               -0.003058      0.006142     -0.025534
```

The levels, in eV, are:

```
on the mesh  k = 0.2000 -0.4000 0.3333  spin 1  highest filled 4.7122  lowest empty 6.5493
on the mesh  k = 0.0000 0.0000 0.0000  spin 1  highest filled 4.4922  lowest empty 5.6127
```

The gap is 5.6127 − 4.7122 = 0.9005 eV.

Step 5:

```
point 1
DAV:  25    -0.246778223608E+03   -0.55996E-06   -0.62023E-06 18120   0.310E-02
   1 F= -.24677822E+03 E0= -.24677822E+03  d E =-.156950E-53  mag=    15.0001
  in kB     -35.20265  -257.18443   -33.65369   -11.04390    -0.42173    -0.45677
  largest force 415.6 meV/Å
point 2
DAV:  17    -0.246885237714E+03   -0.34837E-06   -0.39613E-06 18800   0.309E-02
   1 F= -.24688524E+03 E0= -.24688524E+03  d E =-.594024E-74  mag=    15.0000
  in kB     -10.95583  -210.34014    -9.19466    -9.08292    -0.47002     1.96593
  largest force 157.9 meV/Å
point 3
DAV:  15    -0.246895188314E+03   -0.41308E-06   -0.61642E-06 20272   0.364E-02
   1 F= -.24689519E+03 E0= -.24689519E+03  d E =-.106739E-54  mag=    15.0000
  in kB      -4.15534  -208.21473    -5.04860    -9.37398     0.54916     0.66035
  largest force 162.6 meV/Å
point 4
DAV:  14    -0.246907592265E+03   -0.32699E-06   -0.58017E-06 20592   0.319E-02
   1 F= -.24690759E+03 E0= -.24690759E+03  d E =-.158850E-42  mag=    15.0000
  in kB      -6.62708  -204.43698    -7.12727    -9.78379     0.54449     1.07622
  largest force 188.5 meV/Å
point 5
DAV:  16    -0.246940478724E+03    0.90327E-07   -0.29804E-06 18424   0.251E-02
   1 F= -.24694048E+03 E0= -.24694048E+03  d E =-.157751E-32  mag=    15.0000
  in kB     -11.02844  -195.73270    -9.67845   -10.15411     0.38742     2.32590
  largest force 251.1 meV/Å
point 6
DAV:  16    -0.246987673700E+03   -0.54511E-07   -0.37539E-06 18488   0.270E-02
   1 F= -.24698767E+03 E0= -.24698767E+03  d E =-.166160E-25  mag=    15.0000
  in kB     -14.44621  -187.99830   -11.29932   -10.20524     0.39353     3.63197
  largest force 280.6 meV/Å
point 7
DAV:  15    -0.247041440775E+03    0.46529E-06   -0.99316E-06 21024   0.499E-02
   1 F= -.24704144E+03 E0= -.24704144E+03  d E =-.404177E-20  mag=    15.0000
  in kB     -15.89650  -181.18775   -12.04887    -9.17340     0.35461     3.90230
  largest force 219.5 meV/Å
point 8
DAV:  16    -0.247048778387E+03   -0.48989E-06   -0.47333E-06 19192   0.287E-02
   1 F= -.24704878E+03 E0= -.24704878E+03  d E =-.170019E-26  mag=    15.0000
  in kB       1.03865  -169.27061    -0.35736     0.11052    -4.47480    -6.77249
  largest force 972.2 meV/Å
point 9
DAV:  19    -0.247103882933E+03   -0.40741E-06   -0.69121E-07 15192   0.183E-02
   1 F= -.24710388E+03 E0= -.24710388E+03  d E =-.246744E-17  mag=    15.0000
  in kB     -14.01932  -165.77123   -12.02002    -5.76699     0.48986     2.52961
  largest force 406.2 meV/Å
point 10
DAV:  15    -0.247105914132E+03    0.94476E-06   -0.41531E-06 19544   0.325E-02
   1 F= -.24710591E+03 E0= -.24710591E+03  d E =-.122753E-15  mag=    15.0000
  in kB     -15.21893  -169.19912   -11.61464    -6.67092     1.27450     1.55751
  largest force 402.1 meV/Å
point 11
DAV:  16    -0.247120965929E+03   -0.75841E-06   -0.69801E-06 20888   0.359E-02
   1 F= -.24712097E+03 E0= -.24712097E+03  d E =-.376626E-25  mag=    15.0000
  in kB     -10.40853  -162.18344   -11.72310    -2.68593    -1.59652    -2.50587
  largest force 502.9 meV/Å
point 12
DAV:  15    -0.247130369748E+03   -0.91318E-06   -0.24293E-06 18408   0.268E-02
   1 F= -.24713037E+03 E0= -.24713037E+03  d E =-.186544E-21  mag=    15.0000
  in kB      -6.71090  -158.65919    -5.43660    -5.94687    -1.01763     0.34589
  largest force 236.3 meV/Å
point 13
DAV:  13    -0.247136126222E+03   -0.55633E-06   -0.40895E-06 19280   0.306E-02
   1 F= -.24713613E+03 E0= -.24713613E+03  d E =-.689258E-22  mag=    15.0000
  in kB     -11.53962  -160.77362    -9.58976    -5.77263     0.73171     0.52899
  largest force 137.7 meV/Å
point 14
DAV:  13    -0.247138280256E+03    0.45593E-06   -0.17195E-06 17744   0.207E-02
   1 F= -.24713828E+03 E0= -.24713828E+03  d E =-.334525E-22  mag=    15.0000
  in kB     -10.03639  -160.18128    -9.09023    -5.95723     0.38657     0.16511
  largest force 80.5 meV/Å
point 15
DAV:  11    -0.247139291954E+03    0.74619E-07   -0.75642E-06 20552   0.452E-02
   1 F= -.24713929E+03 E0= -.24713929E+03  d E =-.123565E-22  mag=    15.0000
  in kB      -8.60672  -158.82084    -8.67147    -5.47720     0.24149    -0.28673
  largest force 60.8 meV/Å
point 16
DAV:  11    -0.247139671825E+03    0.23458E-07   -0.91535E-07 14992   0.230E-02
   1 F= -.24713967E+03 E0= -.24713967E+03  d E =-.207228E-22  mag=    15.0000
  in kB      -7.98654  -158.35109    -7.79644    -5.91042     0.36435     0.15456
  largest force 31.3 meV/Å
point 17
DAV:   9    -0.247139642380E+03   -0.78227E-06   -0.81838E-06 20144   0.403E-02
   1 F= -.24713964E+03 E0= -.24713964E+03  d E =-.461246E-22  mag=    15.0000
  in kB      -8.03130  -158.41374    -7.70710    -5.75685     0.37034     0.07049
  largest force 29.3 meV/Å
point 18
DAV:   9    -0.247139670159E+03    0.10739E-06   -0.43964E-06 18280   0.297E-02
   1 F= -.24713967E+03 E0= -.24713967E+03  d E =-.340320E-22  mag=    15.0000
  in kB      -7.98979  -158.38108    -8.09070    -5.71860     0.40570    -0.00675
  largest force 12.1 meV/Å
```

The last point's cell, positions and forces are:

```
  volume of cell :      250.59
      direct lattice vectors                 reciprocal lattice vectors
     4.727407971 -0.179059678  0.117960560     0.212705825 -0.000880241 -0.048362179
     0.013894162  6.087192893 -0.049684024     0.007040482  0.163992107 -0.033221774
     1.994782176  1.685478977  8.742744255    -0.002829901  0.000943825  0.114844288

 POSITION                                       TOTAL-FORCE (eV/Angst)
 -----------------------------------------------------------------------------------
      3.27072      1.20318      0.09362         0.003695     -0.007486      0.000851
      2.10802      5.11332      1.36329        -0.002058     -0.001273      0.000471
      4.91350      6.15404      7.51789         0.001221     -0.003635     -0.001802
      4.43749      2.65546      6.16216         0.002109      0.001937     -0.000236
      1.98652      2.09931      2.31615         0.004827     -0.002662     -0.000561
      4.35854      2.94180      3.41305        -0.000597      0.000935     -0.000691
      2.36026      1.71520      5.02757         0.000514      0.002522     -0.000237
      2.58587      4.86096      6.47061        -0.000091      0.002433      0.000308
      4.41665      0.31203      2.10411         0.004195     -0.005860      0.001177
      2.54848      7.57414      7.83142        -0.004706      0.005382     -0.001425
      4.47117      3.54835      0.95535        -0.002960     -0.002207     -0.001452
      4.38500      5.60108      4.92530        -0.003306      0.006207     -0.002845
      1.90432      4.53638      3.89551        -0.001523      0.003679     -0.006214
      3.59128      1.97842      1.77905        -0.011101      0.002332      0.004075
      1.18150      6.66672      3.56366         0.006549      0.000827      0.007790
      1.06274      3.96273      2.30155        -0.004826     -0.003791      0.003504
      5.47207      4.12255      7.28554         0.006647     -0.002886      0.008095
      3.75014      5.38012      0.38243         0.001371      0.001203     -0.003877
      3.31976      3.71603      4.92433         0.000591      0.001583     -0.001847
      3.46184      6.78876      6.32031        -0.000552      0.000760     -0.005084
 -----------------------------------------------------------------------------------
    total drift:                               -0.003268     -0.001164      0.003993
```

The levels, in eV, are:

```
on the mesh  k = 0.2000 0.4000 0.3333  spin 1  highest filled 4.5454  lowest empty 6.4197
on the mesh  k = 0.0000 0.0000 0.0000  spin 1  highest filled 4.4081  lowest empty 5.4406
```

The gap is 5.4406 − 4.5454 = 0.8952 eV.

The table follows the longest of each kind of bond that the unstrained crystal has, which are the contacts within 1.2 times an atom's nearest distance and under 1 Å longer than the sum of the covalent radii, or else under 1.1 times that sum, counting only a cation's distances to anions. Together, the steps are:

| strain (%) | stress (GPa) | energy (meV/atom) | volume (Å³/atom) | space group | gap on the mesh (eV) | cell's moment (μB) | largest atom's moment (μB) | longest Mn–O (Å) | longest Sb–O (Å) | longest V–O (Å) |
| --- | --- | --- | --- | --- | --- | --- | --- | --- | --- | --- |
| 0.00 | 0.071 | 0.00 | 11.732 | P1 | 1.139 | 15.00 | 3.92 | 2.279 | 2.046 | 2.099 |
| 3.00 | 5.731 | 6.31 | 11.873 | P1 | 1.239 | 15.00 | 3.90 | 2.340 | 2.046 | 2.105 |
| 6.09 | 10.979 | 24.84 | 12.037 | P1 | 1.185 | 15.00 | 3.89 | 2.450 | 2.075 | 2.137 |
| 9.28 | 14.801 | 54.05 | 12.243 | P1 | 1.040 | 15.00 | 3.87 | 2.827 | 2.108 | 2.193 |
| 12.58 | 18.275 | 91.43 | 12.436 | P1 | 0.900 | 15.00 | 3.86 | 3.178 | 2.163 | 2.281 |
| 16.01 | 15.131 | 124.14 | 12.530 | P1 | 0.895 | 15.00 | 3.85 | 3.411 | 2.221 | 3.493 |

In the relaxed steps the other five stresses stay within 0.113 GPa of the unstrained cell's. The first step's rise in stress over its strain is 188.7 GPa, where the elastic tensor, calculated separately, gives 192.7 for a very small one. The work of a step is the mean of stress times volume at its two ends, times its logarithmic strain, summed over the components. Up to step 4 that comes to 90.8 meV per atom, against a rise in energy of 91.4.

The highest stress is 18.27 GPa, at step 4, so the peak lies at a strain between 9.3 and 16.0%. If the curve bends downwards, no step rises by more than the one before it, so the peak is at most 2 × 18.275 − 14.801 = 21.75 GPa. The strength is then 18.27 to 21.75 GPa. At step 5 the bond that has stretched most in proportion, which need not be the longest, is V–O, from 2.07 Å at rest to 3.49. By the last relaxed step a new bond has formed, Mn–O, from 2.56 Å at rest to 2.20, so the structure is rearranging and not only stretching. A contact that was no bond at rest counts as a new one once it comes from beyond 1.25 to within 1.15 times its atom's nearest distance at rest, or from beyond 1.5 to within 1.2, if it is then under 1 Å longer than the sum of the covalent radii.

### The pull along [1 0 0]

In Cartesian axes the pull is along (1.00, 0.00, 0.00). Each step adds a strain of 3% to the last cell. At step 6 the stress fell when the relaxation started from the guess, so that run is set aside, and from that step on the listings are of runs without one.

Step 1:

```
point 1
DAV:  26    -0.249519857876E+03   -0.67211E-06   -0.46589E-06 18464   0.364E-02
   1 F= -.24951986E+03 E0= -.24951986E+03  d E =-.687999E-46  mag=    15.0002
  in kB     -52.49485    -6.39557    -5.51661    -0.17064     0.05060    -0.29037
  largest force 45.4 meV/Å
point 2
DAV:  12    -0.249521416040E+03    0.49723E-06   -0.87243E-06 21968   0.442E-02
   1 F= -.24952142E+03 E0= -.24952142E+03  d E =-.236672E-15  mag=    15.0000
  in kB     -55.58965    -8.16288    -8.25815     0.10868    -0.02102     0.08157
  largest force 25.8 meV/Å
point 3
DAV:  11    -0.249521691141E+03    0.47302E-06   -0.35438E-06 19520   0.330E-02
   1 F= -.24952169E+03 E0= -.24952169E+03  d E =-.195740E-45  mag=    15.0000
  in kB     -55.18013    -8.72464    -8.73472     0.01518     0.01656     0.04769
  largest force 9.8 meV/Å
```

The last point's cell, positions and forces are:

```
  volume of cell :      236.97
      direct lattice vectors                 reciprocal lattice vectors
     5.077840651  0.005958806  0.013144190     0.197054878 -0.009404459 -0.042393797
     0.246369471  5.196657313 -0.007629527    -0.000139440  0.192389040 -0.033349570
     2.007110631  1.558724352  8.983672275    -0.000288433  0.000177149  0.111346759

 POSITION                                       TOTAL-FORCE (eV/Angst)
 -----------------------------------------------------------------------------------
      3.25136      1.14880      0.06448        -0.002061      0.000815     -0.000233
      2.83206      3.68611      1.32292         0.000667      0.001955      0.003125
      5.35968      5.34784      7.66900        -0.002906     -0.000892      0.003649
      4.75053      2.46040      6.16436         0.000740      0.000818      0.002915
      2.22913      1.64830      2.65021         0.002559      0.000369     -0.002115
      4.72332      2.70722      3.40329         0.003075     -0.000048      0.002216
      2.41315      1.90819      5.36265        -0.000262     -0.001591     -0.003375
      2.77328      4.40577      6.49312        -0.005233      0.000633     -0.001919
      5.01762      5.44367      1.95388         0.003951      0.002287     -0.000324
      2.44158      1.60521      8.07286        -0.003427      0.002024     -0.003703
      5.21864      2.93538      0.81846         0.001378     -0.000376      0.000516
      4.67684      5.14278      5.02858         0.003601     -0.001760      0.001095
      2.08684      4.24040      3.84424         0.000909     -0.001769     -0.000335
      3.69021      1.87167      1.80336         0.003773      0.000183      0.002069
      0.94617      0.94700      4.10941        -0.000109     -0.002795     -0.005034
      1.22253      3.54731      2.30684         0.003285     -0.003023     -0.002017
      6.26239      3.37950      7.32915        -0.006391      0.006140      0.004307
      4.25586      4.57512      0.29678        -0.002140      0.000011      0.003391
      3.57930      3.48744      4.86042         0.000354     -0.003326     -0.002660
      3.83554      6.07532      6.64743        -0.001762      0.000343     -0.001567
 -----------------------------------------------------------------------------------
    total drift:                               -0.005821      0.002157     -0.001108
```

The levels, in eV, are:

```
on the mesh  k = 0.2000 -0.2000 0.3333  spin 1  highest filled 5.2149  lowest empty 6.5653
on the mesh  k = -0.4000 0.0000 0.3333  spin 1  highest filled 5.1817  lowest empty 6.3122
```

The gap is 6.3122 − 5.2149 = 1.0973 eV.

Step 2:

```
point 1
DAV:  27    -0.249203374278E+03   -0.93140E-07   -0.26463E-06 17832   0.273E-02
   1 F= -.24920337E+03 E0= -.24920337E+03  d E =-.695538E-45  mag=    15.0001
  in kB    -103.56698    -7.01321    -5.80693    -0.60968    -0.59911    -0.66383
  largest force 52.4 meV/Å
point 2
DAV:  13    -0.249204382485E+03   -0.53886E-07   -0.56907E-06 21088   0.349E-02
   1 F= -.24920438E+03 E0= -.24920438E+03  d E =-.772005E-54  mag=    15.0000
  in kB    -106.13861    -7.90227    -8.56852     0.05423     0.51032    -0.08704
  largest force 31.7 meV/Å
point 3
DAV:  11    -0.249205062801E+03   -0.70739E-06   -0.93306E-06 22784   0.454E-02
   1 F= -.24920506E+03 E0= -.24920506E+03  d E =-.104090E-28  mag=    15.0000
  in kB    -105.62598    -8.70982    -8.65794    -0.04612    -0.02813     0.17007
  largest force 14.6 meV/Å
point 4
DAV:  10    -0.249205146412E+03   -0.61489E-06   -0.19885E-06 17560   0.278E-02
   1 F= -.24920515E+03 E0= -.24920515E+03  d E =-.286679E-22  mag=    15.0000
  in kB    -105.46257    -8.30054    -8.42054    -0.04324     0.02329     0.02519
  largest force 12.6 meV/Å
point 5
DAV:   9    -0.249205159689E+03    0.12737E-06   -0.30344E-06 18736   0.264E-02
   1 F= -.24920516E+03 E0= -.24920516E+03  d E =-.399333E-18  mag=    15.0000
  in kB    -105.38539    -8.18690    -8.29195    -0.03002     0.05719     0.07117
  largest force 10.3 meV/Å
point 6
DAV:   9    -0.249205146555E+03   -0.93054E-06   -0.63287E-06 20576   0.352E-02
   1 F= -.24920515E+03 E0= -.24920515E+03  d E =-.140784E-16  mag=    15.0000
  in kB    -105.28799    -7.91127    -8.06083    -0.04726     0.07818    -0.04945
  largest force 19.4 meV/Å
point 7
DAV:   9    -0.249205149348E+03    0.29808E-06   -0.17467E-06 16496   0.256E-02
   1 F= -.24920515E+03 E0= -.24920515E+03  d E =-.823105E-15  mag=    15.0000
  in kB    -105.40964    -8.21789    -8.31503    -0.00812     0.05961     0.04704
  largest force 6.6 meV/Å
```

The last point's cell, positions and forces are:

```
  volume of cell :      239.42
      direct lattice vectors                 reciprocal lattice vectors
     5.230182712  0.003599499  0.020591203     0.191374390 -0.009426828 -0.043178445
     0.251533182  5.156718005 -0.010988971    -0.000001150  0.193850259 -0.033594330
     2.079796005  1.539260215  8.881963035    -0.000443668  0.000261690  0.112646261

 POSITION                                       TOTAL-FORCE (eV/Angst)
 -----------------------------------------------------------------------------------
      3.38877      1.13892      0.05278         0.000802      0.000672      0.000228
      2.93575      3.65117      1.30504         0.000877      0.000705      0.000400
      5.54917      5.30460      7.55349        -0.001358     -0.000026      0.001414
      4.87337      2.44614      6.09374        -0.000503      0.000254      0.000232
      2.30881      1.62876      2.62855        -0.000914     -0.000833     -0.000215
      4.85444      2.67828      3.36725         0.000372     -0.000527     -0.000213
      2.49975      1.90036      5.32854         0.001166     -0.001191     -0.000499
      2.88241      4.37094      6.43486         0.000619     -0.000372      0.000088
      5.14601      5.39260      1.95264         0.000499      0.000717      0.001243
      2.53309      1.58146      8.00805         0.000294      0.000126      0.000165
      5.36698      2.89778      0.81457         0.000513      0.001370      0.000640
      4.78667      5.11359      4.95349         0.000215     -0.000519      0.000879
      2.13353      4.19884      3.80743        -0.000489     -0.000672     -0.000056
      3.79242      1.84833      1.80656         0.001412      0.001456      0.000465
      0.97339      0.94692      4.09113        -0.001300     -0.003205     -0.005570
      1.27315      3.51530      2.25788        -0.000379     -0.000571      0.001234
      6.47065      3.32992      7.19721        -0.003751      0.002435     -0.002272
      4.39038      4.52414      0.29242         0.000954      0.001186     -0.000295
      3.67793      3.46515      4.79411         0.000908      0.000155      0.001252
      3.96515      6.02857      6.59535         0.000063     -0.001160      0.000880
 -----------------------------------------------------------------------------------
    total drift:                                0.004224     -0.000434     -0.016125
```

The levels, in eV, are:

```
on the mesh  k = 0.2000 -0.2000 0.3333  spin 1  highest filled 4.9811  lowest empty 6.2393
on the mesh  k = -0.4000 0.0000 0.3333  spin 1  highest filled 4.9484  lowest empty 5.9866
```

The gap is 5.9866 − 4.9811 = 1.0055 eV.

Step 3:

```
point 1
DAV:  27    -0.248659219241E+03    0.10012E-06   -0.57773E-06 20728   0.278E-02
   1 F= -.24865922E+03 E0= -.24865922E+03  d E =-.461149E-28  mag=    15.0000
  in kB    -152.01910    -7.13697    -5.68023    -0.38416    -1.59491    -0.62285
  largest force 93.3 meV/Å
point 2
DAV:  12    -0.248661795443E+03    0.67189E-06   -0.75145E-06 20976   0.457E-02
   1 F= -.24866180E+03 E0= -.24866180E+03  d E =-.267630E-45  mag=    15.0000
  in kB    -153.89377    -7.90254    -7.95606     0.07385     0.21648    -0.12579
  largest force 20.9 meV/Å
point 3
DAV:  11    -0.248662062389E+03   -0.78228E-06   -0.44265E-06 19760   0.324E-02
   1 F= -.24866206E+03 E0= -.24866206E+03  d E =-.489318E-26  mag=    15.0000
  in kB    -153.49312    -8.55754    -8.70039    -0.13579     0.03876     0.10196
  largest force 8.3 meV/Å
```

The last point's cell, positions and forces are:

```
  volume of cell :      241.90
      direct lattice vectors                 reciprocal lattice vectors
     5.387007622  0.031979681  0.012733273     0.185796540 -0.010502726 -0.043311860
     0.286223003  5.106741133 -0.010515774    -0.001082206  0.195810376 -0.033934956
     2.137790356  1.536547753  8.797962387    -0.000270196  0.000249243  0.113684806

 POSITION                                       TOTAL-FORCE (eV/Angst)
 -----------------------------------------------------------------------------------
      3.55160      1.15225      0.03516        -0.001274      0.000253      0.001108
      3.08973      3.63777      1.28345        -0.002185      0.001399      0.001418
      5.75784      5.27904      7.44657        -0.000198      0.000096      0.000865
      4.98565      2.45060      6.03831        -0.000397      0.000796      0.001358
      2.38714      1.64710      2.59655         0.001153      0.003783     -0.006342
      4.96431      2.65158      3.34560         0.000575     -0.000501      0.002287
      2.57035      1.91759      5.30105        -0.000658     -0.001086     -0.002378
      2.99066      4.35347      6.38275        -0.002633      0.000766     -0.001473
      5.32764      5.33647      1.94615         0.006657     -0.003095     -0.001058
      2.61672      1.56743      7.95715        -0.001802      0.001140     -0.002532
      5.55743      2.87225      0.81125         0.001456      0.001281      0.000393
      4.90600      5.09428      4.88897         0.000319     -0.000730      0.001412
      2.19000      4.18899      3.76509         0.000979     -0.001111      0.001411
      3.90312      1.84368      1.80846         0.002380      0.001912      0.007760
      6.35968      1.00438      4.08988        -0.002366     -0.002041     -0.002946
      1.34477      3.51505      2.20418         0.003993     -0.000528     -0.004219
      6.68592      3.30825      7.06292        -0.005190      0.004623      0.002710
      4.56514      4.47982      0.27330        -0.002498     -0.003335      0.000573
      3.77324      3.45976      4.73651        -0.000327     -0.002627     -0.001890
      4.11063      5.98991      6.55076         0.002018     -0.000995      0.001543
 -----------------------------------------------------------------------------------
    total drift:                                0.005437     -0.011164      0.000540
```

The levels, in eV, are:

```
on the mesh  k = 0.2000 -0.2000 0.3333  spin 1  highest filled 4.7774  lowest empty 5.8566
on the mesh  k = -0.4000 0.0000 0.3333  spin 1  highest filled 4.7508  lowest empty 5.6229
```

The gap is 5.6229 − 4.7774 = 0.8455 eV.

Step 4:

```
point 1
DAV:  27    -0.247980686647E+03   -0.64218E-06   -0.33647E-06 17128   0.235E-02
   1 F= -.24798069E+03 E0= -.24798069E+03  d E =-.225974E-16  mag=    15.0000
  in kB    -179.80767    -7.71130    -7.12006     0.87339    -1.47375    -1.41609
  largest force 154.2 meV/Å
point 2
DAV:  16    -0.247992957269E+03    0.93165E-07   -0.58386E-06 17304   0.293E-02
   1 F= -.24799296E+03 E0= -.24799296E+03  d E =-.571305E-21  mag=    15.0000
  in kB    -174.34326    -7.48884    -7.50753     0.12736    -0.03690    -0.11673
  largest force 50.4 meV/Å
point 3
DAV:  13    -0.247993904769E+03   -0.62397E-06   -0.25842E-06 17992   0.238E-02
   1 F= -.24799390E+03 E0= -.24799390E+03  d E =-.152407E-86  mag=    15.0000
  in kB    -172.02479    -7.89754    -8.06226    -0.92141     0.06136     0.29321
  largest force 17.6 meV/Å
point 4
DAV:   9    -0.247993999436E+03   -0.48360E-06   -0.27647E-06 18264   0.236E-02
   1 F= -.24799400E+03 E0= -.24799400E+03  d E =-.611861E-14  mag=    15.0000
  in kB    -172.42314    -8.22901    -8.25012    -0.63195     0.03566     0.26921
  largest force 9.1 meV/Å
```

The last point's cell, positions and forces are:

```
  volume of cell :      245.12
      direct lattice vectors                 reciprocal lattice vectors
     5.549537842  0.168589873 -0.045613014     0.180315571 -0.015159490 -0.041384045
     0.420665768  5.030710350 -0.009917227    -0.006333210  0.199241404 -0.034119818
     2.147896189  1.572300547  8.782704876     0.000929318  0.000146248  0.113606684

 POSITION                                       TOTAL-FORCE (eV/Angst)
 -----------------------------------------------------------------------------------
      3.77202      1.25404     -0.01123         0.000923     -0.000109     -0.001350
      3.39361      3.72916      1.23832         0.002355      0.002982      0.002256
      6.01903      5.31248      7.37960         0.000865     -0.001847      0.002272
      5.07008      2.48615      6.00814         0.001998     -0.002286     -0.001598
      2.45909      1.83559      2.49924        -0.003794      0.002258     -0.003041
      5.00316      2.64367      3.35711        -0.001169     -0.003131      0.000782
      2.59113      1.99134      5.29909        -0.000049     -0.000708     -0.000870
      3.10969      4.37562      6.37535         0.002210     -0.001682      0.003090
      5.71233      5.30411      1.89043         0.003453     -0.000271      0.000964
      2.65759      1.58311      7.94643         0.000911      0.000445     -0.001219
      5.84830      2.90184      0.79744         0.002271     -0.001659      0.001064
      5.05668      5.08042      4.86455         0.000313     -0.000933     -0.001367
      2.30525      4.27060      3.72711        -0.003549      0.000082      0.000472
      4.04620      1.94850      1.77320        -0.001559      0.002991     -0.000107
      6.43850      1.19861      4.08396        -0.007538      0.000677     -0.005056
      1.48200      3.55921      2.14679         0.000500      0.001504      0.000705
      6.90275      3.38501      6.93025         0.001414     -0.000306      0.000232
      4.86813      4.48689      0.19751         0.001558      0.002929     -0.000670
      3.84809      3.49737      4.71435         0.000072     -0.001937      0.001305
      4.30510      5.96853      6.53007        -0.001184      0.001004      0.002135
 -----------------------------------------------------------------------------------
    total drift:                                0.004256      0.005978      0.000561
```

The levels, in eV, are:

```
on the mesh  k = -0.2000 0.2000 0.0000  spin 1  highest filled 4.6124  lowest empty 5.6151
on the mesh  k = 0.4000 0.0000 0.0000  spin 1  highest filled 4.5915  lowest empty 5.5038
```

The gap is 5.5038 − 4.6124 = 0.8914 eV.

Step 5:

```
point 1
DAV:  34    -0.247181520243E+03   -0.22258E-06   -0.71407E-06 17336   0.253E-02
   1 F= -.24718152E+03 E0= -.24718152E+03  d E =-.773679E-17  mag=    15.0000
  in kB    -199.24623    -7.35307    -5.86993     0.49840    -0.19030    -0.52229
  largest force 76.0 meV/Å
point 2
DAV:  18    -0.247187218170E+03   -0.41645E-06   -0.90567E-07 14536   0.202E-02
   1 F= -.24718722E+03 E0= -.24718722E+03  d E =-.119521E-27  mag=    15.0000
  in kB    -193.93728    -7.83641    -7.75864     0.19662     0.04139     0.23672
  largest force 25.6 meV/Å
point 3
DAV:  13    -0.247187732790E+03   -0.65008E-06   -0.26190E-06 16832   0.221E-02
   1 F= -.24718773E+03 E0= -.24718773E+03  d E =-.213223E-90  mag=    15.0000
  in kB    -191.52544    -7.97087    -8.13892    -0.65090     0.01413     0.20078
  largest force 9.2 meV/Å
```

The last point's cell, positions and forces are:

```
  volume of cell :      249.68
      direct lattice vectors                 reciprocal lattice vectors
     5.718624776  0.241442110 -0.094667135     0.174946958 -0.017636319 -0.040163267
     0.498023717  5.007728039 -0.029632896    -0.009018838  0.200388696 -0.033729539
     2.157999017  1.563759618  8.713345041     0.001870059  0.000489883  0.114215419

 POSITION                                       TOTAL-FORCE (eV/Angst)
 -----------------------------------------------------------------------------------
      6.12290      2.88133      8.62399        -0.000746     -0.003814     -0.003030
      3.60454      3.80749      1.17977        -0.003462      0.002554     -0.000832
      6.23585      5.32702      7.25050        -0.002657     -0.000802      0.000714
      5.15377      2.47527      5.92452         0.000073      0.000752     -0.000935
      2.60217      1.90476      2.37394         0.002201     -0.000790      0.004417
      5.09324      2.66228      3.31462         0.001398      0.000505      0.004239
      2.63009      2.01611      5.26390         0.002026     -0.001219      0.003842
      3.21733      4.38120      6.32695        -0.000364     -0.001663      0.000059
      5.97546      5.34003      1.81810        -0.000862      0.001175     -0.000637
      2.70825      1.57512      7.90658         0.003583     -0.000021     -0.003968
      6.08780      2.95098      0.73162         0.000255     -0.002172     -0.000094
      5.15856      5.06292      4.79528        -0.001033     -0.000765      0.001306
      2.37712      4.29889      3.67404         0.001608      0.003172      0.001089
      4.19611      2.01868      1.70280         0.000617     -0.002593     -0.001706
      6.43323      1.19744      4.09091         0.004590     -0.003772     -0.007064
      1.60131      3.57407      2.06611        -0.002712      0.003340     -0.000536
      7.13795      3.42085      6.80229        -0.002041      0.000181      0.001250
      5.09992      4.52023      0.12834        -0.001332      0.003144      0.002229
      3.91258      3.49935      4.65848        -0.000207      0.000380     -0.002905
      4.44449      5.96010      6.46663        -0.000935      0.002407      0.002560
 -----------------------------------------------------------------------------------
    total drift:                               -0.012836     -0.000489     -0.002790
```

The levels, in eV, are:

```
on the mesh  k = 0.4000 0.0000 0.0000  spin 1  highest filled 4.4842  lowest empty 5.3524
```

The gap is 5.3524 − 4.4842 = 0.8682 eV.

Step 6:

```
point 1
DAV:  59    -0.246139779269E+03   -0.35419E-07   -0.38703E-06 17248   0.201E-02
   1 F= -.24613978E+03 E0= -.24613978E+03  d E =-.449920E-21  mag=    15.0000
  in kB    -267.99408   -33.21108   -35.01456     6.70767     1.36309     0.43368
  largest force 951.2 meV/Å
point 2
DAV:  16    -0.246305982530E+03    0.38419E-06   -0.57755E-06 20512   0.334E-02
   1 F= -.24630598E+03 E0= -.24630598E+03  d E =-.169380E-65  mag=    15.0000
  in kB    -211.18342    -9.78686   -11.10374     3.27982    -0.28552    -1.78441
  largest force 140.6 meV/Å
point 3
DAV:  27    -0.246335310771E+03   -0.66777E-06   -0.95044E-06 17472   0.237E-02
   1 F= -.24633531E+03 E0= -.24633531E+03  d E =-.363399E-27  mag=    15.0000
  in kB    -187.21237    -5.92936    -6.40597     1.44837    -0.66311     0.01633
  largest force 168.0 meV/Å
point 4
DAV:  18    -0.246338900112E+03   -0.46962E-06   -0.13079E-06 16232   0.221E-02
   1 F= -.24633890E+03 E0= -.24633890E+03  d E =-.257726E-26  mag=    15.0000
  in kB    -176.43221    -5.18814    -5.67558    -3.77417     0.31099     1.49736
  largest force 193.0 meV/Å
point 5
DAV:  25    -0.246345178224E+03   -0.46791E-06   -0.66262E-06 17440   0.200E-02
   1 F= -.24634518E+03 E0= -.24634518E+03  d E =-.250448E-16  mag=    15.0000
  in kB    -177.64942    -8.24912    -8.87063    -2.40850     0.15636     0.58675
  largest force 104.5 meV/Å
point 6
DAV:  24    -0.246346042205E+03   -0.18159E-06   -0.31244E-06 17080   0.177E-02
   1 F= -.24634604E+03 E0= -.24634604E+03  d E =-.157727E-15  mag=    15.0000
  in kB    -179.32724    -8.81235    -8.23880    -1.42252     0.30316     1.61664
  largest force 96.4 meV/Å
point 7
DAV:  15    -0.246348700731E+03   -0.42979E-06   -0.66637E-06 19416   0.299E-02
   1 F= -.24634870E+03 E0= -.24634870E+03  d E =-.661489E-15  mag=    15.0000
  in kB    -175.70856    -7.74454    -8.08969    -1.91513     0.11115     0.67128
  largest force 38.3 meV/Å
point 8
DAV:  12    -0.246349052550E+03    0.97931E-06   -0.20384E-06 16496   0.229E-02
   1 F= -.24634905E+03 E0= -.24634905E+03  d E =-.448254E-14  mag=    15.0000
  in kB    -174.35301    -7.90991    -7.95274    -2.25128    -0.01204     0.75187
  largest force 27.4 meV/Å
point 9
DAV:  11    -0.246349196306E+03    0.51596E-06   -0.34332E-06 17152   0.248E-02
   1 F= -.24634920E+03 E0= -.24634920E+03  d E =-.134893E-13  mag=    15.0000
  in kB    -174.36025    -7.96143    -7.94503    -2.26420     0.04972     0.69784
  largest force 8.8 meV/Å
```

The last point's cell, positions and forces are:

```
  volume of cell :      255.68
      direct lattice vectors                 reciprocal lattice vectors
     5.896460930  0.388652695 -0.145252738     0.170068761 -0.021828542 -0.039103701
     0.637254377  5.043076861 -0.043626393    -0.013999409  0.199768430 -0.033778558
     2.185832476  1.608779393  8.608507618     0.002798651  0.000644075  0.115333167

 POSITION                                       TOTAL-FORCE (eV/Angst)
 -----------------------------------------------------------------------------------
      6.36172      3.06941      8.41037         0.000318      0.000189      0.000236
      3.84102      3.98293      1.10410         0.003277      0.000926     -0.000436
      6.55021      5.47757      7.08517        -0.002592      0.000613      0.000574
      5.25423      2.49443      5.77821        -0.004522      0.001503      0.003448
      2.76476      2.03969      2.21974         0.001602     -0.000057     -0.000571
      5.20616      2.77831      3.22707         0.001860     -0.000239      0.002540
      2.71972      2.14160      5.24547         0.000980     -0.000669     -0.000907
      3.40861      4.49558      6.26909        -0.001850     -0.000707     -0.002186
      6.24213      5.51347      1.74253         0.002709      0.000947      0.000753
      2.83161      1.60448      7.87762        -0.000523      0.000459     -0.000039
      6.36738      3.12820      0.63335         0.003644      0.001828     -0.000896
      5.29996      5.13178      4.69502         0.000582     -0.000671      0.000917
      2.47727      4.39882      3.60732         0.000593      0.000323     -0.001816
      4.36070      2.17733      1.60522         0.004744     -0.001573     -0.000266
      6.37463      1.23822      4.07905        -0.000681     -0.002110     -0.005686
      1.73003      3.66106      1.98053         0.005939      0.000884     -0.003548
      7.62151      3.64882      6.77909        -0.007153     -0.001382      0.005004
      5.34728      4.67828      0.05825        -0.005515      0.001473     -0.000984
      4.02177      3.58554      4.58959        -0.001779      0.000726      0.003273
      4.66713      6.06361      6.37055        -0.001633     -0.002463      0.000591
 -----------------------------------------------------------------------------------
    total drift:                               -0.001584      0.005888     -0.001455
```

The levels, in eV, are:

```
on the mesh  k = 0.4000 0.0000 0.0000  spin 1  highest filled 4.3513  lowest empty 5.0733
on the mesh  k = -0.4000 0.2000 0.0000  spin 1  highest filled 4.3302  lowest empty 5.0719
```

The gap is 5.0719 − 4.3513 = 0.7206 eV.

The table follows the longest of each kind of bond that the unstrained crystal has, which are the contacts within 1.2 times an atom's nearest distance and under 1 Å longer than the sum of the covalent radii, or else under 1.1 times that sum, counting only a cation's distances to anions. Together, the steps are:

| strain (%) | stress (GPa) | energy (meV/atom) | volume (Å³/atom) | space group | gap on the mesh (eV) | cell's moment (μB) | largest atom's moment (μB) | longest Mn–O (Å) | longest Sb–O (Å) | longest V–O (Å) |
| --- | --- | --- | --- | --- | --- | --- | --- | --- | --- | --- |
| 0.00 | 0.051 | 0.00 | 11.732 | P1 | 1.139 | 15.00 | 3.92 | 2.279 | 2.046 | 2.099 |
| 3.00 | 4.749 | 5.04 | 11.849 | P1 | 1.097 | 15.00 | 3.95 | 2.299 | 2.049 | 2.107 |
| 6.09 | 9.780 | 20.87 | 11.971 | P1 | 1.006 | 15.00 | 3.97 | 2.325 | 2.051 | 2.136 |
| 9.27 | 14.596 | 48.02 | 12.095 | P1 | 0.846 | 15.00 | 3.97 | 2.341 | 2.057 | 2.188 |
| 12.57 | 16.499 | 81.42 | 12.256 | P1 | 0.891 | 15.00 | 4.01 | 2.621 | 2.079 | 2.260 |
| 16.01 | 18.423 | 121.74 | 12.484 | P1 | 0.868 | 15.00 | 4.02 | 2.845 | 2.109 | 2.322 |
| 19.62 | 16.724 | 163.67 | 12.784 | P1 | 0.721 | 15.00 | 4.03 | 3.265 | 2.208 | 2.424 |

In the relaxed steps the other five stresses stay within 0.206 GPa of the unstrained cell's. The first step's rise in stress over its strain is 156.6 GPa, where the elastic tensor, calculated separately, gives 152.4 for a very small one. The work of a step is the mean of stress times volume at its two ends, times its logarithmic strain, summed over the components. Up to step 5 that comes to 122.4 meV per atom, against a rise in energy of 121.7.

The highest stress is 18.42 GPa, at step 5, so the peak lies at a strain between 12.6 and 19.6%. The curve doesn't bend steadily downwards before it, so the steps set no upper limit, and the strength is at least that. At step 6 the bond that has stretched most in proportion, which need not be the longest, is Mn–O, from 2.04 Å at rest to 3.27. By the last relaxed step a new bond has formed, Mn–O, from 2.84 Å at rest to 2.25, so the structure is rearranging and not only stretching. A contact that was no bond at rest counts as a new one once it comes from beyond 1.25 to within 1.15 times its atom's nearest distance at rest, or from beyond 1.5 to within 1.2, if it is then under 1 Å longer than the sum of the covalent radii.

### The shear on (0 0 −1) along [1 0 0]

In Cartesian axes the plane's normal is (0.00, 0.00, -1.00), and the side that it faces slides along (1.00, 0.00, 0.00). Each step adds a strain of 4% to the last cell.

Step 1:

```
point 1
DAV:  25    -0.249530615131E+03   -0.49216E-06   -0.83420E-06 20448   0.402E-02
   1 F= -.24953062E+03 E0= -.24953062E+03  d E =-.453937E-36  mag=    15.0000
  in kB      -8.19155    -9.45339    -8.70664     0.77113    -0.36280    29.59700
  largest force 64.7 meV/Å
point 2
DAV:  13    -0.249531950522E+03    0.49229E-07   -0.90522E-07 14992   0.237E-02
   1 F= -.24953195E+03 E0= -.24953195E+03  d E =-.396483E-86  mag=    15.0000
  in kB      -8.38540    -8.59001    -8.72274     0.21706     0.09498    31.42608
  largest force 14.6 meV/Å
point 3
DAV:   9    -0.249531960797E+03   -0.32418E-07   -0.84346E-07 14304   0.220E-02
   1 F= -.24953196E+03 E0= -.24953196E+03  d E =-.398135E-68  mag=    15.0000
  in kB      -8.27713    -8.47147    -8.55961     0.15457     0.11855    31.35876
  largest force 7.6 meV/Å
```

The last point's cell, positions and forces are:

```
  volume of cell :      234.02
      direct lattice vectors                 reciprocal lattice vectors
     4.909886201  0.003521152  0.000429174     0.203680187 -0.009164417 -0.033254620
     0.235340704  5.241544326 -0.003050967    -0.000133916  0.190770196 -0.033129944
     1.555686864  1.580202927  9.092900624    -0.000009658  0.000064442  0.109966361

 POSITION                                       TOTAL-FORCE (eV/Angst)
 -----------------------------------------------------------------------------------
      3.09206      1.15806      0.05820        -0.002455     -0.001034      0.000834
      2.66639      3.73701      1.33792         0.000584     -0.000289      0.001579
      4.81370      5.36791      7.80614        -0.000487     -0.002316      0.000147
      4.35926      2.47485      6.29327        -0.000016     -0.001377      0.001416
      2.02797      1.67018      2.64399         0.004728      0.000751      0.004314
      4.43838      2.73748      3.45801        -0.001323      0.001956     -0.001008
      2.09036      1.92209      5.35718        -0.000050      0.000466     -0.000764
      2.37853      4.44297      6.52799         0.000290     -0.003507      0.000386
      4.80278      5.50249      1.97664         0.000507      0.001705     -0.001775
      1.99560      1.61297      8.13814        -0.000376     -0.002721     -0.000189
      5.00061      2.95946      0.81567        -0.000463      0.000105     -0.000299
      4.34406      5.18066      5.13461        -0.000987      0.002496     -0.000057
      1.89347      4.30364      3.86261        -0.002325      0.000113      0.002163
      3.47778      1.90058      1.79740         0.002857     -0.004082     -0.005723
      0.71156      0.92059      4.07322         0.000060     -0.003736     -0.006039
      1.08670      3.57490      2.35068         0.002816      0.001850     -0.002109
      5.78645      3.44764      7.51787        -0.003724      0.003266      0.005707
      4.08508      4.63254      0.30224        -0.002033      0.001115      0.003052
      3.29114      3.50679      4.94137         0.003636      0.004673     -0.002958
      3.39286      6.13198      6.70097        -0.001241      0.000568      0.001320
 -----------------------------------------------------------------------------------
    total drift:                                0.003020      0.007009     -0.003434
```

The levels, in eV, are:

```
on the mesh  k = 0.4000 0.0000 0.3333  spin 1  highest filled 5.5324  lowest empty 6.6492
on the mesh  k = -0.4000 0.0000 0.3333  spin 1  highest filled 5.4850  lowest empty 6.6450
```

The gap is 6.6450 − 5.5324 = 1.1126 eV.

Step 2:

```
point 1
DAV:  25    -0.249256620204E+03   -0.17200E-06   -0.82470E-06 20352   0.474E-02
   1 F= -.24925662E+03 E0= -.24925662E+03  d E =-.684141E-13  mag=    15.0000
  in kB      -8.07157   -10.10738    -8.70812     0.74259    -0.26296    62.38499
  largest force 59.8 meV/Å
point 2
DAV:  13    -0.249257560977E+03    0.27583E-06   -0.74232E-07 14528   0.213E-02
   1 F= -.24925756E+03 E0= -.24925756E+03  d E =-.950427E-31  mag=    15.0000
  in kB      -8.40134    -8.45492    -8.52289     0.30491     0.11838    63.44769
  largest force 12.3 meV/Å
point 3
DAV:   9    -0.249257613346E+03   -0.47256E-06   -0.74611E-07 13128   0.216E-02
   1 F= -.24925761E+03 E0= -.24925761E+03  d E =-.184103E-18  mag=    15.0000
  in kB      -8.29967    -8.51747    -8.56971     0.15315     0.18795    63.39857
  largest force 7.2 meV/Å
```

The last point's cell, positions and forces are:

```
  volume of cell :      233.51
      direct lattice vectors                 reciprocal lattice vectors
     4.885727185  0.000529639  0.000430884     0.204681009 -0.009028451 -0.025039363
     0.230971011  5.241781854 -0.001988477    -0.000017763  0.190763059 -0.033071472
     1.185105908  1.580760950  9.117518174    -0.000009677  0.000042031  0.109672940

 POSITION                                       TOTAL-FORCE (eV/Angst)
 -----------------------------------------------------------------------------------
      3.06031      1.16010      0.04262        -0.002083      0.000223     -0.001574
      2.58918      3.74588      1.33065         0.000613      0.000379      0.001942
      4.46206      5.34170      7.84163        -0.001626     -0.001371      0.000785
      4.10110      2.46615      6.34828        -0.000618     -0.000657      0.003551
      1.90903      1.66975      2.63036         0.002259     -0.005145      0.001027
      4.28345      2.74015      3.48035         0.000736      0.004718     -0.001406
      1.85924      1.93151      5.33919         0.001040      0.002844     -0.002638
      2.10349      4.43722      6.51937        -0.000081     -0.003911      0.000278
      4.70329      5.50327      1.99976         0.000337      0.000980     -0.000903
      1.65225      1.59593      8.15429        -0.000791     -0.004847      0.000263
      4.92131      2.94656      0.81874        -0.002397     -0.000261     -0.000819
      4.12201      5.18725      5.17570        -0.000307      0.005559     -0.002046
      1.75321      4.32253      3.85533        -0.001839      0.000576      0.001971
      3.36314      1.90533      1.79824         0.004594     -0.003120      0.000533
      5.40403      0.90397      4.05740         0.003764     -0.000899     -0.006011
      0.99863      3.56876      2.35386        -0.001807      0.002320     -0.001442
      5.51429      3.46117      7.59025        -0.001110      0.000862      0.005553
      4.03622      4.63653      0.30799        -0.001151     -0.000370      0.000881
      3.10546      3.50296      4.96485         0.000383      0.001297     -0.000585
      3.08504      6.13586      6.71606         0.000084      0.000824      0.000641
 -----------------------------------------------------------------------------------
    total drift:                               -0.005841      0.010940      0.004172
```

The levels, in eV, are:

```
on the mesh  k = 0.4000 0.0000 0.3333  spin 1  highest filled 5.5691  lowest empty 6.6623
on the mesh  k = -0.4000 0.0000 0.3333  spin 1  highest filled 5.5132  lowest empty 6.6566
```

The gap is 6.6566 − 5.5691 = 1.0875 eV.

Step 3:

```
point 1
DAV:  25    -0.248798180639E+03   -0.75237E-06   -0.97263E-06 20864   0.472E-02
   1 F= -.24879818E+03 E0= -.24879818E+03  d E =-.176506E-24  mag=    14.9999
  in kB      -8.24859    -9.91715    -9.30903     0.62170    -0.11886    94.13054
  largest force 76.7 meV/Å
point 2
DAV:  11    -0.248799363980E+03    0.51157E-06   -0.55383E-06 21184   0.349E-02
   1 F= -.24879936E+03 E0= -.24879936E+03  d E =-.647273E-43  mag=    15.0000
  in kB      -8.21440    -8.36951    -8.34562     0.33783     0.14217    94.88577
  largest force 12.7 meV/Å
point 3
DAV:   9    -0.248799400173E+03    0.14983E-06   -0.12344E-06 14448   0.250E-02
   1 F= -.24879940E+03 E0= -.24879940E+03  d E =-.682422E-34  mag=    15.0000
  in kB      -8.33269    -8.54284    -8.58953     0.17194     0.27123    94.68468
  largest force 8.8 meV/Å
```

The last point's cell, positions and forces are:

```
  volume of cell :      233.13
      direct lattice vectors                 reciprocal lattice vectors
     4.859276222  0.002568690  0.000425586     0.205798252 -0.009116006 -0.016766348
     0.231855090  5.235618571 -0.000749122    -0.000098080  0.190999030 -0.032937925
     0.816576355  1.580691840  9.163616613    -0.000009566  0.000016037  0.109125305

 POSITION                                       TOTAL-FORCE (eV/Angst)
 -----------------------------------------------------------------------------------
      3.02871      1.16868      0.02840         0.001103      0.000520     -0.000616
      2.51306      3.75425      1.32262         0.002123      0.000221      0.000963
      4.11565      5.31323      7.89417         0.002067     -0.001282     -0.000396
      3.84424      2.45605      6.41560        -0.000060     -0.001825      0.000809
      1.79424      1.67153      2.62030        -0.000216     -0.002185      0.001724
      4.12545      2.74080      3.51335        -0.000224      0.002705     -0.001128
      1.63117      1.94147      5.33464         0.000361      0.001828      0.000373
      1.83133      4.42699      6.52315         0.001294     -0.002785      0.000940
      4.60541      5.49667      2.02198         0.001363      0.001581     -0.001244
      1.31588      1.57923      8.18593         0.000068     -0.002043      0.001349
      4.84480      2.93591      0.82914        -0.000831      0.000249     -0.002011
      3.90360      5.19026      5.23192        -0.001458      0.003007     -0.000249
      1.61990      4.33955      3.85764        -0.003253      0.000521      0.001919
      3.25191      1.91187      1.80151         0.002094     -0.003764      0.002549
      5.18685      0.88887      4.06565         0.003269      0.002047      0.000350
      0.91300      3.56468      2.36397        -0.000092      0.002813     -0.004302
      5.24114      3.47360      7.67816        -0.007686     -0.003234     -0.002808
      3.98421      4.63791      0.31361         0.000396      0.001535      0.001383
      2.92174      3.49688      5.00132         0.001232      0.000550      0.000390
      2.78264      6.13374      6.74563        -0.001549     -0.000459      0.000006
 -----------------------------------------------------------------------------------
    total drift:                               -0.004750     -0.000865      0.003183
```

The levels, in eV, are:

```
on the mesh  k = 0.4000 0.0000 0.3333  spin 1  highest filled 5.5807  lowest empty 6.6467
on the mesh  k = -0.4000 0.0000 0.3333  spin 1  highest filled 5.5260  lowest empty 6.6388
```

The gap is 6.6388 − 5.5807 = 1.0581 eV.

Step 4:

```
point 1
DAV:  27    -0.248167999698E+03   -0.30662E-06   -0.39452E-06 18576   0.298E-02
   1 F= -.24816800E+03 E0= -.24816800E+03  d E =-.274764E-17  mag=    14.9999
  in kB      -7.23139    -9.93249    -9.70912     0.51793    -0.42590   121.88079
  largest force 80.4 meV/Å
point 2
DAV:  13    -0.248170470913E+03   -0.88916E-07   -0.46110E-06 19416   0.296E-02
   1 F= -.24817047E+03 E0= -.24817047E+03  d E =-.258812E-46  mag=    15.0000
  in kB      -8.31970    -8.41301    -8.26125     0.36554     0.15158   122.06725
  largest force 30.8 meV/Å
point 3
DAV:  10    -0.248170624281E+03   -0.54770E-06   -0.22274E-06 17576   0.289E-02
   1 F= -.24817062E+03 E0= -.24817062E+03  d E =-.915135E-28  mag=    15.0000
  in kB      -8.29224    -8.44014    -8.38662     0.17946     0.37026   121.43991
  largest force 7.8 meV/Å
```

The last point's cell, positions and forces are:

```
  volume of cell :      233.31
      direct lattice vectors                 reciprocal lattice vectors
     4.839801699  0.017583753  0.000408272     0.206656315 -0.009789007 -0.008463830
     0.247074328  5.217091918 -0.001261650    -0.000693733  0.191702629 -0.032630503
     0.453074463  1.574635509  9.241275062    -0.000009225  0.000026604  0.108206095

 POSITION                                       TOTAL-FORCE (eV/Angst)
 -----------------------------------------------------------------------------------
      3.01348      1.19219      0.01802        -0.001787      0.000865     -0.001681
      2.45400      3.76604      1.31215         0.003165      0.002380      0.003001
      3.80139      5.28129      7.96830         0.000028     -0.001853      0.000971
      3.59568      2.43971      6.49866         0.002412     -0.001466      0.002866
      1.69009      1.68704      2.60917         0.000329     -0.005044     -0.002125
      3.96536      2.73625      3.56659         0.000121      0.001182     -0.001438
      1.41246      1.94404      5.34663        -0.000427      0.002048     -0.002412
      1.57545      4.40508      6.54649        -0.000257     -0.003504      0.001205
      4.53249      5.47798      2.04704         0.003520      0.002050     -0.000285
      1.00217      1.56175      8.23552        -0.001678     -0.002355      0.000274
      4.78875      2.93338      0.85227        -0.000999     -0.002151     -0.002341
      3.70054      5.17707      5.31117         0.001671      0.003080     -0.000283
      1.49634      4.35242      3.87509        -0.006548     -0.000653      0.004109
      3.15715      1.92634      1.81205        -0.000250      0.001625      0.001919
      4.96331      0.88500      4.11150         0.001310      0.001882     -0.004731
      0.83806      3.56816      2.38050         0.000225     -0.001478     -0.001836
      4.97948      3.47936      7.77428        -0.001461      0.002940      0.003299
      3.93930      4.63549      0.32033         0.001756     -0.000131     -0.003022
      2.74210      3.48155      5.05494        -0.001707      0.000394     -0.000156
      2.50274      6.11678      6.79545         0.000575      0.000188      0.002664
 -----------------------------------------------------------------------------------
    total drift:                                0.003478     -0.003095     -0.006455
```

The levels, in eV, are:

```
on the mesh  k = 0.4000 0.0000 0.3333  spin 1  highest filled 5.5749  lowest empty 6.5657
on the mesh  k = -0.4000 0.0000 0.3333  spin 1  highest filled 5.5407  lowest empty 6.5549
```

The gap is 6.5549 − 5.5749 = 0.9800 eV.

Step 5:

```
point 1
DAV:  27    -0.247295939569E+03    0.13008E-06   -0.56033E-06 19640   0.324E-02
   1 F= -.24729594E+03 E0= -.24729594E+03  d E =-.879743E-59  mag=    15.0000
  in kB     -12.92255    -7.39874    17.10307    -1.03670    -1.31518   178.53393
  largest force 929.3 meV/Å
point 2
DAV:  18    -0.247442871880E+03   -0.63151E-06   -0.77995E-06 23088   0.342E-02
   1 F= -.24744287E+03 E0= -.24744287E+03  d E =-.209752E-52  mag=    15.0000
  in kB       4.05575    -5.86795    -0.71291     3.64666    -2.68338   116.33271
  largest force 653.1 meV/Å
point 3
DAV:  16    -0.247490708061E+03   -0.22939E-06   -0.18551E-06 16856   0.284E-02
   1 F= -.24749071E+03 E0= -.24749071E+03  d E =-.457669E-39  mag=    15.0000
  in kB       0.98884    -8.94961   -11.67350     2.11630     0.34914   102.46209
  largest force 487.7 meV/Å
point 4
DAV:  16    -0.247595471935E+03    0.17785E-06   -0.48296E-06 20104   0.342E-02
   1 F= -.24759547E+03 E0= -.24759547E+03  d E =-.238033E-45  mag=    15.0000
  in kB       2.44257    -9.73551   -15.39215     5.55838    -0.36393    74.25020
  largest force 664.4 meV/Å
point 5
DAV:  17    -0.247680194934E+03    0.71253E-07   -0.21918E-06 16528   0.312E-02
   1 F= -.24768019E+03 E0= -.24768019E+03  d E =-.269990E-47  mag=    15.0000
  in kB      -8.64285   -11.51485   -16.42585    11.81707    -3.57584    64.30944
  largest force 1066.3 meV/Å
point 6
DAV:  17    -0.247678195067E+03    0.99645E-06   -0.38668E-06 20152   0.301E-02
   1 F= -.24767820E+03 E0= -.24767820E+03  d E =-.505011E-14  mag=    15.0000
  in kB     -10.45385   -16.75749   -24.17151     6.81339     1.67989    42.10720
  largest force 1618.0 meV/Å
point 7
DAV:  17    -0.247700229456E+03   -0.78265E-06   -0.19124E-06 16752   0.268E-02
   1 F= -.24770023E+03 E0= -.24770023E+03  d E =-.296875E-59  mag=    15.0000
  in kB     -17.09818    -7.20277    -0.63723    -4.95427     6.48574    76.19832
  largest force 1477.9 meV/Å
point 8
DAV:  15    -0.247779060980E+03    0.48822E-08   -0.22168E-06 18296   0.267E-02
   1 F= -.24777906E+03 E0= -.24777906E+03  d E =-.116836E-44  mag=    15.0000
  in kB      -9.07499   -10.07154   -11.11776     2.07984     1.57954    62.48993
  largest force 393.0 meV/Å
point 9
DAV:  16    -0.247826585228E+03   -0.15699E-06   -0.31185E-06 18824   0.296E-02
   1 F= -.24782659E+03 E0= -.24782659E+03  d E =-.267746E-51  mag=    15.0000
  in kB      -5.46216    -8.81613   -10.74081     3.75415     0.93041    45.46836
  largest force 710.0 meV/Å
point 10
DAV:  17    -0.247826010680E+03   -0.67157E-08   -0.39501E-06 19848   0.312E-02
   1 F= -.24782601E+03 E0= -.24782601E+03  d E =-.299069E-55  mag=    15.0000
  in kB     -11.06708   -15.72079   -17.20732     2.98364    -2.35015    40.89640
  largest force 874.0 meV/Å
point 11
DAV:  16    -0.247856367653E+03   -0.94924E-06   -0.58078E-06 21808   0.400E-02
   1 F= -.24785637E+03 E0= -.24785637E+03  d E =-.268074E-37  mag=    15.0000
  in kB      -9.39942    -9.53160    -9.35324     0.42657     2.88223    44.21182
  largest force 267.6 meV/Å
point 12
DAV:  15    -0.247882656649E+03   -0.44105E-06   -0.35580E-06 19848   0.319E-02
   1 F= -.24788266E+03 E0= -.24788266E+03  d E =-.185059E-44  mag=    15.0000
  in kB      -9.78610    -9.94591    -9.77441     0.29237     2.45157    39.95417
  largest force 277.5 meV/Å
point 13
DAV:  17    -0.247913243347E+03   -0.97135E-06   -0.15609E-06 15472   0.262E-02
   1 F= -.24791324E+03 E0= -.24791324E+03  d E =-.108893E-43  mag=    15.0000
  in kB      -8.98323   -10.79700   -10.76237    -0.19803     3.36856    32.78882
  largest force 282.6 meV/Å
point 14
DAV:  17    -0.247867318014E+03   -0.39677E-06   -0.27653E-06 17760   0.297E-02
   1 F= -.24786732E+03 E0= -.24786732E+03  d E =-.113293E-21  mag=    15.0000
  in kB      -7.53627   -11.05711    -4.78548    -1.53914    -0.21337    33.78045
  largest force 814.3 meV/Å
point 15
DAV:  15    -0.247931029532E+03   -0.85884E-06   -0.91596E-06 22352   0.442E-02
   1 F= -.24793103E+03 E0= -.24793103E+03  d E =-.129551E-31  mag=    15.0000
  in kB     -11.23931    -9.35039    -9.59818     0.68656     1.11966    33.69810
  largest force 220.5 meV/Å
point 16
DAV:  15    -0.247943113085E+03   -0.37241E-06   -0.60162E-06 20616   0.358E-02
   1 F= -.24794311E+03 E0= -.24794311E+03  d E =-.107589E-30  mag=    15.0000
  in kB      -9.04612    -9.25292   -11.69926    -0.71807    -0.06373    34.25699
  largest force 137.2 meV/Å
point 17
DAV:  15    -0.247946874952E+03    0.91186E-07   -0.50828E-06 19632   0.368E-02
   1 F= -.24794687E+03 E0= -.24794687E+03  d E =-.563588E-23  mag=    15.0000
  in kB      -4.76697    -7.09841    -6.66143     1.39453    -1.49474    37.54060
  largest force 235.8 meV/Å
point 18
DAV:  14    -0.247954231802E+03   -0.51871E-06   -0.50582E-06 19920   0.366E-02
   1 F= -.24795423E+03 E0= -.24795423E+03  d E =-.327693E-27  mag=    15.0000
  in kB      -9.10342    -8.67558    -8.46640     2.02552     0.73290    37.33140
  largest force 128.8 meV/Å
```

The last point's cell, positions and forces are:

```
  volume of cell :      240.75
      direct lattice vectors                 reciprocal lattice vectors
     4.907023234  0.238285791  0.000263514     0.204720054 -0.019161947 -0.000165473
     0.488311518  5.216922513  0.004647021    -0.009350363  0.192587734 -0.032148278
     0.155979053  1.584835084  9.448759153    -0.000001111 -0.000094183  0.105849818

 POSITION                                       TOTAL-FORCE (eV/Angst)
 -----------------------------------------------------------------------------------
      3.23396      1.42340      0.05544         0.097713      0.050901     -0.007875
      2.09173      3.80912      1.24818        -0.002198     -0.042155      0.007900
      4.21858      5.49475      8.14391         0.014953     -0.007924      0.071018
      3.78540      2.52388      6.50019        -0.002170      0.011002      0.016789
      1.50325      1.83944      2.61152         0.000708      0.014152     -0.001069
      3.85395      2.81929      3.66233        -0.026104      0.007718      0.036875
      1.49073      2.04343      5.44396         0.031037      0.030786      0.007267
      1.80417      4.55351      6.67274         0.049522      0.001782     -0.033766
      4.32740      5.52707      2.20582         0.039055     -0.034698      0.042966
      1.50861      1.68704      8.34070         0.016243     -0.031680     -0.072745
      4.52136      3.20226      1.10318         0.010747      0.030649     -0.022777
      3.93016      5.20413      5.35520         0.056635     -0.027461     -0.063582
      1.50544      4.42242      3.93574        -0.013625     -0.025670     -0.023176
      3.06816      2.06501      1.91453        -0.053470     -0.033337     -0.027276
      4.99041      1.19527      4.31739        -0.001357     -0.011034     -0.020877
      0.56294      3.64888      2.52610        -0.028896      0.035636     -0.027986
      5.13086      3.56855      7.97847        -0.033805     -0.041330      0.044025
      3.45009      4.76728      0.37825        -0.029357      0.044905      0.043547
      2.75886      3.59731      5.15086        -0.016169     -0.039921      0.035493
      2.95003      6.18877      6.80084        -0.109463      0.067679     -0.004751
 -----------------------------------------------------------------------------------
    total drift:                               -0.004830      0.004985     -0.002313
```

The levels, in eV, are:

```
on the mesh  k = 0.4000 0.0000 0.3333  spin 1  highest filled 5.1510  lowest empty 6.5634
on the mesh  k = -0.4000 0.0000 0.3333  spin 1  highest filled 5.1457  lowest empty 6.5465
```

The gap is 6.5465 − 5.1510 = 1.3955 eV.

The table follows the longest of each kind of bond that the unstrained crystal has, which are the contacts within 1.2 times an atom's nearest distance and under 1 Å longer than the sum of the covalent radii, or else under 1.1 times that sum, counting only a cation's distances to anions. Together, the steps are:

| strain (%) | stress (GPa) | energy (meV/atom) | volume (Å³/atom) | space group | gap on the mesh (eV) | cell's moment (μB) | largest atom's moment (μB) | longest Mn–O (Å) | longest Sb–O (Å) | longest V–O (Å) |
| --- | --- | --- | --- | --- | --- | --- | --- | --- | --- | --- |
| 0.00 | 0.003 | 0.00 | 11.732 | P1 | 1.139 | 15.00 | 3.92 | 2.279 | 2.046 | 2.099 |
| 3.98 | 3.136 | 4.53 | 11.701 | P1 | 1.113 | 15.00 | 3.91 | 2.251 | 2.065 | 2.099 |
| 7.95 | 6.340 | 18.24 | 11.676 | P1 | 1.087 | 15.00 | 3.89 | 2.227 | 2.098 | 2.115 |
| 11.89 | 9.469 | 41.15 | 11.657 | P1 | 1.058 | 15.00 | 3.87 | 2.205 | 2.146 | 2.129 |
| 15.86 | 12.144 | 72.59 | 11.665 | P1 | 0.980 | 15.00 | 3.85 | 2.320 | 2.232 | 2.144 |
| 20.21 | 3.733 | 83.41 | 12.037 | P1 | 1.395 | 15.00 | 3.92 | 2.388 | 3.701 | 2.107 |

At step 5 the atoms were still moving when the relaxation stopped, with a force of 129 meV/Å, so that row is no relaxed state. In the relaxed steps the other five stresses stay within 0.019 GPa of the unstrained cell's. The first step's rise in stress over its strain is 78.6 GPa, where the elastic tensor, calculated separately, gives 76.4 for a very small one. The work of a step is the mean of stress times volume at its two ends, times its logarithmic strain, summed over the components. Up to step 4 that comes to 72.5 meV per atom, against a rise in energy of 72.6.

The stress was at its highest in the last relaxed step, and the next step did not settle, so that stress, 12.14 GPa at a strain of 15.9%, is only a lower bound on this path's strength. By the last relaxed step a new bond has formed, Mn–O, from 2.56 Å at rest to 2.26, so the structure is rearranging and not only stretching. A contact that was no bond at rest counts as a new one once it comes from beyond 1.25 to within 1.15 times its atom's nearest distance at rest, or from beyond 1.5 to within 1.2, if it is then under 1 Å longer than the sum of the covalent radii.

### All the loads

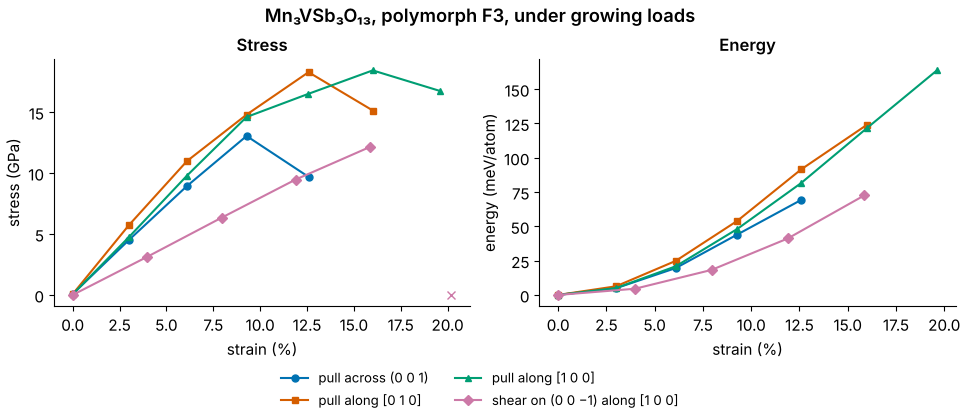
The stress (left) and the energy (right) of polymorph F3 along each load, with the other strains and the atoms relaxed at every step. A curve's peak, which lies near its highest point, is its ideal strength. A curve that ends without a peak gives only a lower bound on its strength. A cross at zero stress marks the strain of a further step, which isn't drawn since its atoms didn't settle.

In the shear on (0 0 −1) along [1 0 0], the atoms were still moving when the last step stopped, with a force of 129 meV/Å. By then the volume had changed by +3.2% in that step and one Sb–O contact had come from 3.75 Å at rest to a bond's 2.26, so the structure may have been changing into another. These strengths are for a perfect crystal at 0 K, with its symmetry kept, and along these loads alone. The weakest direction may be another, and vibrations and flaws would lower them all. Their ranges come from the steps' size alone, and leave out the k-mesh and the functional's error.

## Vibrations at the zone centre, in DFT: polymorph F3 of Mn3VSb3O13

The state of this polymorph that was run is F3-1.

### The relaxed cell

A calculation with spin can converge on a state that isn't the lowest. With a U, here 4.57 eV on Mn and 5.28 eV on V, several fillings of a partly filled shell can each be self-consistent too. So a single point in r²SCAN+rVV10+U came before the relaxation, on a coarse k-mesh and with scf.lower_state_search set to standard. At that setting our DFT code can try other magnetic orders of the same cell and keep a lower one. It doesn't always try any, and no setting proves that a state is the lowest.

That run ended at an energy of -41501.1358 eV, with a net moment of 13.00 μB in its cell. The sizes of the atoms' moments moved from their starting values by up to 0.74 μB. The relaxed cell has a net moment of 13.00 μB, with opposed moments (3 Mn up, 1 V down). The table has each atom that was given a starting moment or ended either run with at least 0.3 μB. These moments needn't add up to the cell's.

| Atom | Start (μB) | After the single point (μB) | Relaxed (μB) |
|---|---:|---:|---:|
| V1 | -0.77 | -0.71 | -0.72 |
| Mn1 | 4.12 | 4.16 | 4.22 |
| Mn2 | 4.12 | 3.38 | 3.47 |
| Mn3 | 4.12 | 4.16 | 4.20 |

Frequencies are curvatures of the energy at its minimum, and a low one moves a lot with a small error in the structure. So the cell and the atoms were relaxed again with the settings that give the forces: r²SCAN+rVV10 with a Hubbard U of 4.57 eV on Mn and 5.28 eV on V in our DFT code, with projector-augmented waves up to 500 eV and a mesh of 6×6×3 k-points through Γ. All the runs here are without spin–orbit coupling. Our DFT code's steps follow, between which the energy can also shift slightly as the basis follows the cell. The aim was forces under 0.004 eV/Å and stresses under 0.01 GPa.

| Step | Energy above the lowest (meV/atom) | Largest force component (eV/Å) | Pressure (GPa) |
| --- | --- | --- | --- |
| 1 | 4.992 | 0.5739 | 1.710 |
| 2 | 1.429 | 0.3684 | 1.212 |
| 3 | 0.506 | 0.2348 | 0.354 |
| 4 | 0.038 | 0.1098 | 0.089 |
| 5 | 0.004 | 0.0395 | 0.019 |
| 6 | 0.000 | 0.0024 | 0.004 |

The volume went from 11.691 to 11.837 Å³ per atom. The total energy at rest is -2075.0619 eV per atom, which compares only with runs of the same build and settings and the same U. The space group is P1 and the point group 1. The gap on this mesh is 1.54 eV. The primitive cell that it returned, averaged over that symmetry, has these vectors, as rows in Å. They fix the Cartesian axes x, y and z of every tensor below:

```
 4.9645   0.0233   0.0032
 0.2590   5.2417  -0.0095
 1.9507   1.5764   9.0983
```

| Atom | Fractional coordinates in the primitive cell | Moment (μB) |
| --- | --- | --- |
| O1 | 0.61935 0.21671 0.00793 | 0.02 |
| O2 | 0.46869 0.66642 0.14744 | -0.04 |
| O3 | 0.67454 0.77274 0.85659 | 0.01 |
| O4 | 0.65472 0.26169 0.68529 | 0.02 |
| O5 | 0.31486 0.22894 0.29243 | 0.12 |
| O6 | 0.75975 0.40790 0.37927 | -0.01 |
| O7 | 0.23099 0.18801 0.59556 | 0.03 |
| O8 | 0.22821 0.63155 0.72084 | 0.01 |
| O9 | 0.86169 0.98381 0.21233 | 0.05 |
| O10 | 0.12284 0.03705 0.89555 | 0.02 |
| O11 | 0.96830 0.53955 0.08927 | -0.05 |
| O12 | 0.66314 0.81315 0.56365 | 0.01 |
| O13 | 0.21356 0.68714 0.42857 | -0.03 |
| V1 | 0.63566 0.30197 0.19769 | -0.72 |
| Mn1 | 0.00127 0.04607 0.45812 | 4.22 |
| Mn2 | 0.10674 0.61037 0.25884 | 3.47 |
| Mn3 | 0.88711 0.40590 0.81895 | 4.20 |
| Sb1 | 0.78159 0.87223 0.03209 | 0.00 |
| Sb2 | 0.46770 0.50506 0.54297 | 0.01 |
| Sb3 | 0.41571 0.94515 0.73796 | 0.01 |

The spins are collinear and not all parallel, with 13.0 μB in the cell: opposed moments (3 Mn up, 1 V down), sizes up to 0.65 μB from the start's; the lowest order of the magnetic calculations needs a larger cell.

The U is the same as in the magnetic calculations, where it is calculated by linear response. A U belongs to its program's projectors, so this one is our DFT code's alone.

The tensors are averaged over the crystal's symmetry without its spins, which this order may break slightly.

### Displaced cells and force constants

Each atom that symmetry doesn't relate to an earlier one was moved by 0.015 Å, in as many directions as its site's symmetry needs, and in both senses unless symmetry turns one into the other. That takes 120 cells, where there would be 120 without symmetry. Our DFT code returned these energies in eV (at zero smearing) and forces along x, y and z in eV/Å, with the shifts in Å:

```
at rest; energy -41501.238295
O1 0.00152 -0.00064 -0.00069
O2 -0.00175 0.00014 -0.00047
O3 0.00041 0.00040 0.00062
O4 0.00158 -0.00077 -0.00076
O5 -0.00137 -0.00168 0.00058
O6 0.00142 0.00048 0.00005
O7 0.00015 -0.00054 0.00075
O8 -0.00020 0.00095 0.00018
O9 -0.00059 0.00086 0.00017
O10 -0.00007 0.00019 -0.00021
O11 0.00052 0.00057 -0.00245
O12 -0.00040 -0.00034 -0.00021
O13 -0.00096 0.00000 -0.00139
V1 0.00073 -0.00075 -0.00093
Mn1 0.00001 -0.00035 0.00010
Mn2 0.00171 0.00061 0.00242
Mn3 0.00070 -0.00066 0.00000
Sb1 -0.00182 0.00087 0.00073
Sb2 -0.00089 0.00092 0.00063
Sb3 -0.00070 -0.00023 0.00089

O1 moved by 0.01500 0.00007 0.00001; energy -41501.237159
O1 -0.15336 0.08136 -0.02606
O2 -0.00261 0.00792 -0.00872
O3 -0.00005 0.00797 0.00714
O4 0.00181 -0.00064 0.00302
O5 -0.00668 -0.00395 -0.01083
O6 -0.00070 -0.00054 -0.00136
O7 0.00049 -0.00006 -0.00068
O8 0.00058 -0.00006 -0.00039
O9 0.00816 -0.00843 0.02494
O10 0.02871 -0.01263 -0.01317
O11 0.01144 0.01093 0.00407
O12 -0.00030 -0.00034 0.00103
O13 -0.00040 -0.00076 -0.00190
V1 0.04420 0.00315 0.03472
Mn1 -0.00145 -0.00161 -0.00088
Mn2 -0.00657 0.00441 0.00365
Mn3 0.02286 0.01090 -0.03061
Sb1 0.06513 -0.09833 0.01698
Sb2 -0.00238 0.00186 0.00072
Sb3 -0.00891 -0.00111 -0.00166

O1 moved by -0.01500 -0.00007 -0.00001; energy -41501.237112
O1 0.15667 -0.08030 0.02533
O2 -0.00085 -0.00772 0.00783
O3 0.00095 -0.00724 -0.00591
O4 0.00139 -0.00089 -0.00456
O5 0.00394 0.00061 0.01197
O6 0.00349 0.00139 0.00137
O7 -0.00021 -0.00099 0.00212
O8 -0.00098 0.00192 0.00070
O9 -0.00925 0.00993 -0.02399
O10 -0.02839 0.01254 0.01226
O11 -0.01035 -0.00953 -0.00886
O12 -0.00049 -0.00035 -0.00145
O13 -0.00152 0.00077 -0.00091
V1 -0.04312 -0.00448 -0.03654
Mn1 0.00147 0.00089 0.00110
Mn2 0.00994 -0.00315 0.00118
Mn3 -0.02136 -0.01180 0.02953
Sb1 -0.06935 0.09774 -0.01537
Sb2 0.00056 -0.00002 0.00064
Sb3 0.00741 0.00069 0.00357

O1 moved by 0.00074 0.01498 -0.00003; energy -41501.236119
O1 0.07153 -0.29078 0.00782
O2 0.00148 0.02884 -0.00698
O3 0.00006 0.02938 0.00724
O4 0.00112 -0.00373 0.00322
O5 -0.01331 -0.00518 0.01183
O6 0.00590 0.00261 0.00940
O7 0.00067 -0.00179 0.00489
O8 0.00064 0.00314 0.00164
O9 -0.01486 -0.00539 -0.02355
O10 -0.00906 0.00432 0.01122
O11 0.01354 0.01855 0.00494
O12 0.00017 0.00037 0.00229
O13 -0.00005 0.00104 0.00098
V1 0.00811 0.04201 0.01419
Mn1 0.00316 0.00272 -0.00155
Mn2 -0.00276 -0.00608 0.00198
Mn3 0.01393 0.00951 -0.01652
Sb1 -0.07444 0.17332 -0.01139
Sb2 -0.00131 -0.00072 -0.00678
Sb3 -0.00455 -0.00213 -0.01485

O1 moved by -0.00074 -0.01498 0.00003; energy -41501.236056
O1 -0.07772 0.30608 -0.01210
O2 -0.00527 -0.02881 0.00664
O3 0.00064 -0.02903 -0.00665
O4 0.00209 0.00226 -0.00468
O5 0.01051 0.00163 -0.01073
O6 -0.00313 -0.00175 -0.00938
O7 -0.00039 0.00072 -0.00342
O8 -0.00106 -0.00129 -0.00128
O9 0.01376 0.00748 0.02394
O10 0.00910 -0.00370 -0.01179
O11 -0.01232 -0.01723 -0.00969
O12 -0.00098 -0.00106 -0.00277
O13 -0.00184 -0.00103 -0.00371
V1 -0.00641 -0.04291 -0.01490
Mn1 -0.00313 -0.00343 0.00179
Mn2 0.00631 0.00728 0.00274
Mn3 -0.01232 -0.01093 0.01602
Sb1 0.07936 -0.18846 0.01510
Sb2 -0.00052 0.00262 0.00806
Sb3 0.00330 0.00157 0.01681

O1 moved by 0.00310 0.00251 0.01446; energy -41501.236264
O1 -0.04375 -0.02716 -0.26840
O2 -0.00189 0.00863 -0.01026
O3 0.00071 0.01471 0.00601
O4 0.00973 -0.00065 0.02657
O5 -0.02306 0.00349 0.02927
O6 0.00678 0.01277 0.02458
O7 0.00417 -0.00097 0.01367
O8 -0.00197 0.00087 0.00942
O9 0.02179 -0.01949 0.01794
O10 -0.01194 0.01504 0.00157
O11 0.00952 0.01187 -0.01341
O12 -0.00243 0.00137 0.01195
O13 0.00196 0.00002 0.00697
V1 0.03609 0.02341 0.12051
Mn1 0.00321 0.00186 -0.01804
Mn2 0.00211 -0.00153 0.00187
Mn3 -0.01341 -0.00940 0.02984
Sb1 0.01620 -0.02969 0.07334
Sb2 -0.00279 0.00114 -0.03540
Sb3 -0.01103 -0.00627 -0.02800

O1 moved by -0.00310 -0.00251 -0.01446; energy -41501.236334
O1 0.04240 0.01941 0.25737
O2 -0.00156 -0.00795 0.00894
O3 0.00015 -0.01422 -0.00477
O4 -0.00659 -0.00089 -0.02832
O5 0.01954 -0.00677 -0.02728
O6 -0.00378 -0.01155 -0.02409
O7 -0.00389 -0.00015 -0.01199
O8 0.00148 0.00102 -0.00890
O9 -0.02248 0.02070 -0.01747
O10 0.01153 -0.01446 -0.00160
O11 -0.00841 -0.01070 0.00819
O12 0.00161 -0.00201 -0.01224
O13 -0.00387 0.00004 -0.00968
V1 -0.03126 -0.02009 -0.11145
Mn1 -0.00310 -0.00247 0.01805
Mn2 0.00124 0.00260 0.00321
Mn3 0.01638 0.00922 -0.03177
Sb1 -0.02017 0.03185 -0.07186
Sb2 0.00108 0.00058 0.03627
Sb3 0.00970 0.00586 0.02938

O2 moved by 0.01500 0.00007 0.00001; energy -41501.235945
O1 0.00053 0.00286 -0.00117
O2 -0.31172 -0.05210 0.15459
O3 -0.00777 0.00232 -0.01435
O4 0.00112 0.00054 -0.00259
O5 -0.01894 0.01975 -0.00039
O6 0.00068 -0.00774 0.01009
O7 -0.00086 0.00029 -0.00155
O8 -0.00120 -0.00035 -0.00413
O9 0.02539 0.00139 0.00617
O10 0.00466 0.00014 -0.00265
O11 0.09219 -0.01708 0.00376
O12 -0.00140 -0.00143 -0.00417
O13 -0.01167 0.00022 -0.01528
V1 0.04672 -0.01553 -0.00857
Mn1 -0.00337 0.00189 -0.00090
Mn2 0.07705 0.01235 -0.06624
Mn3 -0.00150 0.00055 0.00427
Sb1 0.09376 0.05807 -0.07098
Sb2 0.00950 -0.00464 0.00662
Sb3 0.00682 -0.00149 0.00746

O2 moved by -0.01500 -0.00007 -0.00001; energy -41501.236006
O1 0.00227 -0.00424 -0.00005
O2 0.30666 0.04982 -0.15508
O3 0.00842 -0.00153 0.01618
O4 0.00209 -0.00214 0.00127
O5 0.01607 -0.02279 0.00141
O6 0.00138 0.00829 -0.00952
O7 0.00113 -0.00144 0.00316
O8 0.00081 0.00230 0.00472
O9 -0.02652 0.00082 -0.00576
O10 -0.00493 0.00027 0.00240
O11 -0.09040 0.01699 -0.00978
O12 0.00066 0.00083 0.00392
O13 0.01062 0.00005 0.01309
V1 -0.04433 0.01310 0.00717
Mn1 0.00333 -0.00262 0.00121
Mn2 -0.08028 -0.01223 0.07636
Mn3 0.00303 -0.00187 -0.00445
Sb1 -0.09014 -0.05117 0.06569
Sb2 -0.01143 0.00653 -0.00580
Sb3 -0.00846 0.00106 -0.00613

O2 moved by 0.00074 0.01498 -0.00003; energy -41501.236932
O1 0.00930 0.02815 0.00112
O2 -0.07064 -0.17750 0.08424
O3 0.00040 -0.00295 -0.00692
O4 0.00104 -0.00011 -0.00365
O5 0.00770 0.03053 -0.01964
O6 0.00331 -0.00292 -0.00602
O7 -0.00029 -0.00025 -0.00262
O8 0.00001 0.00017 -0.00208
O9 -0.00108 0.03316 0.00762
O10 0.00042 0.00184 -0.00404
O11 -0.00094 -0.00280 0.00626
O12 -0.00072 -0.00095 -0.00312
O13 -0.00732 -0.00283 0.00152
V1 0.00162 0.02943 -0.02437
Mn1 -0.00253 -0.00307 0.00246
Mn2 0.01537 0.01777 -0.00482
Mn3 -0.00091 -0.00038 0.00239
Sb1 0.04302 0.05143 -0.04564
Sb2 -0.00043 0.00316 0.00776
Sb3 0.00267 -0.00187 0.00954

O2 moved by -0.00074 -0.01498 0.00003; energy -41501.236905
O1 -0.00599 -0.02912 -0.00288
O2 0.06048 0.18326 -0.08438
O3 0.00034 0.00362 0.00823
O4 0.00213 -0.00144 0.00213
O5 -0.01114 -0.03450 0.02178
O6 -0.00067 0.00394 0.00628
O7 0.00057 -0.00082 0.00413
O8 -0.00042 0.00172 0.00243
O9 0.00060 -0.03189 -0.00710
O10 -0.00058 -0.00148 0.00363
O11 0.00216 0.00410 -0.01100
O12 -0.00008 0.00026 0.00271
O13 0.00540 0.00275 -0.00452
V1 0.00240 -0.03635 0.02404
Mn1 0.00262 0.00242 -0.00239
Mn2 -0.01114 -0.01658 0.00884
Mn3 0.00227 -0.00098 -0.00235
Sb1 -0.04358 -0.04893 0.04462
Sb2 -0.00126 -0.00145 -0.00645
Sb3 -0.00411 0.00148 -0.00775

O2 moved by 0.00310 0.00251 0.01446; energy -41501.237384
O1 -0.00531 -0.00135 -0.00725
O2 0.07498 0.03347 -0.14706
O3 -0.00394 -0.00301 0.03684
O4 0.00252 -0.00290 0.00431
O5 -0.00032 -0.01578 -0.00063
O6 0.00836 -0.00338 0.00406
O7 0.00129 -0.00194 0.00546
O8 -0.00005 0.00266 0.00600
O9 0.00263 0.00696 -0.01037
O10 0.00046 -0.00180 0.00229
O11 -0.00731 0.00677 -0.02162
O12 -0.00028 0.00123 0.00696
O13 -0.00930 0.00247 0.02398
V1 0.00439 -0.00771 0.04043
Mn1 0.00187 -0.00135 -0.00415
Mn2 -0.02817 -0.00024 0.05097
Mn3 0.00363 -0.00387 -0.00417
Sb1 -0.02786 -0.01757 0.04789
Sb2 -0.00657 0.00251 -0.01741
Sb3 -0.01102 0.00483 -0.01656

O2 moved by -0.00310 -0.00251 -0.01446; energy -41501.237408
O1 0.00838 0.00011 0.00596
O2 -0.07840 -0.03364 0.14609
O3 0.00498 0.00385 -0.03666
O4 0.00065 0.00137 -0.00582
O5 -0.00248 0.01233 0.00165
O6 -0.00555 0.00406 -0.00381
O7 -0.00101 0.00084 -0.00395
O8 -0.00034 -0.00077 -0.00559
O9 -0.00380 -0.00519 0.01067
O10 -0.00070 0.00220 -0.00262
O11 0.00814 -0.00569 0.01675
O12 -0.00052 -0.00191 -0.00741
O13 0.00708 -0.00225 -0.02595
V1 -0.00308 0.00642 -0.04242
Mn1 -0.00186 0.00063 0.00444
Mn2 0.03115 0.00126 -0.04595
Mn3 -0.00224 0.00260 0.00410
Sb1 0.02517 0.01979 -0.04641
Sb2 0.00476 -0.00065 0.01861
Sb3 0.00967 -0.00535 0.01831

O3 moved by 0.01500 0.00007 0.00001; energy -41501.236679
O1 0.00099 -0.00076 -0.00029
O2 -0.00975 0.00056 -0.00362
O3 -0.21499 0.04088 -0.14273
O4 0.00078 -0.00802 0.00340
O5 -0.00264 -0.00284 0.00349
O6 0.00009 0.00194 0.00606
O7 0.00354 -0.00231 0.00340
O8 0.02649 0.00306 -0.00037
O9 0.00089 0.00204 0.00387
O10 0.05058 0.00720 -0.00949
O11 0.00993 -0.00091 0.01435
O12 0.00244 0.00386 0.01242
O13 0.00201 0.00090 0.00429
V1 0.00383 0.00169 -0.00757
Mn1 0.00262 0.00113 -0.00381
Mn2 -0.00031 -0.00265 -0.00560
Mn3 0.00888 -0.01329 0.00582
Sb1 0.03121 0.01029 0.04978
Sb2 -0.00749 -0.00393 -0.01040
Sb3 0.09088 -0.03883 0.07699

O3 moved by -0.01500 -0.00007 -0.00001; energy -41501.236637
O1 0.00191 -0.00051 -0.00126
O2 0.00645 -0.00024 0.00228
O3 0.22185 -0.04523 0.14884
O4 0.00268 0.00653 -0.00486
O5 -0.00009 -0.00049 -0.00238
O6 0.00273 -0.00101 -0.00599
O7 -0.00322 0.00119 -0.00191
O8 -0.02713 -0.00167 0.00018
O9 -0.00214 -0.00033 -0.00359
O10 -0.05076 -0.00597 0.00935
O11 -0.00871 0.00186 -0.01879
O12 -0.00303 -0.00460 -0.01307
O13 -0.00395 -0.00089 -0.00717
V1 -0.00219 -0.00321 0.00580
Mn1 -0.00261 -0.00184 0.00404
Mn2 0.00353 0.00383 0.01045
Mn3 -0.00729 0.01146 -0.00593
Sb1 -0.03391 -0.00744 -0.04569
Sb2 0.00563 0.00584 0.01186
Sb3 -0.09975 0.04276 -0.08218

O3 moved by 0.00074 0.01498 -0.00003; energy -41501.237059
O1 0.00898 0.02835 0.00797
O2 -0.00017 -0.00318 -0.00420
O3 0.03277 -0.16655 -0.03101
O4 -0.00412 0.02553 -0.01726
O5 -0.00300 -0.00198 0.00218
O6 0.00260 0.00132 -0.00092
O7 -0.00118 0.00022 -0.00002
O8 -0.00335 0.00123 0.01164
O9 -0.00013 0.00086 0.00239
O10 0.00212 0.00355 0.00008
O11 -0.00250 0.00054 -0.01000
O12 -0.00015 -0.00072 0.01120
O13 -0.00020 0.00058 0.00059
V1 -0.00234 -0.00192 -0.00469
Mn1 0.00049 0.00201 -0.00086
Mn2 0.00210 0.00026 0.00188
Mn3 -0.01178 0.01565 0.00883
Sb1 0.02314 0.05183 0.04609
Sb2 0.00589 -0.00991 -0.00233
Sb3 -0.04917 0.05236 -0.02154

O3 moved by -0.00074 -0.01498 0.00003; energy -41501.237030
O1 -0.00585 -0.02930 -0.00885
O2 -0.00331 0.00352 0.00301
O3 -0.03378 0.17071 0.03172
O4 0.00713 -0.02677 0.01523
O5 0.00024 -0.00136 -0.00102
O6 0.00025 -0.00036 0.00099
O7 0.00146 -0.00134 0.00154
O8 0.00284 0.00072 -0.01128
O9 -0.00105 0.00084 -0.00207
O10 -0.00218 -0.00320 -0.00040
O11 0.00362 0.00058 0.00521
O12 -0.00058 0.00016 -0.01160
O13 -0.00170 -0.00057 -0.00338
V1 0.00384 0.00035 0.00274
Mn1 -0.00046 -0.00269 0.00105
Mn2 0.00122 0.00094 0.00298
Mn3 0.01478 -0.02000 -0.00940
Sb1 -0.02571 -0.05036 -0.04271
Sb2 -0.00763 0.01165 0.00362
Sb3 0.04687 -0.05352 0.02262

O3 moved by 0.00310 0.00251 0.01446; energy -41501.235798
O1 0.00891 0.01077 0.00364
O2 -0.01808 -0.00696 0.03994
O3 -0.17803 -0.04770 -0.30146
O4 0.00669 -0.01121 0.00753
O5 -0.00630 -0.00593 0.00943
O6 -0.00068 0.00389 0.01510
O7 0.00435 -0.00287 0.00599
O8 0.01042 0.00757 0.00571
O9 0.00323 0.00333 0.00888
O10 0.02322 0.00563 -0.02263
O11 0.00896 -0.00075 0.01041
O12 0.01166 0.00800 0.03956
O13 0.00614 0.00244 0.01464
V1 -0.00216 0.00818 -0.01796
Mn1 0.00646 0.00388 -0.01514
Mn2 0.01204 -0.00257 -0.01750
Mn3 -0.00067 0.00338 0.02368
Sb1 0.05010 0.05189 0.12633
Sb2 -0.01522 -0.01302 -0.02972
Sb3 0.06896 -0.01793 0.09359

O3 moved by -0.00310 -0.00251 -0.01446; energy -41501.235824
O1 -0.00589 -0.01157 -0.00522
O2 0.01406 0.00702 -0.03977
O3 0.17829 0.03905 0.29443
O4 -0.00339 0.00973 -0.00890
O5 0.00353 0.00252 -0.00822
O6 0.00347 -0.00299 -0.01491
O7 -0.00401 0.00174 -0.00438
O8 -0.01126 -0.00582 -0.00520
O9 -0.00445 -0.00161 -0.00863
O10 -0.02295 -0.00518 0.02193
O11 -0.00763 0.00163 -0.01498
O12 -0.01273 -0.00886 -0.04108
O13 -0.00802 -0.00240 -0.01731
V1 0.00370 -0.00952 0.01610
Mn1 -0.00647 -0.00462 0.01527
Mn2 -0.00855 0.00374 0.02227
Mn3 0.00213 -0.00460 -0.02342
Sb1 -0.04655 -0.04423 -0.11338
Sb2 0.01347 0.01496 0.03071
Sb3 -0.07675 0.02101 -0.09532

O4 moved by 0.01500 0.00007 0.00001; energy -41501.236394
O1 0.00171 -0.00112 0.00782
O2 -0.00221 -0.00038 0.00067
O3 -0.00060 -0.00505 0.00693
O4 -0.25411 -0.05353 -0.09138
O5 -0.00366 -0.00207 0.00447
O6 -0.00195 -0.00070 -0.00515
O7 0.08736 0.01654 0.02470
O8 0.01206 -0.00923 -0.00168
O9 0.00023 0.00070 0.00085
O10 0.00969 0.00001 -0.00566
O11 0.00163 0.00112 -0.00145
O12 -0.00578 0.00905 -0.00302
O13 0.00273 -0.00144 0.00223
V1 0.00136 -0.00112 -0.00511
Mn1 -0.00819 0.00109 0.00129
Mn2 0.00104 0.00067 0.00068
Mn3 0.02089 0.01946 0.02448
Sb1 -0.00812 0.00121 -0.00221
Sb2 0.07030 -0.02522 0.04464
Sb3 0.07561 0.05002 -0.00309

O4 moved by -0.01500 -0.00007 -0.00001; energy -41501.236325
O1 0.00129 -0.00014 -0.00923
O2 -0.00126 0.00066 -0.00164
O3 0.00133 0.00587 -0.00573
O4 0.26142 0.05258 0.09109
O5 0.00096 -0.00129 -0.00338
O6 0.00475 0.00163 0.00548
O7 -0.08899 -0.01842 -0.02454
O8 -0.01245 0.01146 0.00208
O9 -0.00142 0.00103 -0.00050
O10 -0.00985 0.00028 0.00542
O11 -0.00060 -0.00001 -0.00343
O12 0.00505 -0.00965 0.00264
O13 -0.00462 0.00146 -0.00503
V1 0.00004 -0.00041 0.00324
Mn1 0.00841 -0.00174 -0.00102
Mn2 0.00243 0.00057 0.00418
Mn3 -0.01801 -0.01940 -0.02277
Sb1 0.00456 0.00056 0.00365
Sb2 -0.07396 0.02946 -0.04655
Sb3 -0.07908 -0.05450 0.00605

O4 moved by 0.00074 0.01498 -0.00003; energy -41501.236656
O1 0.00165 -0.00365 0.00025
O2 -0.00044 0.00070 -0.00301
O3 -0.00689 0.02639 -0.01261
O4 -0.05928 -0.21401 0.04085
O5 -0.00192 -0.00202 0.00132
O6 0.00064 -0.00237 -0.00738
O7 0.02263 -0.01030 0.01331
O8 -0.01113 0.02627 0.00281
O9 -0.00043 0.00062 -0.00063
O10 0.00497 0.00106 -0.00383
O11 -0.00018 0.00150 -0.00445
O12 0.00864 0.05511 0.00303
O13 -0.00222 0.00052 -0.00327
V1 0.00271 0.00005 0.00167
Mn1 0.00038 -0.00306 -0.00500
Mn2 -0.00010 -0.00012 0.00439
Mn3 0.02236 0.01790 0.00925
Sb1 -0.00014 0.00332 0.01124
Sb2 -0.02120 0.04457 -0.02176
Sb3 0.03993 0.05752 -0.02620

O4 moved by -0.00074 -0.01498 0.00003; energy -41501.236645
O1 0.00137 0.00240 -0.00174
O2 -0.00307 -0.00045 0.00210
O3 0.00799 -0.02609 0.01451
O4 0.06991 0.21855 -0.04355
O5 -0.00084 -0.00135 -0.00013
O6 0.00221 0.00315 0.00760
O7 -0.02231 0.00982 -0.01177
O8 0.01033 -0.02410 -0.00232
O9 -0.00076 0.00112 0.00096
O10 -0.00517 -0.00055 0.00344
O11 0.00122 -0.00039 -0.00040
O12 -0.00957 -0.05598 -0.00418
O13 0.00033 -0.00054 0.00047
V1 -0.00122 -0.00155 -0.00355
Mn1 -0.00047 0.00214 0.00515
Mn2 0.00355 0.00137 0.00045
Mn3 -0.02011 -0.01892 -0.00851
Sb1 -0.00357 -0.00171 -0.00995
Sb2 0.01758 -0.04133 0.02066
Sb3 -0.04740 -0.06559 0.03077

O4 moved by 0.00310 0.00251 0.01446; energy -41501.236731
O1 0.00525 0.00247 0.02737
O2 -0.00346 -0.00255 0.00524
O3 0.00302 -0.01227 0.00969
O4 -0.14788 -0.00533 -0.18299
O5 -0.00698 -0.00166 0.00800
O6 0.00097 -0.00291 0.03445
O7 0.04422 0.01214 -0.00074
O8 -0.00010 0.00462 -0.01263
O9 0.00181 0.00074 0.00750
O10 -0.00358 -0.00687 0.00382
O11 0.00230 -0.00053 0.00666
O12 0.00610 0.01277 -0.00656
O13 0.00247 -0.00101 0.00217
V1 -0.00239 -0.00901 -0.02326
Mn1 0.00426 -0.00837 -0.00767
Mn2 0.00715 0.00423 -0.00807
Mn3 0.02782 0.02123 0.03450
Sb1 -0.00585 0.00716 -0.02309
Sb2 0.04216 -0.02471 0.07470
Sb3 0.02270 0.00989 0.05091

O4 moved by -0.00310 -0.00251 -0.01446; energy -41501.236742
O1 -0.00213 -0.00370 -0.02841
O2 -0.00001 0.00284 -0.00623
O3 -0.00222 0.01289 -0.00851
O4 0.15207 -0.00189 0.18329
O5 0.00420 -0.00172 -0.00679
O6 0.00199 0.00405 -0.03533
O7 -0.04479 -0.01349 0.00266
O8 -0.00022 -0.00285 0.01305
O9 -0.00298 0.00099 -0.00716
O10 0.00350 0.00722 -0.00424
O11 -0.00127 0.00166 -0.01163
O12 -0.00687 -0.01342 0.00626
O13 -0.00429 0.00099 -0.00484
V1 0.00391 0.00754 0.02142
Mn1 -0.00427 0.00767 0.00769
Mn2 -0.00384 -0.00308 0.01290
Mn3 -0.02388 -0.02091 -0.03295
Sb1 0.00216 -0.00540 0.02468
Sb2 -0.04746 0.03042 -0.07681
Sb3 -0.02363 -0.00980 -0.04906

O5 moved by 0.01500 0.00007 0.00001; energy -41501.235447
O1 -0.00392 -0.01250 -0.01962
O2 -0.01935 0.01040 0.00267
O3 -0.00087 -0.00118 -0.00397
O4 -0.00073 -0.00121 -0.00598
O5 -0.38128 -0.07783 0.21716
O6 0.04154 0.00432 0.00543
O7 -0.00601 -0.00036 -0.01110
O8 0.00051 -0.00008 -0.00496
O9 0.03503 -0.02300 0.00693
O10 0.00417 0.00012 -0.00914
O11 0.02531 0.01877 -0.00900
O12 0.00048 0.00087 -0.00237
O13 0.00033 0.00272 -0.00037
V1 0.29327 0.04610 -0.16855
Mn1 0.00788 0.00674 -0.01806
Mn2 -0.00687 0.01602 -0.02166
Mn3 -0.00139 -0.00178 0.00897
Sb1 0.00164 0.00926 0.01064
Sb2 0.00841 0.00392 0.00646
Sb3 0.00185 -0.00127 0.01652

O5 moved by -0.01500 -0.00007 -0.00001; energy -41501.235582
O1 0.00660 0.01091 0.01815
O2 0.01557 -0.01047 -0.00330
O3 0.00166 0.00196 0.00517
O4 0.00387 -0.00034 0.00446
O5 0.35980 0.07042 -0.20232
O6 -0.03911 -0.00304 -0.00476
O7 0.00623 -0.00079 0.01232
O8 -0.00091 0.00197 0.00528
O9 -0.03613 0.02407 -0.00663
O10 -0.00429 0.00029 0.00864
O11 -0.02366 -0.01706 0.00386
O12 -0.00126 -0.00148 0.00193
O13 -0.00221 -0.00270 -0.00264
V1 -0.27104 -0.04314 0.15107
Mn1 -0.00915 -0.00828 0.02015
Mn2 0.00933 -0.01398 0.02620
Mn3 0.00277 0.00047 -0.00889
Sb1 -0.00507 -0.00759 -0.00924
Sb2 -0.00983 -0.00200 -0.00492
Sb3 -0.00319 0.00080 -0.01456

O5 moved by 0.00074 0.01498 -0.00003; energy -41501.237301
O1 -0.00101 -0.00442 0.00472
O2 0.01890 0.03240 -0.02531
O3 -0.00083 0.00005 -0.00373
O4 0.00107 -0.00111 -0.00086
O5 -0.09202 -0.12656 0.07720
O6 0.00477 -0.00113 0.00865
O7 -0.00145 -0.00339 -0.00097
O8 0.00017 0.00080 -0.00079
O9 -0.00132 0.00743 0.01131
O10 -0.00054 0.00084 -0.00002
O11 -0.00045 0.00057 -0.00375
O12 -0.00042 0.00076 -0.00156
O13 -0.00208 0.02626 -0.00134
V1 0.07964 0.05110 -0.04717
Mn1 0.01211 0.00770 -0.01455
Mn2 -0.00995 0.02146 -0.00128
Mn3 0.00032 0.00017 0.00105
Sb1 -0.00807 -0.00925 -0.00002
Sb2 0.00012 -0.00258 -0.00611
Sb3 0.00102 -0.00108 0.00451

O5 moved by -0.00074 -0.01498 0.00003; energy -41501.237360
O1 0.00399 0.00334 -0.00603
O2 -0.02162 -0.03154 0.02347
O3 0.00165 0.00074 0.00492
O4 0.00209 -0.00044 -0.00065
O5 0.09213 0.12159 -0.07645
O6 -0.00198 0.00185 -0.00851
O7 0.00171 0.00229 0.00240
O8 -0.00057 0.00110 0.00119
O9 0.00017 -0.00571 -0.01103
O10 0.00037 -0.00046 -0.00034
O11 0.00140 0.00017 -0.00097
O12 -0.00037 -0.00144 0.00116
O13 0.00001 -0.02626 -0.00121
V1 -0.07966 -0.05384 0.04609
Mn1 -0.01233 -0.00826 0.01508
Mn2 0.01200 -0.01766 0.00593
Mn3 0.00108 -0.00147 -0.00109
Sb1 0.00428 0.01098 0.00149
Sb2 -0.00194 0.00446 0.00734
Sb3 -0.00240 0.00058 -0.00277

O5 moved by 0.00310 0.00251 0.01446; energy -41501.237342
O1 -0.01086 0.00786 0.02490
O2 -0.00261 -0.01246 -0.00139
O3 0.00277 0.00145 0.00699
O4 0.00484 -0.00038 0.00468
O5 0.11167 0.02692 -0.16084
O6 0.01304 0.00977 -0.00959
O7 0.00691 0.00111 0.03044
O8 -0.00089 0.00211 0.00518
O9 -0.00400 0.01011 -0.00850
O10 -0.00542 0.00046 0.01007
O11 -0.00385 -0.01224 0.00173
O12 0.00000 -0.00154 0.00238
O13 -0.00533 0.00582 -0.00282
V1 -0.08733 -0.00650 0.08532
Mn1 -0.01623 -0.00983 0.02635
Mn2 0.00699 -0.00937 0.03099
Mn3 0.00329 -0.00023 -0.01030
Sb1 0.00296 -0.00728 -0.00755
Sb2 -0.00989 -0.00979 -0.01042
Sb3 -0.00609 0.00403 -0.01764

O5 moved by -0.00310 -0.00251 -0.01446; energy -41501.237357
O1 0.01420 -0.00918 -0.02671
O2 -0.00086 0.01264 0.00057
O3 -0.00194 -0.00065 -0.00571
O4 -0.00163 -0.00115 -0.00621
O5 -0.11442 -0.03001 0.15901
O6 -0.00987 -0.00876 0.00953
O7 -0.00655 -0.00215 -0.02807
O8 0.00050 -0.00022 -0.00480
O9 0.00271 -0.00845 0.00890
O10 0.00526 -0.00009 -0.01037
O11 0.00473 0.01330 -0.00667
O12 -0.00074 0.00087 -0.00283
O13 0.00332 -0.00549 0.00001
V1 0.08936 0.00546 -0.08532
Mn1 0.01528 0.00852 -0.02561
Mn2 -0.00351 0.01037 -0.02588
Mn3 -0.00188 -0.00111 0.01025
Sb1 -0.00655 0.00907 0.00885
Sb2 0.00797 0.01146 0.01171
Sb3 0.00459 -0.00441 0.01936

O6 moved by 0.01500 0.00007 0.00001; energy -41501.236960
O1 -0.00061 0.00401 0.00452
O2 -0.00196 0.00223 0.00625
O3 -0.00093 0.00165 -0.00152
O4 -0.00173 -0.00139 -0.00061
O5 0.03881 -0.00051 0.00337
O6 -0.17951 0.01033 0.04718
O7 0.00791 0.00327 -0.00435
O8 0.00215 -0.00037 -0.00201
O9 -0.00711 0.00797 -0.00464
O10 0.00077 0.00152 -0.00371
O11 -0.00400 0.00285 -0.01369
O12 -0.00225 0.00084 0.00089
O13 0.03249 -0.00324 0.00894
V1 0.03430 -0.00176 0.00212
Mn1 0.00459 -0.00467 -0.00052
Mn2 0.02406 0.00057 -0.01458
Mn3 0.00174 0.00129 0.00185
Sb1 0.00283 -0.00723 0.00823
Sb2 0.04791 -0.01273 -0.04531
Sb3 0.00053 -0.00462 0.00759

O6 moved by -0.01500 -0.00007 -0.00001; energy -41501.236917
O1 0.00364 -0.00530 -0.00588
O2 -0.00116 -0.00178 -0.00762
O3 0.00170 -0.00083 0.00261
O4 0.00498 -0.00011 -0.00122
O5 -0.04186 -0.00330 -0.00270
O6 0.18240 -0.01119 -0.04758
O7 -0.00773 -0.00453 0.00614
O8 -0.00249 0.00223 0.00233
O9 0.00600 -0.00630 0.00513
O10 -0.00090 -0.00111 0.00328
O11 0.00480 -0.00176 0.00876
O12 0.00160 -0.00150 -0.00144
O13 -0.03449 0.00383 -0.01143
V1 -0.03329 -0.00001 -0.00516
Mn1 -0.00406 0.00321 0.00089
Mn2 -0.01847 0.00178 0.01790
Mn3 -0.00029 -0.00257 -0.00180
Sb1 -0.00658 0.00866 -0.00665
Sb2 -0.05167 0.01650 0.05012
Sb3 -0.00213 0.00409 -0.00568

O6 moved by 0.00074 0.01498 -0.00003; energy -41501.237323
O1 0.00042 0.00184 0.01188
O2 -0.00968 -0.00282 -0.00181
O3 0.00181 0.00124 0.00360
O4 0.00031 -0.00347 -0.00378
O5 0.00415 -0.00321 0.00988
O6 0.00341 -0.13033 -0.04798
O7 0.00072 -0.00092 -0.00490
O8 -0.00113 0.00151 0.00338
O9 -0.00210 0.02453 0.00349
O10 -0.00105 0.00104 0.00094
O11 -0.00372 -0.00360 -0.00410
O12 -0.00118 0.02285 0.01235
O13 -0.00112 0.00669 0.00190
V1 0.01171 0.02502 -0.00926
Mn1 -0.00575 0.00141 -0.00041
Mn2 0.02029 0.02342 0.00498
Mn3 0.00189 0.00151 -0.00273
Sb1 -0.00135 -0.00703 0.00118
Sb2 -0.02225 0.04710 0.02587
Sb3 0.00459 -0.00681 -0.00448

O6 moved by -0.00074 -0.01498 0.00003; energy -41501.237302
O1 0.00260 -0.00308 -0.01337
O2 0.00638 0.00303 0.00074
O3 -0.00098 -0.00043 -0.00236
O4 0.00292 0.00198 0.00211
O5 -0.00717 -0.00001 -0.00866
O6 -0.00136 0.13232 0.04778
O7 -0.00051 -0.00011 0.00639
O8 0.00073 0.00034 -0.00305
O9 0.00093 -0.02291 -0.00352
O10 0.00093 -0.00065 -0.00140
O11 0.00472 0.00468 -0.00071
O12 0.00038 -0.02321 -0.01232
O13 -0.00077 -0.00662 -0.00464
V1 -0.01034 -0.02683 0.00670
Mn1 0.00669 -0.00337 0.00108
Mn2 -0.01623 -0.02188 -0.00054
Mn3 -0.00048 -0.00279 0.00275
Sb1 -0.00232 0.00872 0.00037
Sb2 0.01982 -0.04537 -0.02358
Sb3 -0.00596 0.00621 0.00624

O6 moved by 0.00310 0.00251 0.01446; energy -41501.236554
O1 -0.00044 0.00978 0.02533
O2 0.00635 -0.00630 0.00366
O3 0.00619 -0.00044 0.01466
O4 -0.00444 -0.00838 0.03647
O5 0.01217 0.00635 -0.00900
O6 0.01564 -0.06830 -0.23254
O7 -0.00400 -0.00298 0.00313
O8 -0.00487 0.00390 0.00713
O9 -0.00172 0.00671 0.00371
O10 -0.00728 -0.00118 0.01336
O11 -0.00550 -0.00741 0.02577
O12 -0.00544 0.01104 0.01117
O13 -0.00304 0.00557 -0.02063
V1 0.01776 0.00413 0.02301
Mn1 -0.00262 -0.00489 0.02460
Mn2 0.00132 0.01286 0.04464
Mn3 -0.00153 -0.00240 -0.01533
Sb1 -0.00052 0.00089 -0.02463
Sb2 -0.02807 0.03036 0.09191
Sb3 0.01004 0.01070 -0.02641

O6 moved by -0.00310 -0.00251 -0.01446; energy -41501.236534
O1 0.00351 -0.01123 -0.02703
O2 -0.00981 0.00668 -0.00469
O3 -0.00536 0.00116 -0.01345
O4 0.00756 0.00660 -0.03705
O5 -0.01550 -0.00971 0.01071
O6 -0.00541 0.06907 0.23266
O7 0.00412 0.00181 -0.00167
O8 0.00451 -0.00204 -0.00688
O9 0.00065 -0.00526 -0.00322
O10 0.00715 0.00156 -0.01379
O11 0.00673 0.00864 -0.03135
O12 0.00474 -0.01133 -0.01160
O13 0.00116 -0.00549 0.01782
V1 -0.01889 -0.00775 -0.02946
Mn1 0.00277 0.00401 -0.02446
Mn2 0.00214 -0.01168 -0.04055
Mn3 0.00286 0.00104 0.01537
Sb1 -0.00318 0.00089 0.02603
Sb2 0.02159 -0.02594 -0.08573
Sb3 -0.01135 -0.01103 0.02834

O7 moved by 0.01500 0.00007 0.00001; energy -41501.236383
O1 0.00187 -0.00013 0.00335
O2 -0.00274 -0.00024 0.00099
O3 0.00378 -0.00108 0.00449
O4 0.09070 0.01779 0.02409
O5 -0.00749 -0.00297 0.00918
O6 0.00926 0.00072 -0.00598
O7 -0.25545 -0.05399 -0.08963
O8 -0.00557 0.00912 -0.00257
O9 -0.00008 0.00195 0.00130
O10 -0.00395 -0.00038 -0.00627
O11 0.00080 0.00042 -0.00166
O12 0.01085 -0.00939 -0.00174
O13 -0.00233 -0.00521 0.00486
V1 0.00502 0.00004 -0.00364
Mn1 0.01663 0.01578 0.02033
Mn2 -0.00215 -0.00073 0.00020
Mn3 -0.00803 0.00102 0.00129
Sb1 -0.00306 0.00116 -0.00351
Sb2 0.07781 0.05724 -0.00524
Sb3 0.07413 -0.03112 0.05016

O7 moved by -0.01500 -0.00007 -0.00001; energy -41501.236400
O1 0.00118 -0.00115 -0.00469
O2 -0.00076 0.00052 -0.00194
O3 -0.00298 0.00188 -0.00323
O4 -0.08564 -0.01852 -0.02428
O5 0.00476 -0.00042 -0.00790
O6 -0.00641 0.00031 0.00590
O7 0.25150 0.05216 0.08967
O8 0.00509 -0.00732 0.00293
O9 -0.00109 -0.00022 -0.00099
O10 0.00395 0.00084 0.00562
O11 0.00023 0.00073 -0.00327
O12 -0.01168 0.00838 0.00130
O13 0.00049 0.00520 -0.00761
V1 -0.00350 -0.00151 0.00179
Mn1 -0.01795 -0.01771 -0.02172
Mn2 0.00552 0.00190 0.00465
Mn3 0.00922 -0.00237 -0.00137
Sb1 -0.00071 0.00052 0.00499
Sb2 -0.07757 -0.05137 0.00533
Sb3 -0.07367 0.02819 -0.04516

O7 moved by 0.00074 0.01498 -0.00003; energy -41501.236621
O1 0.00201 -0.00190 -0.00083
O2 -0.00091 0.00036 -0.00209
O3 -0.00119 0.00120 -0.00136
O4 0.02335 -0.01110 0.01183
O5 -0.00145 -0.00460 0.00317
O6 0.00574 -0.00017 -0.00348
O7 -0.06814 -0.22062 0.04984
O8 0.00969 0.05317 0.00407
O9 -0.00041 0.00176 -0.00016
O10 0.00245 0.00000 -0.00934
O11 0.00011 0.00103 -0.00423
O12 -0.00942 0.02378 0.00258
O13 -0.00771 0.02747 -0.01326
V1 0.00175 0.00171 0.00058
Mn1 0.01875 0.01595 0.00693
Mn2 0.00364 0.00261 0.00869
Mn3 0.00141 -0.00292 -0.00554
Sb1 -0.00604 -0.00223 0.00514
Sb2 0.04686 0.07104 -0.03006
Sb3 -0.02050 0.04345 -0.02249

O7 moved by -0.00074 -0.01498 0.00003; energy -41501.236671
O1 0.00103 0.00062 -0.00057
O2 -0.00256 -0.00009 0.00112
O3 0.00199 -0.00038 0.00261
O4 -0.02024 0.00896 -0.01341
O5 -0.00134 0.00122 -0.00182
O6 -0.00285 0.00100 0.00355
O7 0.06068 0.21314 -0.04729
O8 -0.00991 -0.05104 -0.00297
O9 -0.00078 -0.00002 0.00048
O10 -0.00256 0.00063 0.00878
O11 0.00089 0.00010 -0.00069
O12 0.00900 -0.02473 -0.00310
O13 0.00552 -0.02698 0.00982
V1 -0.00022 -0.00318 -0.00245
Mn1 -0.01948 -0.01693 -0.00742
Mn2 -0.00016 -0.00131 -0.00373
Mn3 0.00009 0.00183 0.00557
Sb1 0.00232 0.00387 -0.00365
Sb2 -0.04244 -0.06134 0.02848
Sb3 0.02100 -0.04537 0.02671

O7 moved by 0.00310 0.00251 0.01446; energy -41501.236669
O1 0.00028 0.00337 0.01248
O2 -0.00406 -0.00303 0.00528
O3 0.00333 -0.00063 0.00579
O4 0.04682 0.01222 -0.00275
O5 -0.01390 -0.00345 0.03422
O6 -0.00137 -0.00475 0.00268
O7 -0.14805 0.00664 -0.19514
O8 0.00622 0.01489 -0.00601
O9 -0.00118 0.00366 0.00781
O10 -0.01090 -0.01056 0.03750
O11 0.00047 -0.00315 0.00690
O12 -0.00018 0.00320 -0.01239
O13 0.00149 -0.01070 0.00535
V1 0.01375 -0.00293 -0.02195
Mn1 0.02313 0.01809 0.03109
Mn2 -0.00122 0.00247 -0.00925
Mn3 0.00539 -0.00862 -0.00761
Sb1 0.01127 0.00752 -0.02509
Sb2 0.02069 0.00910 0.04870
Sb3 0.04799 -0.03333 0.08239

O7 moved by -0.00310 -0.00251 -0.01446; energy -41501.236654
O1 0.00273 -0.00462 -0.01391
O2 0.00057 0.00332 -0.00624
O3 -0.00260 0.00144 -0.00466
O4 -0.04279 -0.01349 0.00079
O5 0.01117 0.00005 -0.03371
O6 0.00416 0.00575 -0.00255
O7 0.14712 -0.00180 0.19485
O8 -0.00665 -0.01301 0.00629
O9 0.00001 -0.00193 -0.00739
O10 0.01053 0.01068 -0.03686
O11 0.00056 0.00424 -0.01178
O12 -0.00069 -0.00378 0.01192
O13 -0.00339 0.01086 -0.00807
V1 -0.01233 0.00143 0.02006
Mn1 -0.02557 -0.02038 -0.03248
Mn2 0.00461 -0.00129 0.01400
Mn3 -0.00399 0.00731 0.00779
Sb1 -0.01478 -0.00573 0.02654
Sb2 -0.02294 -0.00784 -0.04749
Sb3 -0.04576 0.02882 -0.07709

O8 moved by 0.01500 0.00007 0.00001; energy -41501.236518
O1 0.00231 0.00019 -0.00281
O2 -0.00276 0.00039 -0.00013
O3 0.02728 -0.00385 0.00710
O4 0.01383 -0.01217 -0.00140
O5 -0.00067 -0.00135 -0.00033
O6 0.00371 -0.00056 -0.00508
O7 -0.00521 0.00976 0.00684
O8 -0.23634 -0.10614 0.10502
O9 -0.00088 0.00047 -0.00264
O10 -0.00199 -0.00018 -0.00481
O11 0.00114 0.00043 -0.00479
O12 0.04909 0.02195 -0.04349
O13 0.00089 -0.00020 0.01109
V1 0.00076 -0.00113 0.00301
Mn1 -0.00965 -0.00195 0.00054
Mn2 -0.00081 -0.00106 0.00381
Mn3 0.03624 0.02862 -0.02580
Sb1 -0.00441 0.00075 0.00167
Sb2 0.05120 -0.00690 -0.03910
Sb3 0.07627 0.07293 -0.00868

O8 moved by -0.01500 -0.00007 -0.00001; energy -41501.236524
O1 0.00075 -0.00145 0.00138
O2 -0.00074 -0.00012 -0.00080
O3 -0.02640 0.00495 -0.00548
O4 -0.01069 0.01029 -0.00017
O5 -0.00208 -0.00202 0.00151
O6 -0.00092 0.00153 0.00523
O7 0.00548 -0.01090 -0.00535
O8 0.23581 0.10632 -0.10449
O9 -0.00030 0.00126 0.00296
O10 0.00191 0.00057 0.00438
O11 -0.00009 0.00070 -0.00009
O12 -0.04885 -0.02201 0.04158
O13 -0.00263 0.00026 -0.01365
V1 0.00072 -0.00036 -0.00488
Mn1 0.00955 0.00121 -0.00033
Mn2 0.00417 0.00224 0.00096
Mn3 -0.03744 -0.03228 0.02792
Sb1 0.00069 0.00090 -0.00025
Sb2 -0.05279 0.00788 0.03868
Sb3 -0.07616 -0.06894 0.01091

O8 moved by 0.00074 0.01498 -0.00003; energy -41501.236263
O1 0.00055 0.00169 -0.00107
O2 -0.00312 -0.00056 0.00172
O3 0.00420 0.00019 0.00736
O4 -0.00809 0.02426 0.00087
O5 -0.00235 -0.00176 0.00196
O6 0.00022 0.00109 0.00304
O7 0.00780 0.05160 0.00447
O8 -0.12090 -0.26800 -0.02846
O9 -0.00106 0.00106 0.00115
O10 -0.00501 0.02684 0.00766
O11 0.00085 -0.00026 -0.00048
O12 0.02413 -0.00230 -0.02197
O13 0.00287 -0.00166 0.00625
V1 0.00177 -0.00162 -0.00260
Mn1 -0.00225 -0.00477 0.00035
Mn2 0.00064 -0.00102 -0.00076
Mn3 0.03429 0.02306 -0.01013
Sb1 0.00373 0.00179 -0.01087
Sb2 -0.00770 0.04040 0.01727
Sb3 0.06943 0.10997 0.02425

O8 moved by -0.00074 -0.01498 0.00003; energy -41501.236286
O1 0.00247 -0.00291 -0.00031
O2 -0.00040 0.00082 -0.00264
O3 -0.00317 0.00037 -0.00604
O4 0.01161 -0.02601 -0.00244
O5 -0.00039 -0.00160 -0.00082
O6 0.00259 -0.00011 -0.00292
O7 -0.00762 -0.05283 -0.00374
O8 0.11259 0.26016 0.02878
O9 -0.00013 0.00067 -0.00076
O10 0.00463 -0.02600 -0.00745
O11 0.00021 0.00137 -0.00440
O12 -0.02492 0.00099 0.02142
O13 -0.00471 0.00186 -0.00876
V1 -0.00030 0.00009 0.00072
Mn1 0.00238 0.00418 -0.00014
Mn2 0.00272 0.00218 0.00551
Mn3 -0.03445 -0.02491 0.01106
Sb1 -0.00720 0.00002 0.01214
Sb2 0.00687 -0.03950 -0.01821
Sb3 -0.06277 -0.09883 -0.02101

O8 moved by 0.00310 0.00251 0.01446; energy -41501.236936
O1 0.00098 0.00136 0.00784
O2 -0.00641 -0.00187 0.00698
O3 0.00617 0.01061 0.00655
O4 0.00053 0.00376 -0.01343
O5 -0.00634 -0.00233 0.00681
O6 -0.00048 0.00359 0.00650
O7 -0.00234 0.01345 -0.00354
O8 0.03266 -0.09557 -0.17760
O9 0.00045 0.00109 0.00683
O10 -0.00472 0.01924 0.00880
O11 0.00203 0.00061 0.01137
O12 -0.02614 -0.01461 0.00125
O13 0.01335 0.00822 0.03887
V1 0.00372 -0.00281 -0.01463
Mn1 -0.00164 0.00606 -0.00624
Mn2 -0.00516 -0.00649 -0.01537
Mn3 -0.00724 -0.00376 0.01628
Sb1 0.00625 0.00208 -0.02764
Sb2 -0.02150 0.02894 0.07901
Sb3 0.01582 0.02845 0.06135

O8 moved by -0.00310 -0.00251 -0.01446; energy -41501.236893
O1 0.00207 -0.00264 -0.00925
O2 0.00298 0.00216 -0.00798
O3 -0.00507 -0.00978 -0.00538
O4 0.00258 -0.00523 0.01204
O5 0.00359 -0.00104 -0.00563
O6 0.00322 -0.00264 -0.00625
O7 0.00254 -0.01506 0.00505
O8 -0.03746 0.10039 0.18548
O9 -0.00164 0.00065 -0.00647
O10 0.00452 -0.01837 -0.00913
O11 -0.00108 0.00049 -0.01626
O12 0.02548 0.01409 -0.00133
O13 -0.01567 -0.00829 -0.04281
V1 -0.00223 0.00136 0.01274
Mn1 0.00172 -0.00676 0.00632
Mn2 0.00863 0.00782 0.02023
Mn3 0.00889 0.00259 -0.01668
Sb1 -0.00985 -0.00046 0.02917
Sb2 0.02357 -0.03123 -0.08378
Sb3 -0.01679 -0.02804 -0.06009

O9 moved by 0.01500 0.00007 0.00001; energy -41501.237179
O1 0.01025 -0.01524 0.02258
O2 0.02421 -0.00196 -0.00244
O3 0.00194 0.00081 0.00424
O4 0.00240 -0.00065 0.00155
O5 0.03407 -0.00394 -0.01000
O6 -0.00514 -0.00064 0.00046
O7 0.00065 -0.00039 0.00004
O8 -0.00049 0.00050 0.00143
O9 -0.14810 0.03041 -0.07136
O10 -0.00035 0.00002 -0.00770
O11 -0.00464 -0.00709 -0.00432
O12 -0.00162 -0.00040 0.00184
O13 0.00346 -0.00432 -0.00039
V1 0.04841 -0.02518 0.02269
Mn1 -0.00495 -0.00476 -0.00543
Mn2 -0.01076 0.01426 0.00523
Mn3 0.00456 -0.00027 -0.00419
Sb1 0.05155 0.01757 0.04768
Sb2 -0.00111 0.00102 -0.00043
Sb3 -0.00435 0.00025 -0.00148

O9 moved by -0.01500 -0.00007 -0.00001; energy -41501.237189
O1 -0.00722 0.01429 -0.02454
O2 -0.02774 0.00198 0.00131
O3 -0.00109 0.00002 -0.00297
O4 0.00076 -0.00090 -0.00304
O5 -0.03693 0.00103 0.01125
O6 0.00790 0.00153 -0.00032
O7 -0.00037 -0.00071 0.00150
O8 0.00009 0.00141 -0.00103
O9 0.14838 -0.03050 0.07404
O10 0.00013 0.00040 0.00740
O11 0.00574 0.00837 -0.00044
O12 0.00081 -0.00029 -0.00224
O13 -0.00536 0.00425 -0.00238
V1 -0.04830 0.02645 -0.02481
Mn1 0.00501 0.00405 0.00560
Mn2 0.01453 -0.01350 -0.00018
Mn3 -0.00321 -0.00103 0.00415
Sb1 -0.05547 -0.01685 -0.04810
Sb2 -0.00067 0.00078 0.00163
Sb3 0.00299 -0.00074 0.00317

O9 moved by 0.00074 0.01498 -0.00003; energy -41501.236967
O1 -0.00713 -0.00764 -0.01733
O2 -0.00038 0.03265 -0.00005
O3 0.00168 0.00037 0.00311
O4 0.00146 -0.00102 -0.00067
O5 -0.02359 0.00585 0.01365
O6 0.00801 0.02381 0.00097
O7 0.00125 0.00030 0.00326
O8 -0.00059 0.00115 0.00052
O9 0.02578 -0.17985 -0.03297
O10 -0.00100 -0.00098 0.00369
O11 0.00386 0.05216 -0.00230
O12 -0.00124 -0.00140 0.00039
O13 -0.00318 0.00124 -0.00341
V1 -0.02619 0.04179 -0.00348
Mn1 0.00123 0.00292 -0.00798
Mn2 0.01481 -0.01295 0.01503
Mn3 -0.00125 -0.00204 0.00080
Sb1 0.00576 0.04553 0.02628
Sb2 -0.00027 -0.00220 0.00261
Sb3 0.00098 0.00034 -0.00210

O9 moved by -0.00074 -0.01498 0.00003; energy -41501.236952
O1 0.01035 0.00575 0.01604
O2 -0.00318 -0.03214 -0.00118
O3 -0.00083 0.00042 -0.00185
O4 0.00171 -0.00054 -0.00077
O5 0.02003 -0.00938 -0.01199
O6 -0.00540 -0.02282 -0.00035
O7 -0.00096 -0.00140 -0.00167
O8 0.00020 0.00077 -0.00012
O9 -0.02249 0.17931 0.03648
O10 0.00082 0.00146 -0.00394
O11 -0.00255 -0.05160 -0.00309
O12 0.00044 0.00073 -0.00086
O13 0.00110 -0.00110 0.00052
V1 0.02428 -0.03722 0.00116
Mn1 -0.00106 -0.00339 0.00821
Mn2 -0.01055 0.01237 -0.01008
Mn3 0.00266 0.00076 -0.00086
Sb1 -0.01082 -0.04506 -0.02788
Sb2 -0.00144 0.00386 -0.00154
Sb3 -0.00234 -0.00079 0.00377

O9 moved by 0.00310 0.00251 0.01446; energy -41501.236663
O1 0.02507 -0.02832 0.01775
O2 0.00936 0.01182 -0.01359
O3 0.00454 0.00248 0.00946
O4 0.00238 -0.00157 0.00704
O5 0.00874 0.00954 -0.01141
O6 -0.00354 0.00790 0.00409
O7 0.00151 -0.00071 0.00840
O8 -0.00305 0.00194 0.00754
O9 -0.09289 -0.05022 -0.19494
O10 -0.00746 0.00470 0.01773
O11 0.00135 0.01536 -0.00859
O12 -0.00503 -0.00074 0.01485
O13 0.00174 -0.00634 -0.00017
V1 0.01723 -0.00867 0.06638
Mn1 -0.01131 -0.00683 -0.01447
Mn2 -0.00277 0.00954 0.02537
Mn3 0.00260 0.00214 -0.01076
Sb1 0.04136 0.03890 0.11327
Sb2 0.00493 0.00535 -0.01566
Sb3 0.00522 -0.00625 -0.02228

O9 moved by -0.00310 -0.00251 -0.01446; energy -41501.236590
O1 -0.02288 0.02791 -0.01966
O2 -0.01287 -0.01178 0.01282
O3 -0.00364 -0.00165 -0.00808
O4 0.00080 0.00003 -0.00855
O5 -0.01109 -0.01288 0.01235
O6 0.00628 -0.00667 -0.00399
O7 -0.00125 -0.00036 -0.00698
O8 0.00262 -0.00007 -0.00715
O9 0.09778 0.05840 0.20702
O10 0.00751 -0.00437 -0.01855
O11 -0.00025 -0.01467 0.00384
O12 0.00417 0.00004 -0.01506
O13 -0.00360 0.00628 -0.00265
V1 -0.01558 0.00684 -0.06810
Mn1 0.01130 0.00614 0.01490
Mn2 0.00596 -0.00821 -0.02044
Mn3 -0.00121 -0.00347 0.01071
Sb1 -0.05074 -0.04385 -0.12349
Sb2 -0.00664 -0.00347 0.01701
Sb3 -0.00669 0.00583 0.02403

O10 moved by 0.01500 0.00007 0.00001; energy -41501.236729
O1 0.02979 -0.01079 -0.01678
O2 0.00306 0.00041 -0.00095
O3 0.05112 -0.00034 0.01368
O4 0.01143 0.00395 -0.00755
O5 0.00285 -0.00236 -0.00572
O6 0.00227 -0.00057 -0.00744
O7 -0.00393 0.00213 -0.00991
O8 -0.00225 -0.00368 -0.00324
O9 -0.00077 -0.00005 -0.00733
O10 -0.20847 0.02259 0.14946
O11 -0.00094 0.00360 -0.00666
O12 0.00241 -0.00202 -0.00431
O13 -0.00350 0.00087 -0.00688
V1 -0.00093 0.00533 0.01120
Mn1 0.00099 0.00111 0.00707
Mn2 0.00437 0.00146 0.00764
Mn3 0.01010 -0.00334 -0.00677
Sb1 0.04995 0.01088 -0.05002
Sb2 -0.00209 -0.00463 0.01643
Sb3 0.05455 -0.02454 -0.07194

O10 moved by -0.01500 -0.00007 -0.00001; energy -41501.236716
O1 -0.02730 0.01023 0.01603
O2 -0.00653 -0.00012 0.00001
O3 -0.05026 0.00028 -0.01261
O4 -0.00808 -0.00522 0.00563
O5 -0.00561 -0.00101 0.00693
O6 0.00057 0.00152 0.00753
O7 0.00399 -0.00323 0.01159
O8 0.00161 0.00553 0.00373
O9 -0.00030 0.00178 0.00771
O10 0.21136 -0.01816 -0.14994
O11 0.00214 -0.00245 0.00168
O12 -0.00328 0.00137 0.00393
O13 0.00159 -0.00087 0.00412
V1 0.00231 -0.00686 -0.01321
Mn1 -0.00101 -0.00181 -0.00689
Mn2 -0.00092 -0.00026 -0.00279
Mn3 -0.00919 0.00269 0.00661
Sb1 -0.05855 -0.01149 0.05638
Sb2 0.00053 0.00646 -0.01514
Sb3 -0.05309 0.02161 0.06868

O10 moved by 0.00074 0.01498 -0.00003; energy -41501.237324
O1 -0.00973 0.00350 0.01569
O2 -0.00156 0.00184 -0.00287
O3 0.00943 0.00345 0.00495
O4 0.00199 0.00026 -0.00855
O5 -0.00124 -0.00106 0.00043
O6 0.00277 0.00120 -0.00218
O7 -0.00069 -0.00076 -0.01066
O8 -0.00075 0.02705 0.01477
O9 -0.00076 -0.00040 0.00470
O10 0.01089 -0.13070 -0.02211
O11 0.00762 0.01331 -0.01563
O12 -0.00143 -0.00036 0.00170
O13 -0.00067 0.00031 -0.00062
V1 -0.00551 -0.00796 -0.00544
Mn1 0.00050 0.00132 0.00055
Mn2 0.00294 0.00154 0.00635
Mn3 -0.00468 -0.00044 -0.00278
Sb1 0.02302 0.04224 -0.01538
Sb2 0.00403 -0.00772 -0.00034
Sb3 -0.03618 0.05341 0.03742

O10 moved by -0.00074 -0.01498 0.00003; energy -41501.237330
O1 0.01260 -0.00474 -0.01702
O2 -0.00190 -0.00153 0.00189
O3 -0.00872 -0.00263 -0.00376
O4 0.00128 -0.00180 0.00693
O5 -0.00151 -0.00231 0.00073
O6 0.00005 -0.00025 0.00228
O7 0.00087 -0.00044 0.01218
O8 0.00043 -0.02540 -0.01485
O9 -0.00039 0.00211 -0.00438
O10 -0.00983 0.12884 0.02259
O11 -0.00669 -0.01234 0.01106
O12 0.00064 -0.00028 -0.00210
O13 -0.00127 -0.00032 -0.00220
V1 0.00702 0.00651 0.00357
Mn1 -0.00050 -0.00203 -0.00034
Mn2 0.00045 -0.00035 -0.00151
Mn3 0.00509 0.00043 0.00220
Sb1 -0.02736 -0.04007 0.01754
Sb2 -0.00579 0.00962 0.00167
Sb3 0.03549 -0.05301 -0.03647

O10 moved by 0.00310 0.00251 0.01446; energy -41501.236860
O1 -0.00706 0.00975 0.00084
O2 -0.00314 -0.00309 0.00260
O3 0.00300 0.00147 -0.01641
O4 -0.00166 -0.00286 0.00236
O5 -0.00908 -0.00111 0.01123
O6 -0.00156 0.00171 0.01224
O7 -0.00646 -0.00828 0.03603
O8 -0.00517 0.01171 0.01057
O9 -0.00806 0.00461 0.01864
O10 0.10252 -0.04493 -0.21175
O11 -0.00339 -0.00768 0.00707
O12 -0.00453 0.00214 0.00743
O13 0.00456 -0.00222 0.00991
V1 0.01015 -0.00881 -0.01607
Mn1 -0.00329 -0.00268 -0.01417
Mn2 -0.00148 0.00200 -0.01387
Mn3 0.00006 -0.00547 0.02175
Sb1 -0.01711 0.00281 0.04539
Sb2 0.00819 0.01135 -0.02558
Sb3 -0.05648 0.03958 0.11179

O10 moved by -0.00310 -0.00251 -0.01446; energy -41501.236843
O1 0.00995 -0.01089 -0.00247
O2 -0.00026 0.00340 -0.00361
O3 -0.00200 -0.00071 0.01783
O4 0.00502 0.00145 -0.00391
O5 0.00636 -0.00225 -0.01013
O6 0.00442 -0.00076 -0.01220
O7 0.00681 0.00750 -0.03564
O8 0.00473 -0.01024 -0.01022
O9 0.00673 -0.00277 -0.01788
O10 -0.10685 0.04852 0.21622
O11 0.00442 0.00866 -0.01200
O12 0.00369 -0.00280 -0.00776
O13 -0.00651 0.00228 -0.01273
V1 -0.00864 0.00729 0.01436
Mn1 0.00334 0.00201 0.01439
Mn2 0.00489 -0.00075 0.01874
Mn3 0.00128 0.00433 -0.02178
Sb1 0.01189 -0.00177 -0.04300
Sb2 -0.01004 -0.00968 0.02686
Sb3 0.06077 -0.04280 -0.11507

O11 moved by 0.01500 0.00007 0.00001; energy -41501.236755
O1 0.01233 0.01166 0.00408
O2 0.08897 -0.00569 -0.02657
O3 0.00971 -0.00309 0.00778
O4 0.00270 -0.00152 0.00100
O5 0.02310 -0.00383 -0.00880
O6 -0.00300 -0.00360 -0.00474
O7 0.00043 -0.00096 0.00075
O8 0.00040 0.00125 0.00172
O9 -0.00575 0.00434 0.00146
O10 -0.00168 0.00744 -0.00513
O11 -0.20563 0.04973 -0.03006
O12 -0.00013 0.00024 0.00182
O13 0.00152 -0.00151 0.00316
V1 0.01103 0.00874 0.00331
Mn1 -0.00050 -0.00202 0.00314
Mn2 0.01974 0.01736 0.02758
Mn3 0.00367 -0.00221 -0.00461
Sb1 0.05820 -0.08058 0.02779
Sb2 -0.00731 0.00494 -0.00286
Sb3 -0.00781 -0.00068 -0.00080

O11 moved by -0.01500 -0.00007 -0.00001; energy -41501.236726
O1 -0.00944 -0.01335 -0.00561
O2 -0.09355 0.00655 0.02644
O3 -0.00897 0.00394 -0.00665
O4 0.00046 -0.00002 -0.00248
O5 -0.02606 0.00048 0.01001
O6 0.00575 0.00447 0.00470
O7 -0.00014 -0.00015 0.00085
O8 -0.00082 0.00067 -0.00115
O9 0.00474 -0.00310 -0.00130
O10 0.00144 -0.00713 0.00489
O11 0.20930 -0.05164 0.02227
O12 -0.00066 -0.00090 -0.00217
O13 -0.00300 0.00180 -0.00518
V1 -0.01135 -0.01169 -0.00366
Mn1 0.00058 0.00125 -0.00294
Mn2 -0.01517 -0.01547 -0.02106
Mn3 -0.00240 0.00088 0.00446
Sb1 -0.06259 0.08623 -0.02761
Sb2 0.00535 -0.00298 0.00388
Sb3 0.00650 0.00016 0.00231

O11 moved by 0.00074 0.01498 -0.00003; energy -41501.236440
O1 0.01204 0.01721 0.00599
O2 -0.01419 -0.00293 0.00879
O3 -0.00052 0.00024 0.00001
O4 0.00220 0.00012 -0.00212
O5 0.01755 -0.00251 -0.01667
O6 0.00359 -0.00394 -0.00841
O7 0.00000 -0.00008 -0.00317
O8 -0.00030 0.00015 0.00046
O9 -0.00891 0.05365 0.00883
O10 0.00291 0.01334 -0.01199
O11 0.04600 -0.25199 0.01430
O12 -0.00053 -0.00104 -0.00118
O13 0.00101 -0.00575 -0.00150
V1 -0.00919 0.01471 0.01283
Mn1 -0.00296 -0.00369 0.00323
Mn2 0.02467 0.04133 0.02191
Mn3 0.00057 -0.00251 -0.00823
Sb1 -0.06617 0.12902 -0.03695
Sb2 -0.00323 0.00340 0.00480
Sb3 -0.00456 0.00128 0.00907

O11 moved by -0.00074 -0.01498 0.00003; energy -41501.236465
O1 -0.00928 -0.01880 -0.00754
O2 0.01083 0.00289 -0.00977
O3 0.00138 0.00046 0.00123
O4 0.00097 -0.00165 0.00056
O5 -0.02070 -0.00088 0.01816
O6 -0.00068 0.00498 0.00832
O7 0.00028 -0.00098 0.00463
O8 -0.00011 0.00174 -0.00008
O9 0.00754 -0.05127 -0.00773
O10 -0.00288 -0.01273 0.01113
O11 -0.03732 0.24417 -0.01717
O12 -0.00027 0.00035 0.00077
O13 -0.00289 0.00577 -0.00118
V1 0.00981 -0.01740 -0.01393
Mn1 0.00298 0.00299 -0.00313
Mn2 -0.02075 -0.04018 -0.01643
Mn3 0.00082 0.00111 0.00825
Sb1 0.05573 -0.11733 0.03462
Sb2 0.00146 -0.00160 -0.00347
Sb3 0.00307 -0.00164 -0.00721

O11 moved by 0.00310 0.00251 0.01446; energy -41501.236957
O1 0.01161 0.01150 -0.01180
O2 0.02138 0.00633 -0.02657
O3 0.01793 -0.00833 0.01249
O4 0.00289 -0.00275 0.00869
O5 0.00066 -0.00326 0.00141
O6 -0.01011 -0.00224 0.02911
O7 0.00094 -0.00230 0.00960
O8 -0.00237 0.00291 0.01449
O9 -0.00483 0.01074 -0.00416
O10 -0.00389 -0.00881 0.00954
O11 -0.06150 -0.01611 -0.16833
O12 -0.00232 0.00140 0.00940
O13 0.00562 -0.00299 0.00425
V1 -0.00027 0.00214 0.03590
Mn1 0.00008 0.00077 -0.00529
Mn2 0.02969 0.03316 0.09426
Mn3 -0.00666 -0.00784 -0.01481
Sb1 0.00389 -0.01694 0.05154
Sb2 -0.00250 0.00012 -0.02587
Sb3 -0.00024 0.00253 -0.02385

O11 moved by -0.00310 -0.00251 -0.01446; energy -41501.237065
O1 -0.00867 -0.01291 0.01061
O2 -0.02370 -0.00621 0.02480
O3 -0.01748 0.00934 -0.01151
O4 0.00032 0.00122 -0.01012
O5 -0.00307 -0.00008 -0.00048
O6 0.01260 0.00293 -0.02836
O7 -0.00068 0.00116 -0.00804
O8 0.00199 -0.00101 -0.01408
O9 0.00373 -0.00911 0.00433
O10 0.00371 0.00929 -0.00978
O11 0.05754 0.01416 0.15606
O12 0.00159 -0.00202 -0.00979
O13 -0.00687 0.00328 -0.00624
V1 0.00126 -0.00367 -0.03756
Mn1 -0.00006 -0.00159 0.00566
Mn2 -0.02224 -0.02905 -0.08255
Mn3 0.00812 0.00670 0.01479
Sb1 -0.00748 0.01879 -0.05011
Sb2 0.00052 0.00190 0.02696
Sb3 -0.00114 -0.00311 0.02540

O12 moved by 0.01500 0.00007 0.00001; energy -41501.236531
O1 0.00161 -0.00007 -0.00290
O2 -0.00275 -0.00013 -0.00009
O3 0.00309 0.00048 0.01265
O4 -0.00383 0.00892 0.00551
O5 -0.00051 -0.00175 0.00081
O6 -0.00049 -0.00011 -0.00464
O7 0.01142 -0.01005 0.00029
O8 0.04825 0.02268 -0.04024
O9 -0.00181 0.00008 -0.00420
O10 0.00278 -0.00100 -0.00487
O11 0.00076 0.00041 -0.00451
O12 -0.23421 -0.10002 0.09910
O13 0.02767 -0.00264 0.00515
V1 0.00137 -0.00100 0.00186
Mn1 0.03083 0.02666 -0.02400
Mn2 0.00111 -0.00040 0.00110
Mn3 -0.00950 -0.00150 -0.00038
Sb1 -0.00522 0.00078 0.00468
Sb2 0.07684 0.06694 -0.00809
Sb3 0.05257 -0.00827 -0.03723

O12 moved by -0.01500 -0.00007 -0.00001; energy -41501.236538
O1 0.00143 -0.00122 0.00150
O2 -0.00068 0.00042 -0.00091
O3 -0.00242 0.00027 -0.01157
O4 0.00702 -0.01039 -0.00704
O5 -0.00226 -0.00163 0.00040
O6 0.00333 0.00105 0.00477
O7 -0.01112 0.00928 0.00124
O8 -0.04968 -0.02142 0.04209
O9 0.00061 0.00166 0.00453
O10 -0.00291 0.00138 0.00443
O11 0.00022 0.00072 -0.00043
O12 0.23441 0.10148 -0.09991
O13 -0.02966 0.00242 -0.00835
V1 0.00010 -0.00049 -0.00375
Mn1 -0.02868 -0.02539 0.02232
Mn2 0.00229 0.00166 0.00377
Mn3 0.01102 0.00023 0.00037
Sb1 0.00164 0.00095 -0.00312
Sb2 -0.08038 -0.06974 0.00882
Sb3 -0.05430 0.00877 0.04083

O12 moved by 0.00074 0.01498 -0.00003; energy -41501.236412
O1 0.00153 0.00009 0.00078
O2 -0.00291 -0.00041 0.00147
O3 0.00471 -0.00036 0.00896
O4 0.01045 0.05484 0.00203
O5 -0.00017 -0.00066 -0.00108
O6 0.00243 0.02320 0.00689
O7 -0.00845 0.02378 0.00203
O8 0.02428 -0.00038 -0.02091
O9 -0.00071 -0.00024 -0.00026
O10 -0.00161 0.00017 0.00245
O11 0.00109 -0.00015 -0.00083
O12 -0.10772 -0.24425 -0.02859
O13 0.00307 0.00068 0.00589
V1 -0.00348 -0.00265 -0.00308
Mn1 0.02957 0.02331 -0.00963
Mn2 0.00345 -0.00069 -0.00432
Mn3 -0.00113 -0.00513 0.00067
Sb1 -0.00286 0.00053 -0.00338
Sb2 0.05887 0.08827 0.02191
Sb3 -0.01044 0.04007 0.01900

O12 moved by -0.00074 -0.01498 0.00003; energy -41501.236379
O1 0.00152 -0.00140 -0.00220
O2 -0.00057 0.00070 -0.00247
O3 -0.00396 0.00093 -0.00796
O4 -0.00719 -0.05628 -0.00276
O5 -0.00260 -0.00274 0.00227
O6 0.00051 -0.02267 -0.00737
O7 0.00841 -0.02465 -0.00050
O8 -0.02464 0.00290 0.02140
O9 -0.00048 0.00197 0.00064
O10 0.00149 0.00020 -0.00288
O11 -0.00007 0.00130 -0.00414
O12 0.11478 0.25206 0.02817
O13 -0.00518 -0.00038 -0.00872
V1 0.00501 0.00122 0.00135
Mn1 -0.02814 -0.02346 0.00889
Mn2 -0.00015 0.00185 0.00924
Mn3 0.00241 0.00370 -0.00069
Sb1 -0.00073 0.00123 0.00496
Sb2 -0.06839 -0.09701 -0.02228
Sb3 0.00797 -0.03947 -0.01495

O12 moved by 0.00310 0.00251 0.01446; energy -41501.236928
O1 0.00272 0.00203 0.01054
O2 -0.00607 -0.00262 0.00844
O3 0.01410 0.01085 0.04089
O4 -0.00072 0.01427 -0.00559
O5 -0.00308 -0.00273 0.00361
O6 0.00228 0.01583 0.00934
O7 -0.00047 0.00433 -0.01153
O8 -0.02741 -0.01394 0.00167
O9 0.00112 0.00107 0.01360
O10 -0.00369 0.00200 0.00735
O11 0.00260 -0.00062 0.00678
O12 0.03299 -0.09547 -0.18030
O13 0.00641 0.01016 0.00361
V1 -0.00277 0.00111 -0.01712
Mn1 -0.00948 -0.00267 0.01814
Mn2 0.00673 -0.00197 -0.01259
Mn3 -0.00090 0.00639 -0.00738
Sb1 -0.00862 -0.00519 -0.02981
Sb2 0.01766 0.02795 0.06134
Sb3 -0.02343 0.02923 0.07902

O12 moved by -0.00310 -0.00251 -0.01446; energy -41501.236968
O1 0.00033 -0.00325 -0.01194
O2 0.00252 0.00288 -0.00932
O3 -0.01287 -0.00991 -0.03851
O4 0.00398 -0.01526 0.00402
O5 0.00031 -0.00064 -0.00243
O6 0.00060 -0.01531 -0.00937
O7 0.00080 -0.00547 0.01289
O8 0.02686 0.01565 -0.00163
O9 -0.00228 0.00069 -0.01341
O10 0.00366 -0.00162 -0.00788
O11 -0.00154 0.00172 -0.01167
O12 -0.02950 0.09205 0.17319
O13 -0.00861 -0.01018 -0.00633
V1 0.00427 -0.00262 0.01524
Mn1 0.00937 0.00189 -0.01763
Mn2 -0.00337 0.00320 0.01742
Mn3 0.00222 -0.00769 0.00748
Sb1 0.00491 0.00685 0.03124
Sb2 -0.01999 -0.02715 -0.05960
Sb3 0.01831 -0.02582 -0.07176

O13 moved by 0.01500 0.00007 0.00001; energy -41501.236565
O1 0.00206 0.00025 0.00207
O2 -0.01289 -0.00566 -0.00547
O3 0.00340 0.00102 0.00727
O4 0.00523 -0.00219 0.00218
O5 -0.00019 -0.00267 -0.00389
O6 0.03508 -0.00166 -0.00921
O7 -0.00141 -0.00700 0.00461
O8 0.00144 0.00471 0.01439
O9 0.00378 -0.00146 0.00230
O10 -0.00262 0.00064 0.00600
O11 0.00265 0.00231 0.00301
O12 0.02840 0.00265 0.00131
O13 -0.23114 0.07205 -0.14993
V1 -0.00435 -0.00289 0.00872
Mn1 0.00975 -0.01865 0.00528
Mn2 0.04832 0.01163 0.04992
Mn3 0.00300 0.00039 -0.00462
Sb1 -0.00106 0.00860 -0.01224
Sb2 0.11648 -0.05626 0.09041
Sb3 -0.00593 -0.00579 -0.01210

O13 moved by -0.01500 -0.00007 -0.00001; energy -41501.236627
O1 0.00096 -0.00151 -0.00345
O2 0.00934 0.00602 0.00466
O3 -0.00257 -0.00022 -0.00596
O4 -0.00212 0.00071 -0.00376
O5 -0.00276 -0.00069 0.00524
O6 -0.03191 0.00198 0.00884
O7 0.00141 0.00585 -0.00319
O8 -0.00204 -0.00275 -0.01380
O9 -0.00502 0.00324 -0.00211
O10 0.00248 -0.00024 -0.00642
O11 -0.00184 -0.00135 -0.00832
O12 -0.02889 -0.00280 -0.00116
O13 0.22243 -0.06650 0.14140
V1 0.00610 0.00143 -0.01060
Mn1 -0.00996 0.01870 -0.00499
Mn2 -0.04593 -0.01127 -0.04693
Mn3 -0.00159 -0.00169 0.00465
Sb1 -0.00243 -0.00689 0.01364
Sb2 -0.11029 0.05273 -0.08154
Sb3 0.00460 0.00525 0.01379

O13 moved by 0.00074 0.01498 -0.00003; energy -41501.237013
O1 0.00077 0.00046 -0.00064
O2 -0.00214 -0.00291 0.00220
O3 0.00142 0.00095 0.00310
O4 0.00030 -0.00022 -0.00149
O5 0.00132 0.02430 0.00096
O6 -0.00051 0.00719 0.00500
O7 -0.00522 0.02643 -0.01364
O8 -0.00039 -0.00067 0.00964
O9 -0.00470 0.00215 -0.00559
O10 0.00070 0.00047 -0.00250
O11 -0.00115 -0.00503 -0.00427
O12 -0.00144 0.00044 0.01078
O13 0.05854 -0.17460 -0.01895
V1 -0.00068 -0.00607 -0.00480
Mn1 -0.01913 0.03112 0.00789
Mn2 0.02513 0.04201 0.04336
Mn3 0.00078 0.00111 0.00036
Sb1 -0.00071 0.00396 0.00235
Sb2 -0.05857 0.05827 -0.03290
Sb3 0.00565 -0.00936 -0.00086

O13 moved by -0.00074 -0.01498 0.00003; energy -41501.237033
O1 0.00225 -0.00176 -0.00082
O2 -0.00130 0.00326 -0.00300
O3 -0.00064 -0.00017 -0.00194
O4 0.00284 -0.00128 -0.00010
O5 -0.00396 -0.02785 -0.00016
O6 0.00335 -0.00630 -0.00481
O7 0.00558 -0.02788 0.01557
O8 -0.00007 0.00245 -0.00941
O9 0.00344 -0.00035 0.00590
O10 -0.00081 -0.00010 0.00205
O11 0.00190 0.00614 -0.00097
O12 0.00083 -0.00115 -0.01126
O13 -0.05955 0.17085 0.01577
V1 0.00207 0.00453 0.00295
Mn1 0.01720 -0.02831 -0.00724
Mn2 -0.02225 -0.04037 -0.03962
Mn3 0.00060 -0.00246 -0.00027
Sb1 -0.00284 -0.00224 -0.00078
Sb2 0.05844 -0.05604 0.03532
Sb3 -0.00709 0.00903 0.00280

O13 moved by 0.00310 0.00251 0.01446; energy -41501.235927
O1 0.00100 0.00203 0.00789
O2 -0.01742 0.00206 0.02589
O3 0.00663 0.00229 0.01673
O4 0.00558 -0.00291 0.00275
O5 0.00021 0.00234 -0.00163
O6 0.01739 0.00386 -0.02249
O7 0.00494 -0.00874 0.00640
O8 0.01212 0.00820 0.04223
O9 0.00055 -0.00127 0.00107
O10 -0.00575 0.00142 0.01286
O11 0.00429 -0.00051 0.00241
O12 0.01177 0.00714 0.00420
O13 -0.17686 -0.02077 -0.28315
V1 -0.00059 -0.00970 0.00423
Mn1 -0.00193 0.00445 0.02257
Mn2 0.05116 0.03888 0.12024
Mn3 0.00696 0.00297 -0.01421
Sb1 0.00699 0.01484 -0.03046
Sb2 0.08686 -0.03145 0.10721
Sb3 -0.01393 -0.01510 -0.02475

O13 moved by -0.00310 -0.00251 -0.01446; energy -41501.235934
O1 0.00201 -0.00329 -0.00930
O2 0.01455 -0.00189 -0.02752
O3 -0.00591 -0.00148 -0.01575
O4 -0.00247 0.00143 -0.00439
O5 -0.00336 -0.00571 0.00325
O6 -0.01489 -0.00292 0.02304
O7 -0.00483 0.00763 -0.00508
O8 -0.01227 -0.00621 -0.04081
O9 -0.00177 0.00314 -0.00062
O10 0.00566 -0.00095 -0.01342
O11 -0.00415 0.00130 -0.00817
O12 -0.01217 -0.00768 -0.00478
O13 0.17407 0.02983 0.28702
V1 0.00251 0.00851 -0.00677
Mn1 0.00181 -0.00527 -0.02272
Mn2 -0.05349 -0.04203 -0.12491
Mn3 -0.00552 -0.00421 0.01444
Sb1 -0.01058 -0.01368 0.03217
Sb2 -0.08177 0.02892 -0.10265
Sb3 0.01256 0.01457 0.02698

V1 moved by 0.01500 0.00007 0.00001; energy -41501.234609
O1 0.04505 0.00446 0.02381
O2 0.04354 -0.00196 -0.00601
O3 0.00346 -0.00292 -0.00251
O4 0.00221 0.00116 -0.00462
O5 0.26967 0.06165 -0.15497
O6 0.03519 0.01013 0.01072
O7 0.00437 0.00026 0.01313
O8 -0.00018 0.00198 0.00304
O9 0.04843 -0.02801 0.01193
O10 -0.00161 -0.00605 0.01090
O11 0.01298 -0.00897 -0.00434
O12 0.00027 -0.00463 -0.00329
O13 -0.00619 -0.00113 -0.00176
V1 -0.48885 -0.01573 0.12699
Mn1 0.03644 0.00802 -0.01258
Mn2 0.09635 -0.03151 0.03264
Mn3 -0.00523 -0.00354 -0.00451
Sb1 -0.07442 0.02155 -0.03115
Sb2 -0.02214 -0.00542 -0.00197
Sb3 0.00067 0.00068 -0.00546

V1 moved by -0.01500 -0.00007 -0.00001; energy -41501.234487
O1 -0.04226 -0.00629 -0.02577
O2 -0.04742 0.00300 0.00490
O3 -0.00261 0.00359 0.00367
O4 0.00091 -0.00271 0.00298
O5 -0.29445 -0.06996 0.17233
O6 -0.03228 -0.00889 -0.00955
O7 -0.00414 -0.00136 -0.01176
O8 -0.00021 -0.00009 -0.00273
O9 -0.04831 0.02684 -0.01087
O10 0.00153 0.00638 -0.01132
O11 -0.00961 0.01099 -0.00143
O12 -0.00104 0.00397 0.00281
O13 0.00426 0.00116 -0.00111
V1 0.51038 0.01893 -0.14587
Mn1 -0.03662 -0.00891 0.01331
Mn2 -0.09301 0.03404 -0.02753
Mn3 0.00644 0.00215 0.00467
Sb1 0.06988 -0.01895 0.03233
Sb2 0.02050 0.00724 0.00349
Sb3 -0.00195 -0.00111 0.00745

V1 moved by 0.00074 0.01498 -0.00003; energy -41501.235454
O1 0.00698 0.04155 0.01372
O2 -0.01492 0.03644 -0.01175
O3 0.00306 -0.00107 0.00944
O4 0.00127 0.00011 -0.00952
O5 0.05716 0.05217 -0.03210
O6 0.00214 0.02720 0.00279
O7 0.00114 0.00191 -0.00136
O8 -0.00059 0.00017 -0.00157
O9 -0.02187 0.03653 -0.00858
O10 0.00596 -0.00766 -0.00792
O11 0.01187 0.01582 -0.00482
O12 -0.00062 -0.00245 0.00199
O13 -0.00341 -0.00525 -0.00960
V1 -0.04183 -0.37638 -0.00929
Mn1 -0.00041 -0.00435 -0.01529
Mn2 -0.01187 0.03001 0.02400
Mn3 -0.00447 -0.00926 0.00616
Sb1 0.02017 0.15277 0.02724
Sb2 -0.00559 0.00719 0.02231
Sb3 -0.00420 0.00456 0.00413

V1 moved by -0.00074 -0.01498 0.00003; energy -41501.235470
O1 -0.00441 -0.04352 -0.01704
O2 0.00953 -0.03056 0.00908
O3 -0.00216 0.00172 -0.00803
O4 0.00190 -0.00168 0.00804
O5 -0.05982 -0.05488 0.03329
O6 0.00083 -0.02570 -0.00178
O7 -0.00082 -0.00297 0.00301
O8 0.00019 0.00174 0.00195
O9 0.02547 -0.04230 0.00962
O10 -0.00610 0.00804 0.00761
O11 -0.00949 -0.01422 -0.00083
O12 -0.00018 0.00179 -0.00241
O13 0.00140 0.00526 0.00660
V1 0.03876 0.37618 0.01204
Mn1 0.00076 0.00389 0.01532
Mn2 0.01516 -0.02910 -0.01848
Mn3 0.00581 0.00785 -0.00614
Sb1 -0.02348 -0.15099 -0.02840
Sb2 0.00387 -0.00565 -0.02093
Sb3 0.00277 -0.00489 -0.00251

V1 moved by 0.00310 0.00251 0.01446; energy -41501.235536
O1 0.04359 0.01769 0.10741
O2 -0.00216 -0.01774 0.04364
O3 -0.00498 -0.00384 -0.01367
O4 -0.00232 0.00245 -0.02486
O5 -0.09002 -0.01723 0.08671
O6 0.01308 0.00012 0.03187
O7 -0.00145 0.00157 -0.01778
O8 0.00354 -0.00081 -0.01367
O9 0.02769 -0.00113 0.06364
O10 0.01238 -0.00721 -0.01618
O11 0.00760 0.01352 0.03066
O12 0.00243 -0.00380 -0.01678
O13 0.00702 -0.00526 0.00157
V1 0.02732 -0.08196 -0.37088
Mn1 0.00238 -0.01554 0.01869
Mn2 0.01377 0.03160 -0.04859
Mn3 -0.00895 -0.00578 0.03723
Sb1 -0.03619 0.07200 -0.01065
Sb2 -0.01778 0.02297 0.06469
Sb3 0.00303 -0.00159 0.04695

V1 moved by -0.00310 -0.00251 -0.01446; energy -41501.235516
O1 -0.04419 -0.02383 -0.12054
O2 -0.00114 0.01790 -0.04477
O3 0.00579 0.00451 0.01482
O4 0.00557 -0.00397 0.02347
O5 0.08623 0.01325 -0.08706
O6 -0.00766 0.00314 -0.02660
O7 0.00176 -0.00267 0.01944
O8 -0.00398 0.00267 0.01416
O9 -0.02942 0.00315 -0.06369
O10 -0.01261 0.00780 0.01577
O11 -0.00702 -0.01315 -0.03574
O12 -0.00322 0.00322 0.01644
O13 -0.00877 0.00533 -0.00407
V1 -0.02418 0.08539 0.37727
Mn1 -0.00198 0.01478 -0.01880
Mn2 -0.01007 -0.03054 0.05326
Mn3 0.01052 0.00455 -0.03777
Sb1 0.03310 -0.07186 0.01296
Sb2 0.01574 -0.02074 -0.06318
Sb3 -0.00449 0.00110 -0.04535

Mn1 moved by 0.01500 0.00007 0.00001; energy -41501.237217
O1 0.00003 0.00260 0.00233
O2 -0.00508 -0.00228 0.00258
O3 0.00301 0.00076 0.00669
O4 -0.00673 0.00006 0.00525
O5 0.00762 0.01054 -0.02056
O6 0.00556 -0.00562 -0.00267
O7 0.01816 0.01849 0.02000
O8 -0.00980 -0.00091 0.00087
O9 -0.00565 0.00224 -0.01077
O10 0.00094 0.00065 -0.00397
O11 -0.00002 -0.00239 -0.00176
O12 0.02818 0.02609 -0.02025
O13 0.00896 -0.01884 -0.00222
V1 0.03738 -0.00311 -0.00630
Mn1 -0.14350 -0.03273 0.03560
Mn2 -0.01637 0.00160 0.00006
Mn3 -0.00357 0.00140 -0.00068
Sb1 0.00043 0.00203 0.00117
Sb2 0.04894 0.00916 0.00061
Sb3 0.03154 -0.00975 -0.00597

Mn1 moved by -0.01500 -0.00007 -0.00001; energy -41501.237215
O1 0.00300 -0.00388 -0.00372
O2 0.00158 0.00255 -0.00353
O3 -0.00222 0.00003 -0.00549
O4 0.00987 -0.00160 -0.00678
O5 -0.00936 -0.01308 0.01993
O6 -0.00312 0.00723 0.00256
O7 -0.01641 -0.01833 -0.01695
O8 0.00940 0.00282 -0.00047
O9 0.00436 -0.00053 0.01110
O10 -0.00108 -0.00025 0.00355
O11 0.00104 0.00353 -0.00316
O12 -0.03131 -0.02891 0.02162
O13 -0.01075 0.01817 -0.00061
V1 -0.03576 0.00175 0.00415
Mn1 0.14392 0.03185 -0.03724
Mn2 0.01974 -0.00032 0.00495
Mn3 0.00497 -0.00271 0.00069
Sb1 -0.00408 -0.00033 0.00029
Sb2 -0.05080 -0.00726 0.00082
Sb3 -0.03296 0.00929 0.00832

Mn1 moved by 0.00074 0.01498 -0.00003; energy -41501.237200
O1 0.00018 0.00267 0.00145
O2 0.00033 -0.00285 -0.00130
O3 0.00201 0.00270 0.00464
O4 0.00264 -0.00333 -0.00861
O5 0.00678 0.00645 -0.01315
O6 -0.00278 0.00341 -0.00458
O7 0.01802 0.01613 0.01559
O8 -0.00228 -0.00355 0.00794
O9 -0.00525 0.00425 -0.00673
O10 0.00142 0.00181 -0.00338
O11 -0.00113 -0.00283 -0.00027
O12 0.02625 0.02280 -0.01260
O13 -0.01831 0.02784 0.00205
V1 0.01101 -0.00549 -0.01793
Mn1 -0.03914 -0.14325 0.02829
Mn2 0.01101 0.03982 0.01034
Mn3 0.00263 0.00571 0.00013
Sb1 -0.00223 0.00002 0.00269
Sb2 -0.01520 0.05441 0.00028
Sb3 0.00404 -0.02670 -0.00484

Mn1 moved by -0.00074 -0.01498 0.00003; energy -41501.237195
O1 0.00286 -0.00394 -0.00286
O2 -0.00388 0.00312 0.00041
O3 -0.00120 -0.00191 -0.00340
O4 0.00060 0.00194 0.00708
O5 -0.00906 -0.00993 0.01380
O6 0.00469 -0.00112 0.00421
O7 -0.01687 -0.01694 -0.01340
O8 0.00179 0.00540 -0.00762
O9 0.00405 -0.00264 0.00701
O10 -0.00155 -0.00143 0.00296
O11 0.00217 0.00399 -0.00463
O12 -0.02853 -0.02411 0.01304
O13 0.01838 -0.03161 -0.00534
V1 -0.00961 0.00383 0.01614
Mn1 0.03823 0.14581 -0.02767
Mn2 -0.00756 -0.03871 -0.00638
Mn3 -0.00124 -0.00704 -0.00006
Sb1 -0.00137 0.00177 -0.00122
Sb2 0.01356 -0.05276 0.00140
Sb3 -0.00546 0.02631 0.00653

Mn1 moved by 0.00310 0.00251 0.01446; energy -41501.237548
O1 0.00007 -0.00106 -0.01731
O2 -0.00308 0.00157 -0.00452
O3 -0.00255 0.00010 -0.01176
O4 0.00130 -0.00602 -0.00784
O5 -0.01610 -0.01097 0.02616
O6 0.00093 -0.00098 0.02357
O7 0.02796 0.01267 0.03413
O8 -0.00208 0.00005 -0.00473
O9 -0.00762 -0.00591 -0.01548
O10 0.00711 0.00063 -0.01720
O11 0.00306 0.00234 -0.00857
O12 -0.01222 0.00127 0.01741
O13 0.00282 0.00842 0.01949
V1 -0.00286 -0.01599 0.01911
Mn1 -0.00177 -0.00706 -0.10208
Mn2 -0.00123 0.00877 0.00330
Mn3 -0.00087 0.00086 0.01663
Sb1 -0.00113 0.00773 0.03728
Sb2 0.00410 0.01416 -0.04294
Sb3 0.00417 -0.01057 0.03538

Mn1 moved by -0.00310 -0.00251 -0.01446; energy -41501.237557
O1 0.00298 -0.00025 0.01592
O2 -0.00040 -0.00125 0.00353
O3 0.00342 0.00071 0.01302
O4 0.00197 0.00447 0.00651
O5 0.01464 0.00830 -0.02580
O6 0.00185 0.00208 -0.02352
O7 -0.02518 -0.01212 -0.03087
O8 0.00157 0.00187 0.00523
O9 0.00645 0.00755 0.01564
O10 -0.00727 -0.00023 0.01682
O11 -0.00203 -0.00118 0.00364
O12 0.01146 -0.00187 -0.01805
O13 -0.00482 -0.00828 -0.02215
V1 0.00405 0.01477 -0.02087
Mn1 -0.00192 0.00369 0.10151
Mn2 0.00473 -0.00786 0.00179
Mn3 0.00226 -0.00212 -0.01662
Sb1 -0.00259 -0.00613 -0.03595
Sb2 -0.00577 -0.01211 0.04389
Sb3 -0.00540 0.00998 -0.03364

Mn2 moved by 0.01500 0.00007 0.00001; energy -41501.235863
O1 -0.00677 -0.00485 0.00225
O2 0.08061 0.01002 -0.05239
O3 -0.00159 0.00096 0.01166
O4 0.00091 -0.00256 0.00540
O5 -0.00919 -0.01238 0.00943
O6 0.02127 0.01696 -0.00701
O7 -0.00371 0.00154 -0.00179
O8 -0.00266 0.00003 -0.00623
O9 -0.01346 0.01445 -0.00394
O10 0.00257 0.00131 -0.00424
O11 0.01713 0.02217 0.01597
O12 -0.00096 0.00149 0.00480
O13 0.04678 0.02230 0.04045
V1 0.09552 -0.01942 -0.00578
Mn1 -0.01807 0.00999 -0.00087
Mn2 -0.32655 -0.04310 -0.02659
Mn3 0.00324 -0.00117 0.00203
Sb1 0.07076 -0.00795 0.01584
Sb2 0.04488 -0.01463 0.00272
Sb3 -0.00073 0.00483 -0.00171

Mn2 moved by -0.01500 -0.00007 -0.00001; energy -41501.235837
O1 0.00967 0.00347 -0.00359
O2 -0.07671 -0.00876 0.04618
O3 0.00231 -0.00015 -0.01029
O4 0.00229 0.00101 -0.00694
O5 0.00682 0.00855 -0.00846
O6 -0.02108 -0.01773 0.00878
O7 0.00399 -0.00266 0.00333
O8 0.00231 0.00191 0.00678
O9 0.01181 -0.01209 0.00417
O10 -0.00273 -0.00091 0.00390
O11 -0.01771 -0.02208 -0.02306
O12 0.00026 -0.00218 -0.00525
O13 -0.04738 -0.02110 -0.04082
V1 -0.09375 0.01670 0.00358
Mn1 0.01814 -0.01076 0.00106
Mn2 0.32504 0.04551 0.03588
Mn3 -0.00178 -0.00013 -0.00209
Sb1 -0.07366 0.01013 -0.01561
Sb2 -0.04703 0.01661 -0.00090
Sb3 -0.00082 -0.00535 0.00335

Mn2 moved by 0.00074 0.01498 -0.00003; energy -41501.237113
O1 0.00492 -0.00774 -0.00223
O2 0.01396 0.01677 -0.00882
O3 -0.00292 0.00025 -0.00137
O4 0.00160 -0.00161 0.00348
O5 0.01370 0.01523 -0.01545
O6 0.00131 0.02366 0.00868
O7 -0.00140 0.00156 0.00253
O8 -0.00195 -0.00062 -0.00685
O9 0.01231 -0.01101 0.00844
O10 0.00089 0.00117 0.00077
O11 0.01708 0.04166 0.01966
O12 -0.00141 -0.00142 -0.00218
O13 0.01283 0.04164 0.03345
V1 -0.02738 0.02985 0.03261
Mn1 -0.00014 0.03937 0.00211
Mn2 -0.05694 -0.15530 -0.04633
Mn3 -0.00005 -0.00099 0.00209
Sb1 -0.01019 -0.01394 -0.02619
Sb2 0.02146 -0.02374 -0.00646
Sb3 0.00230 0.00521 0.00208

Mn2 moved by -0.00074 -0.01498 0.00003; energy -41501.237079
O1 -0.00188 0.00641 0.00100
O2 -0.01843 -0.01729 0.00879
O3 0.00371 0.00057 0.00256
O4 0.00156 0.00006 -0.00497
O5 -0.01537 -0.02133 0.01715
O6 0.00062 -0.02344 -0.00822
O7 0.00162 -0.00269 -0.00103
O8 0.00156 0.00252 0.00731
O9 -0.01425 0.01438 -0.00812
O10 -0.00107 -0.00073 -0.00108
O11 -0.01692 -0.04043 -0.02551
O12 0.00069 0.00082 0.00177
O13 -0.01407 -0.04172 -0.03491
V1 0.02917 -0.03076 -0.03480
Mn1 0.00009 -0.04007 -0.00110
Mn2 0.06191 0.15907 0.04869
Mn3 0.00147 -0.00026 -0.00213
Sb1 0.00648 0.01495 0.02744
Sb2 -0.02325 0.02568 0.00753
Sb3 -0.00367 -0.00574 -0.00037

Mn2 moved by 0.00310 0.00251 0.01446; energy -41501.235410
O1 0.00165 -0.00305 -0.00128
O2 -0.05132 0.00195 0.05179
O3 -0.00830 0.00029 -0.01583
O4 -0.00024 0.00071 -0.00928
O5 -0.02378 -0.00281 0.03352
O6 -0.01045 0.01119 0.04565
O7 -0.00311 0.00633 -0.01169
O8 0.00040 -0.00263 -0.01984
O9 0.00176 0.01323 0.02108
O10 0.00567 0.00406 -0.01884
O11 0.02781 0.02764 0.08186
O12 -0.00191 -0.00668 -0.01317
O13 0.06031 0.05165 0.12359
V1 0.04369 0.01981 -0.05657
Mn1 -0.00610 0.01673 -0.00003
Mn2 -0.10353 -0.08053 -0.36655
Mn3 0.00108 0.00024 0.01966
Sb1 0.03299 -0.04130 0.04971
Sb2 0.03172 -0.02004 0.04561
Sb3 0.00165 0.00322 0.04062

Mn2 moved by -0.00310 -0.00251 -0.01446; energy -41501.235347
O1 0.00139 0.00181 -0.00019
O2 0.04952 -0.00126 -0.05321
O3 0.00903 0.00049 0.01688
O4 0.00340 -0.00224 0.00780
O5 0.02073 -0.00019 -0.03219
O6 0.01241 -0.01057 -0.04475
O7 0.00326 -0.00737 0.01317
O8 -0.00083 0.00453 0.02023
O9 -0.00273 -0.01188 -0.02062
O10 -0.00576 -0.00373 0.01847
O11 -0.03149 -0.02989 -0.09418
O12 0.00117 0.00598 0.01272
O13 -0.05589 -0.04687 -0.11603
V1 -0.04241 -0.02104 0.05494
Mn1 0.00592 -0.01698 0.00012
Mn2 0.10532 0.07962 0.36776
Mn3 0.00025 -0.00156 -0.01962
Sb1 -0.03771 0.04338 -0.04845
Sb2 -0.03266 0.02142 -0.04403
Sb3 -0.00292 -0.00365 -0.03880

Mn3 moved by 0.01500 0.00007 0.00001; energy -41501.237291
O1 0.02353 0.01119 -0.02240
O2 -0.00401 -0.00134 0.00329
O3 0.00846 -0.01294 -0.00017
O4 0.02022 0.01897 0.01761
O5 -0.00346 -0.00195 0.00376
O6 0.00244 0.00162 -0.00265
O7 -0.00848 0.00055 0.00723
O8 0.03804 0.03486 -0.02273
O9 0.00331 -0.00129 0.00169
O10 0.00977 -0.00548 -0.00189
O11 0.00359 0.00026 -0.01075
O12 -0.01066 -0.00163 0.00061
O13 0.00135 0.00000 0.00462
V1 -0.00509 -0.00567 -0.00898
Mn1 -0.00426 0.00182 -0.00098
Mn2 0.00421 -0.00028 0.00248
Mn3 -0.13460 -0.04786 0.03975
Sb1 -0.03099 0.00962 -0.00043
Sb2 0.03382 -0.00946 -0.00924
Sb3 0.05280 0.00904 -0.00081

Mn3 moved by -0.01500 -0.00007 -0.00001; energy -41501.237278
O1 -0.02068 -0.01291 0.02219
O2 0.00050 0.00159 -0.00424
O3 -0.00773 0.01425 0.00143
O4 -0.01868 -0.02191 -0.02084
O5 0.00070 -0.00142 -0.00258
O6 0.00040 -0.00066 0.00277
O7 0.00877 -0.00162 -0.00573
O8 -0.03561 -0.03049 0.02116
O9 -0.00448 0.00301 -0.00135
O10 -0.00954 0.00525 0.00167
O11 -0.00247 0.00087 0.00586
O12 0.00985 0.00093 -0.00106
O13 -0.00323 0.00001 -0.00736
V1 0.00656 0.00415 0.00701
Mn1 0.00428 -0.00253 0.00116
Mn2 -0.00081 0.00149 0.00235
Mn3 0.13446 0.04611 -0.03641
Sb1 0.02731 -0.00782 0.00168
Sb2 -0.03555 0.01127 0.00988
Sb3 -0.05406 -0.00956 0.00242

Mn3 moved by 0.00074 0.01498 -0.00003; energy -41501.237183
O1 0.01384 0.00966 -0.01531
O2 -0.00065 0.00029 -0.00396
O3 -0.01242 0.01972 0.00444
O4 0.02131 0.01755 0.01439
O5 -0.00263 -0.00081 0.00131
O6 0.00339 0.00260 -0.00261
O7 0.00139 -0.00303 -0.00711
O8 0.03280 0.02534 -0.01507
O9 0.00001 -0.00067 0.00333
O10 -0.00214 -0.00107 -0.00447
O11 -0.00086 -0.00114 -0.00976
O12 -0.00170 -0.00474 0.00809
O13 0.00019 0.00174 0.00212
V1 -0.00235 -0.00947 -0.00476
Mn1 0.00182 0.00604 0.00001
Mn2 0.00130 0.00022 0.00350
Mn3 -0.05209 -0.14552 0.03444
Sb1 0.01242 0.05596 -0.00393
Sb2 0.00414 -0.02657 -0.00478
Sb3 -0.01777 0.05393 0.00011

Mn3 moved by -0.00074 -0.01498 0.00003; energy -41501.237212
O1 -0.01105 -0.01085 0.01450
O2 -0.00283 -0.00002 0.00294
O3 0.01174 -0.01580 -0.00265
O4 -0.01912 -0.01940 -0.01669
O5 -0.00013 -0.00254 -0.00013
O6 -0.00055 -0.00163 0.00270
O7 -0.00118 0.00178 0.00860
O8 -0.03153 -0.02284 0.01455
O9 -0.00116 0.00237 -0.00298
O10 0.00292 0.00003 0.00457
O11 0.00188 0.00235 0.00481
O12 0.00100 0.00411 -0.00847
O13 -0.00211 -0.00173 -0.00492
V1 0.00381 0.00788 0.00276
Mn1 -0.00181 -0.00672 0.00013
Mn2 0.00210 0.00099 0.00136
Mn3 0.05375 0.14211 -0.03506
Sb1 -0.01613 -0.05415 0.00659
Sb2 -0.00591 0.02833 0.00618
Sb3 0.01630 -0.05426 0.00121

Mn3 moved by 0.00310 0.00251 0.01446; energy -41501.237455
O1 -0.02169 -0.01124 0.03282
O2 0.00222 0.00192 -0.00570
O3 0.00562 0.00922 0.02186
O4 0.03024 0.01303 0.03233
O5 0.00663 -0.00101 -0.01089
O6 0.00374 -0.00171 -0.01618
O7 -0.00010 -0.00617 -0.00642
O8 -0.01350 0.00244 0.01710
O9 -0.00373 0.00116 -0.00905
O10 -0.00503 -0.00305 0.02223
O11 -0.00345 -0.00765 -0.01789
O12 -0.00296 -0.00069 -0.00620
O13 -0.00479 0.00080 -0.01307
V1 -0.00552 0.00301 0.03436
Mn1 -0.00121 0.00127 0.01661
Mn2 0.00412 0.00236 0.02153
Mn3 0.00420 -0.00078 -0.11683
Sb1 -0.00370 -0.00687 0.00739
Sb2 0.00450 -0.00980 0.03633
Sb3 0.00440 0.01376 -0.04031

Mn3 moved by -0.00310 -0.00251 -0.01446; energy -41501.237447
O1 0.02333 0.00900 -0.03233
O2 -0.00564 -0.00169 0.00475
O3 -0.00480 -0.00839 -0.02074
O4 -0.02967 -0.01626 -0.03559
O5 -0.00936 -0.00236 0.01206
O6 -0.00089 0.00266 0.01629
O7 0.00027 0.00508 0.00771
O8 0.01290 -0.00073 -0.01640
O9 0.00257 0.00056 0.00939
O10 0.00489 0.00333 -0.02258
O11 0.00446 0.00858 0.01288
O12 0.00228 -0.00003 0.00565
O13 0.00284 -0.00078 0.01030
V1 0.00677 -0.00461 -0.03599
Mn1 0.00123 -0.00202 -0.01643
Mn2 -0.00068 -0.00111 -0.01661
Mn3 0.00192 0.00270 0.11653
Sb1 -0.00012 0.00879 -0.00631
Sb2 -0.00643 0.01174 -0.03502
Sb3 -0.00590 -0.01445 0.04245

Sb1 moved by 0.01500 0.00007 0.00001; energy -41501.235235
O1 0.06885 -0.07881 0.01726
O2 0.08685 0.03664 -0.05164
O3 0.03257 0.02303 0.03891
O4 -0.00473 0.00131 -0.00390
O5 0.00200 -0.00812 0.00584
O6 0.00600 0.00068 0.00039
O7 -0.00105 -0.00466 0.01526
O8 -0.00283 0.00657 0.00819
O9 0.05307 0.00718 0.03631
O10 0.05670 0.02400 -0.03310
O11 0.06112 -0.06438 0.00182
O12 -0.00383 -0.00125 -0.00638
O13 -0.00015 0.00111 0.00752
V1 -0.07124 0.02517 -0.02561
Mn1 0.00226 -0.00090 0.00053
Mn2 0.07391 -0.01163 0.02599
Mn3 -0.02856 0.01534 0.00163
Sb1 -0.40620 0.04568 -0.02470
Sb2 0.00457 0.00591 -0.00877
Sb3 0.07069 -0.02284 -0.00556

Sb1 moved by -0.01500 -0.00007 -0.00001; energy -41501.235285
O1 -0.06545 0.07982 -0.01894
O2 -0.09719 -0.04128 0.05653
O3 -0.03243 -0.02337 -0.03981
O4 0.00796 -0.00278 0.00237
O5 -0.00486 0.00466 -0.00468
O6 -0.00334 0.00024 -0.00025
O7 0.00128 0.00357 -0.01371
O8 0.00233 -0.00465 -0.00764
O9 -0.05407 -0.00471 -0.03459
O10 -0.05165 -0.02140 0.02808
O11 -0.05952 0.06237 -0.00597
O12 0.00300 0.00057 0.00597
O13 -0.00155 -0.00102 -0.01014
V1 0.07314 -0.02704 0.02365
Mn1 -0.00228 0.00019 -0.00033
Mn2 -0.07052 0.01229 -0.02017
Mn3 0.02981 -0.01664 -0.00157
Sb1 0.40340 -0.03913 0.02507
Sb2 -0.00629 -0.00406 0.00986
Sb3 -0.07179 0.02238 0.00627

Sb1 moved by 0.00074 0.01498 -0.00003; energy -41501.233417
O1 -0.09828 0.18985 -0.04404
O2 0.05576 0.04916 -0.04134
O3 0.01002 0.05210 0.04054
O4 0.00165 0.00188 0.00516
O5 0.00723 -0.01259 -0.00762
O6 -0.00633 -0.00703 0.00312
O7 0.00041 -0.00379 0.00881
O8 -0.00049 0.00207 0.00182
O9 0.01940 0.04594 0.03422
O10 0.01396 0.04200 -0.00908
O11 -0.07724 0.11952 -0.02306
O12 -0.00066 -0.00075 -0.00663
O13 0.00681 0.00283 0.01176
V1 0.01662 0.15176 0.04303
Mn1 0.00128 -0.00132 0.00713
Mn2 -0.00368 -0.01390 -0.03595
Mn3 0.00775 0.05483 -0.01987
Sb1 0.02617 -0.65446 0.04650
Sb2 -0.00456 0.01207 -0.00830
Sb3 0.02416 -0.03017 -0.00619

Sb1 moved by -0.00074 -0.01498 0.00003; energy -41501.233431
O1 0.09287 -0.17367 0.04017
O2 -0.06218 -0.04966 0.04268
O3 -0.01019 -0.05149 -0.04108
O4 0.00165 -0.00330 -0.00663
O5 -0.01001 0.00913 0.00873
O6 0.00904 0.00790 -0.00300
O7 -0.00014 0.00274 -0.00737
O8 -0.00006 -0.00031 -0.00142
O9 -0.01963 -0.04356 -0.03173
O10 -0.01349 -0.04147 0.00816
O11 0.08478 -0.12887 0.02200
O12 -0.00016 0.00005 0.00617
O13 -0.00873 -0.00274 -0.01450
V1 -0.01535 -0.15262 -0.04289
Mn1 -0.00130 0.00059 -0.00694
Mn2 0.00712 0.01532 0.04095
Mn3 -0.00630 -0.05595 0.01878
Sb1 -0.02525 0.64849 -0.04971
Sb2 0.00282 -0.01025 0.00952
Sb3 -0.02553 0.02971 0.00809

Sb1 moved by 0.00310 0.00251 0.01446; energy -41501.234274
O1 0.01501 -0.00039 0.06759
O2 -0.03973 -0.02433 0.04986
O3 0.05076 0.05136 0.11229
O4 -0.00244 0.01035 -0.02541
O5 0.01026 -0.00605 -0.00966
O6 0.00823 -0.00067 -0.02620
O7 -0.00417 0.00248 -0.02073
O8 0.00015 -0.00896 -0.02463
O9 0.06232 0.03707 0.12310
O10 -0.03755 -0.00128 0.04946
O11 0.02566 -0.02707 0.04549
O12 0.00271 -0.00484 -0.03314
O13 -0.01192 0.00282 -0.02634
V1 -0.04172 0.05860 -0.00902
Mn1 0.00108 0.00132 0.03750
Mn2 0.03080 -0.03107 0.05105
Mn3 -0.00485 0.00662 0.00511
Sb1 -0.10202 -0.05238 -0.52560
Sb2 0.00474 0.00146 0.07114
Sb3 0.03268 -0.01504 0.08814

Sb1 moved by -0.00310 -0.00251 -0.01446; energy -41501.234252
O1 -0.01114 -0.00251 -0.06877
O2 0.03551 0.02416 -0.05112
O3 -0.05724 -0.05682 -0.12290
O4 0.00580 -0.01197 0.02399
O5 -0.01316 0.00254 0.01107
O6 -0.00544 0.00175 0.02640
O7 0.00442 -0.00359 0.02223
O8 -0.00074 0.01083 0.02505
O9 -0.05759 -0.02847 -0.11069
O10 0.03884 0.00235 -0.05050
O11 -0.02503 0.02826 -0.05112
O12 -0.00346 0.00419 0.03265
O13 0.01016 -0.00268 0.02380
V1 0.04309 -0.05910 0.00672
Mn1 -0.00103 -0.00201 -0.03741
Mn2 -0.02659 0.03164 -0.04615
Mn3 0.00640 -0.00812 -0.00496
Sb1 0.09847 0.05460 0.52859
Sb2 -0.00662 0.00036 -0.07006
Sb3 -0.03465 0.01463 -0.08683

Sb2 moved by 0.01500 0.00007 0.00001; energy -41501.234779
O1 0.00005 -0.00097 -0.00235
O2 0.00876 0.00006 -0.00857
O3 -0.00620 0.00738 -0.01417
O4 0.07472 -0.02461 0.03558
O5 0.00770 -0.00113 -0.01066
O6 0.05223 -0.02379 -0.03387
O7 0.07685 0.03869 0.00015
O8 0.05165 -0.00847 -0.03181
O9 -0.00083 0.00148 0.00615
O10 -0.00144 0.00518 0.00871
O11 -0.00589 -0.00150 -0.00244
O12 0.07921 0.06203 -0.00759
O13 0.10832 -0.06116 0.06917
V1 -0.02046 -0.00435 -0.01303
Mn1 0.04996 -0.01702 -0.00271
Mn2 0.04732 0.02067 0.02213
Mn3 0.03532 0.00251 -0.00203
Sb1 0.00367 -0.00311 0.00621
Sb2 -0.46707 0.02081 -0.03583
Sb3 -0.09391 -0.01270 0.01696

Sb2 moved by -0.01500 -0.00007 -0.00001; energy -41501.234780
O1 0.00298 -0.00029 0.00096
O2 -0.01213 0.00026 0.00764
O3 0.00703 -0.00665 0.01536
O4 -0.06951 0.02086 -0.03415
O5 -0.01060 -0.00220 0.01209
O6 -0.04742 0.02293 0.03048
O7 -0.07866 -0.04351 0.00233
O8 -0.05236 0.01096 0.03338
O9 -0.00038 0.00030 -0.00576
O10 0.00127 -0.00473 -0.00912
O11 0.00672 0.00253 -0.00266
O12 -0.07809 -0.05834 0.00756
O13 -0.11855 0.06656 -0.07917
V1 0.02219 0.00297 0.01102
Mn1 -0.05001 0.01623 0.00267
Mn2 -0.04423 -0.01940 -0.01792
Mn3 -0.03392 -0.00385 0.00264
Sb1 -0.00726 0.00471 -0.00468
Sb2 0.47051 -0.02143 0.04249
Sb3 0.09240 0.01212 -0.01515

Sb2 moved by 0.00074 0.01498 -0.00003; energy -41501.234457
O1 0.00240 -0.00236 -0.00030
O2 -0.00677 0.00272 0.00152
O3 -0.00473 -0.00986 -0.01173
O4 -0.02159 0.04197 -0.02849
O5 0.00200 -0.00537 -0.01078
O6 -0.01048 0.04628 0.02201
O7 0.05482 0.06099 -0.01191
O8 -0.00548 0.04104 0.02494
O9 -0.00048 -0.00210 0.00562
O10 -0.00567 -0.00788 0.01380
O11 0.00407 0.00272 -0.00464
O12 0.07543 0.09741 -0.00151
O13 -0.05081 0.05662 -0.02815
V1 -0.00652 0.00594 0.02103
Mn1 0.01040 0.05201 0.00265
Mn2 -0.01155 -0.02237 -0.01062
Mn3 -0.00780 -0.02742 -0.00448
Sb1 0.00338 0.01151 -0.00150
Sb2 -0.00181 -0.51368 0.01513
Sb3 -0.01884 0.17181 0.00743

Sb2 moved by -0.00074 -0.01498 0.00003; energy -41501.234444
O1 0.00065 0.00108 -0.00104
O2 0.00341 -0.00242 -0.00254
O3 0.00553 0.01056 0.01288
O4 0.02642 -0.04436 0.02895
O5 -0.00484 0.00192 0.01231
O6 0.01406 -0.04531 -0.02279
O7 -0.06086 -0.07014 0.01601
O8 0.00441 -0.03866 -0.02302
O9 -0.00073 0.00391 -0.00516
O10 0.00554 0.00836 -0.01424
O11 -0.00321 -0.00166 -0.00041
O12 -0.06818 -0.08698 0.00232
O13 0.04756 -0.05680 0.02466
V1 0.00831 -0.00717 -0.02320
Mn1 -0.01043 -0.05271 -0.00262
Mn2 0.01490 0.02356 0.01557
Mn3 0.00920 0.02615 0.00449
Sb1 -0.00704 -0.00996 0.00300
Sb2 -0.00225 0.51287 -0.02229
Sb3 0.01754 -0.17224 -0.00287

Sb2 moved by 0.00310 0.00251 0.01446; energy -41501.234382
O1 0.00143 -0.00814 -0.03560
O2 0.00555 0.00709 -0.02218
O3 -0.01245 -0.00241 -0.03183
O4 0.05778 -0.02239 0.07347
O5 0.00656 -0.00888 -0.01455
O6 -0.03459 0.02837 0.08904
O7 0.02045 -0.00895 0.05208
O8 -0.03022 0.02674 0.08709
O9 -0.00166 0.00250 -0.01427
O10 0.01394 -0.00187 -0.02518
O11 -0.00341 0.00457 -0.02932
O12 0.01908 0.04915 0.05616
O13 0.09316 -0.03810 0.10102
V1 -0.00726 0.02062 0.06101
Mn1 0.01155 0.00440 -0.04318
Mn2 0.01004 -0.00593 0.04985
Mn3 -0.00300 -0.00929 0.03734
Sb1 -0.00878 -0.00620 0.07536
Sb2 -0.13092 -0.06320 -0.50307
Sb3 -0.00726 0.03193 0.03677

Sb2 moved by -0.00310 -0.00251 -0.01446; energy -41501.234373
O1 0.00153 0.00703 0.03415
O2 -0.00884 -0.00677 0.02122
O3 0.01328 0.00299 0.03314
O4 -0.05094 0.01737 -0.07129
O5 -0.00925 0.00569 0.01595
O6 0.04215 -0.03029 -0.09400
O7 -0.01965 0.00872 -0.05086
O8 0.02616 -0.02102 -0.08028
O9 0.00037 -0.00078 0.01452
O10 -0.01415 0.00242 0.02500
O11 0.00439 -0.00358 0.02421
O12 -0.01938 -0.04900 -0.05714
O13 -0.10144 0.04215 -0.10673
V1 0.00922 -0.02235 -0.06334
Mn1 -0.01162 -0.00519 0.04361
Mn2 -0.00724 0.00726 -0.04498
Mn3 0.00452 0.00789 -0.03720
Sb1 0.00531 0.00783 -0.07392
Sb2 0.12988 0.06113 0.50319
Sb3 0.00570 -0.03148 -0.03525

Sb3 moved by 0.01500 0.00007 0.00001; energy -41501.234656
O1 -0.00668 -0.00418 -0.00920
O2 0.00588 0.00314 -0.01340
O3 0.09974 -0.05432 0.06827
O4 0.08004 0.04118 -0.00069
O5 0.00115 -0.00011 -0.00576
O6 0.00272 0.00565 0.00999
O7 0.07300 -0.02356 0.03607
O8 0.07524 0.06166 -0.01009
O9 -0.00429 0.00273 0.00678
O10 0.05246 -0.03698 -0.06318
O11 -0.00660 -0.00293 0.00018
O12 0.05327 -0.01241 -0.03175
O13 -0.00630 0.00662 -0.01521
V1 0.00210 -0.00427 0.00335
Mn1 0.03219 0.00269 -0.00267
Mn2 0.00173 0.00362 0.00430
Mn3 0.05430 -0.02007 -0.00263
Sb1 0.06935 0.02211 0.01717
Sb2 -0.09400 -0.01180 0.01629
Sb3 -0.48529 0.02125 -0.00783

Sb3 moved by -0.01500 -0.00007 -0.00001; energy -41501.234699
O1 0.00960 0.00294 0.00766
O2 -0.00939 -0.00284 0.01235
O3 -0.09101 0.05067 -0.06018
O4 -0.07476 -0.03905 -0.00181
O5 -0.00390 -0.00326 0.00693
O6 0.00014 -0.00475 -0.00991
O7 -0.07478 0.02478 -0.03765
O8 -0.07728 -0.06398 0.01017
O9 0.00308 -0.00098 -0.00641
O10 -0.05531 0.03983 0.06765
O11 0.00769 0.00396 -0.00500
O12 -0.05363 0.01101 0.02995
O13 0.00435 -0.00653 0.01244
V1 -0.00055 0.00278 -0.00515
Mn1 -0.03219 -0.00337 0.00231
Mn2 0.00163 -0.00241 0.00053
Mn3 -0.05283 0.01884 0.00283
Sb1 -0.07270 -0.02039 -0.01483
Sb2 0.09230 0.01375 -0.01500
Sb3 0.47951 -0.02100 0.00311

Sb3 moved by 0.00074 0.01498 -0.00003; energy -41501.234421
O1 0.00016 -0.00253 -0.00691
O2 -0.00266 -0.00134 0.00477
O3 -0.03555 0.05292 -0.01706
O4 0.06047 0.06414 -0.01326
O5 -0.00230 -0.00239 0.00503
O6 -0.00287 -0.00556 0.01387
O7 -0.02698 0.04457 -0.03235
O8 0.06986 0.09881 -0.00423
O9 -0.00029 0.00150 -0.00591
O10 -0.02093 0.05244 0.03490
O11 -0.00024 0.00181 0.00049
O12 -0.00604 0.03900 0.02070
O13 -0.00665 -0.00856 -0.01462
V1 0.00170 0.00377 -0.00317
Mn1 -0.00777 -0.02625 -0.00421
Mn2 0.00676 0.00598 0.00399
Mn3 0.01237 0.05202 0.00339
Sb1 -0.02075 -0.02695 -0.00428
Sb2 -0.01877 0.17288 0.00571
Sb3 0.00045 -0.51626 0.01316

Sb3 moved by -0.00074 -0.01498 0.00003; energy -41501.234407
O1 0.00274 0.00140 0.00537
O2 -0.00084 0.00160 -0.00568
O3 0.03719 -0.05183 0.01867
O4 -0.05112 -0.05783 0.00922
O5 -0.00042 -0.00099 -0.00388
O6 0.00569 0.00644 -0.01375
O7 0.02551 -0.04476 0.03173
O8 -0.07861 -0.10908 0.00352
O9 -0.00093 0.00025 0.00625
O10 0.02010 -0.05246 -0.03458
O11 0.00132 -0.00079 -0.00538
O12 0.00597 -0.04024 -0.02269
O13 0.00476 0.00868 0.01195
V1 -0.00021 -0.00522 0.00138
Mn1 0.00779 0.02551 0.00441
Mn2 -0.00336 -0.00477 0.00082
Mn3 -0.01098 -0.05335 -0.00325
Sb1 0.01710 0.02860 0.00561
Sb2 0.01689 -0.17113 -0.00722
Sb3 0.00143 0.51998 -0.00251

Sb3 moved by 0.00310 0.00251 0.01446; energy -41501.234365
O1 -0.00291 -0.01690 -0.02895
O2 0.00614 0.00851 -0.02246
O3 0.09320 -0.02800 0.09439
O4 0.02166 -0.01028 0.05327
O5 0.01394 0.00122 -0.02207
O6 0.00739 -0.00512 -0.02356
O7 0.05458 -0.02197 0.07520
O8 0.01749 0.05276 0.05675
O9 -0.00349 -0.00141 -0.02171
O10 -0.06377 0.04212 0.11652
O11 -0.00254 0.00794 -0.02712
O12 -0.02683 0.02054 0.07470
O13 -0.01542 -0.00117 -0.02933
V1 -0.00505 0.00292 0.04642
Mn1 -0.00184 -0.00909 0.03569
Mn2 0.00001 0.00347 0.04309
Mn3 0.01179 0.00376 -0.04108
Sb1 0.00368 -0.00609 0.09301
Sb2 -0.00682 0.03081 0.03688
Sb3 -0.10122 -0.07400 -0.50965

Sb3 moved by -0.00310 -0.00251 -0.01446; energy -41501.234342
O1 0.00562 0.01559 0.02752
O2 -0.00964 -0.00817 0.02136
O3 -0.08608 0.02539 -0.08983
O4 -0.01900 0.00785 -0.05446
O5 -0.01673 -0.00464 0.02334
O6 -0.00458 0.00590 0.02350
O7 -0.05811 0.02459 -0.07753
O8 -0.01825 -0.05151 -0.05574
O9 0.00229 0.00318 0.02211
O10 0.05782 -0.03865 -0.11154
O11 0.00361 -0.00690 0.02221
O12 0.02957 -0.02487 -0.08090
O13 0.01352 0.00147 0.02656
V1 0.00665 -0.00437 -0.04827
Mn1 0.00174 0.00848 -0.03563
Mn2 0.00325 -0.00227 -0.03819
Mn3 -0.01031 -0.00498 0.04084
Sb1 -0.00676 0.00761 -0.09139
Sb2 0.00521 -0.02988 -0.03541
Sb3 0.10015 0.07618 0.51146
```

The force constants are Φ(iα, jβ) = −ΔF(jβ)/Δu(iα), with the forces at rest taken off. In the first cell the force on O1 changes by -0.15451 eV/Å along its shift, so its spring that way is 0.15451/0.015 = 10.301 eV/Å² from this one sense. The two senses are averaged, and symmetry supplies the other atoms.

An exact Φ is symmetric, and each row sums to zero over the atoms, since moving the whole crystal costs nothing. The raw one is asymmetric by 0.0016 eV/Å² in root mean square and 0.021 at most, and its sums miss zero by up to 0.00075. Both faults were taken out. That repair, weighted by the masses and applied to a mode's eigenvector, measures the mode's noise, which is taken as no less than the root-mean-square asymmetry divided by the mode's mean mass, weighted by the squared displacements. For the lowest mode its size is 7.05e-05 eV/Å²/amu, which is worth 521.47 × √7.05e-05 = 4.4 cm⁻¹. A mode whose frequency is under its own noise can't be told from zero.

Each site's own block of Φ gives the springs that hold it when all other atoms stand still, and the frequencies at which it would rattle alone:

| Site | Atoms | Principal springs (eV/Å²) | Lone frequencies (cm⁻¹) |
| --- | --- | --- | --- |
| O1 | 1 | 7.75 17.73 23.01 | 363 549 625 |
| O2 | 1 | 5.05 10.97 29.68 | 293 432 710 |
| O3 | 1 | 4.86 13.05 26.30 | 287 471 669 |
| O4 | 1 | 5.55 16.35 21.42 | 307 527 603 |
| O5 | 1 | 4.64 6.80 36.10 | 281 340 783 |
| O6 | 1 | 7.44 10.61 19.02 | 355 425 569 |
| O7 | 1 | 5.73 16.97 21.28 | 312 537 601 |
| O8 | 1 | 4.33 17.68 24.65 | 271 548 647 |
| O9 | 1 | 4.97 13.26 16.25 | 291 475 526 |
| O10 | 1 | 5.19 8.41 25.73 | 297 378 661 |
| O11 | 1 | 10.14 12.01 19.46 | 415 452 575 |
| O12 | 1 | 4.42 16.96 23.71 | 274 537 635 |
| O13 | 1 | 4.34 13.51 26.56 | 272 479 672 |
| V1 | 1 | 20.38 25.61 40.01 | 330 370 462 |
| Mn1 | 1 | 6.13 7.57 13.27 | 174 194 256 |
| Mn2 | 1 | 9.21 20.68 26.58 | 214 320 363 |
| Mn3 | 1 | 5.99 7.05 14.36 | 172 187 267 |
| Sb1 | 1 | 26.34 35.42 45.52 | 243 281 319 |
| Sb2 | 1 | 29.69 33.16 37.21 | 257 272 288 |
| Sb3 | 1 | 31.41 34.79 35.94 | 265 279 283 |

### The modes

Dividing Φ by the square roots of the two masses gives the dynamical matrix, whose eigenvalues are the squared frequencies. Three are the crystal's rigid translations, which leaves 57 optical modes. The matrix was first split by the point group's representations, so that each mode has a label however close two frequencies lie. By symmetry the optical modes are 57A, allowed in both Raman and infrared spectra.

For the highest mode the eigenvalue is 2.7921 eV/Å²/amu, and 521.47 × √2.7921 = 871.4 cm⁻¹. These are transverse frequencies, without the field of a long polar wave. The number of atoms that take part is the inverse of the sum of the squares of their shares of the kinetic energy.

| Mode | cm⁻¹ | THz | Symmetry | Allowed in | Atoms taking part | Kinetic energy and motion |
| --- | --- | --- | --- | --- | --- | --- |
| 1 | 93.6 | 2.81 | A | Raman and infrared | 9.8 | Sb 39%, Mn 30%, O 25% |
| 2 | 112.7 | 3.38 | A | Raman and infrared | 8.2 | Mn 48%, O 26%, Sb 19% |
| 3 | 120.2 | 3.60 | A | Raman and infrared | 7.2 | Sb 47%, O 26%, Mn 21% |
| 4 | 140.0 | 4.20 | A | Raman and infrared | 4.4 | Mn 61%, Sb 22% |
| 5 | 151.3 | 4.53 | A | Raman and infrared | 5.9 | Mn 61%, O 18%, Sb 17% |
| 6 | 157.0 | 4.71 | A | Raman and infrared | 4.8 | Mn 57%, Sb 19%, O 16% |
| 7 | 166.9 | 5.00 | A | Raman and infrared | 8.6 | Mn 35%, Sb 31%, O 29% |
| 8 | 183.3 | 5.50 | A | Raman and infrared | 10.4 | O 56%, Sb 25%, Mn 19% |
| 9 | 187.7 | 5.63 | A | Raman and infrared | 9.2 | O 67%, Sb 22% |
| 10 | 196.3 | 5.89 | A | Raman and infrared | 6.0 | Mn 57%, O 23%, Sb 19% |
| 11 | 203.1 | 6.09 | A | Raman and infrared | 11.2 | O 41%, Sb 39% |
| 12 | 209.8 | 6.29 | A | Raman and infrared | 11.9 | O 45%, Sb 26%, Mn 25% |
| 13 | 216.5 | 6.49 | A | Raman and infrared | 7.9 | Sb 38%, Mn 30%, O 17% |
| 14 | 227.2 | 6.81 | A | Raman and infrared | 6.5 | Mn 48%, O 22%, Sb 22% |
| 15 | 228.0 | 6.84 | A | Raman and infrared | 8.8 | Mn 43%, O 30%, Sb 25% |
| 16 | 238.6 | 7.15 | A | Raman and infrared | 10.3 | O 42%, Sb 25%, Mn 22% |
| 17 | 268.4 | 8.05 | A | Raman and infrared | 9.5 | O 67%, Sb 17% |
| 18 | 273.7 | 8.20 | A | Raman and infrared | 10.1 | O 59%, Mn 16%, Sb 15% |
| 19 | 281.2 | 8.43 | A | Raman and infrared | 11.0 | O 67%, Sb 17% |
| 20 | 287.5 | 8.62 | A | Raman and infrared | 15.0 | O 64%, Sb 21% |
| 21 | 290.3 | 8.70 | A | Raman and infrared | 9.8 | O 68%, Sb 21% |
| 22 | 299.3 | 8.97 | A | Raman and infrared | 9.4 | O 59%, Sb 26% |
| 23 | 300.1 | 9.00 | A | Raman and infrared | 12.1 | O 55%, Mn 31% |
| 24 | 320.8 | 9.62 | A | Raman and infrared | 11.0 | O 68% |
| 25 | 323.5 | 9.70 | A | Raman and infrared | 10.6 | O 56%, Mn 22%, Sb 18% |
| 26 | 327.4 | 9.81 | A | Raman and infrared | 10.9 | O 48%, Mn 24%, V 17% |
| 27 | 340.9 | 10.22 | A | Raman and infrared | 10.7 | O 78% |
| 28 | 356.1 | 10.68 | A | Raman and infrared | 7.7 | O 83% |
| 29 | 363.0 | 10.88 | A | Raman and infrared | 13.2 | O 71% |
| 30 | 385.3 | 11.55 | A | Raman and infrared | 6.7 | O 80% |
| 31 | 392.0 | 11.75 | A | Raman and infrared | 7.4 | O 83% |
| 32 | 406.8 | 12.20 | A | Raman and infrared | 5.0 | O 57%, V 33% |
| 33 | 410.2 | 12.30 | A | Raman and infrared | 7.7 | O 76% |
| 34 | 438.7 | 13.15 | A | Raman and infrared | 6.1 | O 70%, V 22% |
| 35 | 443.3 | 13.29 | A | Raman and infrared | 5.4 | O 93% |
| 36 | 455.1 | 13.64 | A | Raman and infrared | 3.8 | O 89% |
| 37 | 473.1 | 14.18 | A | Raman and infrared | 6.3 | O 90% |
| 38 | 487.8 | 14.62 | A | Raman and infrared | 7.0 | O 87% |
| 39 | 506.7 | 15.19 | A | Raman and infrared | 8.0 | O 90% |
| 40 | 520.0 | 15.59 | A | Raman and infrared | 4.6 | O 95% |
| 41 | 525.2 | 15.75 | A | Raman and infrared | 5.8 | O 92% |
| 42 | 532.9 | 15.98 | A | Raman and infrared | 7.3 | O 90% |
| 43 | 536.9 | 16.10 | A | Raman and infrared | 6.9 | O 90% |
| 44 | 546.1 | 16.37 | A | Raman and infrared | 5.0 | O 92% |
| 45 | 572.7 | 17.17 | A | Raman and infrared | 8.2 | O 91% |
| 46 | 579.6 | 17.37 | A | Raman and infrared | 4.3 | O 94% |
| 47 | 602.8 | 18.07 | A | Raman and infrared | 5.5 | O 94% |
| 48 | 619.9 | 18.58 | A | Raman and infrared | 7.8 | O 95% |
| 49 | 632.3 | 18.96 | A | Raman and infrared | 8.9 | O 91% |
| 50 | 647.8 | 19.42 | A | Raman and infrared | 4.6 | O 90% |
| 51 | 672.1 | 20.15 | A | Raman and infrared | 3.3 | O 94% |
| 52 | 689.5 | 20.67 | A | Raman and infrared | 2.9 | O 98% |
| 53 | 705.1 | 21.14 | A | Raman and infrared | 4.2 | O 96% |
| 54 | 716.7 | 21.49 | A | Raman and infrared | 4.5 | O 97% |
| 55 | 748.5 | 22.44 | A | Raman and infrared | 6.0 | O 94% |
| 56 | 774.7 | 23.23 | A | Raman and infrared | 2.2 | O 95% |
| 57 | 871.4 | 26.12 | A | Raman and infrared | 1.6 | O 82%, V 17%; stretches V–O |

The eigenvectors of the lowest and highest modes follow, weighted by mass and of unit length, with one partner of any degenerate set:

| Atom | 94 cm⁻¹ (A) | 113 cm⁻¹ (A) | 120 cm⁻¹ (A) | 775 cm⁻¹ (A) | 871 cm⁻¹ (A) |
| --- | --- | --- | --- | --- | --- |
| O1 | 0.054 0.105 0.026 | -0.044 -0.032 0.095 | 0.118 -0.106 0.064 | -0.004 0.078 0.071 | -0.011 -0.033 -0.049 |
| O2 | 0.108 0.144 0.085 | 0.087 -0.090 0.049 | 0.165 -0.095 0.018 | -0.615 -0.240 0.469 | -0.098 0.025 0.051 |
| O3 | -0.035 0.043 0.088 | -0.177 0.053 0.060 | 0.036 0.016 -0.041 | -0.180 0.008 -0.259 | -0.045 0.002 -0.064 |
| O4 | -0.029 -0.125 -0.024 | -0.078 0.104 0.127 | -0.108 0.056 -0.016 | -0.026 -0.003 -0.034 | -0.005 0.003 -0.024 |
| O5 | 0.072 0.084 -0.002 | 0.109 -0.098 0.018 | 0.102 0.001 0.085 | 0.091 0.109 -0.094 | -0.695 -0.185 0.492 |
| O6 | 0.050 0.023 0.009 | 0.110 -0.045 0.033 | -0.010 0.047 0.041 | -0.013 -0.011 0.012 | 0.036 -0.004 0.048 |
| O7 | -0.004 -0.150 -0.081 | -0.003 0.034 -0.094 | -0.137 0.086 0.079 | 0.009 0.005 -0.004 | -0.039 0.002 -0.067 |
| O8 | 0.000 -0.133 0.063 | -0.138 0.105 -0.103 | -0.080 0.051 0.016 | 0.044 0.014 -0.036 | 0.016 -0.002 -0.035 |
| O9 | 0.110 0.134 0.017 | 0.098 -0.064 -0.015 | 0.132 -0.092 0.029 | 0.050 0.060 0.083 | 0.064 -0.045 0.057 |
| O10 | -0.024 0.043 -0.066 | -0.136 0.069 -0.056 | 0.088 0.009 0.059 | 0.107 -0.012 -0.108 | 0.045 -0.005 -0.061 |
| O11 | 0.082 0.127 0.027 | 0.035 -0.047 -0.093 | 0.159 -0.099 0.008 | 0.253 -0.162 0.123 | 0.066 0.051 0.012 |
| O12 | 0.043 -0.155 0.089 | 0.019 0.041 0.029 | -0.118 0.067 -0.035 | 0.007 0.000 -0.001 | -0.002 -0.001 -0.009 |
| O13 | 0.027 -0.004 0.050 | 0.085 -0.064 -0.091 | -0.068 0.118 -0.022 | -0.056 0.001 -0.082 | 0.025 0.013 0.033 |
| V1 | 0.137 0.221 0.021 | 0.201 -0.119 0.083 | 0.171 -0.154 0.086 | -0.036 -0.021 -0.049 | 0.340 0.056 -0.230 |
| Mn1 | -0.170 -0.086 -0.240 | 0.165 -0.316 -0.139 | -0.262 0.250 -0.010 | -0.005 -0.003 0.008 | 0.012 0.011 -0.025 |
| Mn2 | 0.134 0.106 0.039 | 0.144 -0.287 -0.082 | 0.169 0.050 -0.046 | 0.101 0.013 -0.107 | -0.024 0.019 -0.073 |
| Mn3 | -0.362 0.137 -0.153 | -0.215 0.339 0.258 | -0.183 -0.102 -0.079 | -0.005 -0.001 0.022 | -0.005 -0.002 0.026 |
| Sb1 | 0.215 0.335 0.051 | -0.022 -0.052 0.018 | 0.426 -0.312 -0.026 | 0.050 0.084 -0.066 | 0.008 0.009 0.009 |
| Sb2 | -0.075 -0.331 0.073 | 0.148 0.077 0.003 | -0.377 0.178 -0.030 | 0.012 -0.011 0.028 | 0.008 0.007 0.009 |
| Sb3 | -0.125 -0.301 -0.003 | -0.308 0.242 -0.084 | -0.075 0.079 -0.013 | 0.021 -0.009 0.070 | 0.008 -0.005 0.041 |

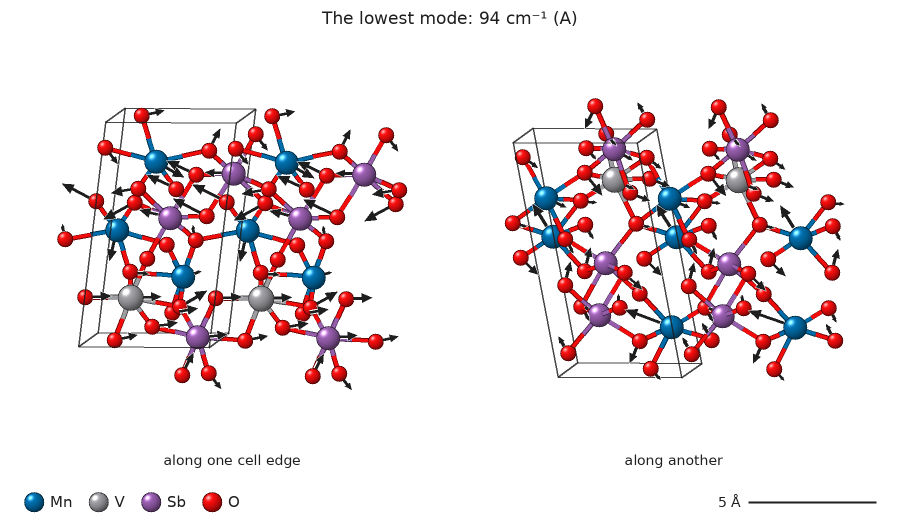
The lowest mode of polymorph F3 of Mn3VSb3O13, at 94 cm⁻¹ (A). Its kinetic energy and motion: Sb 39%, Mn 30%, O 25%. The arrows give the atoms' displacements, much enlarged and seen along two edges of the cell. Those under 15% of the largest are left out.

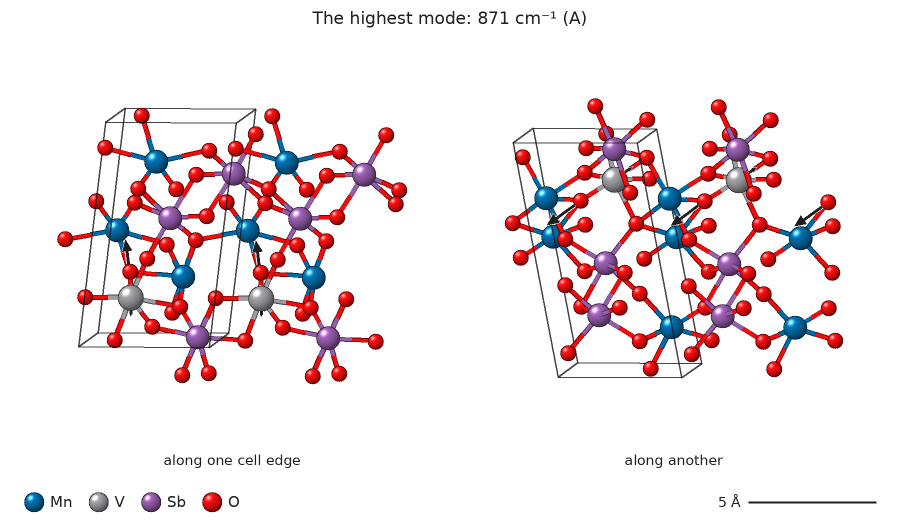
The highest mode of polymorph F3 of Mn3VSb3O13, at 871 cm⁻¹ (A). Its kinetic energy and motion: O 82%, V 17%; stretches V–O. The arrows give the atoms' displacements, much enlarged and seen along two edges of the cell. Those under 15% of the largest are left out.

### Convergence and error bars

To test the settings, a mode was frozen in, by 0.03 Å for the atom that moves most, in both senses. The table has its normal coordinate Q in Å √amu, and the returned forces projected on it, in eV/(Å √amu). The frequency is 521.47 times the root of (F₋ − F₊)/2Q.

| Mode | k-mesh | Cutoff (eV) | Q | F₊ | F₋ | cm⁻¹ |
| --- | --- | --- | --- | --- | --- | --- |
| 274 cm⁻¹ (A) | 6×6×3 | 500 | 0.28890 | -0.078465 | 0.080696 | 273.69 |
| 274 cm⁻¹ (A) | 9×9×5 | 500 | 0.28890 | -0.078465 | 0.080696 | 273.69 |
| 274 cm⁻¹ (A) | 6×6×3 | 650 | 0.28890 | -0.078346 | 0.080778 | 273.66 |
| 871 cm⁻¹ (A) | 6×6×3 | 500 | 0.13766 | -0.355127 | 0.416897 | 873.23 |
| 871 cm⁻¹ (A) | 9×9×5 | 500 | 0.13766 | -0.355127 | 0.416897 | 873.23 |
| 871 cm⁻¹ (A) | 6×6×3 | 650 | 0.13766 | -0.356599 | 0.415277 | 873.15 |

So the mode at 274 cm⁻¹ (A) moves by 0.00 for the finer mesh, 0.03 for the higher cutoff, 0.03 for freezing the mode in place of single atoms and 0.09 for the noise in the force constants, which add in quadrature to ±0.1 cm⁻¹.

So the mode at 871 cm⁻¹ (A) moves by 0.00 for the finer mesh, 0.08 for the higher cutoff, 1.88 for freezing the mode in place of single atoms and 0.08 for the noise in the force constants, which add in quadrature to ±1.9 cm⁻¹.

The error bars are numerical, and rounded up. They leave out the functional's own error, which is usually the larger, and all effects of temperature.

### Against the learned potential

The search for structures calculated the same modes in its learned interatomic potential, which is neither PET-MAD nor PET-OMat, and returned the frequencies in the last column.

| Place | DFT (cm⁻¹) | Potential (cm⁻¹) |
| --- | --- | --- |
| 1 | 94 | 95 |
| 2 | 113 | 114 |
| 3 | 120 | 122 |
| 4 | 140 | 137 |
| 5 | 151 | 151 |
| 6 | 157 | 157 |
| 7 | 167 | 170 |
| 8 | 183 | 186 |
| 9 | 188 | 194 |
| 10 | 196 | 198 |
| 11 | 203 | 205 |
| 12 | 210 | 211 |
| 13 | 217 | 216 |
| 14 | 227 | 231 |
| 15 | 228 | 231 |
| 16 | 239 | 243 |
| 17 | 268 | 270 |
| 18 | 274 | 273 |
| 19 | 281 | 281 |
| 20 | 287 | 292 |
| 21 | 290 | 297 |
| 22 | 299 | 308 |
| 23 | 300 | 310 |
| 24 | 321 | 322 |
| 25 | 324 | 327 |
| 26 | 327 | 332 |
| 27 | 341 | 346 |
| 28 | 356 | 364 |
| 29 | 363 | 366 |
| 30 | 385 | 391 |
| 31 | 392 | 400 |
| 32 | 407 | 412 |
| 33 | 410 | 420 |
| 34 | 439 | 444 |
| 35 | 443 | 452 |
| 36 | 455 | 475 |
| 37 | 473 | 488 |
| 38 | 488 | 498 |
| 39 | 507 | 514 |
| 40 | 520 | 530 |
| 41 | 525 | 537 |
| 42 | 533 | 544 |
| 43 | 537 | 547 |
| 44 | 546 | 564 |
| 45 | 573 | 582 |
| 46 | 580 | 596 |
| 47 | 603 | 619 |
| 48 | 620 | 632 |
| 49 | 632 | 648 |
| 50 | 648 | 664 |
| 51 | 672 | 691 |
| 52 | 690 | 702 |
| 53 | 705 | 728 |
| 54 | 717 | 736 |
| 55 | 749 | 776 |
| 56 | 775 | 798 |
| 57 | 871 | 893 |

Paired in order of frequency, the learned potential's 57 optical modes differ from DFT's by 11 cm⁻¹ in root mean square, and by 27 at most. Above 100 cm⁻¹ the potential is 1.8% higher at the median. Its lowest is 95 cm⁻¹ and its highest 893. Each method is on its own relaxed cell.

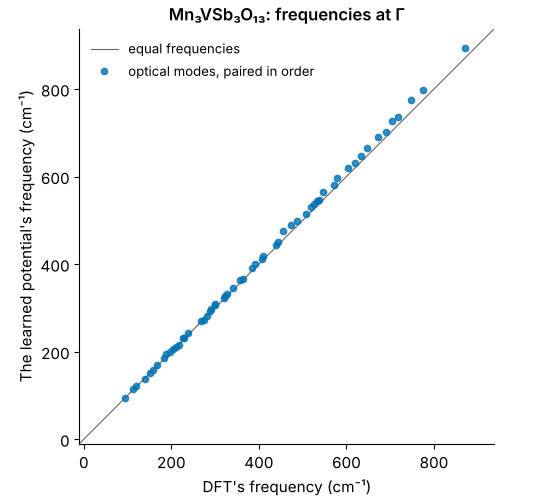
The optical frequencies at Γ of polymorph F3 of Mn3VSb3O13, in the learned potential against DFT, paired in order of frequency and not by symmetry. An imaginary frequency is drawn as negative.


```
Our DFT code, r²SCAN+rVV10+U with spin, the search for a lower electronic state: 20 atoms (P1 at rest), 4×4×2 k-points, 500 eV, 24 s on one NVIDIA H100 GPU
Our DFT code, r²SCAN+rVV10+U with spin, a relaxation of the cell and the atoms: 20 atoms (P1 at rest), 6×6×3 k-points, 500 eV, 12 s on one NVIDIA H100 GPU
Our DFT code, r²SCAN+rVV10+U with spin, the forces and stress at rest: 20 atoms (P1 at rest), 6×6×3 k-points, 500 eV, 5 s on one NVIDIA H100 GPU
Our DFT code, r²SCAN+rVV10+U with spin, the forces of a displaced cell: 20 atoms (P1 at rest), 6×6×3 k-points, 500 eV, 5 s (median of 120 runs) on one NVIDIA H100 GPU
Our DFT code, r²SCAN+rVV10+U with spin, the forces of a frozen mode: 20 atoms (P1 at rest), 6×6×3 k-points, 500 eV, 5 s (median of 4 runs) on one NVIDIA H100 GPU
Our DFT code, r²SCAN+rVV10+U with spin, the forces of a frozen mode: 20 atoms (P1 at rest), 9×9×5 k-points, 500 eV, 8 s (median of 4 runs) on one NVIDIA H100 GPU
Our DFT code, r²SCAN+rVV10+U with spin, the forces of a frozen mode: 20 atoms (P1 at rest), 6×6×3 k-points, 650 eV, 6 s (median of 4 runs) on one NVIDIA H100 GPU
```

### Limits

Only Γ was calculated, so these modes say nothing of distortions that enlarge the cell. They are harmonic, at 0 K.

## The vibrations under pressure: polymorph F3 of Mn3VSb3O13

The state of this polymorph that was run is F3-1.

The modes are from r²SCAN+rVV10 with a Hubbard U of 4.57 eV on Mn and 5.28 eV on V, in our DFT code. The log of the vibrations tells of the spins and the U.

Pressure shortens bonds and usually raises their frequencies, and a mode that falls instead may point to a coming distortion. The elastic constants and the atoms' shifts under strain, from strained cells, gave the cell and the atoms for a small pressure of each sign. Each of those cells then had its force constants calculated as the relaxed one had, by displacements of 0.015 Å in r²SCAN+rVV10 with a Hubbard U of 4.57 eV on Mn and 5.28 eV on V, in our DFT code.

### The squeezed cell

Its vectors, as rows in Å, are:

```
 4.9453   0.0270  -0.0004
 0.2621   5.2233  -0.0125
 1.9378   1.5675   9.0544
```

It returned this stress in GPa, positive in tension:

```
-1.7892  -0.0016  -0.0017
-0.0016  -1.7903   0.0015
-0.0017   0.0015  -1.7846
```

So its pressure is +1.7839 GPa from the relaxed cell's 0.0042, at a volume -1.20% from it. The largest force left on an atom is 3.8 meV/Å. Its displaced cells returned these forces in eV/Å, with the shifts in Å:

```
at rest
O1 0.00216 -0.00069 -0.00166
O2 -0.00097 0.00063 -0.00123
O3 -0.00076 0.00044 -0.00140
O4 0.00042 -0.00054 -0.00109
O5 0.00023 -0.00186 0.00006
O6 0.00092 0.00130 0.00048
O7 0.00123 -0.00045 0.00088
O8 0.00087 0.00114 -0.00029
O9 -0.00243 0.00286 0.00002
O10 -0.00012 -0.00132 0.00057
O11 0.00027 0.00045 -0.00215
O12 -0.00173 -0.00058 0.00015
O13 -0.00078 -0.00004 -0.00074
V1 -0.00013 -0.00219 -0.00183
Mn1 0.00155 -0.00023 0.00092
Mn2 0.00260 -0.00104 0.00221
Mn3 -0.00019 -0.00106 0.00065
Sb1 -0.00095 0.00239 0.00131
Sb2 -0.00122 0.00007 0.00146
Sb3 -0.00095 0.00076 0.00169

O1 moved by 0.01500 0.00008 0.00000
O1 -0.15647 0.08185 -0.02732
O2 -0.00184 0.00855 -0.00962
O3 -0.00134 0.00813 0.00505
O4 0.00058 -0.00040 0.00277
O5 -0.00510 -0.00419 -0.01151
O6 -0.00124 0.00028 -0.00091
O7 0.00156 -0.00001 -0.00054
O8 0.00163 0.00015 -0.00080
O9 0.00617 -0.00618 0.02424
O10 0.02979 -0.01391 -0.01228
O11 0.01150 0.01103 0.00448
O12 -0.00164 -0.00059 0.00137
O13 -0.00018 -0.00081 -0.00121
V1 0.04365 0.00234 0.03533
Mn1 0.00008 -0.00151 -0.00004
Mn2 -0.00571 0.00280 0.00340
Mn3 0.02292 0.01104 -0.03115
Sb1 0.06742 -0.09936 0.01821
Sb2 -0.00269 0.00103 0.00151
Sb3 -0.00910 -0.00023 -0.00097

O1 moved by -0.01500 -0.00008 0.00000
O1 0.16102 -0.08082 0.02469
O2 -0.00004 -0.00735 0.00722
O3 -0.00010 -0.00732 -0.00786
O4 0.00030 -0.00067 -0.00497
O5 0.00555 0.00048 0.01162
O6 0.00302 0.00221 0.00178
O7 0.00089 -0.00088 0.00224
O8 0.00010 0.00209 0.00016
O9 -0.01093 0.01167 -0.02359
O10 -0.02956 0.01077 0.01290
O11 -0.01090 -0.00986 -0.00867
O12 -0.00180 -0.00058 -0.00109
O13 -0.00137 0.00073 -0.00029
V1 -0.04432 -0.00655 -0.03894
Mn1 0.00301 0.00102 0.00191
Mn2 0.01088 -0.00484 0.00102
Mn3 -0.02315 -0.01273 0.03132
Sb1 -0.06987 0.10171 -0.01541
Sb2 0.00020 -0.00089 0.00149
Sb3 0.00710 0.00180 0.00447

O1 moved by 0.00075 0.01498 -0.00004
O1 0.07256 -0.29431 0.00576
O2 0.00252 0.03012 -0.00801
O3 -0.00097 0.03004 0.00547
O4 -0.00001 -0.00355 0.00301
O5 -0.01180 -0.00540 0.01149
O6 0.00555 0.00354 0.01010
O7 0.00177 -0.00171 0.00508
O8 0.00164 0.00333 0.00122
O9 -0.01651 -0.00347 -0.02345
O10 -0.00863 0.00265 0.01203
O11 0.01345 0.01876 0.00522
O12 -0.00116 0.00013 0.00272
O13 0.00010 0.00101 0.00164
V1 0.00766 0.04091 0.01475
Mn1 0.00468 0.00288 -0.00080
Mn2 -0.00186 -0.00784 0.00182
Mn3 0.01358 0.00909 -0.01642
Sb1 -0.07591 0.17665 -0.01112
Sb2 -0.00163 -0.00166 -0.00613
Sb3 -0.00503 -0.00116 -0.01436

O1 moved by -0.00075 -0.01498 0.00004
O1 -0.07764 0.30955 -0.01204
O2 -0.00475 -0.02910 0.00618
O3 -0.00067 -0.02962 -0.00892
O4 0.00089 0.00254 -0.00513
O5 0.01218 0.00149 -0.01143
O6 -0.00378 -0.00103 -0.00922
O7 0.00069 0.00081 -0.00334
O8 0.00007 -0.00109 -0.00181
O9 0.01173 0.00955 0.02354
O10 0.00856 -0.00505 -0.01105
O11 -0.01272 -0.01768 -0.00938
O12 -0.00231 -0.00130 -0.00249
O13 -0.00162 -0.00109 -0.00306
V1 -0.00769 -0.04470 -0.01726
Mn1 -0.00158 -0.00337 0.00268
Mn2 0.00720 0.00575 0.00248
Mn3 -0.01373 -0.01134 0.01724
Sb1 0.08274 -0.18875 0.01603
Sb2 -0.00085 0.00186 0.00906
Sb3 0.00329 0.00258 0.01791

O1 moved by 0.00310 0.00250 0.01446
O1 -0.04426 -0.02885 -0.27327
O2 -0.00113 0.00925 -0.01113
O3 -0.00051 0.01502 0.00414
O4 0.00866 -0.00042 0.02699
O5 -0.02156 0.00343 0.02923
O6 0.00655 0.01389 0.02553
O7 0.00523 -0.00084 0.01392
O8 -0.00088 0.00102 0.00892
O9 0.01945 -0.01720 0.01706
O10 -0.01129 0.01358 0.00193
O11 0.00929 0.01184 -0.01334
O12 -0.00376 0.00116 0.01241
O13 0.00210 -0.00003 0.00761
V1 0.03654 0.02381 0.12325
Mn1 0.00477 0.00198 -0.01731
Mn2 0.00312 -0.00327 0.00185
Mn3 -0.01485 -0.01002 0.03074
Sb1 0.01735 -0.02911 0.07395
Sb2 -0.00318 0.00028 -0.03495
Sb3 -0.01163 -0.00552 -0.02752

O1 moved by -0.00310 -0.00250 -0.01446
O1 0.04411 0.02084 0.26008
O2 -0.00074 -0.00756 0.00829
O3 -0.00098 -0.01446 -0.00693
O4 -0.00784 -0.00067 -0.02942
O5 0.02121 -0.00707 -0.02826
O6 -0.00455 -0.01101 -0.02417
O7 -0.00277 -0.00012 -0.01196
O8 0.00251 0.00124 -0.00934
O9 -0.02384 0.02241 -0.01690
O10 0.01077 -0.01603 -0.00040
O11 -0.00868 -0.01092 0.00870
O12 0.00029 -0.00228 -0.01199
O13 -0.00364 0.00000 -0.00902
V1 -0.03332 -0.02325 -0.11578
Mn1 -0.00159 -0.00235 0.01896
Mn2 0.00201 0.00103 0.00283
Mn3 0.01606 0.00901 -0.03130
Sb1 -0.01961 0.03434 -0.07133
Sb2 0.00081 -0.00026 0.03745
Sb3 0.00980 0.00711 0.03049

O2 moved by 0.01500 0.00008 0.00000
O1 0.00116 0.00310 -0.00221
O2 -0.31889 -0.05337 0.15856
O3 -0.00877 0.00229 -0.01675
O4 -0.00002 0.00077 -0.00292
O5 -0.01774 0.01990 -0.00080
O6 0.00014 -0.00722 0.01089
O7 0.00022 0.00041 -0.00145
O8 -0.00017 -0.00019 -0.00469
O9 0.02448 0.00295 0.00640
O10 0.00479 -0.00141 -0.00184
O11 0.09276 -0.01700 0.00443
O12 -0.00278 -0.00168 -0.00387
O13 -0.01220 -0.00011 -0.01557
V1 0.04647 -0.01778 -0.00935
Mn1 -0.00193 0.00208 -0.00004
Mn2 0.08126 0.01171 -0.06870
Mn3 -0.00246 0.00019 0.00507
Sb1 0.09757 0.06160 -0.07300
Sb2 0.00946 -0.00573 0.00747
Sb3 0.00666 -0.00050 0.00835

O2 moved by -0.01500 -0.00008 0.00000
O1 0.00291 -0.00459 -0.00095
O2 0.31543 0.05200 -0.16053
O3 0.00706 -0.00142 0.01453
O4 0.00090 -0.00191 0.00093
O5 0.01802 -0.02329 0.00079
O6 0.00089 0.00940 -0.00944
O7 0.00223 -0.00139 0.00332
O8 0.00191 0.00251 0.00433
O9 -0.02926 0.00325 -0.00628
O10 -0.00516 -0.00122 0.00312
O11 -0.09147 0.01663 -0.00988
O12 -0.00061 0.00061 0.00432
O13 0.01155 0.00030 0.01470
V1 -0.04582 0.01252 0.00613
Mn1 0.00497 -0.00256 0.00199
Mn2 -0.08291 -0.01494 0.07854
Mn3 0.00221 -0.00234 -0.00393
Sb1 -0.09203 -0.05153 0.06873
Sb2 -0.01204 0.00591 -0.00501
Sb3 -0.00879 0.00205 -0.00542

O2 moved by 0.00075 0.01498 -0.00004
O1 0.01005 0.02889 0.00011
O2 -0.07216 -0.18121 0.08632
O3 -0.00075 -0.00292 -0.00896
O4 -0.00011 0.00012 -0.00401
O5 0.00941 0.03056 -0.02030
O6 0.00275 -0.00215 -0.00565
O7 0.00079 -0.00018 -0.00254
O8 0.00107 0.00034 -0.00257
O9 -0.00284 0.03542 0.00759
O10 0.00030 0.00042 -0.00335
O11 -0.00093 -0.00293 0.00670
O12 -0.00206 -0.00118 -0.00279
O13 -0.00734 -0.00293 0.00212
V1 -0.00052 0.03054 -0.02609
Mn1 -0.00102 -0.00298 0.00333
Mn2 0.01719 0.01584 -0.00530
Mn3 -0.00184 -0.00082 0.00304
Sb1 0.04636 0.05374 -0.04676
Sb2 -0.00073 0.00231 0.00863
Sb3 0.00239 -0.00085 0.01047

O2 moved by -0.00075 -0.01498 0.00004
O1 -0.00546 -0.02996 -0.00382
O2 0.06339 0.18814 -0.08796
O3 -0.00086 0.00367 0.00624
O4 0.00095 -0.00121 0.00183
O5 -0.00969 -0.03490 0.02142
O6 -0.00112 0.00482 0.00677
O7 0.00166 -0.00073 0.00432
O8 0.00065 0.00193 0.00197
O9 -0.00131 -0.03018 -0.00737
O10 -0.00057 -0.00309 0.00448
O11 0.00166 0.00400 -0.01085
O12 -0.00139 0.00001 0.00309
O13 0.00579 0.00275 -0.00382
V1 0.00288 -0.04050 0.02402
Mn1 0.00418 0.00257 -0.00162
Mn2 -0.01114 -0.01791 0.00889
Mn3 0.00142 -0.00135 -0.00168
Sb1 -0.04510 -0.04819 0.04687
Sb2 -0.00161 -0.00230 -0.00568
Sb3 -0.00434 0.00245 -0.00709

O2 moved by 0.00310 0.00250 0.01446
O1 -0.00480 -0.00150 -0.00828
O2 0.07838 0.03530 -0.15022
O3 -0.00554 -0.00302 0.03522
O4 0.00134 -0.00267 0.00403
O5 0.00142 -0.01606 -0.00123
O6 0.00814 -0.00273 0.00456
O7 0.00237 -0.00186 0.00566
O8 0.00100 0.00288 0.00561
O9 0.00079 0.00913 -0.01070
O10 0.00049 -0.00343 0.00314
O11 -0.00753 0.00679 -0.02163
O12 -0.00160 0.00100 0.00739
O13 -0.00920 0.00250 0.02517
V1 0.00384 -0.00971 0.04023
Mn1 0.00342 -0.00128 -0.00342
Mn2 -0.02878 -0.00201 0.05167
Mn3 0.00280 -0.00433 -0.00359
Sb1 -0.02824 -0.01667 0.04926
Sb2 -0.00697 0.00175 -0.01684
Sb3 -0.01132 0.00592 -0.01603

O2 moved by -0.00310 -0.00250 -0.01446
O1 0.00915 0.00014 0.00505
O2 -0.08020 -0.03448 0.14778
O3 0.00425 0.00395 -0.03911
O4 -0.00050 0.00160 -0.00619
O5 -0.00105 0.01225 0.00122
O6 -0.00633 0.00504 -0.00344
O7 0.00008 0.00093 -0.00389
O8 0.00073 -0.00061 -0.00615
O9 -0.00562 -0.00337 0.01070
O10 -0.00083 0.00081 -0.00193
O11 0.00786 -0.00596 0.01736
O12 -0.00186 -0.00216 -0.00713
O13 0.00733 -0.00237 -0.02582
V1 -0.00428 0.00558 -0.04403
Mn1 -0.00033 0.00079 0.00536
Mn2 0.03354 -0.00027 -0.04708
Mn3 -0.00318 0.00224 0.00484
Sb1 0.02728 0.02194 -0.04658
Sb2 0.00450 -0.00159 0.01970
Sb3 0.00947 -0.00446 0.01938

O3 moved by 0.01500 0.00008 0.00000
O1 0.00151 -0.00065 -0.00131
O2 -0.00877 0.00108 -0.00490
O3 -0.22436 0.04407 -0.15122
O4 -0.00049 -0.00784 0.00306
O5 -0.00105 -0.00298 0.00301
O6 -0.00043 0.00277 0.00650
O7 0.00465 -0.00222 0.00351
O8 0.02893 0.00317 -0.00107
O9 -0.00096 0.00401 0.00373
O10 0.05038 0.00570 -0.00861
O11 0.00995 -0.00129 0.01535
O12 0.00119 0.00365 0.01295
O13 0.00220 0.00088 0.00494
V1 0.00318 0.00021 -0.00856
Mn1 0.00416 0.00125 -0.00298
Mn2 0.00034 -0.00442 -0.00590
Mn3 0.00823 -0.01529 0.00630
Sb1 0.03340 0.01371 0.05375
Sb2 -0.00777 -0.00480 -0.00948
Sb3 0.09573 -0.04099 0.08094

O3 moved by -0.01500 -0.00008 0.00000
O1 0.00267 -0.00073 -0.00219
O2 0.00705 0.00023 0.00206
O3 0.22919 -0.04855 0.15345
O4 0.00163 0.00681 -0.00518
O5 0.00152 -0.00071 -0.00294
O6 0.00224 -0.00020 -0.00557
O7 -0.00215 0.00127 -0.00175
O8 -0.02744 -0.00143 -0.00009
O9 -0.00396 0.00169 -0.00376
O10 -0.05067 -0.00749 0.01002
O11 -0.00923 0.00199 -0.01918
O12 -0.00444 -0.00487 -0.01290
O13 -0.00377 -0.00096 -0.00652
V1 -0.00328 -0.00461 0.00500
Mn1 -0.00107 -0.00174 0.00487
Mn2 0.00466 0.00230 0.01035
Mn3 -0.00843 0.01263 -0.00509
Sb1 -0.03441 -0.00778 -0.04846
Sb2 0.00526 0.00500 0.01260
Sb3 -0.10536 0.04713 -0.08471

O3 moved by 0.00075 0.01498 -0.00004
O1 0.00971 0.02892 0.00716
O2 0.00056 -0.00269 -0.00505
O3 0.03446 -0.17285 -0.03554
O4 -0.00536 0.02633 -0.01776
O5 -0.00140 -0.00216 0.00167
O6 0.00212 0.00216 -0.00050
O7 -0.00011 0.00037 0.00015
O8 -0.00239 0.00138 0.01146
O9 -0.00195 0.00286 0.00230
O10 0.00198 0.00217 0.00085
O11 -0.00296 0.00043 -0.01010
O12 -0.00149 -0.00111 0.01160
O13 -0.00003 0.00053 0.00124
V1 -0.00333 -0.00343 -0.00561
Mn1 0.00199 0.00215 -0.00003
Mn2 0.00301 -0.00136 0.00174
Mn3 -0.01411 0.01807 0.00990
Sb1 0.02592 0.05475 0.05059
Sb2 0.00567 -0.01082 -0.00165
Sb3 -0.05229 0.05431 -0.02242

O3 moved by -0.00075 -0.01498 0.00004
O1 -0.00531 -0.02997 -0.00996
O2 -0.00246 0.00402 0.00234
O3 -0.03789 0.17728 0.03216
O4 0.00604 -0.02709 0.01505
O5 0.00183 -0.00155 -0.00154
O6 -0.00028 0.00046 0.00144
O7 0.00257 -0.00133 0.00164
O8 0.00400 0.00095 -0.01206
O9 -0.00292 0.00282 -0.00229
O10 -0.00214 -0.00486 0.00037
O11 0.00359 0.00045 0.00590
O12 -0.00189 0.00007 -0.01129
O13 -0.00151 -0.00060 -0.00272
V1 0.00309 -0.00102 0.00187
Mn1 0.00111 -0.00259 0.00186
Mn2 0.00211 -0.00074 0.00272
Mn3 0.01542 -0.02340 -0.00918
Sb1 -0.02671 -0.05025 -0.04597
Sb2 -0.00807 0.01086 0.00459
Sb3 0.04944 -0.05350 0.02507

O3 moved by 0.00310 0.00250 0.01446
O1 0.00947 0.01109 0.00281
O2 -0.01760 -0.00643 0.03956
O3 -0.18691 -0.05042 -0.31488
O4 0.00548 -0.01122 0.00734
O5 -0.00472 -0.00612 0.00905
O6 -0.00116 0.00476 0.01567
O7 0.00543 -0.00277 0.00611
O8 0.01159 0.00796 0.00521
O9 0.00141 0.00534 0.00886
O10 0.02296 0.00422 -0.02184
O11 0.00904 -0.00116 0.01121
O12 0.01069 0.00773 0.04072
O13 0.00638 0.00245 0.01546
V1 -0.00295 0.00680 -0.01918
Mn1 0.00803 0.00404 -0.01450
Mn2 0.01291 -0.00435 -0.01798
Mn3 -0.00195 0.00348 0.02417
Sb1 0.05513 0.05782 0.13536
Sb2 -0.01562 -0.01396 -0.02907
Sb3 0.07241 -0.01923 0.09594

O3 moved by -0.00310 -0.00250 -0.01446
O1 -0.00518 -0.01199 -0.00633
O2 0.01514 0.00748 -0.04088
O3 0.18463 0.04144 0.30314
O4 -0.00451 0.01019 -0.00937
O5 0.00515 0.00235 -0.00888
O6 0.00295 -0.00221 -0.01462
O7 -0.00292 0.00182 -0.00423
O8 -0.01031 -0.00583 -0.00564
O9 -0.00631 0.00037 -0.00892
O10 -0.02279 -0.00680 0.02269
O11 -0.00820 0.00178 -0.01518
O12 -0.01443 -0.00907 -0.04156
O13 -0.00789 -0.00249 -0.01682
V1 0.00275 -0.01102 0.01553
Mn1 -0.00496 -0.00454 0.01627
Mn2 -0.00763 0.00222 0.02234
Mn3 0.00163 -0.00548 -0.02258
Sb1 -0.04957 -0.04678 -0.12071
Sb2 0.01321 0.01420 0.03171
Sb3 -0.08076 0.02438 -0.09596

O4 moved by 0.01500 0.00008 0.00000
O1 0.00228 -0.00114 0.00692
O2 -0.00140 0.00013 -0.00011
O3 -0.00188 -0.00504 0.00487
O4 -0.26131 -0.05457 -0.09294
O5 -0.00203 -0.00223 0.00394
O6 -0.00253 0.00014 -0.00468
O7 0.09036 0.01629 0.02399
O8 0.01328 -0.00924 -0.00221
O9 -0.00160 0.00269 0.00068
O10 0.00965 -0.00152 -0.00483
O11 0.00142 0.00102 -0.00112
O12 -0.00717 0.00893 -0.00258
O13 0.00293 -0.00147 0.00293
V1 0.00041 -0.00254 -0.00605
Mn1 -0.00652 0.00126 0.00211
Mn2 0.00192 -0.00097 0.00046
Mn3 0.02103 0.02004 0.02660
Sb1 -0.00729 0.00273 -0.00168
Sb2 0.07137 -0.02785 0.04704
Sb3 0.07708 0.05335 -0.00333

O4 moved by -0.01500 -0.00008 0.00000
O1 0.00199 -0.00023 -0.01028
O2 -0.00050 0.00114 -0.00237
O3 0.00026 0.00594 -0.00772
O4 0.26635 0.05409 0.09196
O5 0.00252 -0.00149 -0.00388
O6 0.00433 0.00243 0.00587
O7 -0.08981 -0.01801 -0.02357
O8 -0.01155 0.01185 0.00167
O9 -0.00326 0.00303 -0.00063
O10 -0.00991 -0.00122 0.00614
O11 -0.00089 -0.00014 -0.00317
O12 0.00380 -0.01001 0.00290
O13 -0.00444 0.00139 -0.00443
V1 -0.00075 -0.00185 0.00238
Mn1 0.00981 -0.00168 -0.00019
Mn2 0.00333 -0.00107 0.00399
Mn3 -0.01989 -0.02076 -0.02351
Sb1 0.00548 0.00210 0.00428
Sb2 -0.07573 0.03045 -0.04737
Sb3 -0.08112 -0.05596 0.00793

O4 moved by 0.00075 0.01498 -0.00004
O1 0.00230 -0.00376 -0.00073
O2 0.00035 0.00120 -0.00376
O3 -0.00815 0.02699 -0.01495
O4 -0.06182 -0.21871 0.04233
O5 -0.00033 -0.00221 0.00079
O6 0.00013 -0.00159 -0.00714
O7 0.02351 -0.01072 0.01339
O8 -0.01031 0.02678 0.00245
O9 -0.00226 0.00263 -0.00078
O10 0.00503 -0.00047 -0.00304
O11 -0.00044 0.00140 -0.00416
O12 0.00748 0.05575 0.00371
O13 -0.00200 0.00052 -0.00258
V1 0.00183 -0.00134 0.00081
Mn1 0.00200 -0.00278 -0.00420
Mn2 0.00079 -0.00178 0.00419
Mn3 0.02244 0.01773 0.01083
Sb1 0.00071 0.00484 0.01182
Sb2 -0.02322 0.04454 -0.02254
Sb3 0.04196 0.06100 -0.02644

O4 moved by -0.00075 -0.01498 0.00004
O1 0.00200 0.00240 -0.00271
O2 -0.00229 0.00005 0.00135
O3 0.00691 -0.02663 0.01282
O4 0.07035 0.22385 -0.04574
O5 0.00076 -0.00152 -0.00064
O6 0.00171 0.00400 0.00822
O7 -0.02102 0.01041 -0.01157
O8 0.01162 -0.02423 -0.00290
O9 -0.00261 0.00310 0.00081
O10 -0.00533 -0.00205 0.00419
O11 0.00099 -0.00053 -0.00009
O12 -0.01107 -0.05711 -0.00417
O13 0.00048 -0.00063 0.00108
V1 -0.00208 -0.00303 -0.00449
Mn1 0.00099 0.00209 0.00600
Mn2 0.00445 -0.00026 0.00024
Mn3 -0.02196 -0.01958 -0.00877
Sb1 -0.00268 -0.00017 -0.00938
Sb2 0.01889 -0.04299 0.02305
Sb3 -0.05009 -0.06719 0.03268

O4 moved by 0.00310 0.00250 0.01446
O1 0.00597 0.00254 0.02715
O2 -0.00266 -0.00208 0.00453
O3 0.00183 -0.01231 0.00777
O4 -0.15176 -0.00436 -0.18668
O5 -0.00545 -0.00181 0.00759
O6 0.00049 -0.00212 0.03578
O7 0.04493 0.01205 -0.00145
O8 0.00087 0.00490 -0.01325
O9 0.00001 0.00271 0.00747
O10 -0.00373 -0.00843 0.00467
O11 0.00211 -0.00063 0.00711
O12 0.00494 0.01290 -0.00618
O13 0.00266 -0.00099 0.00285
V1 -0.00339 -0.01060 -0.02456
Mn1 0.00593 -0.00826 -0.00671
Mn2 0.00807 0.00263 -0.00846
Mn3 0.02849 0.02183 0.03637
Sb1 -0.00497 0.00878 -0.02261
Sb2 0.04341 -0.02733 0.07711
Sb3 0.02225 0.01058 0.05151

O4 moved by -0.00310 -0.00250 -0.01446
O1 -0.00157 -0.00387 -0.03011
O2 0.00076 0.00336 -0.00702
O3 -0.00337 0.01300 -0.01063
O4 0.15356 -0.00254 0.18631
O5 0.00586 -0.00194 -0.00741
O6 0.00148 0.00491 -0.03582
O7 -0.04332 -0.01322 0.00367
O8 0.00094 -0.00275 0.01272
O9 -0.00487 0.00301 -0.00744
O10 0.00356 0.00574 -0.00354
O11 -0.00157 0.00151 -0.01149
O12 -0.00837 -0.01403 0.00658
O13 -0.00411 0.00088 -0.00421
V1 0.00317 0.00626 0.02093
Mn1 -0.00285 0.00779 0.00836
Mn2 -0.00297 -0.00477 0.01288
Mn3 -0.02626 -0.02228 -0.03345
Sb1 0.00303 -0.00398 0.02536
Sb2 -0.04944 0.03140 -0.07760
Sb3 -0.02365 -0.00847 -0.04807

O5 moved by 0.01500 0.00008 0.00000
O1 -0.00330 -0.01265 -0.02068
O2 -0.01893 0.01110 0.00211
O3 -0.00206 -0.00113 -0.00602
O4 -0.00187 -0.00099 -0.00639
O5 -0.38586 -0.07952 0.22173
O6 0.04219 0.00539 0.00576
O7 -0.00490 -0.00027 -0.01108
O8 0.00157 0.00010 -0.00551
O9 0.03368 -0.02075 0.00706
O10 0.00408 -0.00137 -0.00838
O11 0.02548 0.01878 -0.00876
O12 -0.00088 0.00059 -0.00201
O13 0.00064 0.00280 0.00034
V1 0.29523 0.04554 -0.17249
Mn1 0.01065 0.00772 -0.01933
Mn2 -0.00561 0.01341 -0.02200
Mn3 -0.00231 -0.00215 0.00972
Sb1 0.00234 0.01060 0.01107
Sb2 0.00820 0.00310 0.00737
Sb3 0.00169 -0.00029 0.01750

O5 moved by -0.01500 -0.00008 0.00000
O1 0.00725 0.01096 0.01727
O2 0.01672 -0.01017 -0.00425
O3 0.00050 0.00199 0.00318
O4 0.00268 -0.00011 0.00421
O5 0.36754 0.07170 -0.20783
O6 -0.04079 -0.00247 -0.00421
O7 0.00730 -0.00070 0.01256
O8 0.00016 0.00216 0.00488
O9 -0.03847 0.02579 -0.00706
O10 -0.00428 -0.00124 0.00942
O11 -0.02431 -0.01732 0.00421
O12 -0.00255 -0.00168 0.00228
O13 -0.00215 -0.00287 -0.00204
V1 -0.27467 -0.04539 0.15306
Mn1 -0.00888 -0.00906 0.02314
Mn2 0.00985 -0.01466 0.02612
Mn3 0.00191 0.00002 -0.00832
Sb1 -0.00402 -0.00588 -0.00849
Sb2 -0.01027 -0.00288 -0.00418
Sb3 -0.00352 0.00181 -0.01393

O5 moved by 0.00075 0.01498 -0.00004
O1 -0.00042 -0.00453 0.00386
O2 0.01995 0.03310 -0.02624
O3 -0.00197 0.00010 -0.00578
O4 -0.00008 -0.00090 -0.00116
O5 -0.09243 -0.12879 0.07927
O6 0.00418 -0.00033 0.00940
O7 -0.00034 -0.00333 -0.00079
O8 0.00124 0.00099 -0.00130
O9 -0.00298 0.00970 0.01129
O10 -0.00062 -0.00067 0.00076
O11 -0.00081 0.00053 -0.00344
O12 -0.00178 0.00055 -0.00122
O13 -0.00182 0.02680 -0.00080
V1 0.08051 0.04924 -0.04936
Mn1 0.01453 0.00791 -0.01488
Mn2 -0.00994 0.02135 -0.00183
Mn3 -0.00058 -0.00023 0.00173
Sb1 -0.00723 -0.00781 0.00057
Sb2 -0.00019 -0.00358 -0.00543
Sb3 0.00076 -0.00007 0.00534

O5 moved by -0.00075 -0.01498 0.00004
O1 0.00468 0.00334 -0.00710
O2 -0.02107 -0.03124 0.02288
O3 0.00044 0.00077 0.00292
O4 0.00091 -0.00019 -0.00101
O5 0.09579 0.12342 -0.07956
O6 -0.00239 0.00268 -0.00838
O7 0.00277 0.00239 0.00248
O8 0.00048 0.00129 0.00074
O9 -0.00184 -0.00399 -0.01132
O10 0.00035 -0.00198 0.00042
O11 0.00126 -0.00003 -0.00069
O12 -0.00167 -0.00171 0.00153
O13 0.00011 -0.02690 -0.00044
V1 -0.08227 -0.05489 0.04649
Mn1 -0.01169 -0.00823 0.01707
Mn2 0.01372 -0.02076 0.00605
Mn3 0.00019 -0.00189 -0.00046
Sb1 0.00517 0.01260 0.00207
Sb2 -0.00230 0.00375 0.00830
Sb3 -0.00264 0.00155 -0.00201

O5 moved by 0.00310 0.00250 0.01446
O1 -0.01037 0.00799 0.02441
O2 -0.00173 -0.01206 -0.00222
O3 0.00165 0.00150 0.00510
O4 0.00367 -0.00016 0.00444
O5 0.11664 0.02820 -0.16431
O6 0.01268 0.01074 -0.00944
O7 0.00798 0.00132 0.03123
O8 0.00017 0.00232 0.00481
O9 -0.00576 0.01220 -0.00877
O10 -0.00549 -0.00109 0.01093
O11 -0.00414 -0.01263 0.00223
O12 -0.00127 -0.00178 0.00278
O13 -0.00526 0.00574 -0.00225
V1 -0.09012 -0.00846 0.08527
Mn1 -0.01612 -0.01044 0.02841
Mn2 0.00792 -0.01127 0.03103
Mn3 0.00251 -0.00069 -0.00980
Sb1 0.00397 -0.00567 -0.00688
Sb2 -0.01042 -0.01083 -0.00979
Sb3 -0.00649 0.00506 -0.01716

O5 moved by -0.00310 -0.00250 -0.01446
O1 0.01501 -0.00943 -0.02816
O2 -0.00017 0.01324 -0.00010
O3 -0.00316 -0.00062 -0.00785
O4 -0.00279 -0.00091 -0.00664
O5 -0.11617 -0.03163 0.16142
O6 -0.01050 -0.00809 0.01024
O7 -0.00545 -0.00220 -0.02856
O8 0.00157 -0.00005 -0.00539
O9 0.00079 -0.00655 0.00887
O10 0.00524 -0.00158 -0.00969
O11 0.00452 0.01344 -0.00658
O12 -0.00212 0.00063 -0.00252
O13 0.00362 -0.00550 0.00075
V1 0.09044 0.00456 -0.08705
Mn1 0.01821 0.00934 -0.02601
Mn2 -0.00263 0.00897 -0.02633
Mn3 -0.00287 -0.00147 0.01107
Sb1 -0.00582 0.01052 0.00935
Sb2 0.00783 0.01078 0.01272
Sb3 0.00449 -0.00345 0.02047

O6 moved by 0.01500 0.00008 0.00000
O1 -0.00001 0.00410 0.00380
O2 -0.00120 0.00268 0.00579
O3 -0.00212 0.00172 -0.00352
O4 -0.00297 -0.00116 -0.00094
O5 0.04156 -0.00089 0.00280
O6 -0.18643 0.01176 0.04958
O7 0.00891 0.00328 -0.00407
O8 0.00325 -0.00020 -0.00254
O9 -0.00920 0.01036 -0.00503
O10 0.00072 0.00001 -0.00293
O11 -0.00459 0.00259 -0.01395
O12 -0.00356 0.00060 0.00122
O13 0.03321 -0.00298 0.01007
V1 0.03445 -0.00240 0.00304
Mn1 0.00691 -0.00606 0.00087
Mn2 0.02697 0.00004 -0.01647
Mn3 0.00090 0.00092 0.00255
Sb1 0.00401 -0.00575 0.00888
Sb2 0.04899 -0.01502 -0.04751
Sb3 0.00019 -0.00362 0.00835

O6 moved by -0.01500 -0.00008 0.00000
O1 0.00431 -0.00551 -0.00710
O2 -0.00033 -0.00123 -0.00868
O3 0.00054 -0.00082 0.00058
O4 0.00389 0.00011 -0.00156
O5 -0.04145 -0.00330 -0.00318
O6 0.18824 -0.01103 -0.04908
O7 -0.00655 -0.00437 0.00612
O8 -0.00146 0.00243 0.00191
O9 0.00441 -0.00472 0.00523
O10 -0.00094 -0.00263 0.00404
O11 0.00489 -0.00174 0.00960
O12 0.00025 -0.00173 -0.00107
O13 -0.03484 0.00349 -0.01124
V1 -0.03517 -0.00226 -0.00793
Mn1 -0.00330 0.00479 0.00116
Mn2 -0.01952 -0.00091 0.01930
Mn3 -0.00122 -0.00302 -0.00119
Sb1 -0.00602 0.01023 -0.00614
Sb2 -0.05342 0.01715 0.05407
Sb3 -0.00230 0.00508 -0.00484

O6 moved by 0.00075 0.01498 -0.00004
O1 0.00107 0.00191 0.01119
O2 -0.00919 -0.00236 -0.00266
O3 0.00064 0.00130 0.00162
O4 -0.00084 -0.00327 -0.00417
O5 0.00607 -0.00343 0.00947
O6 0.00311 -0.13384 -0.04978
O7 0.00169 -0.00088 -0.00469
O8 -0.00004 0.00169 0.00296
O9 -0.00409 0.02734 0.00317
O10 -0.00110 -0.00047 0.00172
O11 -0.00427 -0.00383 -0.00396
O12 -0.00245 0.02309 0.01292
O13 -0.00060 0.00681 0.00285
V1 0.01192 0.02429 -0.00854
Mn1 -0.00564 0.00315 -0.00044
Mn2 0.02270 0.02212 0.00399
Mn3 0.00106 0.00113 -0.00209
Sb1 -0.00028 -0.00551 0.00187
Sb2 -0.02401 0.04666 0.02840
Sb3 0.00424 -0.00587 -0.00384

O6 moved by -0.00075 -0.01498 0.00004
O1 0.00324 -0.00326 -0.01462
O2 0.00748 0.00356 0.00007
O3 -0.00215 -0.00040 -0.00442
O4 0.00174 0.00225 0.00183
O5 -0.00594 -0.00014 -0.00928
O6 -0.00213 0.13757 0.05044
O7 0.00069 0.00002 0.00644
O8 0.00176 0.00053 -0.00358
O9 -0.00075 -0.02174 -0.00351
O10 0.00089 -0.00217 -0.00064
O11 0.00478 0.00468 -0.00026
O12 -0.00100 -0.02391 -0.01218
O13 -0.00093 -0.00682 -0.00429
V1 -0.01229 -0.02896 0.00415
Mn1 0.00974 -0.00495 0.00280
Mn2 -0.01683 -0.02387 0.00002
Mn3 -0.00143 -0.00322 0.00342
Sb1 -0.00165 0.01025 0.00085
Sb2 0.02092 -0.04666 -0.02445
Sb3 -0.00612 0.00725 0.00720

O6 moved by 0.00310 0.00250 0.01446
O1 0.00022 0.01006 0.02490
O2 0.00743 -0.00590 0.00295
O3 0.00503 -0.00040 0.01279
O4 -0.00554 -0.00832 0.03708
O5 0.01390 0.00642 -0.00981
O6 0.01592 -0.07048 -0.24087
O7 -0.00288 -0.00290 0.00337
O8 -0.00383 0.00412 0.00684
O9 -0.00359 0.00864 0.00351
O10 -0.00736 -0.00270 0.01423
O11 -0.00576 -0.00751 0.02643
O12 -0.00680 0.01106 0.01172
O13 -0.00299 0.00562 -0.02044
V1 0.01904 0.00435 0.02540
Mn1 -0.00069 -0.00553 0.02569
Mn2 0.00119 0.01093 0.04541
Mn3 -0.00240 -0.00285 -0.01489
Sb1 0.00049 0.00241 -0.02415
Sb2 -0.03118 0.03125 0.09588
Sb3 0.00977 0.01175 -0.02604

O6 moved by -0.00310 -0.00250 -0.01446
O1 0.00413 -0.01162 -0.02856
O2 -0.00932 0.00728 -0.00549
O3 -0.00655 0.00120 -0.01562
O4 0.00635 0.00700 -0.03829
O5 -0.01406 -0.01015 0.01050
O6 -0.00639 0.07294 0.24189
O7 0.00518 0.00190 -0.00165
O8 0.00560 -0.00188 -0.00754
O9 -0.00115 -0.00321 -0.00331
O10 0.00713 0.00006 -0.01312
O11 0.00651 0.00850 -0.03143
O12 0.00343 -0.01182 -0.01144
O13 0.00147 -0.00563 0.01893
V1 -0.02205 -0.01096 -0.03384
Mn1 0.00391 0.00488 -0.02391
Mn2 0.00405 -0.01305 -0.04173
Mn3 0.00195 0.00068 0.01625
Sb1 -0.00245 0.00242 0.02670
Sb2 0.02387 -0.02845 -0.08792
Sb3 -0.01159 -0.01009 0.02957

O7 moved by 0.01500 0.00008 0.00000
O1 0.00251 -0.00017 0.00234
O2 -0.00196 0.00025 0.00023
O3 0.00262 -0.00106 0.00246
O4 0.09145 0.01765 0.02307
O5 -0.00587 -0.00312 0.00862
O6 0.00868 0.00143 -0.00548
O7 -0.26029 -0.05435 -0.09111
O8 -0.00460 0.00947 -0.00297
O9 -0.00193 0.00397 0.00117
O10 -0.00417 -0.00188 -0.00542
O11 0.00054 0.00029 -0.00135
O12 0.00970 -0.00984 -0.00145
O13 -0.00224 -0.00525 0.00553
V1 0.00411 -0.00138 -0.00451
Mn1 0.01903 0.01685 0.02239
Mn2 -0.00123 -0.00234 0.00000
Mn3 -0.00881 0.00069 0.00199
Sb1 -0.00211 0.00270 -0.00289
Sb2 0.07886 0.05834 -0.00549
Sb3 0.07572 -0.03226 0.05286

O7 moved by -0.01500 -0.00008 0.00000
O1 0.00183 -0.00122 -0.00562
O2 0.00003 0.00102 -0.00269
O3 -0.00417 0.00193 -0.00524
O4 -0.08872 -0.01792 -0.02391
O5 0.00632 -0.00063 -0.00836
O6 -0.00683 0.00124 0.00625
O7 0.25841 0.05272 0.09143
O8 0.00624 -0.00729 0.00238
O9 -0.00292 0.00175 -0.00116
O10 0.00407 -0.00069 0.00631
O11 -0.00001 0.00062 -0.00299
O12 -0.01317 0.00835 0.00170
O13 0.00077 0.00516 -0.00697
V1 -0.00432 -0.00296 0.00085
Mn1 -0.01730 -0.01859 -0.02218
Mn2 0.00638 0.00020 0.00444
Mn3 0.00821 -0.00286 -0.00076
Sb1 0.00008 0.00203 0.00552
Sb2 -0.07922 -0.05408 0.00719
Sb3 -0.07570 0.03123 -0.04619

O7 moved by 0.00075 0.01498 -0.00004
O1 0.00262 -0.00195 -0.00175
O2 -0.00010 0.00085 -0.00286
O3 -0.00236 0.00131 -0.00337
O4 0.02203 -0.01138 0.01146
O5 0.00015 -0.00480 0.00277
O6 0.00517 0.00060 -0.00302
O7 -0.06780 -0.22517 0.05164
O8 0.01095 0.05443 0.00389
O9 -0.00226 0.00380 -0.00032
O10 0.00236 -0.00155 -0.00858
O11 -0.00014 0.00089 -0.00390
O12 -0.01095 0.02380 0.00301
O13 -0.00760 0.02777 -0.01299
V1 0.00087 0.00029 -0.00036
Mn1 0.02129 0.01642 0.00871
Mn2 0.00459 0.00105 0.00857
Mn3 0.00057 -0.00309 -0.00490
Sb1 -0.00516 -0.00069 0.00566
Sb2 0.04841 0.07194 -0.03021
Sb3 -0.02263 0.04547 -0.02345

O7 moved by -0.00075 -0.01498 0.00004
O1 0.00170 0.00057 -0.00159
O2 -0.00180 0.00041 0.00038
O3 0.00081 -0.00041 0.00059
O4 -0.02124 0.00969 -0.01371
O5 0.00025 0.00106 -0.00245
O6 -0.00328 0.00187 0.00396
O7 0.06234 0.21777 -0.04879
O8 -0.00905 -0.05191 -0.00372
O9 -0.00261 0.00194 0.00033
O10 -0.00257 -0.00085 0.00958
O11 0.00065 0.00000 -0.00043
O12 0.00788 -0.02524 -0.00284
O13 0.00577 -0.02735 0.01084
V1 -0.00108 -0.00462 -0.00331
Mn1 -0.01896 -0.01716 -0.00758
Mn2 0.00068 -0.00305 -0.00401
Mn3 -0.00085 0.00120 0.00625
Sb1 0.00319 0.00538 -0.00302
Sb2 -0.04454 -0.06389 0.03022
Sb3 0.02269 -0.04540 0.02930

O7 moved by 0.00310 0.00250 0.01446
O1 0.00093 0.00337 0.01160
O2 -0.00329 -0.00258 0.00461
O3 0.00214 -0.00054 0.00375
O4 0.04515 0.01224 -0.00392
O5 -0.01238 -0.00355 0.03434
O6 -0.00175 -0.00389 0.00320
O7 -0.14987 0.00767 -0.19828
O8 0.00747 0.01548 -0.00651
O9 -0.00302 0.00565 0.00781
O10 -0.01086 -0.01222 0.03873
O11 0.00023 -0.00325 0.00734
O12 -0.00160 0.00305 -0.01218
O13 0.00171 -0.01090 0.00622
V1 0.01298 -0.00438 -0.02321
Mn1 0.02605 0.01929 0.03305
Mn2 -0.00040 0.00086 -0.00967
Mn3 0.00468 -0.00903 -0.00679
Sb1 0.01233 0.00914 -0.02459
Sb2 0.01996 0.00788 0.04944
Sb3 0.04957 -0.03431 0.08506

O7 moved by -0.00310 -0.00250 -0.01446
O1 0.00337 -0.00474 -0.01498
O2 0.00138 0.00386 -0.00707
O3 -0.00376 0.00144 -0.00666
O4 -0.04346 -0.01306 0.00128
O5 0.01284 -0.00022 -0.03489
O6 0.00355 0.00653 -0.00221
O7 0.15114 -0.00253 0.19828
O8 -0.00576 -0.01322 0.00584
O9 -0.00183 0.00007 -0.00769
O10 0.01040 0.00929 -0.03653
O11 0.00031 0.00410 -0.01162
O12 -0.00192 -0.00410 0.01241
O13 -0.00323 0.01098 -0.00763
V1 -0.01329 0.00000 0.01952
Mn1 -0.02548 -0.02140 -0.03284
Mn2 0.00558 -0.00297 0.01401
Mn3 -0.00506 0.00692 0.00830
Sb1 -0.01409 -0.00430 0.02720
Sb2 -0.02289 -0.00835 -0.04656
Sb3 -0.04777 0.03172 -0.07816

O8 moved by 0.01500 0.00008 0.00000
O1 0.00293 0.00008 -0.00373
O2 -0.00201 0.00089 -0.00089
O3 0.02749 -0.00401 0.00495
O4 0.01283 -0.01218 -0.00181
O5 0.00092 -0.00153 -0.00086
O6 0.00325 0.00027 -0.00470
O7 -0.00421 0.01010 0.00715
O8 -0.24047 -0.11129 0.10767
O9 -0.00271 0.00247 -0.00282
O10 -0.00210 -0.00155 -0.00402
O11 0.00087 0.00027 -0.00459
O12 0.04741 0.02185 -0.04356
O13 0.00107 -0.00022 0.01189
V1 -0.00009 -0.00260 0.00214
Mn1 -0.00813 -0.00182 0.00137
Mn2 0.00008 -0.00272 0.00361
Mn3 0.03759 0.03044 -0.02666
Sb1 -0.00348 0.00232 0.00227
Sb2 0.05110 -0.00834 -0.03947
Sb3 0.07767 0.07757 -0.00796

O8 moved by -0.01500 -0.00008 0.00000
O1 0.00141 -0.00144 0.00037
O2 0.00008 0.00037 -0.00155
O3 -0.02896 0.00520 -0.00735
O4 -0.01201 0.01075 -0.00043
O5 -0.00048 -0.00221 0.00100
O6 -0.00146 0.00233 0.00570
O7 0.00665 -0.01107 -0.00540
O8 0.24215 0.11180 -0.10818
O9 -0.00215 0.00326 0.00284
O10 0.00192 -0.00109 0.00514
O11 -0.00032 0.00062 0.00031
O12 -0.04983 -0.02237 0.04233
O13 -0.00245 0.00020 -0.01315
V1 -0.00016 -0.00176 -0.00581
Mn1 0.01111 0.00130 0.00048
Mn2 0.00506 0.00060 0.00075
Mn3 -0.04064 -0.03502 0.03017
Sb1 0.00151 0.00237 0.00031
Sb2 -0.05337 0.00763 0.04071
Sb3 -0.07806 -0.07146 0.01178

O8 moved by 0.00075 0.01498 -0.00004
O1 0.00121 0.00163 -0.00208
O2 -0.00237 -0.00007 0.00101
O3 0.00305 0.00017 0.00557
O4 -0.00945 0.02480 0.00062
O5 -0.00076 -0.00194 0.00145
O6 -0.00028 0.00191 0.00349
O7 0.00898 0.05274 0.00482
O8 -0.12552 -0.27679 -0.02926
O9 -0.00290 0.00304 0.00101
O10 -0.00516 0.02567 0.00847
O11 0.00056 -0.00041 -0.00019
O12 0.02299 -0.00249 -0.02204
O13 0.00306 -0.00175 0.00682
V1 0.00094 -0.00304 -0.00351
Mn1 -0.00074 -0.00472 0.00111
Mn2 0.00159 -0.00263 -0.00097
Mn3 0.03582 0.02400 -0.01081
Sb1 0.00464 0.00323 -0.01034
Sb2 -0.00873 0.04025 0.01970
Sb3 0.07308 0.11638 0.02514

O8 moved by -0.00075 -0.01498 0.00004
O1 0.00309 -0.00296 -0.00124
O2 0.00041 0.00133 -0.00343
O3 -0.00437 0.00046 -0.00828
O4 0.01065 -0.02610 -0.00285
O5 0.00120 -0.00179 -0.00135
O6 0.00210 0.00071 -0.00251
O7 -0.00664 -0.05382 -0.00384
O8 0.11914 0.26900 0.02863
O9 -0.00196 0.00268 -0.00092
O10 0.00469 -0.02786 -0.00671
O11 0.00000 0.00128 -0.00410
O12 -0.02643 0.00070 0.02219
O13 -0.00452 0.00186 -0.00803
V1 -0.00121 -0.00135 -0.00016
Mn1 0.00394 0.00436 0.00075
Mn2 0.00355 0.00049 0.00531
Mn3 -0.03785 -0.02669 0.01311
Sb1 -0.00637 0.00163 0.01277
Sb2 0.00724 -0.04103 -0.01900
Sb3 -0.06666 -0.10290 -0.02032

O8 moved by 0.00310 0.00250 0.01446
O1 0.00168 0.00134 0.00682
O2 -0.00571 -0.00138 0.00634
O3 0.00505 0.01092 0.00450
O4 -0.00071 0.00409 -0.01392
O5 -0.00481 -0.00253 0.00642
O6 -0.00102 0.00448 0.00711
O7 -0.00120 0.01400 -0.00342
O8 0.03482 -0.09840 -0.18183
O9 -0.00135 0.00310 0.00683
O10 -0.00483 0.01792 0.00970
O11 0.00166 0.00053 0.01210
O12 -0.02792 -0.01518 0.00196
O13 0.01367 0.00828 0.03998
V1 0.00298 -0.00417 -0.01584
Mn1 -0.00009 0.00622 -0.00545
Mn2 -0.00429 -0.00825 -0.01591
Mn3 -0.00880 -0.00466 0.01682
Sb1 0.00731 0.00339 -0.02717
Sb2 -0.02308 0.02939 0.08281
Sb3 0.01665 0.03092 0.06214

O8 moved by -0.00310 -0.00250 -0.01446
O1 0.00264 -0.00273 -0.01017
O2 0.00385 0.00266 -0.00884
O3 -0.00629 -0.01001 -0.00737
O4 0.00149 -0.00511 0.01187
O5 0.00525 -0.00121 -0.00627
O6 0.00276 -0.00188 -0.00600
O7 0.00356 -0.01546 0.00520
O8 -0.03760 0.10372 0.18903
O9 -0.00351 0.00264 -0.00677
O10 0.00453 -0.02008 -0.00848
O11 -0.00121 0.00033 -0.01638
O12 0.02462 0.01420 -0.00133
O13 -0.01564 -0.00844 -0.04264
V1 -0.00322 -0.00015 0.01216
Mn1 0.00325 -0.00669 0.00718
Mn2 0.00956 0.00627 0.02036
Mn3 0.00870 0.00270 -0.01594
Sb1 -0.00916 0.00129 0.02986
Sb2 0.02458 -0.03349 -0.08613
Sb3 -0.01814 -0.02855 -0.05933

O9 moved by 0.01500 0.00008 0.00000
O1 0.01073 -0.01508 0.02107
O2 0.02591 -0.00144 -0.00338
O3 0.00075 0.00087 0.00224
O4 0.00124 -0.00041 0.00125
O5 0.03612 -0.00400 -0.01052
O6 -0.00588 0.00006 0.00093
O7 0.00173 -0.00032 0.00017
O8 0.00058 0.00069 0.00099
O9 -0.15259 0.03396 -0.07335
O10 -0.00034 -0.00149 -0.00720
O11 -0.00477 -0.00680 -0.00400
O12 -0.00297 -0.00064 0.00215
O13 0.00381 -0.00454 0.00037
V1 0.04792 -0.02787 0.02218
Mn1 -0.00322 -0.00459 -0.00434
Mn2 -0.00922 0.01114 0.00564
Mn3 0.00371 -0.00069 -0.00350
Sb1 0.05261 0.01974 0.04967
Sb2 -0.00148 0.00013 0.00039
Sb3 -0.00465 0.00126 -0.00075

O9 moved by -0.01500 -0.00008 0.00000
O1 -0.00643 0.01401 -0.02496
O2 -0.02787 0.00244 0.00074
O3 -0.00225 0.00004 -0.00501
O4 -0.00041 -0.00068 -0.00341
O5 -0.03580 0.00074 0.01073
O6 0.00763 0.00246 0.00008
O7 0.00073 -0.00062 0.00164
O8 0.00114 0.00160 -0.00153
O9 0.14917 -0.03003 0.07573
O10 0.00003 -0.00112 0.00844
O11 0.00537 0.00784 -0.00016
O12 -0.00050 -0.00052 -0.00185
O13 -0.00533 0.00437 -0.00183
V1 -0.04955 0.02629 -0.02611
Mn1 0.00636 0.00411 0.00617
Mn2 0.01479 -0.01373 -0.00098
Mn3 -0.00413 -0.00142 0.00478
Sb1 -0.05477 -0.01597 -0.04894
Sb2 -0.00096 -0.00003 0.00245
Sb3 0.00280 0.00024 0.00404

O9 moved by 0.00075 0.01498 -0.00004
O1 -0.00625 -0.00777 -0.01805
O2 0.00001 0.03345 -0.00058
O3 0.00047 0.00042 0.00110
O4 0.00029 -0.00077 -0.00103
O5 -0.02169 0.00596 0.01311
O6 0.00787 0.02540 0.00113
O7 0.00236 0.00043 0.00338
O8 0.00047 0.00133 0.00005
O9 0.02540 -0.18248 -0.03448
O10 -0.00106 -0.00254 0.00447
O11 0.00362 0.05159 -0.00218
O12 -0.00258 -0.00170 0.00071
O13 -0.00306 0.00118 -0.00282
V1 -0.02829 0.04157 -0.00462
Mn1 0.00282 0.00296 -0.00693
Mn2 0.01420 -0.01251 0.01427
Mn3 -0.00217 -0.00247 0.00143
Sb1 0.00759 0.04768 0.02877
Sb2 -0.00067 -0.00306 0.00354
Sb3 0.00068 0.00135 -0.00128

O9 moved by -0.00075 -0.01498 0.00004
O1 0.01075 0.00578 0.01482
O2 -0.00198 -0.03193 -0.00217
O3 -0.00197 0.00045 -0.00388
O4 0.00055 -0.00033 -0.00107
O5 0.02131 -0.00984 -0.01249
O6 -0.00628 -0.02279 0.00037
O7 0.00010 -0.00135 -0.00151
O8 0.00127 0.00097 -0.00061
O9 -0.02582 0.18598 0.03770
O10 0.00078 -0.00001 -0.00317
O11 -0.00280 -0.05126 -0.00262
O12 -0.00087 0.00055 -0.00048
O13 0.00134 -0.00113 0.00123
V1 0.02459 -0.03984 0.00047
Mn1 0.00043 -0.00319 0.00881
Mn2 -0.00805 0.00851 -0.00971
Mn3 0.00180 0.00037 -0.00018
Sb1 -0.01091 -0.04412 -0.02922
Sb2 -0.00169 0.00301 -0.00082
Sb3 -0.00254 0.00018 0.00454

O9 moved by 0.00310 0.00250 0.01446
O1 0.02523 -0.02809 0.01606
O2 0.01059 0.01245 -0.01461
O3 0.00338 0.00259 0.00757
O4 0.00120 -0.00133 0.00684
O5 0.01072 0.00954 -0.01213
O6 -0.00426 0.00868 0.00450
O7 0.00262 -0.00062 0.00868
O8 -0.00201 0.00215 0.00722
O9 -0.09681 -0.04988 -0.19955
O10 -0.00776 0.00324 0.01925
O11 0.00113 0.01509 -0.00825
O12 -0.00646 -0.00100 0.01565
O13 0.00216 -0.00665 0.00054
V1 0.01639 -0.01043 0.06557
Mn1 -0.00949 -0.00671 -0.01309
Mn2 -0.00183 0.00782 0.02541
Mn3 0.00168 0.00175 -0.01016
Sb1 0.04387 0.04223 0.11750
Sb2 0.00465 0.00458 -0.01504
Sb3 0.00499 -0.00540 -0.02196

O9 moved by -0.00310 -0.00250 -0.01446
O1 -0.02175 0.02756 -0.01990
O2 -0.01253 -0.01142 0.01233
O3 -0.00482 -0.00168 -0.01023
O4 -0.00035 0.00025 -0.00901
O5 -0.00988 -0.01325 0.01203
O6 0.00600 -0.00581 -0.00354
O7 -0.00019 -0.00028 -0.00699
O8 0.00371 0.00009 -0.00778
O9 0.09808 0.06218 0.21154
O10 0.00772 -0.00594 -0.01855
O11 -0.00052 -0.01464 0.00410
O12 0.00294 -0.00018 -0.01513
O13 -0.00364 0.00649 -0.00204
V1 -0.01646 0.00570 -0.06909
Mn1 0.01258 0.00626 0.01521
Mn2 0.00680 -0.00976 -0.02090
Mn3 -0.00206 -0.00390 0.01143
Sb1 -0.05164 -0.04425 -0.12682
Sb2 -0.00703 -0.00440 0.01804
Sb3 -0.00696 0.00697 0.02531

O10 moved by 0.01500 0.00008 0.00000
O1 0.03155 -0.01044 -0.01729
O2 0.00402 0.00083 -0.00164
O3 0.04982 -0.00042 0.01152
O4 0.01026 0.00428 -0.00802
O5 0.00439 -0.00258 -0.00625
O6 0.00176 0.00025 -0.00704
O7 -0.00302 0.00218 -0.00968
O8 -0.00124 -0.00358 -0.00374
O9 -0.00255 0.00192 -0.00775
O10 -0.21432 0.02125 0.15432
O11 -0.00110 0.00355 -0.00638
O12 0.00110 -0.00227 -0.00403
O13 -0.00331 0.00081 -0.00625
V1 -0.00181 0.00395 0.01028
Mn1 0.00251 0.00125 0.00796
Mn2 0.00531 -0.00022 0.00747
Mn3 0.01000 -0.00513 -0.00557
Sb1 0.05408 0.01444 -0.05174
Sb2 -0.00232 -0.00540 0.01734
Sb3 0.05488 -0.02468 -0.07352

O10 moved by -0.01500 -0.00008 0.00000
O1 -0.02778 0.00980 0.01462
O2 -0.00592 0.00044 -0.00079
O3 -0.05131 0.00043 -0.01450
O4 -0.00924 -0.00510 0.00543
O5 -0.00397 -0.00116 0.00643
O6 0.00007 0.00235 0.00799
O7 0.00526 -0.00312 0.01164
O8 0.00273 0.00580 0.00328
O9 -0.00219 0.00380 0.00784
O10 0.21740 -0.01972 -0.15338
O11 0.00181 -0.00265 0.00199
O12 -0.00462 0.00115 0.00437
O13 0.00177 -0.00090 0.00480
V1 0.00146 -0.00836 -0.01409
Mn1 0.00054 -0.00171 -0.00613
Mn2 -0.00008 -0.00188 -0.00302
Mn3 -0.01088 0.00370 0.00671
Sb1 -0.06115 -0.01216 0.05941
Sb2 0.00010 0.00554 -0.01441
Sb3 -0.05399 0.02374 0.07182

O10 moved by 0.00075 0.01498 -0.00004
O1 -0.00874 0.00329 0.01475
O2 -0.00080 0.00242 -0.00375
O3 0.00830 0.00362 0.00302
O4 0.00083 0.00048 -0.00893
O5 0.00038 -0.00125 -0.00013
O6 0.00227 0.00202 -0.00178
O7 0.00039 -0.00071 -0.01069
O8 0.00043 0.02757 0.01440
O9 -0.00258 0.00155 0.00458
O10 0.01058 -0.13591 -0.02145
O11 0.00757 0.01377 -0.01530
O12 -0.00273 -0.00062 0.00206
O13 -0.00049 0.00027 -0.00001
V1 -0.00646 -0.00939 -0.00633
Mn1 0.00205 0.00146 0.00144
Mn2 0.00376 -0.00010 0.00628
Mn3 -0.00691 0.00073 -0.00301
Sb1 0.02595 0.04445 -0.01599
Sb2 0.00368 -0.00861 0.00051
Sb3 -0.03746 0.05496 0.04032

O10 moved by -0.00075 -0.01498 0.00004
O1 0.01291 -0.00466 -0.01803
O2 -0.00109 -0.00112 0.00126
O3 -0.00994 -0.00272 -0.00588
O4 0.00013 -0.00156 0.00666
O5 0.00005 -0.00249 0.00026
O6 -0.00045 0.00057 0.00274
O7 0.00196 -0.00032 0.01248
O8 0.00136 -0.02555 -0.01544
O9 -0.00225 0.00415 -0.00456
O10 -0.00946 0.13097 0.02348
O11 -0.00713 -0.01306 0.01133
O12 -0.00072 -0.00051 -0.00175
O13 -0.00107 -0.00036 -0.00151
V1 0.00623 0.00507 0.00267
Mn1 0.00103 -0.00194 0.00042
Mn2 0.00141 -0.00201 -0.00184
Mn3 0.00547 -0.00148 0.00369
Sb1 -0.02861 -0.03923 0.01935
Sb2 -0.00610 0.00881 0.00247
Sb3 0.03628 -0.05255 -0.03779

O10 moved by 0.00310 0.00250 0.01446
O1 -0.00604 0.00979 -0.00049
O2 -0.00227 -0.00267 0.00192
O3 0.00187 0.00149 -0.01845
O4 -0.00276 -0.00260 0.00206
O5 -0.00750 -0.00128 0.01079
O6 -0.00204 0.00255 0.01275
O7 -0.00530 -0.00820 0.03658
O8 -0.00409 0.01197 0.01021
O9 -0.01014 0.00663 0.01927
O10 0.10512 -0.04752 -0.21670
O11 -0.00370 -0.00771 0.00720
O12 -0.00590 0.00194 0.00796
O13 0.00476 -0.00228 0.01068
V1 0.00936 -0.01033 -0.01704
Mn1 -0.00180 -0.00262 -0.01347
Mn2 -0.00058 0.00049 -0.01426
Mn3 -0.00036 -0.00666 0.02272
Sb1 -0.01732 0.00377 0.04646
Sb2 0.00792 0.01046 -0.02501
Sb3 -0.05922 0.04278 0.11680

O10 moved by -0.00310 -0.00250 -0.01446
O1 0.01022 -0.01105 -0.00309
O2 0.00046 0.00397 -0.00443
O3 -0.00321 -0.00066 0.01583
O4 0.00381 0.00164 -0.00428
O5 0.00797 -0.00245 -0.01072
O6 0.00390 0.00004 -0.01185
O7 0.00782 0.00760 -0.03595
O8 0.00577 -0.01013 -0.01082
O9 0.00512 -0.00080 -0.01879
O10 -0.10977 0.04820 0.22301
O11 0.00423 0.00845 -0.01155
O12 0.00241 -0.00307 -0.00759
O13 -0.00635 0.00225 -0.01220
V1 -0.00959 0.00595 0.01354
Mn1 0.00493 0.00218 0.01535
Mn2 0.00577 -0.00254 0.01873
Mn3 -0.00008 0.00471 -0.02143
Sb1 0.01389 0.00033 -0.04300
Sb2 -0.01043 -0.01049 0.02794
Sb3 0.06319 -0.04413 -0.11870

O11 moved by 0.01500 0.00008 0.00000
O1 0.01327 0.01174 0.00306
O2 0.09054 -0.00506 -0.02742
O3 0.00879 -0.00327 0.00606
O4 0.00158 -0.00130 0.00071
O5 0.02511 -0.00417 -0.00941
O6 -0.00382 -0.00307 -0.00424
O7 0.00151 -0.00088 0.00088
O8 0.00145 0.00140 0.00113
O9 -0.00748 0.00638 0.00132
O10 -0.00165 0.00614 -0.00450
O11 -0.20892 0.04994 -0.03038
O12 -0.00144 0.00001 0.00222
O13 0.00184 -0.00137 0.00420
V1 0.01047 0.00791 0.00213
Mn1 0.00102 -0.00185 0.00392
Mn2 0.02091 0.01628 0.02788
Mn3 0.00295 -0.00263 -0.00389
Sb1 0.05975 -0.08062 0.02832
Sb2 -0.00762 0.00407 -0.00209
Sb3 -0.00825 0.00036 0.00009

O11 moved by -0.01500 -0.00008 0.00000
O1 -0.00911 -0.01356 -0.00654
O2 -0.09356 0.00693 0.02580
O3 -0.01040 0.00421 -0.00898
O4 -0.00074 0.00022 -0.00286
O5 -0.02490 0.00046 0.00961
O6 0.00559 0.00559 0.00506
O7 0.00096 -0.00007 0.00098
O8 0.00027 0.00090 -0.00151
O9 0.00278 -0.00114 -0.00146
O10 0.00131 -0.00885 0.00579
O11 0.21211 -0.05209 0.02310
O12 -0.00200 -0.00114 -0.00187
O13 -0.00295 0.00157 -0.00492
V1 -0.01254 -0.01375 -0.00425
Mn1 0.00214 0.00131 -0.00209
Mn2 -0.01456 -0.01768 -0.02178
Mn3 -0.00346 0.00048 0.00506
Sb1 -0.06236 0.08932 -0.02694
Sb2 0.00499 -0.00381 0.00476
Sb3 0.00644 0.00110 0.00302

O11 moved by 0.00075 0.01498 -0.00004
O1 0.01290 0.01748 0.00504
O2 -0.01307 -0.00244 0.00812
O3 -0.00194 0.00029 -0.00223
O4 0.00106 0.00036 -0.00244
O5 0.01931 -0.00266 -0.01751
O6 0.00293 -0.00325 -0.00792
O7 0.00108 -0.00002 -0.00302
O8 0.00072 0.00030 0.00003
O9 -0.01037 0.05518 0.00854
O10 0.00293 0.01244 -0.01126
O11 0.04608 -0.25674 0.01436
O12 -0.00188 -0.00127 -0.00082
O13 0.00130 -0.00583 -0.00069
V1 -0.00994 0.01386 0.01181
Mn1 -0.00144 -0.00361 0.00407
Mn2 0.02602 0.04045 0.02291
Mn3 -0.00037 -0.00290 -0.00777
Sb1 -0.06713 0.13358 -0.03668
Sb2 -0.00355 0.00265 0.00557
Sb3 -0.00462 0.00213 0.00988

O11 moved by -0.00075 -0.01498 0.00004
O1 -0.00886 -0.01918 -0.00853
O2 0.01128 0.00339 -0.01061
O3 0.00045 0.00048 -0.00056
O4 -0.00021 -0.00143 0.00021
O5 -0.01927 -0.00111 0.01796
O6 -0.00102 0.00594 0.00869
O7 0.00138 -0.00088 0.00473
O8 0.00099 0.00196 -0.00060
O9 0.00532 -0.04882 -0.00774
O10 -0.00298 -0.01485 0.01193
O11 -0.03780 0.24845 -0.01668
O12 -0.00157 0.00011 0.00112
O13 -0.00281 0.00575 -0.00069
V1 0.00882 -0.01939 -0.01470
Mn1 0.00454 0.00314 -0.00232
Mn2 -0.02030 -0.04258 -0.01781
Mn3 -0.00003 0.00067 0.00910
Sb1 0.05832 -0.11861 0.03551
Sb2 0.00112 -0.00254 -0.00260
Sb3 0.00263 -0.00050 -0.00642

O11 moved by 0.00310 0.00250 0.01446
O1 0.01243 0.01148 -0.01302
O2 0.02269 0.00696 -0.02772
O3 0.01745 -0.00874 0.01092
O4 0.00178 -0.00253 0.00852
O5 0.00229 -0.00344 0.00103
O6 -0.01121 -0.00160 0.03007
O7 0.00205 -0.00219 0.00987
O8 -0.00141 0.00309 0.01444
O9 -0.00656 0.01248 -0.00427
O10 -0.00391 -0.01016 0.01013
O11 -0.06297 -0.01716 -0.17169
O12 -0.00370 0.00116 0.00999
O13 0.00611 -0.00284 0.00543
V1 -0.00147 0.00056 0.03557
Mn1 0.00161 0.00097 -0.00464
Mn2 0.03130 0.03303 0.09641
Mn3 -0.00761 -0.00851 -0.01438
Sb1 0.00457 -0.01548 0.05217
Sb2 -0.00279 -0.00088 -0.02562
Sb3 -0.00065 0.00383 -0.02320

O11 moved by -0.00310 -0.00250 -0.01446
O1 -0.00822 -0.01301 0.00989
O2 -0.02344 -0.00584 0.02444
O3 -0.01935 0.00985 -0.01399
O4 -0.00090 0.00145 -0.01061
O5 -0.00153 -0.00026 -0.00114
O6 0.01270 0.00392 -0.02845
O7 0.00038 0.00121 -0.00804
O8 0.00315 -0.00082 -0.01499
O9 0.00178 -0.00686 0.00414
O10 0.00363 0.00760 -0.00882
O11 0.05842 0.01489 0.15981
O12 0.00031 -0.00226 -0.00968
O13 -0.00696 0.00307 -0.00607
V1 0.00072 -0.00496 -0.03903
Mn1 0.00150 -0.00156 0.00666
Mn2 -0.02200 -0.03210 -0.08495
Mn3 0.00728 0.00655 0.01567
Sb1 -0.00638 0.02032 -0.04955
Sb2 0.00015 0.00121 0.02835
Sb3 -0.00123 -0.00241 0.02634

O12 moved by 0.01500 0.00008 0.00000
O1 0.00223 -0.00013 -0.00387
O2 -0.00202 0.00036 -0.00083
O3 0.00200 0.00049 0.01096
O4 -0.00505 0.00938 0.00535
O5 0.00105 -0.00196 0.00037
O6 -0.00097 0.00078 -0.00425
O7 0.01267 -0.01016 0.00034
O8 0.04897 0.02301 -0.04112
O9 -0.00367 0.00206 -0.00446
O10 0.00275 -0.00249 -0.00416
O11 0.00053 0.00026 -0.00427
O12 -0.24136 -0.10579 0.10291
O13 0.02890 -0.00268 0.00575
V1 0.00054 -0.00244 0.00098
Mn1 0.03520 0.02923 -0.02515
Mn2 0.00205 -0.00209 0.00084
Mn3 -0.01037 -0.00195 0.00039
Sb1 -0.00439 0.00230 0.00529
Sb2 0.07831 0.06975 -0.00726
Sb3 0.05263 -0.00792 -0.03781

O12 moved by -0.01500 -0.00008 0.00000
O1 0.00208 -0.00127 0.00053
O2 0.00016 0.00092 -0.00168
O3 -0.00367 0.00033 -0.01393
O4 0.00592 -0.01039 -0.00753
O5 -0.00064 -0.00179 -0.00018
O6 0.00282 0.00180 0.00524
O7 -0.01021 0.00957 0.00145
O8 -0.04827 -0.02138 0.04205
O9 -0.00121 0.00368 0.00449
O10 -0.00297 -0.00016 0.00526
O11 -0.00004 0.00062 -0.00007
O12 0.23876 0.10681 -0.10293
O13 -0.03054 0.00236 -0.00767
V1 -0.00081 -0.00191 -0.00467
Mn1 -0.02985 -0.02760 0.02502
Mn2 0.00314 0.00004 0.00363
Mn3 0.01011 -0.00013 0.00092
Sb1 0.00255 0.00248 -0.00257
Sb2 -0.08251 -0.07439 0.00965
Sb3 -0.05483 0.01040 0.04300

O12 moved by 0.00075 0.01498 -0.00004
O1 0.00216 0.00003 -0.00016
O2 -0.00213 0.00010 0.00072
O3 0.00357 -0.00048 0.00693
O4 0.00936 0.05596 0.00195
O5 0.00139 -0.00082 -0.00159
O6 0.00191 0.02449 0.00749
O7 -0.00757 0.02413 0.00226
O8 0.02550 -0.00014 -0.02180
O9 -0.00255 0.00170 -0.00044
O10 -0.00166 -0.00136 0.00325
O11 0.00084 -0.00027 -0.00055
O12 -0.11480 -0.25327 -0.02880
O13 0.00337 0.00069 0.00678
V1 -0.00437 -0.00413 -0.00397
Mn1 0.03381 0.02478 -0.01035
Mn2 0.00434 -0.00241 -0.00468
Mn3 -0.00206 -0.00561 0.00122
Sb1 -0.00192 0.00212 -0.00276
Sb2 0.06232 0.09261 0.02298
Sb3 -0.01149 0.04189 0.02154

O12 moved by -0.00075 -0.01498 0.00004
O1 0.00218 -0.00145 -0.00320
O2 0.00023 0.00118 -0.00323
O3 -0.00517 0.00113 -0.00998
O4 -0.00841 -0.05693 -0.00332
O5 -0.00096 -0.00295 0.00175
O6 0.00004 -0.02233 -0.00711
O7 0.00971 -0.02483 -0.00046
O8 -0.02375 0.00304 0.02136
O9 -0.00231 0.00403 0.00052
O10 0.00144 -0.00131 -0.00214
O11 -0.00033 0.00118 -0.00383
O12 0.11940 0.26096 0.02910
O13 -0.00512 -0.00047 -0.00830
V1 0.00417 -0.00017 0.00044
Mn1 -0.02922 -0.02468 0.01121
Mn2 0.00075 0.00028 0.00919
Mn3 0.00156 0.00336 0.00008
Sb1 0.00007 0.00269 0.00550
Sb2 -0.07278 -0.10343 -0.02169
Sb3 0.00851 -0.03933 -0.01587

O12 moved by 0.00310 0.00250 0.01446
O1 0.00335 0.00205 0.00967
O2 -0.00533 -0.00214 0.00778
O3 0.01316 0.01091 0.03973
O4 -0.00181 0.01499 -0.00589
O5 -0.00149 -0.00292 0.00316
O6 0.00176 0.01696 0.00996
O7 0.00055 0.00450 -0.01154
O8 -0.02681 -0.01408 0.00155
O9 -0.00075 0.00304 0.01387
O10 -0.00382 0.00051 0.00831
O11 0.00242 -0.00074 0.00730
O12 0.03297 -0.09917 -0.18492
O13 0.00683 0.01036 0.00436
V1 -0.00363 -0.00028 -0.01829
Mn1 -0.00887 -0.00312 0.01893
Mn2 0.00764 -0.00373 -0.01302
Mn3 -0.00177 0.00597 -0.00669
Sb1 -0.00764 -0.00376 -0.02954
Sb2 0.01852 0.02882 0.06215
Sb3 -0.02526 0.03184 0.08314

O12 moved by -0.00310 -0.00250 -0.01446
O1 0.00097 -0.00338 -0.01301
O2 0.00336 0.00339 -0.01017
O3 -0.01426 -0.00989 -0.04136
O4 0.00275 -0.01551 0.00366
O5 0.00191 -0.00081 -0.00301
O6 0.00012 -0.01480 -0.00912
O7 0.00196 -0.00547 0.01317
O8 0.02837 0.01616 -0.00245
O9 -0.00408 0.00271 -0.01399
O10 0.00369 -0.00315 -0.00730
O11 -0.00185 0.00160 -0.01159
O12 -0.03203 0.09513 0.17820
O13 -0.00866 -0.01047 -0.00576
V1 0.00340 -0.00410 0.01460
Mn1 0.01181 0.00256 -0.01674
Mn2 -0.00249 0.00166 0.01744
Mn3 0.00131 -0.00808 0.00811
Sb1 0.00567 0.00846 0.03214
Sb2 -0.02148 -0.02968 -0.05871
Sb3 0.01953 -0.02632 -0.07409

O13 moved by 0.01500 0.00008 0.00000
O1 0.00274 0.00016 0.00105
O2 -0.01284 -0.00533 -0.00613
O3 0.00223 0.00105 0.00530
O4 0.00408 -0.00193 0.00185
O5 0.00153 -0.00276 -0.00456
O6 0.03511 -0.00055 -0.00906
O7 -0.00042 -0.00694 0.00478
O8 0.00249 0.00490 0.01405
O9 0.00209 0.00047 0.00236
O10 -0.00265 -0.00088 0.00678
O11 0.00253 0.00228 0.00355
O12 0.02812 0.00247 0.00169
O13 -0.23861 0.07502 -0.15520
V1 -0.00533 -0.00424 0.00790
Mn1 0.01157 -0.02011 0.00587
Mn2 0.05062 0.01121 0.05180
Mn3 0.00209 -0.00003 -0.00400
Sb1 -0.00022 0.01007 -0.01161
Sb2 0.12102 -0.06005 0.09498
Sb3 -0.00616 -0.00479 -0.01138

O13 moved by -0.01500 -0.00008 0.00000
O1 0.00156 -0.00153 -0.00436
O2 0.01085 0.00668 0.00382
O3 -0.00375 -0.00017 -0.00804
O4 -0.00329 0.00091 -0.00408
O5 -0.00129 -0.00097 0.00488
O6 -0.03292 0.00251 0.00953
O7 0.00258 0.00597 -0.00310
O8 -0.00097 -0.00257 -0.01439
O9 -0.00702 0.00531 -0.00247
O10 0.00242 -0.00175 -0.00565
O11 -0.00222 -0.00157 -0.00827
O12 -0.03127 -0.00307 -0.00082
O13 0.23004 -0.06939 0.14780
V1 0.00534 -0.00010 -0.01157
Mn1 -0.00870 0.02041 -0.00393
Mn2 -0.04641 -0.01417 -0.04924
Mn3 -0.00247 -0.00207 0.00534
Sb1 -0.00153 -0.00531 0.01417
Sb2 -0.11528 0.05464 -0.08427
Sb3 0.00434 0.00624 0.01466

O13 moved by 0.00075 0.01498 -0.00004
O1 0.00141 0.00042 -0.00162
O2 -0.00167 -0.00246 0.00158
O3 0.00026 0.00098 0.00113
O4 -0.00085 0.00005 -0.00176
O5 0.00302 0.02471 0.00027
O6 -0.00067 0.00817 0.00543
O7 -0.00417 0.02684 -0.01371
O8 0.00069 -0.00052 0.00927
O9 -0.00670 0.00414 -0.00596
O10 0.00063 -0.00105 -0.00175
O11 -0.00121 -0.00519 -0.00382
O12 -0.00267 0.00026 0.01136
O13 0.06140 -0.18002 -0.01915
V1 -0.00164 -0.00757 -0.00566
Mn1 -0.01906 0.03394 0.00921
Mn2 0.02742 0.04112 0.04535
Mn3 -0.00013 0.00073 0.00103
Sb1 0.00018 0.00559 0.00296
Sb2 -0.06169 0.05829 -0.03389
Sb3 0.00545 -0.00846 -0.00025

O13 moved by -0.00075 -0.01498 0.00004
O1 0.00290 -0.00183 -0.00178
O2 -0.00020 0.00381 -0.00388
O3 -0.00184 -0.00012 -0.00401
O4 0.00166 -0.00110 -0.00049
O5 -0.00248 -0.02863 -0.00051
O6 0.00251 -0.00564 -0.00439
O7 0.00671 -0.02814 0.01592
O8 0.00097 0.00268 -0.00999
O9 0.00176 0.00165 0.00597
O10 -0.00085 -0.00161 0.00284
O11 0.00145 0.00605 -0.00084
O12 -0.00058 -0.00145 -0.01115
O13 -0.06195 0.17599 0.01734
V1 0.00130 0.00316 0.00200
Mn1 0.02012 -0.03076 -0.00690
Mn2 -0.02277 -0.04277 -0.04207
Mn3 -0.00028 -0.00289 0.00038
Sb1 -0.00198 -0.00081 -0.00022
Sb2 0.06093 -0.05774 0.03798
Sb3 -0.00738 0.01013 0.00378

O13 moved by 0.00310 0.00250 0.01446
O1 0.00168 0.00197 0.00689
O2 -0.01774 0.00254 0.02589
O3 0.00547 0.00232 0.01489
O4 0.00447 -0.00264 0.00244
O5 0.00190 0.00215 -0.00228
O6 0.01749 0.00501 -0.02271
O7 0.00604 -0.00898 0.00678
O8 0.01336 0.00832 0.04226
O9 -0.00118 0.00066 0.00097
O10 -0.00581 -0.00013 0.01375
O11 0.00446 -0.00049 0.00317
O12 0.01062 0.00715 0.00465
O13 -0.18347 -0.02155 -0.29041
V1 -0.00152 -0.01122 0.00346
Mn1 -0.00072 0.00490 0.02326
Mn2 0.05479 0.03951 0.12478
Mn3 0.00609 0.00257 -0.01374
Sb1 0.00803 0.01650 -0.03000
Sb2 0.09038 -0.03441 0.11029
Sb3 -0.01435 -0.01418 -0.02432

O13 moved by -0.00310 -0.00250 -0.01446
O1 0.00261 -0.00335 -0.01024
O2 0.01643 -0.00139 -0.02904
O3 -0.00710 -0.00144 -0.01796
O4 -0.00369 0.00161 -0.00474
O5 -0.00187 -0.00588 0.00287
O6 -0.01597 -0.00243 0.02412
O7 -0.00375 0.00803 -0.00520
O8 -0.01137 -0.00595 -0.04176
O9 -0.00372 0.00521 -0.00082
O10 0.00562 -0.00244 -0.01277
O11 -0.00485 0.00102 -0.00838
O12 -0.01366 -0.00816 -0.00454
O13 0.18112 0.03087 0.29601
V1 0.00171 0.00715 -0.00780
Mn1 0.00368 -0.00551 -0.02178
Mn2 -0.05552 -0.04616 -0.13017
Mn3 -0.00642 -0.00462 0.01529
Sb1 -0.00986 -0.01229 0.03287
Sb2 -0.08584 0.03009 -0.10409
Sb3 0.01248 0.01564 0.02814

V1 moved by 0.01500 0.00008 0.00000
O1 0.04601 0.00480 0.02395
O2 0.04495 -0.00277 -0.00636
O3 0.00251 -0.00302 -0.00445
O4 0.00097 0.00138 -0.00505
O5 0.27399 0.06280 -0.15818
O6 0.03569 0.01201 0.01309
O7 0.00542 0.00035 0.01339
O8 0.00090 0.00221 0.00269
O9 0.04696 -0.02725 0.01190
O10 -0.00166 -0.00764 0.01177
O11 0.01308 -0.00898 -0.00452
O12 -0.00102 -0.00490 -0.00293
O13 -0.00613 -0.00126 -0.00115
V1 -0.49573 -0.01761 0.12567
Mn1 0.03846 0.00805 -0.01156
Mn2 0.09860 -0.03326 0.03275
Mn3 -0.00633 -0.00412 -0.00422
Sb1 -0.07423 0.02376 -0.03083
Sb2 -0.02284 -0.00634 -0.00126
Sb3 0.00042 0.00179 -0.00470

V1 moved by -0.01500 -0.00008 0.00000
O1 -0.04194 -0.00676 -0.02786
O2 -0.04724 0.00483 0.00373
O3 -0.00401 0.00376 0.00157
O4 -0.00017 -0.00247 0.00275
O5 -0.29568 -0.07155 0.17468
O6 -0.03381 -0.00910 -0.01101
O7 -0.00302 -0.00127 -0.01175
O8 0.00084 0.00006 -0.00333
O9 -0.05052 0.03003 -0.01111
O10 0.00148 0.00494 -0.01065
O11 -0.01017 0.01077 -0.00070
O12 -0.00241 0.00376 0.00315
O13 0.00456 0.00120 -0.00042
V1 0.51559 0.01797 -0.14656
Mn1 -0.03555 -0.00871 0.01393
Mn2 -0.09346 0.03250 -0.02804
Mn3 0.00576 0.00190 0.00570
Sb1 0.07140 -0.01810 0.03318
Sb2 0.02054 0.00645 0.00443
Sb3 -0.00219 -0.00022 0.00829

V1 moved by 0.00075 0.01498 -0.00004
O1 0.00824 0.04183 0.01440
O2 -0.01498 0.03964 -0.01342
O3 0.00187 -0.00110 0.00751
O4 0.00012 0.00038 -0.01001
O5 0.05999 0.05163 -0.03356
O6 0.00250 0.02874 0.00481
O7 0.00224 0.00200 -0.00121
O8 0.00044 0.00037 -0.00194
O9 -0.02493 0.03969 -0.00899
O10 0.00596 -0.00919 -0.00723
O11 0.01224 0.01620 -0.00494
O12 -0.00195 -0.00274 0.00241
O13 -0.00316 -0.00537 -0.00904
V1 -0.04359 -0.38570 -0.01142
Mn1 0.00118 -0.00440 -0.01460
Mn2 -0.01132 0.02911 0.02423
Mn3 -0.00546 -0.00983 0.00658
Sb1 0.02109 0.15655 0.02795
Sb2 -0.00604 0.00649 0.02352
Sb3 -0.00442 0.00571 0.00493

V1 moved by -0.00075 -0.01498 0.00004
O1 -0.00441 -0.04390 -0.01970
O2 0.01109 -0.03260 0.00918
O3 -0.00332 0.00184 -0.01014
O4 0.00074 -0.00149 0.00787
O5 -0.05945 -0.05470 0.03371
O6 -0.00051 -0.02561 -0.00291
O7 0.00025 -0.00290 0.00313
O8 0.00128 0.00191 0.00138
O9 0.02494 -0.04153 0.00978
O10 -0.00620 0.00653 0.00846
O11 -0.01034 -0.01489 -0.00013
O12 -0.00150 0.00161 -0.00212
O13 0.00151 0.00529 0.00734
V1 0.03876 0.38256 0.01241
Mn1 0.00225 0.00418 0.01627
Mn2 0.01640 -0.03150 -0.01910
Mn3 0.00502 0.00761 -0.00525
Sb1 -0.02262 -0.15173 -0.02797
Sb2 0.00365 -0.00665 -0.02049
Sb3 0.00248 -0.00404 -0.00172

V1 moved by 0.00310 0.00250 0.01446
O1 0.04583 0.01908 0.10984
O2 -0.00123 -0.01789 0.04364
O3 -0.00622 -0.00387 -0.01597
O4 -0.00356 0.00271 -0.02563
O5 -0.09063 -0.01819 0.08711
O6 0.01480 0.00283 0.03579
O7 -0.00036 0.00160 -0.01798
O8 0.00462 -0.00064 -0.01442
O9 0.02614 0.00060 0.06352
O10 0.01232 -0.00875 -0.01547
O11 0.00724 0.01342 0.03145
O12 0.00112 -0.00405 -0.01668
O13 0.00727 -0.00530 0.00231
V1 0.02482 -0.08621 -0.38135
Mn1 0.00413 -0.01564 0.01999
Mn2 0.01501 0.03019 -0.04989
Mn3 -0.01021 -0.00619 0.03848
Sb1 -0.03596 0.07422 -0.01030
Sb2 -0.01817 0.02258 0.06684
Sb3 0.00303 -0.00052 0.04872

V1 moved by -0.00310 -0.00250 -0.01446
O1 -0.04529 -0.02545 -0.12512
O2 -0.00050 0.01903 -0.04626
O3 0.00467 0.00461 0.01307
O4 0.00448 -0.00378 0.02359
O5 0.08998 0.01383 -0.08852
O6 -0.01020 0.00221 -0.02944
O7 0.00283 -0.00253 0.01992
O8 -0.00294 0.00287 0.01396
O9 -0.03154 0.00540 -0.06387
O10 -0.01264 0.00631 0.01660
O11 -0.00716 -0.01330 -0.03594
O12 -0.00456 0.00300 0.01705
O13 -0.00866 0.00528 -0.00349
V1 -0.02343 0.08679 0.38592
Mn1 -0.00063 0.01511 -0.01847
Mn2 -0.00952 -0.03243 0.05414
Mn3 0.01001 0.00414 -0.03770
Sb1 0.03462 -0.07105 0.01381
Sb2 0.01547 -0.02205 -0.06369
Sb3 -0.00499 0.00201 -0.04554

Mn1 moved by 0.01500 0.00008 0.00000
O1 0.00066 0.00254 0.00140
O2 -0.00439 -0.00181 0.00187
O3 0.00184 0.00077 0.00472
O4 -0.00776 0.00038 0.00500
O5 0.01048 0.01120 -0.02302
O6 0.00584 -0.00629 -0.00177
O7 0.02012 0.01957 0.02127
O8 -0.00875 -0.00074 0.00041
O9 -0.00731 0.00428 -0.01068
O10 0.00087 -0.00086 -0.00323
O11 -0.00029 -0.00253 -0.00147
O12 0.02956 0.02831 -0.02183
O13 0.00941 -0.02031 -0.00174
V1 0.03701 -0.00455 -0.00711
Mn1 -0.14961 -0.03378 0.03876
Mn2 -0.01573 0.00000 -0.00029
Mn3 -0.00456 0.00101 0.00005
Sb1 0.00140 0.00357 0.00181
Sb2 0.04939 0.00795 0.00139
Sb3 0.03180 -0.00871 -0.00553

Mn1 moved by -0.01500 -0.00008 0.00000
O1 0.00365 -0.00393 -0.00473
O2 0.00246 0.00307 -0.00432
O3 -0.00340 0.00010 -0.00756
O4 0.00857 -0.00146 -0.00719
O5 -0.00900 -0.01407 0.02126
O6 -0.00440 0.00959 0.00250
O7 -0.01619 -0.01920 -0.01791
O8 0.01048 0.00302 -0.00096
O9 0.00234 0.00142 0.01071
O10 -0.00110 -0.00178 0.00435
O11 0.00081 0.00344 -0.00286
O12 -0.03547 -0.03173 0.02400
O13 -0.01085 0.01954 0.00021
V1 -0.03712 0.00032 0.00316
Mn1 0.15313 0.03316 -0.03880
Mn2 0.02088 -0.00202 0.00489
Mn3 0.00417 -0.00313 0.00127
Sb1 -0.00330 0.00118 0.00081
Sb2 -0.05191 -0.00774 0.00170
Sb3 -0.03373 0.01025 0.00949

Mn1 moved by 0.00075 0.01498 -0.00004
O1 0.00081 0.00267 0.00049
O2 0.00117 -0.00239 -0.00210
O3 0.00085 0.00275 0.00267
O4 0.00152 -0.00293 -0.00896
O5 0.00932 0.00635 -0.01473
O6 -0.00477 0.00593 -0.00493
O7 0.02013 0.01657 0.01669
O8 -0.00120 -0.00343 0.00752
O9 -0.00703 0.00617 -0.00686
O10 0.00139 0.00031 -0.00266
O11 -0.00133 -0.00299 0.00012
O12 0.02741 0.02390 -0.01363
O13 -0.01968 0.03036 0.00289
V1 0.01011 -0.00710 -0.01900
Mn1 -0.03909 -0.15073 0.03135
Mn2 0.01197 0.03899 0.01012
Mn3 0.00174 0.00539 0.00087
Sb1 -0.00132 0.00159 0.00337
Sb2 -0.01588 0.05462 0.00110
Sb3 0.00388 -0.02604 -0.00430

Mn1 moved by -0.00075 -0.01498 0.00004
O1 0.00351 -0.00405 -0.00384
O2 -0.00315 0.00365 -0.00030
O3 -0.00239 -0.00189 -0.00547
O4 -0.00061 0.00201 0.00678
O5 -0.00841 -0.01022 0.01434
O6 0.00561 -0.00191 0.00537
O7 -0.01679 -0.01722 -0.01421
O8 0.00283 0.00565 -0.00815
O9 0.00215 -0.00057 0.00685
O10 -0.00161 -0.00296 0.00379
O11 0.00187 0.00390 -0.00442
O12 -0.03243 -0.02570 0.01483
O13 0.02020 -0.03437 -0.00491
V1 -0.01045 0.00257 0.01543
Mn1 0.04131 0.15361 -0.02909
Mn2 -0.00673 -0.04118 -0.00658
Mn3 -0.00213 -0.00754 0.00051
Sb1 -0.00054 0.00326 -0.00074
Sb2 0.01357 -0.05467 0.00224
Sb3 -0.00580 0.02764 0.00758

Mn1 moved by 0.00310 0.00250 0.01446
O1 0.00071 -0.00119 -0.01835
O2 -0.00227 0.00210 -0.00538
O3 -0.00374 0.00014 -0.01395
O4 0.00017 -0.00576 -0.00800
O5 -0.01611 -0.01195 0.02693
O6 0.00091 -0.00104 0.02428
O7 0.03065 0.01390 0.03541
O8 -0.00100 0.00016 -0.00522
O9 -0.00918 -0.00373 -0.01516
O10 0.00711 -0.00084 -0.01659
O11 0.00277 0.00222 -0.00843
O12 -0.01442 0.00039 0.01771
O13 0.00257 0.00905 0.02000
V1 -0.00344 -0.01756 0.01866
Mn1 0.00019 -0.00648 -0.10497
Mn2 -0.00044 0.00715 0.00325
Mn3 -0.00174 0.00055 0.01753
Sb1 -0.00026 0.00920 0.03826
Sb2 0.00372 0.01345 -0.04266
Sb3 0.00379 -0.00974 0.03668

Mn1 moved by -0.00310 -0.00250 -0.01446
O1 0.00362 -0.00023 0.01502
O2 0.00036 -0.00079 0.00289
O3 0.00226 0.00075 0.01117
O4 0.00077 0.00468 0.00603
O5 0.01788 0.00895 -0.02761
O6 0.00087 0.00379 -0.02336
O7 -0.02562 -0.01313 -0.03184
O8 0.00262 0.00214 0.00477
O9 0.00430 0.00935 0.01497
O10 -0.00737 -0.00179 0.01776
O11 -0.00224 -0.00131 0.00410
O12 0.01103 -0.00146 -0.01768
O13 -0.00421 -0.00897 -0.02133
V1 0.00289 0.01347 -0.02222
Mn1 -0.00093 0.00324 0.10601
Mn2 0.00572 -0.00955 0.00143
Mn3 0.00134 -0.00262 -0.01621
Sb1 -0.00172 -0.00455 -0.03578
Sb2 -0.00605 -0.01310 0.04525
Sb3 -0.00552 0.01113 -0.03336

Mn2 moved by 0.01500 0.00008 0.00000
O1 -0.00616 -0.00489 0.00141
O2 0.08494 0.01119 -0.05563
O3 -0.00299 0.00103 0.00967
O4 -0.00026 -0.00233 0.00511
O5 -0.00719 -0.01341 0.00896
O6 0.02270 0.01914 -0.00827
O7 -0.00260 0.00167 -0.00173
O8 -0.00160 0.00028 -0.00673
O9 -0.01467 0.01489 -0.00393
O10 0.00257 -0.00028 -0.00343
O11 0.01716 0.02250 0.01681
O12 -0.00223 0.00125 0.00517
O13 0.04835 0.02362 0.04352
V1 0.09597 -0.02135 -0.00643
Mn1 -0.01678 0.01023 -0.00012
Mn2 -0.33651 -0.04562 -0.02733
Mn3 0.00244 -0.00154 0.00274
Sb1 0.07269 -0.00670 0.01745
Sb2 0.04512 -0.01546 0.00377
Sb3 -0.00093 0.00579 -0.00101

Mn2 moved by -0.01500 -0.00008 0.00000
O1 0.01034 0.00341 -0.00469
O2 -0.07925 -0.00891 0.04775
O3 0.00137 -0.00014 -0.01234
O4 0.00113 0.00124 -0.00731
O5 0.00800 0.00919 -0.00902
O6 -0.02359 -0.01836 0.01100
O7 0.00505 -0.00263 0.00355
O8 0.00338 0.00204 0.00634
O9 0.00933 -0.00847 0.00384
O10 -0.00282 -0.00236 0.00464
O11 -0.01823 -0.02267 -0.02331
O12 -0.00112 -0.00242 -0.00491
O13 -0.04857 -0.02246 -0.04250
V1 -0.09594 0.01572 0.00242
Mn1 0.01993 -0.01077 0.00195
Mn2 0.33663 0.04475 0.03623
Mn3 -0.00276 -0.00057 -0.00149
Sb1 -0.07382 0.01196 -0.01608
Sb2 -0.04794 0.01575 -0.00029
Sb3 -0.00111 -0.00431 0.00424

Mn2 moved by 0.00075 0.01498 -0.00004
O1 0.00560 -0.00792 -0.00327
O2 0.01603 0.01692 -0.01003
O3 -0.00422 0.00033 -0.00348
O4 0.00044 -0.00140 0.00322
O5 0.01434 0.01647 -0.01626
O6 0.00199 0.02485 0.00844
O7 -0.00027 0.00173 0.00267
O8 -0.00091 -0.00039 -0.00744
O9 0.00900 -0.00680 0.00811
O10 0.00081 -0.00034 0.00169
O11 0.01738 0.04230 0.02120
O12 -0.00277 -0.00173 -0.00190
O13 0.01432 0.04235 0.03629
V1 -0.02824 0.02917 0.03188
Mn1 0.00139 0.04031 0.00283
Mn2 -0.05749 -0.16281 -0.04737
Mn3 -0.00092 -0.00133 0.00286
Sb1 -0.00995 -0.01290 -0.02658
Sb2 0.02137 -0.02501 -0.00573
Sb3 0.00212 0.00620 0.00289

Mn2 moved by -0.00075 -0.01498 0.00004
O1 -0.00127 0.00647 0.00010
O2 -0.01894 -0.01648 0.00851
O3 0.00267 0.00057 0.00063
O4 0.00040 0.00030 -0.00536
O5 -0.01278 -0.02302 0.01695
O6 -0.00109 -0.02299 -0.00710
O7 0.00266 -0.00269 -0.00091
O8 0.00265 0.00267 0.00694
O9 -0.01472 0.01430 -0.00811
O10 -0.00108 -0.00225 -0.00046
O11 -0.01773 -0.04131 -0.02650
O12 -0.00060 0.00065 0.00220
O13 -0.01518 -0.04254 -0.03640
V1 0.02829 -0.03293 -0.03587
Mn1 0.00163 -0.04078 -0.00016
Mn2 0.06438 0.16332 0.04927
Mn3 0.00056 -0.00073 -0.00158
Sb1 0.00798 0.01693 0.02900
Sb2 -0.02381 0.02524 0.00844
Sb3 -0.00399 -0.00474 0.00042

Mn2 moved by 0.00310 0.00250 0.01446
O1 0.00225 -0.00307 -0.00206
O2 -0.05187 0.00246 0.05189
O3 -0.00965 0.00040 -0.01813
O4 -0.00143 0.00094 -0.00978
O5 -0.02239 -0.00319 0.03328
O6 -0.01195 0.01170 0.04705
O7 -0.00202 0.00652 -0.01180
O8 0.00146 -0.00243 -0.02067
O9 0.00041 0.01470 0.02118
O10 0.00564 0.00264 -0.01825
O11 0.02821 0.02881 0.08436
O12 -0.00330 -0.00709 -0.01302
O13 0.06312 0.05417 0.12935
V1 0.04329 0.01876 -0.05861
Mn1 -0.00475 0.01700 0.00094
Mn2 -0.10567 -0.08428 -0.37702
Mn3 0.00027 -0.00003 0.02078
Sb1 0.03495 -0.04097 0.05112
Sb2 0.03192 -0.02119 0.04728
Sb3 0.00151 0.00416 0.04211

Mn2 moved by -0.00310 -0.00250 -0.01446
O1 0.00207 0.00173 -0.00136
O2 0.05169 -0.00077 -0.05482
O3 0.00804 0.00046 0.01514
O4 0.00227 -0.00201 0.00763
O5 0.02250 -0.00016 -0.03297
O6 0.01288 -0.00945 -0.04528
O7 0.00434 -0.00738 0.01355
O8 0.00024 0.00472 0.02010
O9 -0.00503 -0.00938 -0.02099
O10 -0.00583 -0.00534 0.01942
O11 -0.03244 -0.03144 -0.09626
O12 -0.00010 0.00591 0.01327
O13 -0.05815 -0.04928 -0.12017
V1 -0.04375 -0.02284 0.05517
Mn1 0.00764 -0.01701 0.00078
Mn2 0.10912 0.08000 0.37763
Mn3 -0.00072 -0.00210 -0.01942
Sb1 -0.03797 0.04611 -0.04870
Sb2 -0.03350 0.02085 -0.04405
Sb3 -0.00327 -0.00260 -0.03869

Mn3 moved by 0.01500 0.00008 0.00000
O1 0.02508 0.01159 -0.02422
O2 -0.00329 -0.00088 0.00261
O3 0.00753 -0.01437 -0.00240
O4 0.02004 0.02011 0.01846
O5 -0.00190 -0.00213 0.00336
O6 0.00199 0.00250 -0.00221
O7 -0.00727 0.00069 0.00751
O8 0.04142 0.03745 -0.02485
O9 0.00151 0.00067 0.00151
O10 0.01053 -0.00836 -0.00059
O11 0.00351 0.00008 -0.01053
O12 -0.01197 -0.00191 0.00099
O13 0.00153 -0.00005 0.00531
V1 -0.00617 -0.00721 -0.01024
Mn1 -0.00282 0.00195 -0.00012
Mn2 0.00520 -0.00192 0.00233
Mn3 -0.14159 -0.04895 0.04221
Sb1 -0.03065 0.01144 -0.00017
Sb2 0.03396 -0.01027 -0.00880
Sb3 0.05336 0.00958 -0.00017

Mn3 moved by -0.01500 -0.00008 0.00000
O1 -0.02099 -0.01345 0.02214
O2 0.00135 0.00213 -0.00507
O3 -0.00914 0.01578 -0.00038
O4 -0.02087 -0.02262 -0.02241
O5 0.00233 -0.00160 -0.00322
O6 -0.00015 0.00010 0.00319
O7 0.00974 -0.00160 -0.00575
O8 -0.03679 -0.03259 0.02224
O9 -0.00636 0.00504 -0.00148
O10 -0.01038 0.00505 0.00192
O11 -0.00289 0.00080 0.00624
O12 0.00850 0.00073 -0.00073
O13 -0.00304 -0.00002 -0.00674
V1 0.00590 0.00282 0.00647
Mn1 0.00591 -0.00243 0.00195
Mn2 0.00000 -0.00017 0.00210
Mn3 0.13963 0.04636 -0.03749
Sb1 0.02873 -0.00660 0.00257
Sb2 -0.03635 0.01037 0.01108
Sb3 -0.05513 -0.00812 0.00336

Mn3 moved by 0.00075 0.01498 -0.00004
O1 0.01507 0.00960 -0.01666
O2 0.00018 0.00074 -0.00476
O3 -0.01524 0.02275 0.00274
O4 0.02115 0.01804 0.01489
O5 -0.00100 -0.00099 0.00076
O6 0.00293 0.00344 -0.00223
O7 0.00255 -0.00273 -0.00703
O8 0.03631 0.02690 -0.01688
O9 -0.00183 0.00130 0.00322
O10 -0.00351 -0.00108 -0.00445
O11 -0.00111 -0.00124 -0.00973
O12 -0.00307 -0.00504 0.00845
O13 0.00036 0.00173 0.00279
V1 -0.00339 -0.01107 -0.00565
Mn1 0.00336 0.00625 0.00090
Mn2 0.00224 -0.00136 0.00341
Mn3 -0.05393 -0.15465 0.03691
Sb1 0.01342 0.05913 -0.00347
Sb2 0.00392 -0.02772 -0.00424
Sb3 -0.01837 0.05597 0.00105

Mn3 moved by -0.00075 -0.01498 0.00004
O1 -0.01101 -0.01090 0.01392
O2 -0.00209 0.00052 0.00223
O3 0.01211 -0.01858 -0.00497
O4 -0.02131 -0.01941 -0.01787
O5 0.00143 -0.00273 -0.00061
O6 -0.00108 -0.00083 0.00318
O7 -0.00016 0.00164 0.00877
O8 -0.03282 -0.02400 0.01536
O9 -0.00299 0.00439 -0.00317
O10 0.00427 -0.00306 0.00614
O11 0.00164 0.00220 0.00538
O12 -0.00028 0.00393 -0.00813
O13 -0.00191 -0.00180 -0.00429
V1 0.00311 0.00661 0.00184
Mn1 -0.00027 -0.00669 0.00088
Mn2 0.00295 -0.00072 0.00105
Mn3 0.05375 0.15023 -0.03620
Sb1 -0.01539 -0.05426 0.00732
Sb2 -0.00634 0.02777 0.00730
Sb3 0.01641 -0.05430 0.00186

Mn3 moved by 0.00310 0.00250 0.01446
O1 -0.02187 -0.01165 0.03212
O2 0.00314 0.00239 -0.00655
O3 0.00407 0.00987 0.01964
O4 0.03079 0.01426 0.03311
O5 0.00830 -0.00118 -0.01157
O6 0.00329 -0.00091 -0.01598
O7 0.00107 -0.00607 -0.00612
O8 -0.01310 0.00208 0.01654
O9 -0.00555 0.00312 -0.00927
O10 -0.00460 -0.00542 0.02331
O11 -0.00361 -0.00797 -0.01785
O12 -0.00419 -0.00105 -0.00582
O13 -0.00465 0.00076 -0.01260
V1 -0.00680 0.00134 0.03410
Mn1 0.00040 0.00149 0.01767
Mn2 0.00510 0.00084 0.02178
Mn3 0.00365 -0.00108 -0.11832
Sb1 -0.00329 -0.00494 0.00817
Sb2 0.00388 -0.01092 0.03767
Sb3 0.00396 0.01506 -0.04002

Mn3 moved by -0.00310 -0.00250 -0.01446
O1 0.02478 0.00931 -0.03362
O2 -0.00499 -0.00116 0.00409
O3 -0.00559 -0.00898 -0.02257
O4 -0.03263 -0.01709 -0.03707
O5 -0.00784 -0.00255 0.01171
O6 -0.00143 0.00349 0.01695
O7 0.00129 0.00514 0.00766
O8 0.01460 0.00000 -0.01677
O9 0.00071 0.00259 0.00930
O10 0.00437 0.00265 -0.02213
O11 0.00413 0.00867 0.01345
O12 0.00084 -0.00014 0.00598
O13 0.00308 -0.00083 0.01114
V1 0.00630 -0.00582 -0.03752
Mn1 0.00270 -0.00201 -0.01584
Mn2 0.00012 -0.00289 -0.01728
Mn3 0.00078 0.00226 0.11944
Sb1 0.00121 0.00992 -0.00593
Sb2 -0.00647 0.01116 -0.03471
Sb3 -0.00595 -0.01376 0.04376

Sb1 moved by 0.01500 0.00008 0.00000
O1 0.07088 -0.08119 0.01663
O2 0.09040 0.03932 -0.05461
O3 0.03276 0.02490 0.04041
O4 -0.00594 0.00152 -0.00419
O5 0.00341 -0.00832 0.00552
O6 0.00580 0.00168 0.00090
O7 0.00013 -0.00457 0.01559
O8 -0.00172 0.00681 0.00791
O9 0.05140 0.01013 0.03770
O10 0.06015 0.02447 -0.03462
O11 0.06148 -0.06623 0.00201
O12 -0.00521 -0.00142 -0.00590
O13 0.00003 0.00108 0.00837
V1 -0.07277 0.02394 -0.02704
Mn1 0.00389 -0.00075 0.00130
Mn2 0.07586 -0.01400 0.02678
Mn3 -0.03000 0.01518 0.00187
Sb1 -0.41583 0.04419 -0.02560
Sb2 0.00416 0.00501 -0.00825
Sb3 0.07114 -0.02175 -0.00480

Sb1 moved by -0.01500 -0.00008 0.00000
O1 -0.06621 0.08221 -0.02027
O2 -0.09937 -0.04311 0.05818
O3 -0.03490 -0.02519 -0.04540
O4 0.00685 -0.00253 0.00200
O5 -0.00310 0.00450 -0.00538
O6 -0.00414 0.00089 0.00011
O7 0.00228 0.00365 -0.01377
O8 0.00334 -0.00452 -0.00831
O9 -0.05610 -0.00367 -0.03627
O10 -0.05495 -0.02475 0.03098
O11 -0.06041 0.06395 -0.00559
O12 0.00172 0.00026 0.00619
O13 -0.00136 -0.00109 -0.00968
V1 0.07294 -0.02869 0.02326
Mn1 -0.00083 0.00027 0.00054
Mn2 -0.07068 0.01135 -0.02136
Mn3 0.02947 -0.01729 -0.00049
Sb1 0.41474 -0.03468 0.02718
Sb2 -0.00654 -0.00486 0.01100
Sb3 -0.07272 0.02328 0.00709

Sb1 moved by 0.00075 0.01498 -0.00004
O1 -0.10029 0.19161 -0.04580
O2 0.05862 0.05045 -0.04340
O3 0.01075 0.05357 0.04237
O4 0.00048 0.00209 0.00495
O5 0.00863 -0.01287 -0.00797
O6 -0.00684 -0.00620 0.00356
O7 0.00154 -0.00369 0.00906
O8 0.00063 0.00218 0.00116
O9 0.01822 0.04854 0.03581
O10 0.01627 0.04117 -0.00963
O11 -0.07905 0.12221 -0.02300
O12 -0.00201 -0.00092 -0.00636
O13 0.00696 0.00289 0.01258
V1 0.01625 0.15258 0.04234
Mn1 0.00285 -0.00116 0.00785
Mn2 -0.00300 -0.01604 -0.03721
Mn3 0.00705 0.05606 -0.01915
Sb1 0.02391 -0.66387 0.04620
Sb2 -0.00492 0.01132 -0.00747
Sb3 0.02399 -0.02993 -0.00589

Sb1 moved by -0.00075 -0.01498 0.00004
O1 0.09599 -0.17553 0.03996
O2 -0.06355 -0.04995 0.04327
O3 -0.01329 -0.05285 -0.04703
O4 0.00050 -0.00306 -0.00708
O5 -0.00822 0.00905 0.00805
O6 0.00856 0.00871 -0.00258
O7 0.00091 0.00281 -0.00736
O8 0.00095 -0.00005 -0.00170
O9 -0.02211 -0.04220 -0.03360
O10 -0.01581 -0.04367 0.01020
O11 0.08622 -0.13204 0.02254
O12 -0.00147 -0.00026 0.00660
O13 -0.00850 -0.00290 -0.01402
V1 -0.01674 -0.15631 -0.04398
Mn1 0.00021 0.00066 -0.00603
Mn2 0.00823 0.01418 0.04180
Mn3 -0.00738 -0.05799 0.01935
Sb1 -0.02116 0.66117 -0.04815
Sb2 0.00253 -0.01120 0.01034
Sb3 -0.02585 0.03145 0.00940

Sb1 moved by 0.00310 0.00250 0.01446
O1 0.01618 -0.00096 0.06654
O2 -0.04046 -0.02472 0.04995
O3 0.05330 0.05546 0.11822
O4 -0.00369 0.01057 -0.02581
O5 0.01162 -0.00624 -0.00999
O6 0.00784 0.00027 -0.02587
O7 -0.00303 0.00251 -0.02063
O8 0.00125 -0.00885 -0.02520
O9 0.06209 0.04124 0.12686
O10 -0.03885 -0.00332 0.05082
O11 0.02525 -0.02732 0.04583
O12 0.00138 -0.00505 -0.03310
O13 -0.01172 0.00281 -0.02577
V1 -0.04290 0.05770 -0.01022
Mn1 0.00273 0.00157 0.03867
Mn2 0.03293 -0.03393 0.05166
Mn3 -0.00609 0.00639 0.00600
Sb1 -0.10536 -0.05414 -0.53994
Sb2 0.00433 0.00067 0.07254
Sb3 0.03322 -0.01465 0.08945

Sb1 moved by -0.00310 -0.00250 -0.01446
O1 -0.01101 -0.00206 -0.06965
O2 0.03780 0.02554 -0.05276
O3 -0.06241 -0.06117 -0.13342
O4 0.00471 -0.01173 0.02373
O5 -0.01134 0.00238 0.01037
O6 -0.00605 0.00245 0.02694
O7 0.00546 -0.00345 0.02240
O8 0.00029 0.01109 0.02468
O9 -0.06091 -0.02851 -0.11448
O10 0.03999 0.00135 -0.05023
O11 -0.02515 0.02833 -0.05088
O12 -0.00479 0.00391 0.03331
O13 0.01033 -0.00276 0.02453
V1 0.04254 -0.06107 0.00611
Mn1 0.00040 -0.00202 -0.03694
Mn2 -0.02690 0.03119 -0.04716
Mn3 0.00587 -0.00872 -0.00452
Sb1 0.10375 0.05959 0.54433
Sb2 -0.00687 -0.00056 -0.06980
Sb3 -0.03569 0.01623 -0.08655

Sb2 moved by 0.01500 0.00008 0.00000
O1 0.00072 -0.00101 -0.00336
O2 0.00981 0.00055 -0.00943
O3 -0.00734 0.00752 -0.01627
O4 0.07499 -0.02614 0.03689
O5 0.00939 -0.00130 -0.01140
O6 0.05317 -0.02454 -0.03634
O7 0.07927 0.04050 -0.00070
O8 0.05297 -0.00904 -0.03355
O9 -0.00270 0.00341 0.00609
O10 -0.00140 0.00364 0.00956
O11 -0.00610 -0.00161 -0.00209
O12 0.07970 0.06572 -0.00706
O13 0.11316 -0.06413 0.07306
V1 -0.02171 -0.00588 -0.01392
Mn1 0.05229 -0.01728 -0.00198
Mn2 0.04877 0.01919 0.02228
Mn3 0.03490 0.00214 -0.00180
Sb1 0.00448 -0.00160 0.00667
Sb2 -0.47962 0.02113 -0.03488
Sb3 -0.09475 -0.01125 0.01824

Sb2 moved by -0.01500 -0.00008 0.00000
O1 0.00360 -0.00036 0.00004
O2 -0.01162 0.00077 0.00700
O3 0.00583 -0.00672 0.01343
O4 -0.07207 0.02277 -0.03603
O5 -0.00911 -0.00239 0.01180
O6 -0.04934 0.02527 0.03370
O7 -0.07897 -0.04526 0.00349
O8 -0.05154 0.01190 0.03418
O9 -0.00218 0.00236 -0.00601
O10 0.00113 -0.00622 -0.00843
O11 0.00645 0.00240 -0.00242
O12 -0.08122 -0.06236 0.00773
O13 -0.12324 0.06962 -0.08197
V1 0.02171 0.00163 0.01012
Mn1 -0.04927 0.01671 0.00358
Mn2 -0.04389 -0.02121 -0.01848
Mn3 -0.03527 -0.00430 0.00373
Sb1 -0.00632 0.00626 -0.00398
Sb2 0.48260 -0.02352 0.04339
Sb3 0.09274 0.01266 -0.01485

Sb2 moved by 0.00075 0.01498 -0.00004
O1 0.00306 -0.00250 -0.00125
O2 -0.00620 0.00323 0.00090
O3 -0.00591 -0.00987 -0.01383
O4 -0.02449 0.04302 -0.03034
O5 0.00363 -0.00571 -0.01147
O6 -0.01232 0.04753 0.02419
O7 0.05782 0.06278 -0.01283
O8 -0.00495 0.04190 0.02573
O9 -0.00236 -0.00010 0.00558
O10 -0.00563 -0.00943 0.01454
O11 0.00380 0.00269 -0.00450
O12 0.07802 0.10273 -0.00105
O13 -0.05329 0.05741 -0.02904
V1 -0.00748 0.00466 0.02054
Mn1 0.01161 0.05318 0.00355
Mn2 -0.01056 -0.02440 -0.01105
Mn3 -0.00856 -0.02810 -0.00412
Sb1 0.00421 0.01313 -0.00090
Sb2 -0.00153 -0.52733 0.01670
Sb3 -0.01885 0.17518 0.00865

Sb2 moved by -0.00075 -0.01498 0.00004
O1 0.00126 0.00111 -0.00203
O2 0.00441 -0.00194 -0.00343
O3 0.00437 0.01065 0.01094
O4 0.02706 -0.04495 0.03020
O5 -0.00328 0.00189 0.01197
O6 0.01491 -0.04488 -0.02413
O7 -0.06179 -0.07179 0.01728
O8 0.00601 -0.03916 -0.02475
O9 -0.00253 0.00590 -0.00542
O10 0.00540 0.00688 -0.01344
O11 -0.00344 -0.00188 0.00004
O12 -0.07314 -0.09239 0.00256
O13 0.05037 -0.05771 0.02683
V1 0.00753 -0.00875 -0.02451
Mn1 -0.00855 -0.05364 -0.00188
Mn2 0.01570 0.02229 0.01561
Mn3 0.00819 0.02603 0.00543
Sb1 -0.00612 -0.00853 0.00355
Sb2 -0.00342 0.52448 -0.02239
Sb3 0.01706 -0.17360 -0.00245

Sb2 moved by 0.00310 0.00250 0.01446
O1 0.00203 -0.00840 -0.03691
O2 0.00636 0.00763 -0.02319
O3 -0.01355 -0.00251 -0.03405
O4 0.05826 -0.02401 0.07475
O5 0.00826 -0.00925 -0.01532
O6 -0.03791 0.03080 0.09254
O7 0.02113 -0.00909 0.05210
O8 -0.03041 0.02865 0.08971
O9 -0.00352 0.00458 -0.01461
O10 0.01401 -0.00341 -0.02467
O11 -0.00373 0.00440 -0.02959
O12 0.01869 0.05077 0.05647
O13 0.09740 -0.04050 0.10393
V1 -0.00829 0.01961 0.06146
Mn1 0.01308 0.00458 -0.04289
Mn2 0.01128 -0.00769 0.05048
Mn3 -0.00413 -0.00997 0.03850
Sb1 -0.00817 -0.00460 0.07654
Sb2 -0.13371 -0.06526 -0.51358
Sb3 -0.00706 0.03365 0.03832

Sb2 moved by -0.00310 -0.00250 -0.01446
O1 0.00221 0.00717 0.03352
O2 -0.00808 -0.00632 0.02073
O3 0.01204 0.00317 0.03132
O4 -0.05367 0.01937 -0.07322
O5 -0.00777 0.00569 0.01568
O6 0.04463 -0.03117 -0.09676
O7 -0.01814 0.00906 -0.05063
O8 0.02837 -0.02244 -0.08366
O9 -0.00144 0.00114 0.01456
O10 -0.01431 0.00092 0.02603
O11 0.00421 -0.00366 0.02507
O12 -0.02167 -0.05114 -0.05679
O13 -0.10544 0.04457 -0.10833
V1 0.00852 -0.02422 -0.06559
Mn1 -0.01008 -0.00514 0.04497
Mn2 -0.00671 0.00572 -0.04602
Mn3 0.00387 0.00774 -0.03705
Sb1 0.00645 0.00929 -0.07394
Sb2 0.13202 0.06143 0.51532
Sb3 0.00500 -0.03118 -0.03522

Sb3 moved by 0.01500 0.00008 0.00000
O1 -0.00599 -0.00447 -0.01051
O2 0.00673 0.00359 -0.01419
O3 0.10393 -0.05747 0.06954
O4 0.08068 0.04377 -0.00204
O5 0.00280 -0.00031 -0.00643
O6 0.00212 0.00639 0.01047
O7 0.07585 -0.02541 0.03790
O8 0.07795 0.06549 -0.01041
O9 -0.00617 0.00469 0.00668
O10 0.05308 -0.03963 -0.06502
O11 -0.00704 -0.00285 0.00034
O12 0.05223 -0.01350 -0.03290
O13 -0.00611 0.00661 -0.01473
V1 0.00124 -0.00567 0.00267
Mn1 0.03424 0.00283 -0.00212
Mn2 0.00267 0.00204 0.00415
Mn3 0.05425 -0.02086 -0.00222
Sb1 0.07089 0.02361 0.01838
Sb2 -0.09492 -0.01216 0.01760
Sb3 -0.49844 0.02329 -0.00717

Sb3 moved by -0.01500 -0.00008 0.00000
O1 0.01018 0.00311 0.00702
O2 -0.00867 -0.00230 0.01163
O3 -0.09727 0.05367 -0.06532
O4 -0.07766 -0.04106 -0.00117
O5 -0.00237 -0.00342 0.00656
O6 -0.00026 -0.00385 -0.00953
O7 -0.07552 0.02689 -0.03931
O8 -0.07787 -0.06758 0.00954
O9 0.00128 0.00105 -0.00661
O10 -0.05595 0.03946 0.07107
O11 0.00762 0.00364 -0.00457
O12 -0.05527 0.01163 0.03180
O13 0.00453 -0.00660 0.01327
V1 -0.00142 0.00130 -0.00627
Mn1 -0.03115 -0.00327 0.00340
Mn2 0.00247 -0.00413 0.00027
Mn3 -0.05455 0.01883 0.00374
Sb1 -0.07249 -0.01884 -0.01486
Sb2 0.09256 0.01241 -0.01463
Sb3 0.49183 -0.02093 0.00397

Sb3 moved by 0.00075 0.01498 -0.00004
O1 0.00068 -0.00260 -0.00812
O2 -0.00186 -0.00082 0.00411
O3 -0.03973 0.05394 -0.02081
O4 0.06186 0.06696 -0.01493
O5 -0.00072 -0.00255 0.00454
O6 -0.00335 -0.00478 0.01439
O7 -0.02796 0.04569 -0.03392
O8 0.07439 0.10404 -0.00476
O9 -0.00212 0.00351 -0.00620
O10 -0.02201 0.05144 0.03790
O11 -0.00045 0.00155 0.00112
O12 -0.00794 0.03961 0.02248
O13 -0.00645 -0.00870 -0.01403
V1 0.00093 0.00247 -0.00404
Mn1 -0.00612 -0.02646 -0.00355
Mn2 0.00762 0.00433 0.00372
Mn3 0.01107 0.05264 0.00430
Sb1 -0.01967 -0.02615 -0.00425
Sb2 -0.01890 0.17440 0.00681
Sb3 0.00074 -0.52850 0.01525

Sb3 moved by -0.00075 -0.01498 0.00004
O1 0.00350 0.00136 0.00464
O2 -0.00007 0.00207 -0.00653
O3 0.03908 -0.05274 0.01842
O4 -0.05468 -0.06009 0.01015
O5 0.00118 -0.00120 -0.00443
O6 0.00517 0.00730 -0.01340
O7 0.02858 -0.04571 0.03350
O8 -0.08129 -0.11431 0.00311
O9 -0.00277 0.00223 0.00624
O10 0.02107 -0.05452 -0.03601
O11 0.00103 -0.00077 -0.00541
O12 0.00522 -0.04130 -0.02379
O13 0.00493 0.00873 0.01267
V1 -0.00118 -0.00680 0.00045
Mn1 0.00922 0.02596 0.00540
Mn2 -0.00243 -0.00641 0.00068
Mn3 -0.01146 -0.05478 -0.00285
Sb1 0.01776 0.03085 0.00672
Sb2 0.01636 -0.17436 -0.00671
Sb3 0.00080 0.53448 -0.00284

Sb3 moved by 0.00310 0.00250 0.01446
O1 -0.00239 -0.01731 -0.03027
O2 0.00701 0.00911 -0.02350
O3 0.09579 -0.03021 0.09380
O4 0.02023 -0.01019 0.05273
O5 0.01570 0.00104 -0.02296
O6 0.00683 -0.00450 -0.02351
O7 0.05752 -0.02387 0.07719
O8 0.01938 0.05466 0.05634
O9 -0.00542 0.00060 -0.02234
O10 -0.06624 0.04283 0.12169
O11 -0.00275 0.00783 -0.02696
O12 -0.02947 0.02202 0.07809
O13 -0.01532 -0.00141 -0.02903
V1 -0.00590 0.00156 0.04656
Mn1 -0.00052 -0.00922 0.03706
Mn2 0.00084 0.00187 0.04359
Mn3 0.01079 0.00356 -0.04094
Sb1 0.00475 -0.00513 0.09422
Sb2 -0.00669 0.03076 0.03846
Sb3 -0.10413 -0.07402 -0.52020

Sb3 moved by -0.00310 -0.00250 -0.01446
O1 0.00637 0.01588 0.02690
O2 -0.00893 -0.00777 0.02089
O3 -0.09097 0.02761 -0.09337
O4 -0.01992 0.00819 -0.05457
O5 -0.01530 -0.00483 0.02320
O6 -0.00501 0.00692 0.02430
O7 -0.05895 0.02675 -0.07926
O8 -0.01799 -0.05301 -0.05624
O9 0.00054 0.00516 0.02244
O10 0.05999 -0.04226 -0.11493
O11 0.00332 -0.00703 0.02265
O12 0.02967 -0.02695 -0.08380
O13 0.01379 0.00162 0.02757
V1 0.00578 -0.00589 -0.05020
Mn1 0.00350 0.00885 -0.03535
Mn2 0.00421 -0.00397 -0.03910
Mn3 -0.01109 -0.00561 0.04200
Sb1 -0.00606 0.00970 -0.09144
Sb2 0.00442 -0.03156 -0.03532
Sb3 0.10264 0.07819 0.52363
```

### The stretched cell

Its vectors, as rows in Å, are:

```
 4.9837   0.0195   0.0068
 0.2559   5.2601  -0.0066
 1.9636   1.5854   9.1422
```

It returned this stress in GPa, positive in tension:

```
 1.6869  -0.0018  -0.0013
-0.0018   1.6859   0.0013
-0.0013   0.0013   1.6909
```

So its pressure is -1.6921 GPa from the relaxed cell's 0.0042, at a volume +1.20% from it. The largest force left on an atom is 3.5 meV/Å. Its displaced cells returned these forces in eV/Å, with the shifts in Å:

```
at rest
O1 0.00182 -0.00066 -0.00180
O2 -0.00088 0.00068 -0.00131
O3 -0.00060 0.00029 -0.00141
O4 0.00063 -0.00055 -0.00102
O5 0.00002 -0.00199 0.00035
O6 0.00097 0.00127 0.00048
O7 0.00100 -0.00041 0.00085
O8 0.00071 0.00114 -0.00017
O9 -0.00223 0.00270 0.00008
O10 0.00001 -0.00115 0.00064
O11 0.00027 0.00026 -0.00228
O12 -0.00160 -0.00055 0.00001
O13 -0.00080 0.00013 -0.00069
V1 0.00001 -0.00198 -0.00190
Mn1 0.00150 -0.00020 0.00090
Mn2 0.00237 -0.00095 0.00223
Mn3 -0.00010 -0.00110 0.00060
Sb1 -0.00089 0.00225 0.00138
Sb2 -0.00114 0.00000 0.00138
Sb3 -0.00106 0.00083 0.00171

O1 moved by 0.01500 0.00006 0.00002
O1 -0.14940 0.08074 -0.02702
O2 -0.00173 0.00834 -0.00941
O3 -0.00094 0.00773 0.00517
O4 0.00092 -0.00043 0.00269
O5 -0.00528 -0.00421 -0.01090
O6 -0.00111 0.00026 -0.00094
O7 0.00136 0.00009 -0.00058
O8 0.00151 0.00011 -0.00080
O9 0.00667 -0.00686 0.02540
O10 0.02772 -0.01416 -0.01240
O11 0.01089 0.01040 0.00411
O12 -0.00149 -0.00053 0.00125
O13 -0.00027 -0.00063 -0.00122
V1 0.04317 0.00132 0.03229
Mn1 0.00005 -0.00145 -0.00009
Mn2 -0.00586 0.00281 0.00351
Mn3 0.02114 0.00990 -0.02878
Sb1 0.06465 -0.09440 0.01702
Sb2 -0.00266 0.00093 0.00149
Sb3 -0.00932 0.00006 -0.00075

O1 moved by -0.01500 -0.00006 -0.00002
O1 0.15339 -0.07978 0.02401
O2 0.00001 -0.00704 0.00683
O3 -0.00018 -0.00722 -0.00800
O4 0.00038 -0.00066 -0.00474
O5 0.00531 0.00024 0.01158
O6 0.00301 0.00219 0.00181
O7 0.00064 -0.00090 0.00223
O8 -0.00009 0.00213 0.00041
O9 -0.01103 0.01203 -0.02463
O10 -0.02724 0.01139 0.01319
O11 -0.01030 -0.00963 -0.00857
O12 -0.00169 -0.00057 -0.00125
O13 -0.00132 0.00089 -0.00018
V1 -0.04351 -0.00511 -0.03606
Mn1 0.00295 0.00103 0.00191
Mn2 0.01056 -0.00466 0.00094
Mn3 -0.02127 -0.01172 0.02899
Sb1 -0.06703 0.09669 -0.01411
Sb2 0.00033 -0.00092 0.00136
Sb3 0.00711 0.00164 0.00428

O1 moved by 0.00073 0.01498 -0.00002
O1 0.07140 -0.28720 0.00774
O2 0.00209 0.02862 -0.00755
O3 -0.00110 0.02866 0.00497
O4 0.00014 -0.00346 0.00285
O5 -0.01183 -0.00544 0.01142
O6 0.00531 0.00331 0.00956
O7 0.00151 -0.00166 0.00495
O8 0.00162 0.00334 0.00124
O9 -0.01669 -0.00347 -0.02390
O10 -0.00940 0.00313 0.01202
O11 0.01313 0.01791 0.00511
O12 -0.00102 0.00017 0.00244
O13 0.00015 0.00114 0.00168
V1 0.00698 0.04043 0.01175
Mn1 0.00467 0.00282 -0.00068
Mn2 -0.00210 -0.00752 0.00174
Mn3 0.01259 0.00905 -0.01532
Sb1 -0.07117 0.17278 -0.01041
Sb2 -0.00157 -0.00154 -0.00586
Sb3 -0.00468 -0.00105 -0.01374

O1 moved by -0.00073 -0.01498 0.00002
O1 -0.07680 0.30242 -0.01419
O2 -0.00414 -0.02749 0.00551
O3 -0.00024 -0.02851 -0.00842
O4 0.00117 0.00243 -0.00482
O5 0.01180 0.00127 -0.01078
O6 -0.00343 -0.00085 -0.00867
O7 0.00048 0.00084 -0.00326
O8 -0.00021 -0.00110 -0.00159
O9 0.01231 0.00924 0.02410
O10 0.00960 -0.00521 -0.01092
O11 -0.01241 -0.01721 -0.00954
O12 -0.00217 -0.00128 -0.00248
O13 -0.00171 -0.00088 -0.00300
V1 -0.00672 -0.04377 -0.01442
Mn1 -0.00165 -0.00323 0.00252
Mn2 0.00697 0.00562 0.00259
Mn3 -0.01259 -0.01136 0.01603
Sb1 0.07777 -0.18513 0.01540
Sb2 -0.00076 0.00161 0.00864
Sb3 0.00271 0.00261 0.01732

O1 moved by 0.00311 0.00251 0.01446
O1 -0.04245 -0.02558 -0.26558
O2 -0.00098 0.00906 -0.01098
O3 -0.00026 0.01434 0.00383
O4 0.00869 -0.00043 0.02559
O5 -0.02158 0.00306 0.02857
O6 0.00606 0.01328 0.02451
O7 0.00506 -0.00090 0.01367
O8 -0.00110 0.00109 0.00909
O9 0.02065 -0.01797 0.01858
O10 -0.01249 0.01365 0.00283
O11 0.00924 0.01146 -0.01301
O12 -0.00362 0.00112 0.01205
O13 0.00217 0.00014 0.00768
V1 0.03409 0.02037 0.11590
Mn1 0.00467 0.00201 -0.01715
Mn2 0.00265 -0.00300 0.00151
Mn3 -0.01361 -0.00961 0.03013
Sb1 0.01685 -0.02738 0.07394
Sb2 -0.00298 0.00024 -0.03428
Sb3 -0.01104 -0.00496 -0.02687

O1 moved by -0.00311 -0.00251 -0.01446
O1 0.04179 0.01793 0.25257
O2 -0.00073 -0.00729 0.00798
O3 -0.00091 -0.01405 -0.00665
O4 -0.00745 -0.00068 -0.02783
O5 0.02083 -0.00696 -0.02706
O6 -0.00397 -0.01047 -0.02317
O7 -0.00307 0.00003 -0.01178
O8 0.00243 0.00118 -0.00928
O9 -0.02460 0.02283 -0.01828
O10 0.01225 -0.01576 -0.00118
O11 -0.00863 -0.01090 0.00813
O12 0.00042 -0.00219 -0.01192
O13 -0.00374 0.00016 -0.00899
V1 -0.03082 -0.01961 -0.10900
Mn1 -0.00158 -0.00232 0.01876
Mn2 0.00202 0.00096 0.00319
Mn3 0.01497 0.00854 -0.03089
Sb1 -0.01895 0.03228 -0.07115
Sb2 0.00076 -0.00035 0.03666
Sb3 0.00899 0.00667 0.02988

O2 moved by 0.01500 0.00006 0.00002
O1 0.00084 0.00255 -0.00221
O2 -0.30303 -0.04983 0.14910
O3 -0.00895 0.00229 -0.01600
O4 0.00015 0.00076 -0.00284
O5 -0.01715 0.01911 -0.00074
O6 0.00023 -0.00667 0.01020
O7 0.00001 0.00039 -0.00141
O8 -0.00025 -0.00013 -0.00439
O9 0.02284 0.00364 0.00570
O10 0.00457 -0.00118 -0.00184
O11 0.09107 -0.01757 0.00353
O12 -0.00254 -0.00162 -0.00390
O13 -0.01077 0.00062 -0.01362
V1 0.04535 -0.01598 -0.00964
Mn1 -0.00178 0.00198 -0.00014
Mn2 0.07450 0.00985 -0.06422
Mn3 -0.00224 0.00005 0.00473
Sb1 0.09184 0.05751 -0.06779
Sb2 0.00896 -0.00533 0.00732
Sb3 0.00637 -0.00043 0.00817

O2 moved by -0.01500 -0.00006 -0.00002
O1 0.00256 -0.00397 -0.00123
O2 0.29966 0.04873 -0.15129
O3 0.00759 -0.00171 0.01378
O4 0.00116 -0.00192 0.00101
O5 0.01709 -0.02279 0.00130
O6 0.00095 0.00882 -0.00878
O7 0.00198 -0.00128 0.00323
O8 0.00168 0.00246 0.00428
O9 -0.02727 0.00224 -0.00549
O10 -0.00468 -0.00110 0.00327
O11 -0.08978 0.01688 -0.00921
O12 -0.00059 0.00060 0.00408
O13 0.01004 -0.00012 0.01283
V1 -0.04440 0.01106 0.00630
Mn1 0.00473 -0.00240 0.00204
Mn2 -0.07620 -0.01278 0.07383
Mn3 0.00217 -0.00227 -0.00370
Sb1 -0.08654 -0.04795 0.06398
Sb2 -0.01140 0.00538 -0.00502
Sb3 -0.00873 0.00212 -0.00521

O2 moved by 0.00073 0.01498 -0.00002
O1 0.00949 0.02734 0.00004
O2 -0.06751 -0.17283 0.08064
O3 -0.00065 -0.00304 -0.00893
O4 0.00008 0.00011 -0.00388
O5 0.00895 0.03001 -0.01972
O6 0.00292 -0.00207 -0.00553
O7 0.00057 -0.00012 -0.00246
O8 0.00092 0.00038 -0.00242
O9 -0.00279 0.03471 0.00741
O10 0.00055 0.00041 -0.00312
O11 -0.00144 -0.00309 0.00629
O12 -0.00190 -0.00116 -0.00288
O13 -0.00695 -0.00266 0.00228
V1 0.00213 0.02574 -0.02455
Mn1 -0.00101 -0.00289 0.00321
Mn2 0.01515 0.01649 -0.00476
Mn3 -0.00167 -0.00080 0.00301
Sb1 0.04154 0.05204 -0.04331
Sb2 -0.00070 0.00225 0.00845
Sb3 0.00233 -0.00083 0.01023

O2 moved by -0.00073 -0.01498 0.00002
O1 -0.00559 -0.02836 -0.00401
O2 0.05927 0.17954 -0.08248
O3 -0.00064 0.00350 0.00618
O4 0.00119 -0.00122 0.00184
O5 -0.00962 -0.03460 0.02139
O6 -0.00117 0.00468 0.00664
O7 0.00142 -0.00071 0.00419
O8 0.00049 0.00189 0.00205
O9 -0.00098 -0.02976 -0.00708
O10 -0.00056 -0.00275 0.00439
O11 0.00216 0.00376 -0.01069
O12 -0.00128 0.00006 0.00289
O13 0.00536 0.00282 -0.00386
V1 0.00038 -0.03496 0.02222
Mn1 0.00408 0.00254 -0.00154
Mn2 -0.00964 -0.01842 0.00842
Mn3 0.00143 -0.00145 -0.00175
Sb1 -0.04032 -0.04675 0.04365
Sb2 -0.00149 -0.00237 -0.00564
Sb3 -0.00449 0.00256 -0.00681

O2 moved by 0.00311 0.00251 0.01446
O1 -0.00489 -0.00128 -0.00829
O2 0.07328 0.03274 -0.14549
O3 -0.00453 -0.00306 0.03439
O4 0.00158 -0.00268 0.00401
O5 0.00091 -0.01599 -0.00077
O6 0.00764 -0.00241 0.00442
O7 0.00215 -0.00180 0.00550
O8 0.00086 0.00282 0.00556
O9 0.00099 0.00862 -0.01028
O10 0.00047 -0.00304 0.00306
O11 -0.00758 0.00631 -0.02114
O12 -0.00149 0.00102 0.00710
O13 -0.00905 0.00252 0.02415
V1 0.00337 -0.00839 0.03877
Mn1 0.00335 -0.00115 -0.00326
Mn2 -0.02606 -0.00170 0.04987
Mn3 0.00278 -0.00427 -0.00349
Sb1 -0.02570 -0.01556 0.04776
Sb2 -0.00676 0.00150 -0.01640
Sb3 -0.01133 0.00579 -0.01547

O2 moved by -0.00311 -0.00251 -0.01446
O1 0.00854 0.00000 0.00479
O2 -0.07498 -0.03180 0.14282
O3 0.00353 0.00369 -0.03825
O4 -0.00032 0.00159 -0.00603
O5 -0.00093 0.01191 0.00133
O6 -0.00575 0.00469 -0.00332
O7 -0.00016 0.00095 -0.00378
O8 0.00056 -0.00054 -0.00586
O9 -0.00544 -0.00319 0.01039
O10 -0.00055 0.00075 -0.00170
O11 0.00790 -0.00585 0.01659
O12 -0.00171 -0.00212 -0.00711
O13 0.00717 -0.00205 -0.02473
V1 -0.00348 0.00462 -0.04268
Mn1 -0.00035 0.00073 0.00515
Mn2 0.03037 -0.00039 -0.04520
Mn3 -0.00298 0.00210 0.00463
Sb1 0.02490 0.02055 -0.04498
Sb2 0.00443 -0.00147 0.01910
Sb3 0.00926 -0.00419 0.01885

O3 moved by 0.01500 0.00006 0.00002
O1 0.00141 -0.00095 -0.00136
O2 -0.00906 0.00108 -0.00394
O3 -0.20793 0.03778 -0.13833
O4 -0.00007 -0.00775 0.00315
O5 -0.00123 -0.00318 0.00322
O6 -0.00034 0.00273 0.00648
O7 0.00439 -0.00218 0.00353
O8 0.02610 0.00331 -0.00053
O9 -0.00072 0.00390 0.00376
O10 0.05078 0.00583 -0.00877
O11 0.00941 -0.00098 0.01383
O12 0.00117 0.00362 0.01246
O13 0.00217 0.00101 0.00500
V1 0.00289 0.00050 -0.00846
Mn1 0.00412 0.00127 -0.00300
Mn2 0.00060 -0.00408 -0.00568
Mn3 0.00785 -0.01221 0.00661
Sb1 0.03078 0.00985 0.04715
Sb2 -0.00779 -0.00484 -0.00973
Sb3 0.08552 -0.03472 0.07462

O3 moved by -0.01500 -0.00006 -0.00002
O1 0.00208 -0.00036 -0.00241
O2 0.00750 0.00034 0.00092
O3 0.21245 -0.04214 0.14023
O4 0.00162 0.00670 -0.00512
O5 0.00129 -0.00076 -0.00256
O6 0.00226 -0.00021 -0.00555
O7 -0.00235 0.00131 -0.00182
O8 -0.02492 -0.00151 -0.00035
O9 -0.00379 0.00147 -0.00366
O10 -0.05079 -0.00730 0.01029
O11 -0.00870 0.00131 -0.01795
O12 -0.00416 -0.00478 -0.01267
O13 -0.00378 -0.00075 -0.00647
V1 -0.00269 -0.00448 0.00473
Mn1 -0.00112 -0.00168 0.00484
Mn2 0.00394 0.00216 0.01015
Mn3 -0.00784 0.00950 -0.00550
Sb1 -0.03156 -0.00426 -0.04179
Sb2 0.00543 0.00491 0.01269
Sb3 -0.09484 0.04055 -0.07800

O3 moved by 0.00073 0.01498 -0.00002
O1 0.00918 0.02770 0.00671
O2 0.00076 -0.00263 -0.00495
O3 0.02904 -0.16053 -0.03068
O4 -0.00499 0.02519 -0.01735
O5 -0.00162 -0.00230 0.00194
O6 0.00212 0.00211 -0.00047
O7 -0.00031 0.00027 0.00006
O8 -0.00234 0.00146 0.01098
O9 -0.00179 0.00268 0.00223
O10 0.00229 0.00205 0.00092
O11 -0.00255 0.00022 -0.00946
O12 -0.00133 -0.00078 0.01136
O13 -0.00003 0.00070 0.00130
V1 -0.00295 -0.00308 -0.00564
Mn1 0.00201 0.00214 -0.00007
Mn2 0.00275 -0.00133 0.00164
Mn3 -0.01122 0.01253 0.00901
Sb1 0.02221 0.05186 0.04299
Sb2 0.00552 -0.01076 -0.00144
Sb3 -0.04676 0.05250 -0.01907

O3 moved by -0.00073 -0.01498 0.00002
O1 -0.00546 -0.02871 -0.00981
O2 -0.00250 0.00406 0.00208
O3 -0.03201 0.16433 0.02736
O4 0.00611 -0.02600 0.01482
O5 0.00164 -0.00166 -0.00123
O6 -0.00017 0.00045 0.00141
O7 0.00231 -0.00115 0.00168
O8 0.00365 0.00087 -0.01134
O9 -0.00267 0.00268 -0.00210
O10 -0.00220 -0.00440 0.00044
O11 0.00317 0.00028 0.00500
O12 -0.00179 -0.00020 -0.01133
O13 -0.00155 -0.00045 -0.00268
V1 0.00300 -0.00095 0.00174
Mn1 0.00100 -0.00252 0.00185
Mn2 0.00189 -0.00058 0.00285
Mn3 0.01253 -0.01762 -0.00836
Sb1 -0.02296 -0.04759 -0.03839
Sb2 -0.00777 0.01067 0.00422
Sb3 0.04379 -0.05152 0.02181

O3 moved by 0.00311 0.00251 0.01446
O1 0.00928 0.01037 0.00240
O2 -0.01690 -0.00644 0.03871
O3 -0.17140 -0.04518 -0.29229
O4 0.00578 -0.01074 0.00714
O5 -0.00489 -0.00623 0.00906
O6 -0.00115 0.00464 0.01538
O7 0.00521 -0.00275 0.00611
O8 0.01121 0.00756 0.00537
O9 0.00157 0.00515 0.00864
O10 0.02349 0.00416 -0.02180
O11 0.00839 -0.00079 0.01008
O12 0.01013 0.00780 0.03897
O13 0.00624 0.00250 0.01517
V1 -0.00295 0.00688 -0.01860
Mn1 0.00793 0.00399 -0.01416
Mn2 0.01272 -0.00400 -0.01740
Mn3 -0.00108 0.00244 0.02442
Sb1 0.04697 0.04907 0.11886
Sb2 -0.01540 -0.01385 -0.02878
Sb3 0.06487 -0.01459 0.09273

O3 moved by -0.00311 -0.00251 -0.01446
O1 -0.00566 -0.01123 -0.00619
O2 0.01463 0.00760 -0.04024
O3 0.16980 0.03675 0.28183
O4 -0.00438 0.00971 -0.00902
O5 0.00489 0.00220 -0.00831
O6 0.00304 -0.00215 -0.01434
O7 -0.00316 0.00188 -0.00429
O8 -0.01022 -0.00543 -0.00558
O9 -0.00606 0.00023 -0.00858
O10 -0.02307 -0.00641 0.02278
O11 -0.00757 0.00106 -0.01433
O12 -0.01357 -0.00908 -0.04003
O13 -0.00779 -0.00222 -0.01643
V1 0.00306 -0.01068 0.01479
Mn1 -0.00494 -0.00443 0.01588
Mn2 -0.00791 0.00207 0.02180
Mn3 0.00095 -0.00458 -0.02296
Sb1 -0.04183 -0.03895 -0.10512
Sb2 0.01314 0.01395 0.03127
Sb3 -0.07333 0.01972 -0.09293

O4 moved by 0.01500 0.00006 0.00002
O1 0.00206 -0.00118 0.00663
O2 -0.00137 0.00015 -0.00015
O3 -0.00150 -0.00512 0.00493
O4 -0.24920 -0.05203 -0.09036
O5 -0.00230 -0.00239 0.00426
O6 -0.00232 0.00007 -0.00476
O7 0.08638 0.01697 0.02559
O8 0.01282 -0.00885 -0.00198
O9 -0.00141 0.00253 0.00077
O10 0.00976 -0.00133 -0.00487
O11 0.00135 0.00080 -0.00132
O12 -0.00691 0.00873 -0.00289
O13 0.00288 -0.00133 0.00288
V1 0.00072 -0.00236 -0.00605
Mn1 -0.00683 0.00119 0.00208
Mn2 0.00171 -0.00088 0.00051
Mn3 0.01908 0.01803 0.02367
Sb1 -0.00714 0.00261 -0.00151
Sb2 0.06867 -0.02441 0.04384
Sb3 0.07355 0.04878 -0.00128

O4 moved by -0.01500 -0.00006 -0.00002
O1 0.00153 -0.00012 -0.01026
O2 -0.00037 0.00122 -0.00251
O3 0.00021 0.00574 -0.00780
O4 0.25453 0.05151 0.08960
O5 0.00237 -0.00158 -0.00362
O6 0.00422 0.00245 0.00594
O7 -0.08629 -0.01860 -0.02520
O8 -0.01138 0.01145 0.00167
O9 -0.00305 0.00286 -0.00061
O10 -0.00976 -0.00107 0.00632
O11 -0.00082 -0.00030 -0.00323
O12 0.00379 -0.00975 0.00293
O13 -0.00444 0.00159 -0.00428
V1 -0.00075 -0.00162 0.00222
Mn1 0.01002 -0.00154 -0.00020
Mn2 0.00307 -0.00098 0.00397
Mn3 -0.01785 -0.01890 -0.02081
Sb1 0.00544 0.00194 0.00426
Sb2 -0.07279 0.02674 -0.04419
Sb3 -0.07769 -0.05103 0.00582

O4 moved by 0.00073 0.01498 -0.00002
O1 0.00194 -0.00362 -0.00086
O2 0.00043 0.00125 -0.00385
O3 -0.00781 0.02574 -0.01431
O4 -0.05884 -0.20891 0.03880
O5 -0.00053 -0.00231 0.00110
O6 0.00019 -0.00154 -0.00676
O7 0.02369 -0.00969 0.01349
O8 -0.00998 0.02614 0.00235
O9 -0.00208 0.00244 -0.00072
O10 0.00494 -0.00027 -0.00301
O11 -0.00042 0.00118 -0.00428
O12 0.00728 0.05404 0.00293
O13 -0.00208 0.00060 -0.00260
V1 0.00200 -0.00122 0.00066
Mn1 0.00179 -0.00305 -0.00416
Mn2 0.00056 -0.00166 0.00420
Mn3 0.02061 0.01720 0.00896
Sb1 0.00082 0.00472 0.01189
Sb2 -0.01981 0.04285 -0.01942
Sb3 0.03733 0.05610 -0.02438

O4 moved by -0.00073 -0.01498 0.00002
O1 0.00168 0.00233 -0.00284
O2 -0.00220 0.00010 0.00126
O3 0.00689 -0.02564 0.01214
O4 0.06737 0.21374 -0.04195
O5 0.00055 -0.00168 -0.00037
O6 0.00176 0.00390 0.00784
O7 -0.02164 0.00946 -0.01173
O8 0.01101 -0.02360 -0.00257
O9 -0.00238 0.00297 0.00087
O10 -0.00498 -0.00191 0.00430
O11 0.00096 -0.00068 -0.00024
O12 -0.01060 -0.05531 -0.00363
O13 0.00052 -0.00038 0.00120
V1 -0.00195 -0.00274 -0.00449
Mn1 0.00112 0.00245 0.00592
Mn2 0.00421 -0.00019 0.00027
Mn3 -0.01997 -0.01910 -0.00702
Sb1 -0.00267 -0.00034 -0.00929
Sb2 0.01573 -0.04144 0.01987
Sb3 -0.04538 -0.06195 0.03049

O4 moved by 0.00311 0.00251 0.01446
O1 0.00546 0.00233 0.02554
O2 -0.00260 -0.00198 0.00435
O3 0.00203 -0.01230 0.00756
O4 -0.14612 -0.00585 -0.17996
O5 -0.00552 -0.00201 0.00767
O6 0.00051 -0.00208 0.03401
O7 0.04541 0.01244 0.00020
O8 0.00090 0.00473 -0.01283
O9 0.00013 0.00259 0.00728
O10 -0.00339 -0.00817 0.00458
O11 0.00199 -0.00086 0.00666
O12 0.00474 0.01221 -0.00637
O13 0.00263 -0.00096 0.00285
V1 -0.00299 -0.01009 -0.02383
Mn1 0.00562 -0.00820 -0.00699
Mn2 0.00778 0.00263 -0.00807
Mn3 0.02549 0.01979 0.03393
Sb1 -0.00492 0.00845 -0.02232
Sb2 0.04036 -0.02390 0.07386
Sb3 0.02250 0.01123 0.05190

O4 moved by -0.00311 -0.00251 -0.01446
O1 -0.00175 -0.00359 -0.02882
O2 0.00087 0.00336 -0.00703
O3 -0.00325 0.01271 -0.01044
O4 0.14845 -0.00079 0.17978
O5 0.00552 -0.00200 -0.00692
O6 0.00156 0.00480 -0.03399
O7 -0.04428 -0.01354 0.00192
O8 0.00061 -0.00257 0.01254
O9 -0.00458 0.00280 -0.00713
O10 0.00348 0.00582 -0.00332
O11 -0.00146 0.00137 -0.01131
O12 -0.00789 -0.01326 0.00650
O13 -0.00412 0.00118 -0.00411
V1 0.00307 0.00616 0.02004
Mn1 -0.00263 0.00781 0.00861
Mn2 -0.00314 -0.00458 0.01252
Mn3 -0.02324 -0.02041 -0.03121
Sb1 0.00310 -0.00392 0.02521
Sb2 -0.04611 0.02770 -0.07445
Sb3 -0.02419 -0.00906 -0.04841

O5 moved by 0.01500 0.00006 0.00002
O1 -0.00361 -0.01241 -0.02064
O2 -0.01811 0.01073 0.00164
O3 -0.00186 -0.00129 -0.00596
O4 -0.00170 -0.00099 -0.00616
O5 -0.37380 -0.07665 0.21191
O6 0.03996 0.00487 0.00595
O7 -0.00517 -0.00023 -0.01088
O8 0.00143 0.00012 -0.00523
O9 0.03290 -0.02140 0.00654
O10 0.00430 -0.00124 -0.00828
O11 0.02464 0.01830 -0.00878
O12 -0.00069 0.00069 -0.00215
O13 0.00038 0.00271 0.00028
V1 0.28969 0.04401 -0.16649
Mn1 0.00820 0.00605 -0.01525
Mn2 -0.00658 0.01538 -0.02167
Mn3 -0.00216 -0.00226 0.00948
Sb1 0.00275 0.01084 0.01144
Sb2 0.00804 0.00298 0.00712
Sb3 0.00141 -0.00021 0.01715

O5 moved by -0.01500 -0.00006 -0.00002
O1 0.00688 0.01079 0.01695
O2 0.01607 -0.00971 -0.00396
O3 0.00063 0.00186 0.00311
O4 0.00294 -0.00012 0.00413
O5 0.35511 0.06868 -0.19761
O6 -0.03842 -0.00201 -0.00443
O7 0.00710 -0.00066 0.01232
O8 -0.00001 0.00215 0.00485
O9 -0.03727 0.02614 -0.00643
O10 -0.00425 -0.00103 0.00947
O11 -0.02350 -0.01722 0.00397
O12 -0.00249 -0.00173 0.00214
O13 -0.00193 -0.00245 -0.00187
V1 -0.26897 -0.04356 0.14723
Mn1 -0.00644 -0.00726 0.01886
Mn2 0.01035 -0.01647 0.02584
Mn3 0.00193 0.00006 -0.00819
Sb1 -0.00431 -0.00639 -0.00873
Sb2 -0.00997 -0.00289 -0.00408
Sb3 -0.00347 0.00185 -0.01357

O5 moved by 0.00073 0.01498 -0.00002
O1 -0.00066 -0.00438 0.00351
O2 0.01952 0.03276 -0.02598
O3 -0.00187 -0.00005 -0.00573
O4 0.00011 -0.00087 -0.00114
O5 -0.08867 -0.12488 0.07446
O6 0.00441 -0.00031 0.00878
O7 -0.00061 -0.00324 -0.00091
O8 0.00108 0.00098 -0.00111
O9 -0.00313 0.00900 0.01108
O10 -0.00043 -0.00050 0.00081
O11 -0.00058 0.00019 -0.00360
O12 -0.00159 0.00052 -0.00133
O13 -0.00198 0.02580 -0.00053
V1 0.07722 0.05027 -0.04687
Mn1 0.01274 0.00774 -0.01263
Mn2 -0.00844 0.01843 -0.00115
Mn3 -0.00048 -0.00028 0.00163
Sb1 -0.00711 -0.00777 0.00064
Sb2 -0.00016 -0.00335 -0.00522
Sb3 0.00066 -0.00004 0.00529

O5 moved by -0.00073 -0.01498 0.00002
O1 0.00425 0.00326 -0.00704
O2 -0.02052 -0.03080 0.02246
O3 0.00066 0.00064 0.00286
O4 0.00115 -0.00023 -0.00088
O5 0.09149 0.11933 -0.07416
O6 -0.00251 0.00263 -0.00778
O7 0.00258 0.00239 0.00256
O8 0.00035 0.00130 0.00080
O9 -0.00130 -0.00361 -0.01099
O10 0.00042 -0.00181 0.00051
O11 0.00103 -0.00006 -0.00080
O12 -0.00160 -0.00163 0.00136
O13 0.00026 -0.02555 -0.00061
V1 -0.07866 -0.05544 0.04383
Mn1 -0.00998 -0.00802 0.01475
Mn2 0.01186 -0.01782 0.00543
Mn3 0.00027 -0.00190 -0.00046
Sb1 0.00518 0.01228 0.00215
Sb2 -0.00217 0.00340 0.00794
Sb3 -0.00277 0.00166 -0.00191

O5 moved by 0.00311 0.00251 0.01446
O1 -0.01040 0.00765 0.02333
O2 -0.00184 -0.01181 -0.00216
O3 0.00171 0.00133 0.00484
O4 0.00389 -0.00015 0.00432
O5 0.10975 0.02521 -0.15816
O6 0.01246 0.01042 -0.00887
O7 0.00778 0.00111 0.02990
O8 0.00002 0.00228 0.00472
O9 -0.00571 0.01186 -0.00846
O10 -0.00531 -0.00086 0.01082
O11 -0.00405 -0.01229 0.00170
O12 -0.00125 -0.00175 0.00255
O13 -0.00505 0.00597 -0.00202
V1 -0.08613 -0.00722 0.08349
Mn1 -0.01336 -0.00897 0.02595
Mn2 0.00763 -0.01068 0.03053
Mn3 0.00239 -0.00064 -0.00953
Sb1 0.00374 -0.00598 -0.00697
Sb2 -0.00995 -0.01053 -0.00947
Sb3 -0.00629 0.00505 -0.01650

O5 moved by -0.00311 -0.00251 -0.01446
O1 0.01434 -0.00901 -0.02734
O2 0.00011 0.01309 -0.00035
O3 -0.00290 -0.00074 -0.00762
O4 -0.00259 -0.00094 -0.00637
O5 -0.10971 -0.02892 0.15591
O6 -0.01018 -0.00781 0.00968
O7 -0.00570 -0.00191 -0.02735
O8 0.00141 -0.00001 -0.00505
O9 0.00115 -0.00653 0.00868
O10 0.00531 -0.00147 -0.00944
O11 0.00443 0.01272 -0.00631
O12 -0.00188 0.00065 -0.00257
O13 0.00338 -0.00541 0.00063
V1 0.08669 0.00371 -0.08547
Mn1 0.01544 0.00798 -0.02362
Mn2 -0.00283 0.00859 -0.02582
Mn3 -0.00258 -0.00159 0.01070
Sb1 -0.00548 0.01054 0.00959
Sb2 0.00752 0.01037 0.01226
Sb3 0.00408 -0.00332 0.01985

O6 moved by 0.01500 0.00006 0.00002
O1 -0.00028 0.00384 0.00316
O2 -0.00110 0.00282 0.00514
O3 -0.00192 0.00151 -0.00355
O4 -0.00261 -0.00118 -0.00086
O5 0.03907 -0.00064 0.00319
O6 -0.17373 0.01052 0.04565
O7 0.00884 0.00347 -0.00439
O8 0.00302 -0.00016 -0.00231
O9 -0.00851 0.00942 -0.00450
O10 0.00086 0.00017 -0.00288
O11 -0.00390 0.00268 -0.01297
O12 -0.00347 0.00063 0.00112
O13 0.03212 -0.00340 0.00917
V1 0.03259 -0.00373 -0.00058
Mn1 0.00533 -0.00310 -0.00026
Mn2 0.02281 -0.00204 -0.01318
Mn3 0.00090 0.00081 0.00242
Sb1 0.00345 -0.00579 0.00882
Sb2 0.04628 -0.01225 -0.04163
Sb3 0.00026 -0.00357 0.00844

O6 moved by -0.01500 -0.00006 -0.00002
O1 0.00390 -0.00517 -0.00674
O2 -0.00029 -0.00128 -0.00818
O3 0.00066 -0.00090 0.00059
O4 0.00395 0.00012 -0.00147
O5 -0.03934 -0.00378 -0.00297
O6 0.17581 -0.00974 -0.04521
O7 -0.00695 -0.00448 0.00639
O8 -0.00154 0.00240 0.00192
O9 0.00412 -0.00408 0.00480
O10 -0.00083 -0.00245 0.00413
O11 0.00421 -0.00220 0.00838
O12 0.00042 -0.00171 -0.00125
O13 -0.03380 0.00422 -0.01026
V1 -0.03303 -0.00049 -0.00437
Mn1 -0.00182 0.00199 0.00220
Mn2 -0.01598 0.00122 0.01620
Mn3 -0.00105 -0.00298 -0.00116
Sb1 -0.00534 0.01001 -0.00592
Sb2 -0.05052 0.01414 0.04784
Sb3 -0.00258 0.00517 -0.00490

O6 moved by 0.00073 0.01498 -0.00002
O1 0.00072 0.00171 0.01050
O2 -0.00854 -0.00224 -0.00255
O3 0.00080 0.00113 0.00154
O4 -0.00066 -0.00321 -0.00397
O5 0.00521 -0.00348 0.00953
O6 0.00275 -0.12535 -0.04536
O7 0.00168 -0.00075 -0.00487
O8 -0.00024 0.00170 0.00298
O9 -0.00359 0.02559 0.00355
O10 -0.00096 -0.00030 0.00177
O11 -0.00366 -0.00379 -0.00378
O12 -0.00244 0.02217 0.01234
O13 -0.00129 0.00665 0.00231
V1 0.00998 0.02311 -0.01175
Mn1 -0.00290 0.00004 0.00117
Mn2 0.01952 0.02154 0.00552
Mn3 0.00103 0.00104 -0.00210
Sb1 -0.00061 -0.00562 0.00174
Sb2 -0.02110 0.04576 0.02496
Sb3 0.00431 -0.00569 -0.00351

O6 moved by -0.00073 -0.01498 0.00002
O1 0.00290 -0.00299 -0.01420
O2 0.00698 0.00354 -0.00020
O3 -0.00199 -0.00052 -0.00436
O4 0.00199 0.00217 0.00180
O5 -0.00544 -0.00036 -0.00878
O6 -0.00152 0.12885 0.04601
O7 0.00024 -0.00003 0.00657
O8 0.00166 0.00052 -0.00335
O9 -0.00086 -0.02030 -0.00376
O10 0.00101 -0.00199 -0.00054
O11 0.00417 0.00426 -0.00070
O12 -0.00076 -0.02295 -0.01189
O13 -0.00027 -0.00635 -0.00365
V1 -0.01003 -0.02739 0.00728
Mn1 0.00676 -0.00163 0.00105
Mn2 -0.01417 -0.02310 -0.00144
Mn3 -0.00122 -0.00322 0.00333
Sb1 -0.00120 0.01009 0.00113
Sb2 0.01818 -0.04582 -0.02118
Sb3 -0.00641 0.00721 0.00690

O6 moved by 0.00311 0.00251 0.01446
O1 -0.00016 0.00944 0.02369
O2 0.00694 -0.00565 0.00276
O3 0.00516 -0.00054 0.01248
O4 -0.00544 -0.00800 0.03530
O5 0.01341 0.00579 -0.00893
O6 0.01437 -0.06458 -0.22362
O7 -0.00318 -0.00286 0.00313
O8 -0.00393 0.00406 0.00660
O9 -0.00332 0.00860 0.00366
O10 -0.00716 -0.00251 0.01410
O11 -0.00573 -0.00773 0.02556
O12 -0.00662 0.01058 0.01120
O13 -0.00275 0.00560 -0.01946
V1 0.01501 0.00136 0.01887
Mn1 -0.00149 -0.00405 0.02514
Mn2 0.00293 0.01156 0.04348
Mn3 -0.00236 -0.00280 -0.01449
Sb1 0.00027 0.00227 -0.02387
Sb2 -0.02564 0.02774 0.08959
Sb3 0.00969 0.01170 -0.02517

O6 moved by -0.00311 -0.00251 -0.01446
O1 0.00382 -0.01092 -0.02759
O2 -0.00866 0.00712 -0.00549
O3 -0.00635 0.00105 -0.01532
O4 0.00666 0.00666 -0.03642
O5 -0.01395 -0.00978 0.01018
O6 -0.00533 0.06689 0.22456
O7 0.00501 0.00194 -0.00146
O8 0.00539 -0.00182 -0.00706
O9 -0.00102 -0.00348 -0.00337
O10 0.00719 0.00021 -0.01285
O11 0.00646 0.00834 -0.03080
O12 0.00352 -0.01130 -0.01119
O13 0.00119 -0.00527 0.01806
V1 -0.01744 -0.00731 -0.02709
Mn1 0.00463 0.00347 -0.02339
Mn2 0.00184 -0.01348 -0.03977
Mn3 0.00209 0.00055 0.01575
Sb1 -0.00210 0.00228 0.02658
Sb2 0.01879 -0.02524 -0.08204
Sb3 -0.01173 -0.00991 0.02873

O7 moved by 0.01500 0.00006 0.00002
O1 0.00218 -0.00015 0.00229
O2 -0.00186 0.00030 0.00016
O3 0.00276 -0.00118 0.00247
O4 0.08791 0.01836 0.02448
O5 -0.00614 -0.00330 0.00900
O6 0.00888 0.00163 -0.00562
O7 -0.24885 -0.05337 -0.08788
O8 -0.00456 0.00916 -0.00299
O9 -0.00172 0.00376 0.00119
O10 -0.00370 -0.00174 -0.00550
O11 0.00056 0.00012 -0.00151
O12 0.00949 -0.00938 -0.00148
O13 -0.00208 -0.00509 0.00554
V1 0.00435 -0.00120 -0.00465
Mn1 0.01728 0.01499 0.01992
Mn2 -0.00152 -0.00232 0.00001
Mn3 -0.00892 0.00048 0.00183
Sb1 -0.00221 0.00252 -0.00290
Sb2 0.07618 0.05438 -0.00343
Sb3 0.07197 -0.02799 0.04910

O7 moved by -0.01500 -0.00006 -0.00002
O1 0.00147 -0.00116 -0.00585
O2 0.00011 0.00106 -0.00279
O3 -0.00398 0.00176 -0.00527
O4 -0.08475 -0.01866 -0.02519
O5 0.00618 -0.00070 -0.00818
O6 -0.00693 0.00099 0.00640
O7 0.24667 0.05178 0.08813
O8 0.00591 -0.00698 0.00264
O9 -0.00273 0.00163 -0.00106
O10 0.00386 -0.00050 0.00653
O11 -0.00002 0.00041 -0.00309
O12 -0.01270 0.00796 0.00146
O13 0.00057 0.00533 -0.00689
V1 -0.00426 -0.00273 0.00085
Mn1 -0.01559 -0.01658 -0.01966
Mn2 0.00620 0.00038 0.00447
Mn3 0.00851 -0.00273 -0.00071
Sb1 0.00029 0.00193 0.00569
Sb2 -0.07651 -0.05044 0.00508
Sb3 -0.07229 0.02726 -0.04255

O7 moved by 0.00073 0.01498 -0.00002
O1 0.00234 -0.00191 -0.00199
O2 -0.00008 0.00092 -0.00291
O3 -0.00220 0.00103 -0.00338
O4 0.02254 -0.01039 0.01162
O5 -0.00006 -0.00488 0.00282
O6 0.00536 0.00068 -0.00307
O7 -0.06651 -0.21590 0.04823
O8 0.01040 0.05230 0.00344
O9 -0.00203 0.00355 -0.00025
O10 0.00257 -0.00132 -0.00847
O11 -0.00013 0.00074 -0.00408
O12 -0.01042 0.02330 0.00270
O13 -0.00748 0.02726 -0.01219
V1 0.00104 0.00048 -0.00036
Mn1 0.01927 0.01576 0.00680
Mn2 0.00425 0.00097 0.00842
Mn3 0.00055 -0.00358 -0.00489
Sb1 -0.00511 -0.00085 0.00585
Sb2 0.04473 0.06834 -0.02833
Sb3 -0.01903 0.04350 -0.01994

O7 moved by -0.00073 -0.01498 0.00002
O1 0.00130 0.00060 -0.00162
O2 -0.00166 0.00044 0.00026
O3 0.00097 -0.00042 0.00058
O4 -0.02134 0.00869 -0.01371
O5 0.00005 0.00088 -0.00193
O6 -0.00337 0.00174 0.00401
O7 0.06092 0.20873 -0.04552
O8 -0.00881 -0.04981 -0.00307
O9 -0.00243 0.00186 0.00038
O10 -0.00252 -0.00075 0.00960
O11 0.00065 -0.00023 -0.00050
O12 0.00760 -0.02467 -0.00280
O13 0.00561 -0.02652 0.01017
V1 -0.00095 -0.00439 -0.00347
Mn1 -0.01700 -0.01644 -0.00568
Mn2 0.00055 -0.00278 -0.00383
Mn3 -0.00065 0.00158 0.00613
Sb1 0.00325 0.00527 -0.00305
Sb2 -0.04093 -0.06051 0.02834
Sb3 0.01874 -0.04329 0.02574

O7 moved by 0.00311 0.00251 0.01446
O1 0.00057 0.00329 0.01127
O2 -0.00317 -0.00244 0.00436
O3 0.00234 -0.00077 0.00378
O4 0.04634 0.01265 -0.00218
O5 -0.01243 -0.00384 0.03336
O6 -0.00193 -0.00400 0.00303
O7 -0.14431 0.00578 -0.19180
O8 0.00696 0.01470 -0.00633
O9 -0.00281 0.00549 0.00756
O10 -0.01089 -0.01177 0.03786
O11 0.00022 -0.00348 0.00693
O12 -0.00129 0.00291 -0.01203
O13 0.00163 -0.01042 0.00585
V1 0.01293 -0.00415 -0.02257
Mn1 0.02328 0.01718 0.03079
Mn2 -0.00049 0.00089 -0.00923
Mn3 0.00439 -0.00903 -0.00713
Sb1 0.01201 0.00881 -0.02435
Sb2 0.02082 0.00854 0.04953
Sb3 0.04584 -0.03033 0.08132

O7 moved by -0.00311 -0.00251 -0.01446
O1 0.00304 -0.00458 -0.01493
O2 0.00142 0.00382 -0.00700
O3 -0.00363 0.00138 -0.00671
O4 -0.04420 -0.01347 -0.00026
O5 0.01248 -0.00018 -0.03329
O6 0.00382 0.00658 -0.00203
O7 0.14504 -0.00084 0.19169
O8 -0.00556 -0.01245 0.00590
O9 -0.00163 -0.00009 -0.00733
O10 0.01068 0.00920 -0.03557
O11 0.00032 0.00395 -0.01147
O12 -0.00197 -0.00391 0.01199
O13 -0.00319 0.01083 -0.00716
V1 -0.01295 0.00019 0.01872
Mn1 -0.02267 -0.01911 -0.03053
Mn2 0.00520 -0.00281 0.01360
Mn3 -0.00459 0.00683 0.00852
Sb1 -0.01366 -0.00425 0.02711
Sb2 -0.02355 -0.00908 -0.04683
Sb3 -0.04440 0.02801 -0.07440

O8 moved by 0.01500 0.00006 0.00002
O1 0.00262 0.00024 -0.00396
O2 -0.00186 0.00094 -0.00097
O3 0.02496 -0.00378 0.00517
O4 0.01272 -0.01172 -0.00159
O5 0.00072 -0.00167 -0.00056
O6 0.00324 0.00021 -0.00462
O7 -0.00426 0.00963 0.00677
O8 -0.23035 -0.10079 0.10161
O9 -0.00252 0.00231 -0.00270
O10 -0.00185 -0.00166 -0.00398
O11 0.00091 0.00016 -0.00453
O12 0.04823 0.02160 -0.04285
O13 0.00105 -0.00009 0.01164
V1 0.00003 -0.00233 0.00200
Mn1 -0.00814 -0.00182 0.00133
Mn2 -0.00015 -0.00260 0.00361
Mn3 0.03324 0.02605 -0.02371
Sb1 -0.00352 0.00208 0.00230
Sb2 0.05070 -0.00722 -0.03715
Sb3 0.07428 0.07045 -0.00779

O8 moved by -0.01500 -0.00006 -0.00002
O1 0.00103 -0.00153 0.00032
O2 0.00010 0.00043 -0.00164
O3 -0.02610 0.00465 -0.00763
O4 -0.01148 0.01028 -0.00050
O5 -0.00069 -0.00232 0.00128
O6 -0.00133 0.00234 0.00562
O7 0.00624 -0.01053 -0.00507
O8 0.23156 0.10139 -0.10172
O9 -0.00193 0.00308 0.00283
O10 0.00193 -0.00064 0.00523
O11 -0.00036 0.00035 -0.00003
O12 -0.05036 -0.02208 0.04137
O13 -0.00247 0.00040 -0.01279
V1 0.00002 -0.00161 -0.00582
Mn1 0.01103 0.00138 0.00048
Mn2 0.00482 0.00067 0.00078
Mn3 -0.03597 -0.03049 0.02698
Sb1 0.00166 0.00234 0.00043
Sb2 -0.05276 0.00636 0.03823
Sb3 -0.07490 -0.06446 0.01166

O8 moved by 0.00073 0.01498 -0.00002
O1 0.00083 0.00168 -0.00213
O2 -0.00223 0.00000 0.00084
O3 0.00314 0.00015 0.00512
O4 -0.00884 0.02417 0.00054
O5 -0.00096 -0.00208 0.00171
O6 -0.00021 0.00188 0.00344
O7 0.00856 0.05067 0.00436
O8 -0.11449 -0.25908 -0.02842
O9 -0.00270 0.00290 0.00104
O10 -0.00482 0.02514 0.00846
O11 0.00064 -0.00054 -0.00030
O12 0.02275 -0.00255 -0.02133
O13 0.00303 -0.00149 0.00701
V1 0.00101 -0.00285 -0.00356
Mn1 -0.00074 -0.00455 0.00122
Mn2 0.00124 -0.00261 -0.00095
Mn3 0.03117 0.02136 -0.00824
Sb1 0.00461 0.00326 -0.01017
Sb2 -0.00725 0.03878 0.01644
Sb3 0.06527 0.10576 0.02493

O8 moved by -0.00073 -0.01498 0.00002
O1 0.00278 -0.00294 -0.00146
O2 0.00044 0.00135 -0.00344
O3 -0.00414 0.00022 -0.00786
O4 0.01046 -0.02548 -0.00261
O5 0.00099 -0.00190 -0.00103
O6 0.00214 0.00068 -0.00246
O7 -0.00666 -0.05164 -0.00340
O8 0.10819 0.25193 0.02804
O9 -0.00177 0.00250 -0.00084
O10 0.00461 -0.02699 -0.00657
O11 -0.00008 0.00103 -0.00425
O12 -0.02594 0.00083 0.02122
O13 -0.00454 0.00194 -0.00812
V1 -0.00099 -0.00112 -0.00027
Mn1 0.00385 0.00427 0.00059
Mn2 0.00343 0.00066 0.00532
Mn3 -0.03284 -0.02407 0.01032
Sb1 -0.00623 0.00132 0.01275
Sb2 0.00591 -0.03973 -0.01586
Sb3 -0.05960 -0.09285 -0.02006

O8 moved by 0.00311 0.00251 0.01446
O1 0.00121 0.00131 0.00678
O2 -0.00544 -0.00131 0.00603
O3 0.00509 0.01025 0.00455
O4 -0.00034 0.00387 -0.01353
O5 -0.00487 -0.00263 0.00645
O6 -0.00088 0.00433 0.00675
O7 -0.00154 0.01311 -0.00341
O8 0.03250 -0.09240 -0.17422
O9 -0.00122 0.00292 0.00659
O10 -0.00459 0.01769 0.00952
O11 0.00188 0.00025 0.01112
O12 -0.02687 -0.01449 0.00112
O13 0.01338 0.00824 0.03912
V1 0.00287 -0.00411 -0.01529
Mn1 -0.00015 0.00615 -0.00540
Mn2 -0.00447 -0.00794 -0.01522
Mn3 -0.00739 -0.00372 0.01697
Sb1 0.00699 0.00368 -0.02687
Sb2 -0.02053 0.02675 0.07684
Sb3 0.01439 0.02805 0.06213

O8 moved by -0.00311 -0.00251 -0.01446
O1 0.00242 -0.00262 -0.01040
O2 0.00375 0.00270 -0.00871
O3 -0.00602 -0.00963 -0.00743
O4 0.00155 -0.00491 0.01163
O5 0.00490 -0.00137 -0.00573
O6 0.00272 -0.00178 -0.00564
O7 0.00345 -0.01447 0.00514
O8 -0.03536 0.09746 0.18113
O9 -0.00324 0.00249 -0.00642
O10 0.00454 -0.01952 -0.00817
O11 -0.00144 0.00022 -0.01569
O12 0.02381 0.01355 -0.00076
O13 -0.01537 -0.00806 -0.04163
V1 -0.00282 0.00021 0.01145
Mn1 0.00322 -0.00655 0.00708
Mn2 0.00926 0.00616 0.01970
Mn3 0.00741 0.00165 -0.01613
Sb1 -0.00873 0.00071 0.02971
Sb2 0.02199 -0.03077 -0.07993
Sb3 -0.01605 -0.02547 -0.05920

O9 moved by 0.01500 0.00006 0.00002
O1 0.01069 -0.01547 0.02202
O2 0.02418 -0.00143 -0.00310
O3 0.00095 0.00068 0.00219
O4 0.00144 -0.00044 0.00125
O5 0.03499 -0.00437 -0.01022
O6 -0.00536 0.00027 0.00086
O7 0.00151 -0.00025 0.00015
O8 0.00041 0.00070 0.00105
O9 -0.14717 0.03082 -0.06971
O10 -0.00031 -0.00133 -0.00661
O11 -0.00501 -0.00780 -0.00418
O12 -0.00280 -0.00060 0.00208
O13 0.00348 -0.00404 0.00021
V1 0.04731 -0.02516 0.02134
Mn1 -0.00363 -0.00466 -0.00487
Mn2 -0.01068 0.01403 0.00448
Mn3 0.00373 -0.00070 -0.00361
Sb1 0.05227 0.01832 0.04695
Sb2 -0.00133 0.00015 0.00031
Sb3 -0.00466 0.00130 -0.00059

O9 moved by -0.01500 -0.00006 -0.00002
O1 -0.00706 0.01448 -0.02619
O2 -0.02598 0.00255 0.00029
O3 -0.00212 -0.00007 -0.00498
O4 -0.00019 -0.00067 -0.00326
O5 -0.03507 0.00082 0.01100
O6 0.00723 0.00221 0.00015
O7 0.00049 -0.00060 0.00160
O8 0.00101 0.00159 -0.00135
O9 0.14420 -0.02726 0.07220
O10 0.00026 -0.00094 0.00799
O11 0.00560 0.00846 -0.00026
O12 -0.00040 -0.00050 -0.00206
O13 -0.00504 0.00422 -0.00158
V1 -0.04864 0.02394 -0.02539
Mn1 0.00668 0.00424 0.00664
Mn2 0.01576 -0.01632 0.00018
Mn3 -0.00397 -0.00149 0.00478
Sb1 -0.05435 -0.01482 -0.04604
Sb2 -0.00097 -0.00018 0.00238
Sb3 0.00258 0.00033 0.00391

O9 moved by 0.00073 0.01498 -0.00002
O1 -0.00708 -0.00758 -0.01869
O2 0.00086 0.03290 -0.00110
O3 0.00069 0.00025 0.00107
O4 0.00051 -0.00081 -0.00090
O5 -0.02249 0.00526 0.01344
O6 0.00721 0.02385 0.00165
O7 0.00208 0.00039 0.00338
O8 0.00032 0.00135 0.00016
O9 0.02281 -0.17358 -0.03168
O10 -0.00091 -0.00228 0.00452
O11 0.00361 0.05227 -0.00198
O12 -0.00242 -0.00156 0.00063
O13 -0.00294 0.00137 -0.00265
V1 -0.02568 0.03932 -0.00423
Mn1 0.00269 0.00315 -0.00739
Mn2 0.01681 -0.01637 0.01532
Mn3 -0.00202 -0.00247 0.00143
Sb1 0.00576 0.04628 0.02506
Sb2 -0.00046 -0.00311 0.00326
Sb3 0.00066 0.00137 -0.00131

O9 moved by -0.00073 -0.01498 0.00002
O1 0.01089 0.00565 0.01519
O2 -0.00269 -0.03129 -0.00180
O3 -0.00187 0.00033 -0.00386
O4 0.00076 -0.00031 -0.00105
O5 0.02170 -0.00941 -0.01224
O6 -0.00549 -0.02127 -0.00019
O7 -0.00008 -0.00123 -0.00158
O8 0.00111 0.00095 -0.00047
O9 -0.02275 0.17667 0.03499
O10 0.00090 0.00007 -0.00310
O11 -0.00279 -0.05236 -0.00309
O12 -0.00076 0.00046 -0.00067
O13 0.00120 -0.00099 0.00118
V1 0.02238 -0.03725 -0.00002
Mn1 0.00047 -0.00331 0.00921
Mn2 -0.01133 0.01281 -0.01078
Mn3 0.00183 0.00029 -0.00028
Sb1 -0.00895 -0.04305 -0.02534
Sb2 -0.00176 0.00294 -0.00069
Sb3 -0.00275 0.00030 0.00461

O9 moved by 0.00311 0.00251 0.01446
O1 0.02584 -0.02862 0.01736
O2 0.00979 0.01224 -0.01417
O3 0.00352 0.00230 0.00729
O4 0.00144 -0.00136 0.00665
O5 0.00973 0.00905 -0.01144
O6 -0.00377 0.00871 0.00454
O7 0.00234 -0.00058 0.00836
O8 -0.00211 0.00212 0.00703
O9 -0.09254 -0.04670 -0.19074
O10 -0.00714 0.00329 0.01784
O11 0.00108 0.01519 -0.00845
O12 -0.00612 -0.00093 0.01464
O13 0.00169 -0.00597 0.00049
V1 0.01650 -0.00960 0.06530
Mn1 -0.01006 -0.00667 -0.01417
Mn2 -0.00213 0.00804 0.02490
Mn3 0.00183 0.00167 -0.01009
Sb1 0.04069 0.03852 0.11036
Sb2 0.00461 0.00435 -0.01470
Sb3 0.00483 -0.00504 -0.02099

O9 moved by -0.00311 -0.00251 -0.01446
O1 -0.02307 0.02819 -0.02149
O2 -0.01155 -0.01110 0.01170
O3 -0.00464 -0.00169 -0.00998
O4 -0.00016 0.00026 -0.00867
O5 -0.00931 -0.01301 0.01191
O6 0.00562 -0.00591 -0.00358
O7 -0.00037 -0.00023 -0.00672
O8 0.00350 0.00013 -0.00735
O9 0.09408 0.05841 0.20242
O10 0.00734 -0.00565 -0.01695
O11 -0.00047 -0.01512 0.00403
O12 0.00288 -0.00019 -0.01443
O13 -0.00322 0.00615 -0.00190
V1 -0.01631 0.00534 -0.06897
Mn1 0.01301 0.00627 0.01616
Mn2 0.00665 -0.00982 -0.02034
Mn3 -0.00204 -0.00389 0.01126
Sb1 -0.04808 -0.04058 -0.11900
Sb2 -0.00684 -0.00431 0.01754
Sb3 -0.00702 0.00674 0.02437

O10 moved by 0.01500 0.00006 0.00002
O1 0.02902 -0.01115 -0.01828
O2 0.00376 0.00102 -0.00183
O3 0.05019 -0.00032 0.01178
O4 0.01047 0.00406 -0.00767
O5 0.00428 -0.00263 -0.00593
O6 0.00183 0.00024 -0.00697
O7 -0.00290 0.00228 -0.00989
O8 -0.00128 -0.00341 -0.00357
O9 -0.00245 0.00179 -0.00715
O10 -0.20261 0.02106 0.14600
O11 -0.00127 0.00321 -0.00649
O12 0.00121 -0.00221 -0.00401
O13 -0.00334 0.00100 -0.00615
V1 -0.00165 0.00404 0.01023
Mn1 0.00250 0.00123 0.00780
Mn2 0.00497 -0.00006 0.00742
Mn3 0.00855 -0.00250 -0.00664
Sb1 0.04765 0.01028 -0.04698
Sb2 -0.00244 -0.00562 0.01707
Sb3 0.05352 -0.02233 -0.06874

O10 moved by -0.01500 -0.00006 -0.00002
O1 -0.02593 0.01054 0.01531
O2 -0.00548 0.00036 -0.00079
O3 -0.05137 0.00007 -0.01476
O4 -0.00902 -0.00490 0.00524
O5 -0.00427 -0.00136 0.00667
O6 0.00011 0.00230 0.00791
O7 0.00467 -0.00313 0.01177
O8 0.00246 0.00563 0.00335
O9 -0.00189 0.00360 0.00734
O10 0.20537 -0.01943 -0.14467
O11 0.00197 -0.00268 0.00183
O12 -0.00446 0.00115 0.00406
O13 0.00176 -0.00076 0.00480
V1 0.00159 -0.00803 -0.01419
Mn1 0.00047 -0.00163 -0.00601
Mn2 -0.00021 -0.00184 -0.00294
Mn3 -0.00923 0.00092 0.00771
Sb1 -0.05417 -0.00797 0.05451
Sb2 0.00037 0.00562 -0.01428
Sb3 -0.05272 0.02155 0.06714

O10 moved by 0.00073 0.01498 -0.00002
O1 -0.00971 0.00363 0.01456
O2 -0.00068 0.00230 -0.00359
O3 0.00837 0.00321 0.00281
O4 0.00104 0.00049 -0.00875
O5 0.00012 -0.00137 0.00025
O6 0.00232 0.00199 -0.00172
O7 0.00017 -0.00060 -0.01040
O8 0.00003 0.02690 0.01432
O9 -0.00242 0.00148 0.00457
O10 0.01121 -0.12848 -0.02114
O11 0.00718 0.01243 -0.01547
O12 -0.00266 -0.00055 0.00191
O13 -0.00049 0.00044 0.00013
V1 -0.00615 -0.00919 -0.00642
Mn1 0.00199 0.00145 0.00129
Mn2 0.00365 -0.00003 0.00604
Mn3 -0.00423 -0.00238 -0.00136
Sb1 0.02196 0.04297 -0.01353
Sb2 0.00380 -0.00859 0.00037
Sb3 -0.03548 0.05389 0.03614

O10 moved by -0.00073 -0.01498 0.00002
O1 0.01317 -0.00491 -0.01810
O2 -0.00105 -0.00089 0.00092
O3 -0.00967 -0.00259 -0.00568
O4 0.00033 -0.00159 0.00662
O5 -0.00010 -0.00262 0.00045
O6 -0.00039 0.00054 0.00268
O7 0.00173 -0.00034 0.01213
O8 0.00147 -0.02486 -0.01509
O9 -0.00201 0.00389 -0.00443
O10 -0.01012 0.12400 0.02329
O11 -0.00673 -0.01208 0.01121
O12 -0.00052 -0.00051 -0.00188
O13 -0.00111 -0.00020 -0.00155
V1 0.00621 0.00528 0.00261
Mn1 0.00101 -0.00186 0.00052
Mn2 0.00106 -0.00188 -0.00157
Mn3 0.00311 0.00142 0.00204
Sb1 -0.02438 -0.03803 0.01695
Sb2 -0.00606 0.00865 0.00246
Sb3 0.03407 -0.05140 -0.03356

O10 moved by 0.00311 0.00251 0.01446
O1 -0.00708 0.00964 0.00009
O2 -0.00233 -0.00247 0.00169
O3 0.00193 0.00138 -0.01841
O4 -0.00266 -0.00268 0.00208
O5 -0.00768 -0.00144 0.01092
O6 -0.00202 0.00248 0.01258
O7 -0.00567 -0.00814 0.03570
O8 -0.00428 0.01182 0.01009
O9 -0.00947 0.00642 0.01780
O10 0.09971 -0.04520 -0.20520
O11 -0.00357 -0.00806 0.00738
O12 -0.00567 0.00190 0.00746
O13 0.00470 -0.00208 0.01049
V1 0.00935 -0.00994 -0.01697
Mn1 -0.00176 -0.00248 -0.01323
Mn2 -0.00084 0.00032 -0.01385
Mn3 -0.00117 -0.00520 0.02206
Sb1 -0.01500 0.00479 0.04542
Sb2 0.00786 0.01047 -0.02458
Sb3 -0.05433 0.03845 0.10848

O10 moved by -0.00311 -0.00251 -0.01446
O1 0.01055 -0.01081 -0.00393
O2 0.00067 0.00387 -0.00438
O3 -0.00296 -0.00082 0.01576
O4 0.00412 0.00170 -0.00413
O5 0.00773 -0.00255 -0.01027
O6 0.00398 0.00005 -0.01168
O7 0.00774 0.00761 -0.03507
O8 0.00567 -0.00996 -0.01045
O9 0.00487 -0.00091 -0.01724
O10 -0.10367 0.04598 0.21104
O11 0.00410 0.00840 -0.01197
O12 0.00245 -0.00297 -0.00736
O13 -0.00633 0.00238 -0.01191
V1 -0.00927 0.00597 0.01330
Mn1 0.00479 0.00210 0.01505
Mn2 0.00556 -0.00217 0.01834
Mn3 0.00089 0.00316 -0.02088
Sb1 0.01161 -0.00098 -0.04164
Sb2 -0.01022 -0.01063 0.02735
Sb3 0.05773 -0.03943 -0.10991

O11 moved by 0.01500 0.00006 0.00002
O1 0.01233 0.01149 0.00301
O2 0.08901 -0.00527 -0.02729
O3 0.00843 -0.00298 0.00545
O4 0.00172 -0.00129 0.00070
O5 0.02407 -0.00398 -0.00891
O6 -0.00312 -0.00252 -0.00438
O7 0.00130 -0.00084 0.00086
O8 0.00134 0.00148 0.00148
O9 -0.00750 0.00612 0.00136
O10 -0.00167 0.00588 -0.00415
O11 -0.20279 0.04908 -0.02927
O12 -0.00134 0.00003 0.00197
O13 0.00154 -0.00158 0.00346
V1 0.01001 0.00692 0.00260
Mn1 0.00101 -0.00192 0.00397
Mn2 0.02012 0.01524 0.02686
Mn3 0.00271 -0.00263 -0.00404
Sb1 0.05842 -0.07761 0.02848
Sb2 -0.00759 0.00405 -0.00206
Sb3 -0.00798 0.00032 -0.00008

O11 moved by -0.01500 -0.00006 -0.00002
O1 -0.00884 -0.01322 -0.00676
O2 -0.09183 0.00720 0.02545
O3 -0.00972 0.00362 -0.00837
O4 -0.00046 0.00019 -0.00269
O5 -0.02424 0.00002 0.00966
O6 0.00496 0.00497 0.00521
O7 0.00071 -0.00003 0.00095
O8 0.00007 0.00082 -0.00162
O9 0.00321 -0.00123 -0.00139
O10 0.00159 -0.00826 0.00560
O11 0.20593 -0.05158 0.02190
O12 -0.00184 -0.00110 -0.00190
O13 -0.00268 0.00211 -0.00408
V1 -0.01174 -0.01230 -0.00493
Mn1 0.00205 0.00145 -0.00218
Mn2 -0.01422 -0.01646 -0.02071
Mn3 -0.00304 0.00041 0.00511
Sb1 -0.06098 0.08603 -0.02702
Sb2 0.00511 -0.00392 0.00456
Sb3 0.00595 0.00127 0.00322

O11 moved by 0.00073 0.01498 -0.00002
O1 0.01211 0.01686 0.00486
O2 -0.01362 -0.00236 0.00786
O3 -0.00131 0.00012 -0.00180
O4 0.00124 0.00032 -0.00239
O5 0.01875 -0.00286 -0.01658
O6 0.00328 -0.00302 -0.00802
O7 0.00087 0.00006 -0.00308
O8 0.00065 0.00037 0.00006
O9 -0.01092 0.05594 0.00888
O10 0.00293 0.01141 -0.01109
O11 0.04542 -0.24765 0.01462
O12 -0.00170 -0.00125 -0.00096
O13 0.00107 -0.00559 -0.00096
V1 -0.01004 0.01287 0.01197
Mn1 -0.00144 -0.00350 0.00402
Mn2 0.02487 0.03903 0.02054
Mn3 -0.00019 -0.00297 -0.00742
Sb1 -0.06339 0.12736 -0.03595
Sb2 -0.00348 0.00239 0.00560
Sb3 -0.00510 0.00248 0.00987

O11 moved by -0.00073 -0.01498 0.00002
O1 -0.00875 -0.01849 -0.00863
O2 0.01201 0.00342 -0.01053
O3 0.00014 0.00037 -0.00101
O4 0.00003 -0.00141 0.00032
O5 -0.01914 -0.00115 0.01762
O6 -0.00128 0.00565 0.00880
O7 0.00113 -0.00087 0.00475
O8 0.00077 0.00190 -0.00039
O9 0.00627 -0.04986 -0.00797
O10 -0.00274 -0.01350 0.01192
O11 -0.03734 0.23945 -0.01713
O12 -0.00149 0.00014 0.00099
O13 -0.00262 0.00585 -0.00032
V1 0.00923 -0.01804 -0.01502
Mn1 0.00445 0.00311 -0.00232
Mn2 -0.01965 -0.04099 -0.01547
Mn3 -0.00003 0.00068 0.00865
Sb1 0.05493 -0.11313 0.03493
Sb2 0.00121 -0.00241 -0.00277
Sb3 0.00289 -0.00071 -0.00638

O11 moved by 0.00311 0.00251 0.01446
O1 0.01171 0.01143 -0.01266
O2 0.02171 0.00675 -0.02699
O3 0.01624 -0.00799 0.01003
O4 0.00188 -0.00253 0.00827
O5 0.00199 -0.00357 0.00105
O6 -0.00996 -0.00128 0.02901
O7 0.00177 -0.00220 0.00957
O8 -0.00136 0.00310 0.01372
O9 -0.00657 0.01281 -0.00428
O10 -0.00384 -0.01029 0.01056
O11 -0.06053 -0.01557 -0.16456
O12 -0.00347 0.00119 0.00937
O13 0.00547 -0.00305 0.00442
V1 -0.00065 0.00106 0.03434
Mn1 0.00160 0.00084 -0.00431
Mn2 0.02963 0.03012 0.09170
Mn3 -0.00738 -0.00801 -0.01393
Sb1 0.00498 -0.01546 0.05212
Sb2 -0.00279 -0.00064 -0.02454
Sb3 -0.00044 0.00330 -0.02286

O11 moved by -0.00311 -0.00251 -0.01446
O1 -0.00818 -0.01288 0.00926
O2 -0.02228 -0.00554 0.02353
O3 -0.01780 0.00879 -0.01309
O4 -0.00059 0.00144 -0.01021
O5 -0.00163 -0.00039 -0.00058
O6 0.01155 0.00355 -0.02741
O7 0.00020 0.00131 -0.00780
O8 0.00280 -0.00083 -0.01402
O9 0.00219 -0.00751 0.00427
O10 0.00382 0.00808 -0.00912
O11 0.05616 0.01307 0.15280
O12 0.00034 -0.00224 -0.00934
O13 -0.00641 0.00357 -0.00503
V1 0.00021 -0.00504 -0.03795
Mn1 0.00141 -0.00135 0.00628
Mn2 -0.02093 -0.02923 -0.08052
Mn3 0.00724 0.00598 0.01514
Sb1 -0.00675 0.02014 -0.04940
Sb2 0.00032 0.00083 0.02714
Sb3 -0.00166 -0.00174 0.02605

O12 moved by 0.01500 0.00006 0.00002
O1 0.00192 -0.00009 -0.00400
O2 -0.00183 0.00042 -0.00095
O3 0.00201 0.00040 0.01029
O4 -0.00471 0.00893 0.00509
O5 0.00090 -0.00204 0.00052
O6 -0.00095 0.00062 -0.00418
O7 0.01210 -0.00972 0.00048
O8 0.04948 0.02271 -0.04017
O9 -0.00343 0.00192 -0.00418
O10 0.00285 -0.00237 -0.00397
O11 0.00050 0.00013 -0.00429
O12 -0.22976 -0.09492 0.09594
O13 0.02682 -0.00252 0.00589
V1 0.00061 -0.00221 0.00087
Mn1 0.02964 0.02450 -0.02131
Mn2 0.00173 -0.00192 0.00097
Mn3 -0.01031 -0.00189 0.00012
Sb1 -0.00424 0.00218 0.00531
Sb2 0.07481 0.06246 -0.00736
Sb3 0.05187 -0.00656 -0.03503

O12 moved by -0.01500 -0.00006 -0.00002
O1 0.00171 -0.00123 0.00039
O2 0.00014 0.00096 -0.00173
O3 -0.00335 0.00014 -0.01327
O4 0.00601 -0.00994 -0.00713
O5 -0.00090 -0.00196 0.00024
O6 0.00290 0.00191 0.00516
O7 -0.01009 0.00920 0.00126
O8 -0.04910 -0.02107 0.04130
O9 -0.00105 0.00348 0.00433
O10 -0.00282 0.00006 0.00522
O11 -0.00001 0.00038 -0.00031
O12 0.22769 0.09595 -0.09642
O13 -0.02849 0.00256 -0.00766
V1 -0.00058 -0.00173 -0.00471
Mn1 -0.02461 -0.02304 0.02133
Mn2 0.00300 0.00007 0.00352
Mn3 0.01023 -0.00027 0.00109
Sb1 0.00252 0.00233 -0.00244
Sb2 -0.07884 -0.06697 0.00959
Sb3 -0.05436 0.00919 0.04027

O12 moved by 0.00073 0.01498 -0.00002
O1 0.00184 0.00008 -0.00035
O2 -0.00202 0.00013 0.00062
O3 0.00367 -0.00031 0.00693
O4 0.00943 0.05417 0.00153
O5 0.00126 -0.00100 -0.00131
O6 0.00200 0.02354 0.00716
O7 -0.00737 0.02364 0.00204
O8 0.02502 -0.00024 -0.02084
O9 -0.00233 0.00165 -0.00033
O10 -0.00152 -0.00116 0.00326
O11 0.00083 -0.00046 -0.00065
O12 -0.10341 -0.23593 -0.02774
O13 0.00312 0.00075 0.00636
V1 -0.00418 -0.00383 -0.00407
Mn1 0.02851 0.02219 -0.00736
Mn2 0.00412 -0.00216 -0.00437
Mn3 -0.00189 -0.00551 0.00139
Sb1 -0.00200 0.00185 -0.00276
Sb2 0.05494 0.08232 0.02237
Sb3 -0.01000 0.04028 0.01811

O12 moved by -0.00073 -0.01498 0.00002
O1 0.00180 -0.00142 -0.00328
O2 0.00028 0.00126 -0.00331
O3 -0.00493 0.00068 -0.00998
O4 -0.00809 -0.05520 -0.00279
O5 -0.00125 -0.00302 0.00204
O6 0.00004 -0.02140 -0.00676
O7 0.00906 -0.02425 -0.00031
O8 -0.02356 0.00313 0.02062
O9 -0.00212 0.00375 0.00052
O10 0.00156 -0.00116 -0.00201
O11 -0.00032 0.00099 -0.00399
O12 0.10786 0.24298 0.02773
O13 -0.00489 -0.00021 -0.00778
V1 0.00427 -0.00006 0.00039
Mn1 -0.02418 -0.02206 0.00827
Mn2 0.00051 0.00023 0.00890
Mn3 0.00157 0.00318 -0.00019
Sb1 0.00027 0.00268 0.00564
Sb2 -0.06468 -0.09254 -0.02124
Sb3 0.00681 -0.03754 -0.01245

O12 moved by 0.00311 0.00251 0.01446
O1 0.00302 0.00194 0.00933
O2 -0.00514 -0.00206 0.00750
O3 0.01287 0.01072 0.03801
O4 -0.00174 0.01400 -0.00587
O5 -0.00168 -0.00303 0.00333
O6 0.00186 0.01632 0.00959
O7 0.00046 0.00437 -0.01127
O8 -0.02603 -0.01342 0.00097
O9 -0.00050 0.00293 0.01310
O10 -0.00354 0.00064 0.00800
O11 0.00229 -0.00093 0.00673
O12 0.03051 -0.09224 -0.17519
O13 0.00635 0.01004 0.00422
V1 -0.00349 -0.00016 -0.01784
Mn1 -0.00709 -0.00196 0.01894
Mn2 0.00737 -0.00342 -0.01254
Mn3 -0.00172 0.00596 -0.00680
Sb1 -0.00780 -0.00372 -0.02883
Sb2 0.01622 0.02531 0.06205
Sb3 -0.02223 0.02870 0.07659

O12 moved by -0.00311 -0.00251 -0.01446
O1 0.00062 -0.00320 -0.01294
O2 0.00333 0.00341 -0.01007
O3 -0.01368 -0.00999 -0.03972
O4 0.00310 -0.01456 0.00379
O5 0.00168 -0.00096 -0.00260
O6 0.00013 -0.01421 -0.00875
O7 0.00159 -0.00526 0.01285
O8 0.02732 0.01552 -0.00164
O9 -0.00394 0.00249 -0.01309
O10 0.00367 -0.00294 -0.00685
O11 -0.00172 0.00141 -0.01129
O12 -0.02953 0.08854 0.16879
O13 -0.00822 -0.00982 -0.00553
V1 0.00356 -0.00380 0.01400
Mn1 0.01000 0.00151 -0.01686
Mn2 -0.00270 0.00154 0.01700
Mn3 0.00144 -0.00815 0.00812
Sb1 0.00594 0.00814 0.03158
Sb2 -0.01908 -0.02638 -0.05886
Sb3 0.01650 -0.02328 -0.06791

O13 moved by 0.01500 0.00006 0.00002
O1 0.00232 0.00027 0.00101
O2 -0.01129 -0.00495 -0.00640
O3 0.00238 0.00092 0.00519
O4 0.00426 -0.00200 0.00193
O5 0.00109 -0.00307 -0.00397
O6 0.03411 -0.00114 -0.00852
O7 -0.00046 -0.00684 0.00467
O8 0.00235 0.00489 0.01392
O9 0.00200 0.00045 0.00201
O10 -0.00255 -0.00070 0.00684
O11 0.00225 0.00190 0.00292
O12 0.02620 0.00238 0.00148
O13 -0.22349 0.06923 -0.14344
V1 -0.00497 -0.00421 0.00768
Mn1 0.01096 -0.01698 0.00631
Mn2 0.04757 0.00889 0.04772
Mn3 0.00221 -0.00004 -0.00398
Sb1 -0.00011 0.01004 -0.01164
Sb2 0.11149 -0.05433 0.08748
Sb3 -0.00631 -0.00474 -0.01121

O13 moved by -0.01500 -0.00006 -0.00002
O1 0.00129 -0.00156 -0.00461
O2 0.00949 0.00640 0.00390
O3 -0.00357 -0.00033 -0.00794
O4 -0.00305 0.00096 -0.00402
O5 -0.00126 -0.00091 0.00486
O6 -0.03184 0.00305 0.00901
O7 0.00218 0.00594 -0.00304
O8 -0.00113 -0.00256 -0.01403
O9 -0.00651 0.00500 -0.00200
O10 0.00257 -0.00159 -0.00557
O11 -0.00194 -0.00156 -0.00788
O12 -0.02908 -0.00297 -0.00092
O13 0.21535 -0.06361 0.13646
V1 0.00527 0.00029 -0.01151
Mn1 -0.00820 0.01732 -0.00443
Mn2 -0.04388 -0.01161 -0.04507
Mn3 -0.00241 -0.00215 0.00522
Sb1 -0.00152 -0.00556 0.01435
Sb2 -0.10602 0.04913 -0.07731
Sb3 0.00426 0.00632 0.01453

O13 moved by 0.00073 0.01498 -0.00002
O1 0.00107 0.00042 -0.00174
O2 -0.00096 -0.00231 0.00123
O3 0.00039 0.00085 0.00101
O4 -0.00067 -0.00004 -0.00180
O5 0.00259 0.02341 0.00090
O6 -0.00128 0.00783 0.00542
O7 -0.00432 0.02623 -0.01333
O8 0.00050 -0.00044 0.00918
O9 -0.00618 0.00400 -0.00547
O10 0.00078 -0.00086 -0.00164
O11 -0.00160 -0.00530 -0.00426
O12 -0.00272 0.00018 0.01075
O13 0.05613 -0.16927 -0.01742
V1 -0.00130 -0.00723 -0.00582
Mn1 -0.01622 0.02867 0.00819
Mn2 0.02445 0.03971 0.04107
Mn3 -0.00001 0.00064 0.00096
Sb1 0.00021 0.00524 0.00298
Sb2 -0.05611 0.05648 -0.03036
Sb3 0.00525 -0.00820 0.00014

O13 moved by -0.00073 -0.01498 0.00002
O1 0.00255 -0.00176 -0.00193
O2 -0.00075 0.00376 -0.00372
O3 -0.00163 -0.00028 -0.00391
O4 0.00191 -0.00102 -0.00030
O5 -0.00246 -0.02759 -0.00054
O6 0.00322 -0.00534 -0.00438
O7 0.00640 -0.02742 0.01547
O8 0.00086 0.00260 -0.00966
O9 0.00165 0.00146 0.00560
O10 -0.00074 -0.00145 0.00288
O11 0.00185 0.00579 -0.00064
O12 -0.00029 -0.00131 -0.01081
O13 -0.05688 0.16593 0.01562
V1 0.00126 0.00324 0.00201
Mn1 0.01736 -0.02569 -0.00597
Mn2 -0.02023 -0.04119 -0.03766
Mn3 -0.00022 -0.00288 0.00034
Sb1 -0.00189 -0.00074 -0.00010
Sb2 0.05545 -0.05612 0.03428
Sb3 -0.00740 0.00999 0.00341

O13 moved by 0.00311 0.00251 0.01446
O1 0.00126 0.00200 0.00681
O2 -0.01545 0.00262 0.02429
O3 0.00561 0.00219 0.01450
O4 0.00457 -0.00273 0.00248
O5 0.00150 0.00203 -0.00173
O6 0.01637 0.00433 -0.02142
O7 0.00579 -0.00831 0.00627
O8 0.01285 0.00846 0.04138
O9 -0.00118 0.00064 0.00095
O10 -0.00565 0.00011 0.01357
O11 0.00360 -0.00096 0.00211
O12 0.01040 0.00669 0.00431
O13 -0.17004 -0.01997 -0.27463
V1 -0.00125 -0.01085 0.00314
Mn1 -0.00012 0.00429 0.02347
Mn2 0.04915 0.03514 0.11546
Mn3 0.00613 0.00251 -0.01341
Sb1 0.00774 0.01608 -0.02967
Sb2 0.08284 -0.03031 0.10569
Sb3 -0.01411 -0.01397 -0.02357

O13 moved by -0.00311 -0.00251 -0.01446
O1 0.00235 -0.00331 -0.01044
O2 0.01433 -0.00135 -0.02761
O3 -0.00691 -0.00159 -0.01758
O4 -0.00337 0.00169 -0.00463
O5 -0.00188 -0.00602 0.00288
O6 -0.01477 -0.00181 0.02282
O7 -0.00396 0.00744 -0.00473
O8 -0.01119 -0.00608 -0.04069
O9 -0.00331 0.00490 -0.00068
O10 0.00572 -0.00233 -0.01245
O11 -0.00393 0.00115 -0.00750
O12 -0.01319 -0.00765 -0.00446
O13 0.16754 0.02893 0.27955
V1 0.00173 0.00720 -0.00762
Mn1 0.00298 -0.00478 -0.02202
Mn2 -0.04998 -0.04120 -0.12020
Mn3 -0.00630 -0.00465 0.01485
Sb1 -0.00949 -0.01215 0.03270
Sb2 -0.07838 0.02603 -0.09964
Sb3 0.01203 0.01556 0.02742

V1 moved by 0.01500 0.00006 0.00002
O1 0.04503 0.00404 0.02163
O2 0.04376 -0.00014 -0.00724
O3 0.00222 -0.00290 -0.00461
O4 0.00134 0.00139 -0.00477
O5 0.26830 0.06003 -0.15250
O6 0.03377 0.00993 0.00932
O7 0.00525 0.00039 0.01312
O8 0.00072 0.00213 0.00255
O9 0.04642 -0.02494 0.01174
O10 -0.00152 -0.00731 0.01163
O11 0.01239 -0.00940 -0.00370
O12 -0.00097 -0.00481 -0.00309
O13 -0.00591 -0.00092 -0.00102
V1 -0.48356 -0.01657 0.12628
Mn1 0.03745 0.00824 -0.01197
Mn2 0.09563 -0.03295 0.03211
Mn3 -0.00582 -0.00383 -0.00354
Sb1 -0.07280 0.02225 -0.03022
Sb2 -0.02201 -0.00627 -0.00111
Sb3 0.00032 0.00164 -0.00459

V1 moved by -0.01500 -0.00006 -0.00002
O1 -0.04165 -0.00590 -0.02579
O2 -0.04591 0.00226 0.00444
O3 -0.00340 0.00336 0.00172
O4 -0.00012 -0.00250 0.00263
O5 -0.29021 -0.06889 0.16923
O6 -0.03175 -0.00711 -0.00734
O7 -0.00331 -0.00123 -0.01154
O8 0.00072 0.00014 -0.00295
O9 -0.04957 0.02747 -0.01088
O10 0.00161 0.00495 -0.01037
O11 -0.00955 0.01078 -0.00171
O12 -0.00220 0.00373 0.00303
O13 0.00431 0.00120 -0.00044
V1 0.50356 0.01728 -0.14691
Mn1 -0.03465 -0.00884 0.01431
Mn2 -0.09099 0.03236 -0.02738
Mn3 0.00543 0.00154 0.00492
Sb1 0.07013 -0.01689 0.03270
Sb2 0.01987 0.00626 0.00412
Sb3 -0.00232 0.00005 0.00821

V1 moved by 0.00073 0.01498 -0.00002
O1 0.00669 0.04117 0.01098
O2 -0.01324 0.03437 -0.01170
O3 0.00206 -0.00110 0.00731
O4 0.00032 0.00029 -0.00961
O5 0.05732 0.05219 -0.03140
O6 0.00090 0.02730 0.00173
O7 0.00198 0.00202 -0.00127
O8 0.00035 0.00034 -0.00202
O9 -0.02228 0.03718 -0.00842
O10 0.00598 -0.00898 -0.00699
O11 0.01100 0.01499 -0.00424
O12 -0.00181 -0.00261 0.00214
O13 -0.00332 -0.00505 -0.00879
V1 -0.04170 -0.36978 -0.00909
Mn1 0.00104 -0.00403 -0.01437
Mn2 -0.01085 0.02771 0.02338
Mn3 -0.00517 -0.00954 0.00700
Sb1 0.02105 0.15191 0.02779
Sb2 -0.00573 0.00613 0.02268
Sb3 -0.00459 0.00547 0.00494

V1 moved by -0.00073 -0.01498 0.00002
O1 -0.00350 -0.04320 -0.01648
O2 0.00967 -0.02755 0.00741
O3 -0.00319 0.00155 -0.00996
O4 0.00096 -0.00142 0.00763
O5 -0.05723 -0.05554 0.03214
O6 0.00116 -0.02420 0.00011
O7 0.00005 -0.00284 0.00313
O8 0.00107 0.00194 0.00170
O9 0.02254 -0.03922 0.00924
O10 -0.00596 0.00668 0.00836
O11 -0.00913 -0.01396 -0.00108
O12 -0.00138 0.00154 -0.00213
O13 0.00164 0.00532 0.00721
V1 0.03722 0.36718 0.00985
Mn1 0.00230 0.00387 0.01599
Mn2 0.01546 -0.02992 -0.01825
Mn3 0.00491 0.00724 -0.00577
Sb1 -0.02252 -0.14737 -0.02761
Sb2 0.00350 -0.00641 -0.01980
Sb3 0.00244 -0.00368 -0.00168

V1 moved by 0.00311 0.00251 0.01446
O1 0.04234 0.01622 0.10292
O2 -0.00142 -0.01658 0.04204
O3 -0.00594 -0.00389 -0.01542
O4 -0.00320 0.00264 -0.02467
O5 -0.08645 -0.01677 0.08556
O6 0.01054 -0.00086 0.02895
O7 -0.00060 0.00175 -0.01734
O8 0.00442 -0.00060 -0.01375
O9 0.02579 0.00095 0.06350
O10 0.01246 -0.00853 -0.01526
O11 0.00744 0.01317 0.03031
O12 0.00122 -0.00400 -0.01632
O13 0.00712 -0.00514 0.00219
V1 0.02808 -0.08045 -0.36247
Mn1 0.00368 -0.01517 0.01902
Mn2 0.01408 0.02981 -0.04767
Mn3 -0.00938 -0.00622 0.03725
Sb1 -0.03463 0.07270 -0.00976
Sb2 -0.01797 0.02159 0.06413
Sb3 0.00242 -0.00061 0.04679

V1 moved by -0.00311 -0.00251 -0.01446
O1 -0.04221 -0.02229 -0.11804
O2 -0.00014 0.01783 -0.04487
O3 0.00472 0.00434 0.01251
O4 0.00455 -0.00372 0.02277
O5 0.08548 0.01219 -0.08635
O6 -0.00617 0.00558 -0.02302
O7 0.00263 -0.00259 0.01920
O8 -0.00304 0.00284 0.01353
O9 -0.03077 0.00474 -0.06374
O10 -0.01253 0.00642 0.01654
O11 -0.00737 -0.01343 -0.03506
O12 -0.00440 0.00300 0.01640
O13 -0.00854 0.00545 -0.00328
V1 -0.02639 0.08141 0.36690
Mn1 -0.00029 0.01471 -0.01753
Mn2 -0.00907 -0.03185 0.05196
Mn3 0.00934 0.00410 -0.03657
Sb1 0.03338 -0.06978 0.01337
Sb2 0.01543 -0.02120 -0.06112
Sb3 -0.00460 0.00224 -0.04356

Mn1 moved by 0.01500 0.00006 0.00002
O1 0.00034 0.00259 0.00118
O2 -0.00412 -0.00171 0.00170
O3 0.00200 0.00068 0.00461
O4 -0.00781 0.00019 0.00489
O5 0.00780 0.00942 -0.01893
O6 0.00436 -0.00343 -0.00267
O7 0.01815 0.01765 0.01900
O8 -0.00887 -0.00070 0.00049
O9 -0.00745 0.00403 -0.01106
O10 0.00105 -0.00071 -0.00309
O11 -0.00025 -0.00267 -0.00159
O12 0.02441 0.02357 -0.01820
O13 0.00886 -0.01734 -0.00136
V1 0.03617 -0.00434 -0.00735
Mn1 -0.13470 -0.03143 0.03415
Mn2 -0.01546 -0.00001 0.00001
Mn3 -0.00428 0.00095 -0.00014
Sb1 0.00127 0.00340 0.00175
Sb2 0.04790 0.00859 0.00142
Sb3 0.03067 -0.00872 -0.00481

Mn1 moved by -0.01500 -0.00006 -0.00002
O1 0.00329 -0.00391 -0.00478
O2 0.00237 0.00307 -0.00433
O3 -0.00323 -0.00011 -0.00747
O4 0.00905 -0.00128 -0.00694
O5 -0.00681 -0.01261 0.01792
O6 -0.00281 0.00659 0.00343
O7 -0.01471 -0.01727 -0.01578
O8 0.01029 0.00299 -0.00081
O9 0.00289 0.00134 0.01122
O10 -0.00102 -0.00159 0.00435
O11 0.00077 0.00320 -0.00301
O12 -0.02982 -0.02668 0.01989
O13 -0.01031 0.01693 -0.00007
V1 -0.03599 0.00052 0.00326
Mn1 0.13798 0.03086 -0.03415
Mn2 0.02015 -0.00182 0.00462
Mn3 0.00407 -0.00314 0.00137
Sb1 -0.00306 0.00107 0.00101
Sb2 -0.05027 -0.00853 0.00151
Sb3 -0.03282 0.01038 0.00877

Mn1 moved by 0.00073 0.01498 -0.00002
O1 0.00050 0.00259 0.00033
O2 0.00114 -0.00226 -0.00209
O3 0.00099 0.00257 0.00256
O4 0.00164 -0.00326 -0.00883
O5 0.00725 0.00606 -0.01235
O6 -0.00183 0.00262 -0.00344
O7 0.01787 0.01591 0.01476
O8 -0.00139 -0.00330 0.00752
O9 -0.00693 0.00615 -0.00682
O10 0.00149 0.00045 -0.00248
O11 -0.00143 -0.00310 -0.00019
O12 0.02272 0.02133 -0.01107
O13 -0.01666 0.02549 0.00257
V1 0.01032 -0.00654 -0.01872
Mn1 -0.03621 -0.13585 0.02694
Mn2 0.01159 0.03747 0.01016
Mn3 0.00182 0.00517 0.00065
Sb1 -0.00134 0.00136 0.00325
Sb2 -0.01512 0.05244 0.00104
Sb3 0.00359 -0.02530 -0.00378

Mn1 moved by -0.00073 -0.01498 0.00002
O1 0.00314 -0.00390 -0.00395
O2 -0.00295 0.00362 -0.00048
O3 -0.00219 -0.00200 -0.00538
O4 -0.00030 0.00231 0.00678
O5 -0.00676 -0.01013 0.01255
O6 0.00292 0.00119 0.00397
O7 -0.01503 -0.01647 -0.01238
O8 0.00272 0.00553 -0.00791
O9 0.00246 -0.00088 0.00692
O10 -0.00145 -0.00276 0.00375
O11 0.00197 0.00363 -0.00438
O12 -0.02730 -0.02305 0.01188
O13 0.01696 -0.02887 -0.00444
V1 -0.01036 0.00243 0.01498
Mn1 0.03822 0.13858 -0.02473
Mn2 -0.00683 -0.03946 -0.00656
Mn3 -0.00204 -0.00740 0.00062
Sb1 -0.00041 0.00321 -0.00047
Sb2 0.01297 -0.05261 0.00213
Sb3 -0.00573 0.02702 0.00710

Mn1 moved by 0.00311 0.00251 0.01446
O1 0.00037 -0.00101 -0.01834
O2 -0.00223 0.00208 -0.00526
O3 -0.00355 -0.00001 -0.01362
O4 0.00030 -0.00580 -0.00824
O5 -0.01317 -0.01049 0.02467
O6 0.00004 0.00062 0.02373
O7 0.02725 0.01168 0.03311
O8 -0.00118 0.00032 -0.00507
O9 -0.00952 -0.00424 -0.01599
O10 0.00713 -0.00076 -0.01619
O11 0.00284 0.00203 -0.00825
O12 -0.01257 0.00167 0.01765
O13 0.00340 0.00790 0.02033
V1 -0.00386 -0.01707 0.01770
Mn1 -0.00069 -0.00734 -0.09773
Mn2 -0.00047 0.00718 0.00297
Mn3 -0.00169 0.00032 0.01699
Sb1 -0.00019 0.00917 0.03752
Sb2 0.00388 0.01310 -0.04166
Sb3 0.00393 -0.00935 0.03568

Mn1 moved by -0.00311 -0.00251 -0.01446
O1 0.00327 -0.00034 0.01473
O2 0.00049 -0.00067 0.00258
O3 0.00239 0.00060 0.01082
O4 0.00107 0.00469 0.00638
O5 0.01444 0.00718 -0.02476
O6 0.00184 0.00206 -0.02283
O7 -0.02284 -0.01094 -0.02970
O8 0.00249 0.00198 0.00486
O9 0.00510 0.00956 0.01600
O10 -0.00713 -0.00153 0.01749
O11 -0.00231 -0.00149 0.00365
O12 0.00940 -0.00271 -0.01784
O13 -0.00506 -0.00753 -0.02158
V1 0.00362 0.01340 -0.02141
Mn1 0.00007 0.00439 0.09875
Mn2 0.00529 -0.00938 0.00173
Mn3 0.00148 -0.00248 -0.01577
Sb1 -0.00167 -0.00480 -0.03488
Sb2 -0.00605 -0.01288 0.04410
Sb3 -0.00587 0.01088 -0.03232

Mn2 moved by 0.01500 0.00006 0.00002
O1 -0.00643 -0.00487 0.00102
O2 0.07804 0.00991 -0.05082
O3 -0.00236 0.00083 0.00960
O4 -0.00004 -0.00234 0.00510
O5 -0.00822 -0.01187 0.00916
O6 0.01900 0.01648 -0.00499
O7 -0.00288 0.00161 -0.00160
O8 -0.00174 0.00017 -0.00655
O9 -0.01566 0.01767 -0.00417
O10 0.00260 0.00003 -0.00343
O11 0.01659 0.02141 0.01560
O12 -0.00220 0.00128 0.00501
O13 0.04557 0.02111 0.03880
V1 0.09347 -0.02015 -0.00701
Mn1 -0.01632 0.01002 0.00000
Mn2 -0.31530 -0.04372 -0.02623
Mn3 0.00235 -0.00165 0.00258
Sb1 0.07064 -0.00630 0.01551
Sb2 0.04406 -0.01556 0.00324
Sb3 -0.00114 0.00593 -0.00081

Mn2 moved by -0.01500 -0.00006 -0.00002
O1 0.00993 0.00346 -0.00457
O2 -0.07261 -0.00761 0.04309
O3 0.00106 -0.00022 -0.01228
O4 0.00133 0.00123 -0.00715
O5 0.00861 0.00744 -0.00864
O6 -0.01962 -0.01557 0.00754
O7 0.00487 -0.00249 0.00336
O8 0.00322 0.00216 0.00639
O9 0.01076 -0.01172 0.00422
O10 -0.00261 -0.00233 0.00477
O11 -0.01770 -0.02192 -0.02235
O12 -0.00089 -0.00239 -0.00502
O13 -0.04583 -0.01971 -0.03784
V1 -0.09314 0.01501 0.00286
Mn1 0.01937 -0.01048 0.00179
Mn2 0.31527 0.04306 0.03511
Mn3 -0.00249 -0.00054 -0.00143
Sb1 -0.07168 0.01124 -0.01396
Sb2 -0.04671 0.01570 0.00006
Sb3 -0.00112 -0.00433 0.00407

Mn2 moved by 0.00073 0.01498 -0.00002
O1 0.00518 -0.00764 -0.00327
O2 0.01363 0.01764 -0.00925
O3 -0.00380 0.00011 -0.00331
O4 0.00065 -0.00137 0.00317
O5 0.01599 0.01354 -0.01540
O6 -0.00024 0.02410 0.00974
O7 -0.00058 0.00160 0.00262
O8 -0.00102 -0.00047 -0.00710
O9 0.01199 -0.01116 0.00849
O10 0.00100 -0.00019 0.00146
O11 0.01629 0.04061 0.01861
O12 -0.00257 -0.00156 -0.00188
O13 0.01173 0.04103 0.03207
V1 -0.02810 0.02788 0.03147
Mn1 0.00136 0.03871 0.00301
Mn2 -0.05481 -0.15127 -0.04563
Mn3 -0.00086 -0.00150 0.00258
Sb1 -0.00866 -0.01208 -0.02458
Sb2 0.02098 -0.02425 -0.00563
Sb3 0.00187 0.00629 0.00288

Mn2 moved by -0.00073 -0.01498 0.00002
O1 -0.00154 0.00627 -0.00018
O2 -0.01633 -0.01703 0.00751
O3 0.00257 0.00051 0.00045
O4 0.00061 0.00026 -0.00516
O5 -0.01494 -0.02018 0.01662
O6 0.00132 -0.02228 -0.00844
O7 0.00251 -0.00247 -0.00091
O8 0.00246 0.00275 0.00685
O9 -0.01710 0.01807 -0.00833
O10 -0.00101 -0.00206 -0.00009
O11 -0.01660 -0.03999 -0.02409
O12 -0.00053 0.00054 0.00190
O13 -0.01265 -0.04085 -0.03215
V1 0.02845 -0.03125 -0.03561
Mn1 0.00158 -0.03911 -0.00041
Mn2 0.06097 0.15192 0.04767
Mn3 0.00068 -0.00065 -0.00141
Sb1 0.00682 0.01588 0.02713
Sb2 -0.02328 0.02435 0.00820
Sb3 -0.00397 -0.00469 0.00047

Mn2 moved by 0.00311 0.00251 0.01446
O1 0.00199 -0.00310 -0.00257
O2 -0.04914 0.00247 0.05008
O3 -0.00912 0.00012 -0.01756
O4 -0.00116 0.00093 -0.00937
O5 -0.02217 -0.00294 0.03300
O6 -0.00997 0.01227 0.04511
O7 -0.00226 0.00636 -0.01134
O8 0.00132 -0.00244 -0.01984
O9 -0.00034 0.01554 0.02071
O10 0.00572 0.00262 -0.01780
O11 0.02690 0.02607 0.07980
O12 -0.00305 -0.00673 -0.01275
O13 0.05792 0.04931 0.11935
V1 0.04246 0.01819 -0.05639
Mn1 -0.00442 0.01672 0.00063
Mn2 -0.09986 -0.08000 -0.35662
Mn3 0.00020 -0.00033 0.01980
Sb1 0.03287 -0.03873 0.04954
Sb2 0.03093 -0.02066 0.04551
Sb3 0.00119 0.00433 0.04072

Mn2 moved by -0.00311 -0.00251 -0.01446
O1 0.00165 0.00182 -0.00112
O2 0.04902 -0.00068 -0.05319
O3 0.00783 0.00045 0.01457
O4 0.00242 -0.00202 0.00738
O5 0.02191 -0.00070 -0.03212
O6 0.01106 -0.01003 -0.04337
O7 0.00412 -0.00715 0.01304
O8 0.00008 0.00472 0.01951
O9 -0.00392 -0.01050 -0.02045
O10 -0.00566 -0.00497 0.01911
O11 -0.03101 -0.02880 -0.09162
O12 -0.00008 0.00561 0.01272
O13 -0.05334 -0.04449 -0.11067
V1 -0.04262 -0.02190 0.05281
Mn1 0.00723 -0.01668 0.00105
Mn2 0.10310 0.07605 0.35761
Mn3 -0.00048 -0.00188 -0.01855
Sb1 -0.03570 0.04357 -0.04697
Sb2 -0.03240 0.02021 -0.04244
Sb3 -0.00318 -0.00264 -0.03728

Mn3 moved by 0.01500 0.00006 0.00002
O1 0.02293 0.01071 -0.02262
O2 -0.00308 -0.00076 0.00238
O3 0.00720 -0.01164 -0.00198
O4 0.01830 0.01830 0.01621
O5 -0.00203 -0.00226 0.00342
O6 0.00195 0.00235 -0.00224
O7 -0.00772 0.00061 0.00717
O8 0.03668 0.03274 -0.02150
O9 0.00163 0.00058 0.00162
O10 0.00909 -0.00556 -0.00153
O11 0.00318 0.00001 -0.01049
O12 -0.01187 -0.00181 0.00079
O13 0.00152 0.00014 0.00529
V1 -0.00560 -0.00680 -0.00960
Mn1 -0.00268 0.00196 -0.00020
Mn2 0.00479 -0.00184 0.00225
Mn3 -0.12951 -0.04754 0.03851
Sb1 -0.02951 0.01071 0.00052
Sb2 0.03310 -0.01042 -0.00811
Sb3 0.05163 0.01053 0.00015

Mn3 moved by -0.01500 -0.00006 -0.00002
O1 -0.01945 -0.01243 0.02012
O2 0.00130 0.00211 -0.00500
O3 -0.00852 0.01273 -0.00081
O4 -0.01863 -0.02076 -0.01989
O5 0.00205 -0.00172 -0.00269
O6 -0.00001 0.00019 0.00322
O7 0.00972 -0.00143 -0.00545
O8 -0.03250 -0.02811 0.01928
O9 -0.00607 0.00481 -0.00147
O10 -0.00870 0.00268 0.00297
O11 -0.00257 0.00050 0.00592
O12 0.00867 0.00069 -0.00081
O13 -0.00308 0.00012 -0.00661
V1 0.00563 0.00282 0.00568
Mn1 0.00568 -0.00236 0.00198
Mn2 -0.00006 -0.00006 0.00221
Mn3 0.12778 0.04492 -0.03402
Sb1 0.02769 -0.00614 0.00205
Sb2 -0.03533 0.01039 0.01025
Sb3 -0.05361 -0.00892 0.00309

Mn3 moved by 0.00073 0.01498 -0.00002
O1 0.01354 0.00963 -0.01599
O2 0.00018 0.00088 -0.00476
O3 -0.01186 0.01678 0.00209
O4 0.01936 0.01750 0.01331
O5 -0.00127 -0.00113 0.00112
O6 0.00291 0.00337 -0.00213
O7 0.00216 -0.00311 -0.00693
O8 0.03137 0.02424 -0.01414
O9 -0.00162 0.00119 0.00321
O10 -0.00083 -0.00385 -0.00293
O11 -0.00109 -0.00147 -0.00931
O12 -0.00285 -0.00489 0.00830
O13 0.00037 0.00184 0.00280
V1 -0.00290 -0.01053 -0.00574
Mn1 0.00332 0.00610 0.00074
Mn2 0.00192 -0.00139 0.00321
Mn3 -0.05188 -0.13765 0.03329
Sb1 0.01320 0.05574 -0.00315
Sb2 0.00378 -0.02719 -0.00375
Sb3 -0.01779 0.05396 0.00078

Mn3 moved by -0.00073 -0.01498 0.00002
O1 -0.01015 -0.01087 0.01296
O2 -0.00192 0.00049 0.00206
O3 0.00924 -0.01323 -0.00437
O4 -0.01907 -0.01892 -0.01611
O5 0.00128 -0.00284 -0.00039
O6 -0.00096 -0.00081 0.00308
O7 -0.00024 0.00212 0.00865
O8 -0.02837 -0.02139 0.01297
O9 -0.00280 0.00418 -0.00304
O10 0.00169 0.00019 0.00467
O11 0.00162 0.00205 0.00469
O12 -0.00024 0.00383 -0.00825
O13 -0.00196 -0.00159 -0.00419
V1 0.00292 0.00648 0.00179
Mn1 -0.00031 -0.00648 0.00100
Mn2 0.00280 -0.00050 0.00128
Mn3 0.05198 0.13351 -0.03268
Sb1 -0.01506 -0.05115 0.00709
Sb2 -0.00605 0.02712 0.00664
Sb3 0.01560 -0.05218 0.00217

Mn3 moved by 0.00311 0.00251 0.01446
O1 -0.02054 -0.01087 0.03136
O2 0.00295 0.00250 -0.00644
O3 0.00498 0.00851 0.02000
O4 0.02763 0.01226 0.03100
O5 0.00793 -0.00132 -0.01096
O6 0.00325 -0.00090 -0.01552
O7 0.00066 -0.00603 -0.00644
O8 -0.01194 0.00317 0.01681
O9 -0.00539 0.00303 -0.00908
O10 -0.00537 -0.00363 0.02277
O11 -0.00376 -0.00774 -0.01743
O12 -0.00426 -0.00077 -0.00601
O13 -0.00458 0.00092 -0.01218
V1 -0.00585 0.00201 0.03275
Mn1 0.00023 0.00132 0.01717
Mn2 0.00469 0.00068 0.02087
Mn3 0.00294 -0.00134 -0.11408
Sb1 -0.00232 -0.00589 0.00785
Sb2 0.00452 -0.01045 0.03657
Sb3 0.00422 0.01453 -0.03900

Mn3 moved by -0.00311 -0.00251 -0.01446
O1 0.02279 0.00858 -0.03305
O2 -0.00464 -0.00117 0.00381
O3 -0.00619 -0.00787 -0.02292
O4 -0.02888 -0.01501 -0.03471
O5 -0.00789 -0.00266 0.01167
O6 -0.00129 0.00343 0.01649
O7 0.00122 0.00521 0.00796
O8 0.01318 -0.00106 -0.01685
O9 0.00095 0.00236 0.00923
O10 0.00540 0.00122 -0.02143
O11 0.00427 0.00806 0.01274
O12 0.00118 -0.00037 0.00590
O13 0.00296 -0.00065 0.01082
V1 0.00567 -0.00606 -0.03634
Mn1 0.00279 -0.00177 -0.01540
Mn2 0.00007 -0.00254 -0.01635
Mn3 0.00146 0.00228 0.11491
Sb1 0.00037 0.01056 -0.00544
Sb2 -0.00696 0.01056 -0.03377
Sb3 -0.00643 -0.01309 0.04276

Sb1 moved by 0.01500 0.00006 0.00002
O1 0.06777 -0.07651 0.01582
O2 0.08503 0.03505 -0.05033
O3 0.03016 0.02114 0.03345
O4 -0.00563 0.00156 -0.00419
O5 0.00355 -0.00840 0.00542
O6 0.00525 0.00130 0.00075
O7 -0.00028 -0.00453 0.01517
O8 -0.00197 0.00670 0.00764
O9 0.05125 0.00807 0.03471
O10 0.05332 0.02073 -0.02989
O11 0.06022 -0.06295 0.00206
O12 -0.00497 -0.00154 -0.00629
O13 0.00002 0.00121 0.00802
V1 -0.07128 0.02372 -0.02607
Mn1 0.00365 -0.00078 0.00138
Mn2 0.07350 -0.01249 0.02486
Mn3 -0.02880 0.01465 0.00263
Sb1 -0.39483 0.04989 -0.02273
Sb2 0.00440 0.00503 -0.00771
Sb3 0.06964 -0.02186 -0.00467

Sb1 moved by -0.01500 -0.00006 -0.00002
O1 -0.06376 0.07736 -0.01970
O2 -0.09344 -0.03845 0.05335
O3 -0.03210 -0.02166 -0.03837
O4 0.00696 -0.00259 0.00216
O5 -0.00364 0.00433 -0.00471
O6 -0.00350 0.00120 0.00026
O7 0.00223 0.00369 -0.01341
O8 0.00328 -0.00441 -0.00781
O9 -0.05549 -0.00196 -0.03320
O10 -0.04834 -0.02097 0.02671
O11 -0.05909 0.06033 -0.00587
O12 0.00176 0.00043 0.00631
O13 -0.00139 -0.00088 -0.00922
V1 0.07172 -0.02804 0.02218
Mn1 -0.00069 0.00037 0.00041
Mn2 -0.06880 0.01006 -0.01941
Mn3 0.02846 -0.01684 -0.00137
Sb1 0.39394 -0.04050 0.02436
Sb2 -0.00664 -0.00501 0.01030
Sb3 -0.07148 0.02351 0.00704

Sb1 moved by 0.00073 0.01498 -0.00002
O1 -0.09534 0.18788 -0.04435
O2 0.05460 0.04892 -0.04090
O3 0.00717 0.05061 0.03484
O4 0.00071 0.00212 0.00479
O5 0.00882 -0.01280 -0.00801
O6 -0.00675 -0.00624 0.00352
O7 0.00124 -0.00367 0.00879
O8 0.00037 0.00233 0.00165
O9 0.01711 0.04715 0.03241
O10 0.01176 0.04000 -0.00691
O11 -0.07592 0.11638 -0.02263
O12 -0.00184 -0.00102 -0.00634
O13 0.00702 0.00285 0.01229
V1 0.01540 0.14831 0.04185
Mn1 0.00275 -0.00121 0.00802
Mn2 -0.00283 -0.01498 -0.03507
Mn3 0.00676 0.05278 -0.01932
Sb1 0.03005 -0.64208 0.04783
Sb2 -0.00478 0.01105 -0.00755
Sb3 0.02370 -0.02837 -0.00489

Sb1 moved by -0.00073 -0.01498 0.00002
O1 0.09070 -0.17176 0.03830
O2 -0.05921 -0.04833 0.04051
O3 -0.00933 -0.05023 -0.03935
O4 0.00069 -0.00310 -0.00677
O5 -0.00882 0.00872 0.00867
O6 0.00856 0.00869 -0.00254
O7 0.00075 0.00287 -0.00713
O8 0.00090 -0.00020 -0.00196
O9 -0.02063 -0.04107 -0.03014
O10 -0.01119 -0.04216 0.00773
O11 0.08283 -0.12612 0.02189
O12 -0.00137 -0.00010 0.00630
O13 -0.00861 -0.00251 -0.01361
V1 -0.01554 -0.15162 -0.04369
Mn1 0.00022 0.00079 -0.00624
Mn2 0.00759 0.01327 0.03971
Mn3 -0.00693 -0.05479 0.01947
Sb1 -0.02736 0.63869 -0.04980
Sb2 0.00253 -0.01107 0.01027
Sb3 -0.02579 0.03003 0.00841

Sb1 moved by 0.00311 0.00251 0.01446
O1 0.01479 0.00010 0.06654
O2 -0.03740 -0.02291 0.04817
O3 0.04613 0.04738 0.10262
O4 -0.00331 0.01058 -0.02559
O5 0.01187 -0.00634 -0.01007
O6 0.00768 0.00000 -0.02565
O7 -0.00335 0.00267 -0.02059
O8 0.00103 -0.00871 -0.02487
O9 0.05909 0.03678 0.11918
O10 -0.03614 -0.00208 0.04959
O11 0.02554 -0.02720 0.04559
O12 0.00152 -0.00509 -0.03261
O13 -0.01177 0.00290 -0.02554
V1 -0.04211 0.05684 -0.00970
Mn1 0.00246 0.00135 0.03794
Mn2 0.03028 -0.03144 0.05006
Mn3 -0.00531 0.00600 0.00549
Sb1 -0.09709 -0.04793 -0.51028
Sb2 0.00457 0.00047 0.07131
Sb3 0.03155 -0.01339 0.08843

Sb1 moved by -0.00311 -0.00251 -0.01446
O1 -0.01035 -0.00303 -0.06995
O2 0.03492 0.02384 -0.05108
O3 -0.05436 -0.05273 -0.11676
O4 0.00476 -0.01176 0.02366
O5 -0.01199 0.00221 0.01101
O6 -0.00579 0.00265 0.02672
O7 0.00532 -0.00353 0.02231
O8 0.00020 0.01095 0.02459
O9 -0.05777 -0.02465 -0.10722
O10 0.03762 0.00047 -0.04904
O11 -0.02539 0.02773 -0.05086
O12 -0.00465 0.00401 0.03256
O13 0.01034 -0.00252 0.02441
V1 0.04204 -0.05981 0.00548
Mn1 0.00058 -0.00174 -0.03626
Mn2 -0.02478 0.02892 -0.04554
Mn3 0.00526 -0.00839 -0.00414
Sb1 0.09521 0.05276 0.51435
Sb2 -0.00695 -0.00049 -0.06873
Sb3 -0.03422 0.01509 -0.08550

Sb2 moved by 0.01500 0.00006 0.00002
O1 0.00033 -0.00100 -0.00341
O2 0.00937 0.00062 -0.00931
O3 -0.00725 0.00717 -0.01611
O4 0.07237 -0.02267 0.03372
O5 0.00897 -0.00144 -0.01066
O6 0.05037 -0.02147 -0.03061
O7 0.07638 0.03710 0.00120
O8 0.05227 -0.00753 -0.03092
O9 -0.00243 0.00338 0.00596
O10 -0.00144 0.00386 0.00946
O11 -0.00617 -0.00182 -0.00233
O12 0.07623 0.05799 -0.00758
O13 0.10397 -0.05820 0.06670
V1 -0.02080 -0.00548 -0.01402
Mn1 0.05065 -0.01650 -0.00183
Mn2 0.04742 0.01895 0.02158
Mn3 0.03405 0.00203 -0.00101
Sb1 0.00467 -0.00171 0.00699
Sb2 -0.45530 0.01878 -0.03513
Sb3 -0.09365 -0.01206 0.01731

Sb2 moved by -0.01500 -0.00006 -0.00002
O1 0.00330 -0.00030 -0.00019
O2 -0.01099 0.00080 0.00668
O3 0.00606 -0.00665 0.01324
O4 -0.06910 0.01944 -0.03288
O5 -0.00910 -0.00251 0.01164
O6 -0.04646 0.02224 0.02820
O7 -0.07642 -0.04156 0.00143
O8 -0.05119 0.01040 0.03177
O9 -0.00205 0.00207 -0.00576
O10 0.00143 -0.00610 -0.00819
O11 0.00650 0.00223 -0.00244
O12 -0.07750 -0.05487 0.00798
O13 -0.11364 0.06367 -0.07509
V1 0.02108 0.00164 0.01004
Mn1 -0.04772 0.01601 0.00338
Mn2 -0.04301 -0.02079 -0.01775
Mn3 -0.03425 -0.00426 0.00283
Sb1 -0.00640 0.00608 -0.00414
Sb2 0.45804 -0.02116 0.04312
Sb3 0.09143 0.01360 -0.01384

Sb2 moved by 0.00073 0.01498 -0.00002
O1 0.00267 -0.00229 -0.00143
O2 -0.00568 0.00326 0.00053
O3 -0.00573 -0.00991 -0.01367
O4 -0.02085 0.04138 -0.02724
O5 0.00336 -0.00553 -0.01084
O6 -0.00963 0.04663 0.02073
O7 0.05378 0.05938 -0.01077
O8 -0.00403 0.04055 0.02334
O9 -0.00208 -0.00027 0.00541
O10 -0.00567 -0.00919 0.01466
O11 0.00385 0.00232 -0.00432
O12 0.07041 0.09181 -0.00144
O13 -0.04806 0.05592 -0.02594
V1 -0.00716 0.00456 0.01964
Mn1 0.01221 0.05113 0.00337
Mn2 -0.01097 -0.02354 -0.01057
Mn3 -0.00871 -0.02758 -0.00359
Sb1 0.00436 0.01280 -0.00087
Sb2 -0.00265 -0.50196 0.01517
Sb3 -0.01942 0.17052 0.00783

Sb2 moved by -0.00073 -0.01498 0.00002
O1 0.00097 0.00097 -0.00214
O2 0.00407 -0.00186 -0.00324
O3 0.00451 0.01041 0.01077
O4 0.02372 -0.04333 0.02714
O5 -0.00343 0.00147 0.01192
O6 0.01230 -0.04411 -0.02064
O7 -0.05800 -0.06824 0.01501
O8 0.00479 -0.03777 -0.02215
O9 -0.00240 0.00574 -0.00514
O10 0.00570 0.00698 -0.01343
O11 -0.00349 -0.00188 -0.00040
O12 -0.06584 -0.08217 0.00268
O13 0.04517 -0.05581 0.02387
V1 0.00750 -0.00825 -0.02377
Mn1 -0.00925 -0.05152 -0.00176
Mn2 0.01564 0.02163 0.01513
Mn3 0.00851 0.02542 0.00481
Sb1 -0.00616 -0.00848 0.00369
Sb2 -0.00171 0.49965 -0.02067
Sb3 0.01740 -0.16883 -0.00168

Sb2 moved by 0.00311 0.00251 0.01446
O1 0.00176 -0.00797 -0.03637
O2 0.00639 0.00759 -0.02275
O3 -0.01353 -0.00237 -0.03366
O4 0.05522 -0.02034 0.07159
O5 0.00784 -0.00902 -0.01453
O6 -0.03231 0.02760 0.08649
O7 0.02168 -0.00861 0.05230
O8 -0.02807 0.02524 0.08370
O9 -0.00327 0.00426 -0.01417
O10 0.01390 -0.00321 -0.02407
O11 -0.00359 0.00429 -0.02858
O12 0.01695 0.04707 0.05636
O13 0.08936 -0.03567 0.09946
V1 -0.00782 0.01897 0.05869
Mn1 0.01305 0.00449 -0.04186
Mn2 0.01035 -0.00738 0.04882
Mn3 -0.00356 -0.00947 0.03746
Sb1 -0.00758 -0.00488 0.07540
Sb2 -0.12870 -0.06289 -0.49112
Sb3 -0.00806 0.03228 0.03685

Sb2 moved by -0.00311 -0.00251 -0.01446
O1 0.00180 0.00681 0.03271
O2 -0.00793 -0.00619 0.02010
O3 0.01234 0.00275 0.03090
O4 -0.05036 0.01584 -0.06994
O5 -0.00776 0.00520 0.01547
O6 0.03881 -0.02785 -0.09045
O7 -0.01919 0.00861 -0.05085
O8 0.02593 -0.01925 -0.07780
O9 -0.00129 0.00113 0.01423
O10 -0.01395 0.00106 0.02557
O11 0.00406 -0.00392 0.02380
O12 -0.01961 -0.04732 -0.05687
O13 -0.09718 0.03988 -0.10377
V1 0.00832 -0.02315 -0.06297
Mn1 -0.01013 -0.00498 0.04388
Mn2 -0.00622 0.00561 -0.04433
Mn3 0.00348 0.00718 -0.03610
Sb1 0.00596 0.00929 -0.07264
Sb2 0.12713 0.05903 0.49276
Sb3 0.00578 -0.02972 -0.03369

Sb3 moved by 0.01500 0.00006 0.00002
O1 -0.00644 -0.00398 -0.00999
O2 0.00668 0.00373 -0.01420
O3 0.09346 -0.05134 0.06290
O4 0.07732 0.03909 0.00004
O5 0.00247 -0.00041 -0.00584
O6 0.00236 0.00653 0.01038
O7 0.07212 -0.02155 0.03452
O8 0.07452 0.05830 -0.01061
O9 -0.00588 0.00460 0.00664
O10 0.05178 -0.03718 -0.05969
O11 -0.00667 -0.00343 0.00049
O12 0.05177 -0.01177 -0.03005
O13 -0.00614 0.00671 -0.01432
V1 0.00138 -0.00553 0.00215
Mn1 0.03318 0.00282 -0.00162
Mn2 0.00233 0.00200 0.00405
Mn3 0.05266 -0.02015 -0.00179
Sb1 0.06961 0.02349 0.01720
Sb2 -0.09365 -0.01318 0.01656
Sb3 -0.47287 0.02125 -0.00681

Sb3 moved by -0.01500 -0.00006 -0.00002
O1 0.00996 0.00271 0.00623
O2 -0.00845 -0.00234 0.01147
O3 -0.08703 0.04769 -0.05906
O4 -0.07401 -0.03665 -0.00299
O5 -0.00245 -0.00359 0.00655
O6 -0.00039 -0.00404 -0.00944
O7 -0.07214 0.02293 -0.03579
O8 -0.07473 -0.06010 0.00999
O9 0.00140 0.00082 -0.00645
O10 -0.05455 0.03733 0.06582
O11 0.00726 0.00385 -0.00498
O12 -0.05447 0.00995 0.02868
O13 0.00452 -0.00637 0.01297
V1 -0.00127 0.00159 -0.00592
Mn1 -0.03019 -0.00319 0.00286
Mn2 0.00234 -0.00390 0.00040
Mn3 -0.05280 0.01800 0.00320
Sb1 -0.07111 -0.01900 -0.01356
Sb2 0.09143 0.01330 -0.01379
Sb3 0.46670 -0.01899 0.00381

Sb3 moved by 0.00073 0.01498 -0.00002
O1 0.00058 -0.00253 -0.00778
O2 -0.00180 -0.00081 0.00383
O3 -0.03365 0.05187 -0.01735
O4 0.05702 0.06179 -0.01221
O5 -0.00091 -0.00272 0.00477
O6 -0.00333 -0.00473 0.01422
O7 -0.02412 0.04368 -0.03056
O8 0.06739 0.09410 -0.00457
O9 -0.00193 0.00331 -0.00587
O10 -0.01981 0.05056 0.03353
O11 -0.00053 0.00163 0.00033
O12 -0.00665 0.03793 0.01950
O13 -0.00649 -0.00834 -0.01385
V1 0.00088 0.00240 -0.00417
Mn1 -0.00638 -0.02577 -0.00326
Mn2 0.00746 0.00444 0.00385
Mn3 0.01196 0.05056 0.00376
Sb1 -0.02001 -0.02485 -0.00308
Sb2 -0.01920 0.16962 0.00619
Sb3 -0.00047 -0.50215 0.01275

Sb3 moved by -0.00073 -0.01498 0.00002
O1 0.00292 0.00136 0.00403
O2 0.00004 0.00216 -0.00643
O3 0.03321 -0.05101 0.01488
O4 -0.04971 -0.05513 0.00776
O5 0.00095 -0.00128 -0.00408
O6 0.00526 0.00719 -0.01323
O7 0.02442 -0.04362 0.03020
O8 -0.07405 -0.10363 0.00313
O9 -0.00256 0.00211 0.00603
O10 0.01914 -0.05324 -0.03155
O11 0.00111 -0.00123 -0.00488
O12 0.00419 -0.03962 -0.02105
O13 0.00493 0.00870 0.01259
V1 -0.00083 -0.00631 0.00042
Mn1 0.00939 0.02533 0.00505
Mn2 -0.00275 -0.00633 0.00058
Mn3 -0.01216 -0.05278 -0.00240
Sb1 0.01821 0.02927 0.00575
Sb2 0.01681 -0.16969 -0.00615
Sb3 0.00147 0.50774 -0.00064

Sb3 moved by 0.00311 0.00251 0.01446
O1 -0.00251 -0.01657 -0.02970
O2 0.00692 0.00896 -0.02301
O3 0.08839 -0.02587 0.09080
O4 0.02093 -0.00994 0.05322
O5 0.01515 0.00090 -0.02192
O6 0.00700 -0.00413 -0.02275
O7 0.05362 -0.01988 0.07342
O8 0.01758 0.05124 0.05629
O9 -0.00503 0.00041 -0.02132
O10 -0.06127 0.03858 0.11306
O11 -0.00282 0.00761 -0.02680
O12 -0.02672 0.01863 0.07194
O13 -0.01517 -0.00086 -0.02826
V1 -0.00576 0.00162 0.04442
Mn1 -0.00014 -0.00869 0.03595
Mn2 0.00073 0.00186 0.04217
Mn3 0.01108 0.00310 -0.03996
Sb1 0.00445 -0.00415 0.09303
Sb2 -0.00751 0.02909 0.03690
Sb3 -0.09891 -0.07191 -0.49747

Sb3 moved by -0.00311 -0.00251 -0.01446
O1 0.00582 0.01522 0.02607
O2 -0.00867 -0.00752 0.02022
O3 -0.08337 0.02313 -0.09020
O4 -0.02015 0.00797 -0.05493
O5 -0.01517 -0.00495 0.02274
O6 -0.00508 0.00650 0.02355
O7 -0.05536 0.02267 -0.07554
O8 -0.01654 -0.04965 -0.05603
O9 0.00057 0.00503 0.02153
O10 0.05568 -0.03792 -0.10663
O11 0.00340 -0.00719 0.02221
O12 0.02696 -0.02326 -0.07751
O13 0.01360 0.00140 0.02690
V1 0.00593 -0.00553 -0.04822
Mn1 0.00303 0.00839 -0.03430
Mn2 0.00385 -0.00377 -0.03766
Mn3 -0.01121 -0.00522 0.04094
Sb1 -0.00570 0.00846 -0.09010
Sb2 0.00540 -0.02996 -0.03394
Sb3 0.09703 0.07619 0.50089
```

### The modes' shifts

Each relaxed mode's eigenvector was applied to the two cells' dynamical matrices, which gives its frequency in each to first order and keeps the modes paired. The bulk modulus from the two cells is 3.4759/0.02400 = 144.8 GPa. For the highest mode the slope is (878.88 − 863.82)/3.4759 = 4.33 cm⁻¹ per GPa, and its Grüneisen parameter, the modulus times the slope over the frequency, is 144.8 × 4.33/871.4 = 0.72. An error bar is half the difference between the slopes from squeezing and from stretching, so it holds both the noise and the curvature.

| cm⁻¹ | Symmetry | Squeezed | Stretched | Slope (cm⁻¹ per GPa) | Grüneisen parameter | Kinetic energy and motion |
| --- | --- | --- | --- | --- | --- | --- |
| 93.59 | A | 93.77 | 93.50 | 0.08 ± 0.03 | 0.12 | Sb 39%, Mn 30%, O 25% |
| 112.72 | A | 113.20 | 112.33 | 0.25 ± 0.02 | 0.32 | Mn 48%, O 26%, Sb 19% |
| 120.17 | A | 121.43 | 118.97 | 0.71 ± 0.01 | 0.85 | Sb 47%, O 26%, Mn 21% |
| 140.02 | A | 141.85 | 138.30 | 1.02 ± 0.01 | 1.06 | Mn 61%, Sb 22% |
| 151.26 | A | 152.64 | 149.99 | 0.76 ± 0.02 | 0.73 | Mn 61%, O 18%, Sb 17% |
| 156.98 | A | 158.89 | 155.18 | 1.07 ± 0.01 | 0.99 | Mn 57%, Sb 19%, O 16% |
| 166.93 | A | 167.70 | 166.17 | 0.44 ± 0.01 | 0.38 | Mn 35%, Sb 31%, O 29% |
| 183.31 | A | 183.71 | 182.95 | 0.22 ± 0.01 | 0.17 | O 56%, Sb 25%, Mn 19% |
| 187.74 | A | 187.31 | 188.14 | -0.24 ± 0.01 | -0.18 | O 67%, Sb 22% |
| 196.32 | A | 198.99 | 193.75 | 1.51 ± 0.02 | 1.11 | Mn 57%, O 23%, Sb 19% |
| 203.15 | A | 205.51 | 200.87 | 1.34 ± 0.02 | 0.95 | O 41%, Sb 39% |
| 209.84 | A | 211.08 | 208.59 | 0.71 ± 0.03 | 0.49 | O 45%, Sb 26%, Mn 25% |
| 216.55 | A | 219.79 | 213.41 | 1.84 ± 0.03 | 1.23 | Sb 38%, Mn 30%, O 17% |
| 227.25 | A | 231.22 | 223.38 | 2.25 ± 0.03 | 1.44 | Mn 48%, O 22%, Sb 22% |
| 228.00 | A | 230.94 | 225.14 | 1.67 ± 0.03 | 1.06 | Mn 43%, O 30%, Sb 25% |
| 238.63 | A | 240.22 | 237.08 | 0.90 ± 0.02 | 0.55 | O 42%, Sb 25%, Mn 22% |
| 268.42 | A | 270.91 | 266.04 | 1.40 ± 0.01 | 0.76 | O 67%, Sb 17% |
| 273.66 | A | 276.78 | 270.58 | 1.78 ± 0.04 | 0.94 | O 59%, Mn 16%, Sb 15% |
| 281.16 | A | 283.76 | 278.61 | 1.48 ± 0.03 | 0.76 | O 67%, Sb 17% |
| 287.46 | A | 291.21 | 283.83 | 2.12 ± 0.03 | 1.07 | O 64%, Sb 21% |
| 290.30 | A | 293.00 | 287.71 | 1.52 ± 0.01 | 0.76 | O 68%, Sb 21% |
| 299.32 | A | 303.07 | 295.67 | 2.13 ± 0.03 | 1.03 | O 59%, Sb 26% |
| 300.08 | A | 303.25 | 296.96 | 1.81 ± 0.04 | 0.87 | O 55%, Mn 31% |
| 320.83 | A | 323.38 | 318.32 | 1.46 ± 0.03 | 0.66 | O 68% |
| 323.50 | A | 327.25 | 319.79 | 2.15 ± 0.05 | 0.96 | O 56%, Mn 22%, Sb 18% |
| 327.39 | A | 331.68 | 323.17 | 2.45 ± 0.05 | 1.08 | O 48%, Mn 24%, V 17% |
| 340.90 | A | 344.50 | 337.38 | 2.05 ± 0.04 | 0.87 | O 78% |
| 356.10 | A | 359.61 | 352.71 | 1.99 ± 0.03 | 0.81 | O 83% |
| 362.97 | A | 366.50 | 359.52 | 2.01 ± 0.03 | 0.80 | O 71% |
| 385.32 | A | 389.99 | 380.71 | 2.67 ± 0.06 | 1.00 | O 80% |
| 392.02 | A | 396.39 | 387.69 | 2.50 ± 0.06 | 0.92 | O 83% |
| 406.80 | A | 411.53 | 402.11 | 2.71 ± 0.07 | 0.97 | O 57%, V 33% |
| 410.16 | A | 415.43 | 404.95 | 3.02 ± 0.07 | 1.07 | O 76% |
| 438.68 | A | 445.75 | 431.66 | 4.05 ± 0.10 | 1.34 | O 70%, V 22% |
| 443.33 | A | 450.91 | 435.88 | 4.32 ± 0.08 | 1.41 | O 93% |
| 455.09 | A | 460.21 | 449.97 | 2.94 ± 0.08 | 0.94 | O 89% |
| 473.15 | A | 480.98 | 465.37 | 4.49 ± 0.11 | 1.37 | O 90% |
| 487.77 | A | 494.69 | 480.89 | 3.97 ± 0.10 | 1.18 | O 87% |
| 506.74 | A | 513.07 | 500.41 | 3.64 ± 0.10 | 1.04 | O 90% |
| 520.04 | A | 528.34 | 511.79 | 4.76 ± 0.12 | 1.33 | O 95% |
| 525.23 | A | 531.83 | 518.67 | 3.78 ± 0.10 | 1.04 | O 92% |
| 532.87 | A | 540.78 | 524.99 | 4.54 ± 0.12 | 1.23 | O 90% |
| 536.87 | A | 543.55 | 530.29 | 3.81 ± 0.08 | 1.03 | O 90% |
| 546.10 | A | 553.99 | 538.21 | 4.54 ± 0.12 | 1.20 | O 92% |
| 572.71 | A | 580.23 | 565.27 | 4.30 ± 0.09 | 1.09 | O 91% |
| 579.56 | A | 585.37 | 573.76 | 3.34 ± 0.09 | 0.83 | O 94% |
| 602.75 | A | 612.94 | 592.66 | 5.83 ± 0.13 | 1.40 | O 94% |
| 619.90 | A | 630.03 | 609.85 | 5.80 ± 0.14 | 1.36 | O 95% |
| 632.34 | A | 641.20 | 623.42 | 5.12 ± 0.16 | 1.17 | O 91% |
| 647.78 | A | 654.30 | 641.13 | 3.79 ± 0.14 | 0.85 | O 90% |
| 672.09 | A | 679.31 | 664.78 | 4.18 ± 0.14 | 0.90 | O 94% |
| 689.55 | A | 696.25 | 682.90 | 3.84 ± 0.09 | 0.81 | O 98% |
| 705.08 | A | 715.67 | 694.51 | 6.09 ± 0.16 | 1.25 | O 96% |
| 716.71 | A | 726.19 | 707.27 | 5.44 ± 0.14 | 1.10 | O 97% |
| 748.51 | A | 759.42 | 737.57 | 6.29 ± 0.18 | 1.22 | O 94% |
| 774.75 | A | 784.04 | 765.43 | 5.35 ± 0.16 | 1.00 | O 95% |
| 871.36 | A | 878.88 | 863.82 | 4.33 ± 0.12 | 0.72 | O 82%, V 17%; stretches V–O |

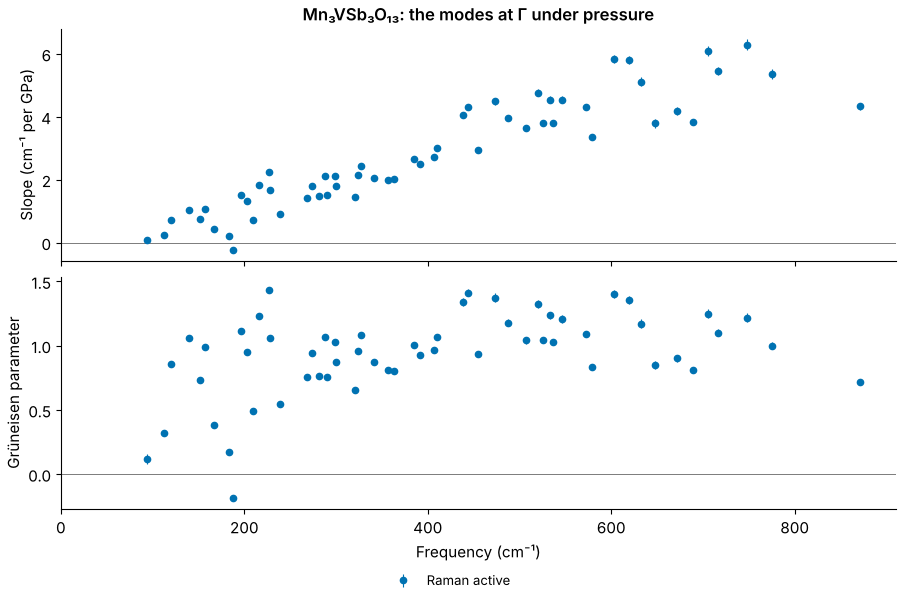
The slope with pressure (top) and the Grüneisen parameter (bottom) of each mode at Γ of polymorph F3 of Mn3VSb3O13. An error bar is half the difference between the slopes from squeezing and from stretching.

The error bars are numerical, and rounded up. They leave out the functional's own error, which is usually the larger, and all effects of temperature.


```
Our DFT code, r²SCAN+rVV10+U with spin, the forces in the squeezed cell: 20 atoms (P1 at rest), 6×6×3 k-points, 500 eV, 5 s (median of 121 runs) on one NVIDIA H100 GPU
Our DFT code, r²SCAN+rVV10+U with spin, the forces in the stretched cell: 20 atoms (P1 at rest), 6×6×3 k-points, 500 eV, 5 s (median of 121 runs) on one NVIDIA H100 GPU
```

## The linear electro-optic effect: polymorph F3 of Mn3VSb3O13

The state of this polymorph that was run is F3-1.

The modes are from r²SCAN+rVV10 with a Hubbard U of 4.57 eV on Mn and 5.28 eV on V, and the response to a field from HSE06, in our DFT code. The log of the vibrations tells of the spins and the U.

A field changes the inverse of ε∞ by r times the field, which is the linear electro-optic effect. In a field too fast for the crystal to change its shape, r has two parts. The electrons' is −4d/n⁴ along a principal axis, from the second-harmonic tensor d that was calculated for the second harmonics, in HSE06. In pm/V, with the light's pairs xx, yy, zz, yz, xz and xy as rows and the field along x, y and z as columns, it is:

```
-0.025   0.108   0.607
-0.169  -0.523  -0.205
 0.349   0.158   0.252
-0.053  -0.194   0.152
 0.607  -0.039   0.332
 0.100  -0.169  -0.054
```

The ions' part comes from modes that both carry a dipole p and have a Raman tensor R. A field E moves the mode by p·E/ω², which changes ε∞ by 4πR/V times that. The dipoles and tensors are those calculated for the infrared and Raman spectra. Each mode gives the following to r₅₁, the largest entry of the whole, and to its own largest entry, in pm/V:

| cm⁻¹ | Symmetry | Size of p (e/√amu) | Size of R (Å²/√amu) | To r₅₁ | Its largest |
| --- | --- | --- | --- | --- | --- |
| 93.6 | A | 0.2250 | 0.450 | 0.2548 | 0.4017 |
| 112.7 | A | 0.0626 | 0.316 | -0.0357 | 0.0473 |
| 120.2 | A | 0.2107 | 0.436 | 0.1095 | 0.1894 |
| 140.0 | A | 0.1180 | 0.490 | 0.0013 | 0.0939 |
| 151.3 | A | 0.0959 | 0.510 | 0.0433 | 0.0997 |
| 157.0 | A | 0.4196 | 0.475 | 0.0291 | 0.2595 |
| 166.9 | A | 0.3270 | 0.232 | -0.0694 | 0.0774 |
| 183.3 | A | 0.1143 | 0.468 | 0.0448 | 0.0492 |
| 187.7 | A | 0.0266 | 0.405 | 0.0046 | 0.0095 |
| 196.3 | A | 0.2256 | 0.409 | -0.0672 | 0.1018 |
| 203.1 | A | 0.1749 | 0.436 | 0.0481 | 0.0486 |
| 209.8 | A | 0.1500 | 0.877 | -0.0973 | 0.1132 |
| 216.5 | A | 0.5661 | 0.411 | 0.0750 | 0.1680 |
| 227.2 | A | 0.2692 | 0.515 | 0.0000 | 0.1052 |
| 228.0 | A | 0.3272 | 0.812 | 0.1302 | 0.1302 |
| 238.6 | A | 0.1913 | 1.021 | 0.0215 | 0.1058 |
| 268.4 | A | 0.4593 | 0.490 | 0.0026 | 0.1056 |
| 273.7 | A | 0.7819 | 1.195 | 0.0760 | 0.5596 |
| 281.2 | A | 0.2151 | 1.143 | 0.0076 | 0.1782 |
| 287.5 | A | 0.2201 | 0.761 | 0.0374 | 0.0950 |
| 290.3 | A | 0.2612 | 0.821 | -0.0126 | 0.1543 |
| 299.3 | A | 0.3191 | 0.852 | -0.0437 | 0.1655 |
| 300.1 | A | 0.3694 | 1.044 | 0.0773 | 0.1943 |
| 320.8 | A | 0.7690 | 1.051 | 0.0974 | 0.2863 |
| 323.5 | A | 0.4889 | 1.227 | 0.0040 | 0.2603 |
| 327.4 | A | 0.5606 | 0.759 | 0.0593 | 0.1211 |
| 340.9 | A | 0.5430 | 1.245 | -0.0028 | 0.2228 |
| 356.1 | A | 0.2747 | 0.778 | -0.0568 | 0.0568 |
| 363.0 | A | 0.6199 | 1.212 | -0.0066 | 0.3093 |
| 385.3 | A | 0.7475 | 1.944 | 0.3600 | 0.3600 |
| 392.0 | A | 0.6000 | 1.537 | 0.0671 | 0.1991 |
| 406.8 | A | 0.8059 | 1.145 | 0.0088 | 0.2898 |
| 410.2 | A | 0.3549 | 1.265 | -0.0086 | 0.1318 |
| 438.7 | A | 0.6315 | 2.156 | -0.0584 | 0.2374 |
| 443.3 | A | 0.6304 | 0.856 | -0.0457 | 0.1116 |
| 455.1 | A | 0.6406 | 1.932 | 0.0316 | 0.2297 |
| 473.1 | A | 0.6648 | 1.584 | -0.0156 | 0.2579 |
| 487.8 | A | 1.0470 | 1.244 | -0.0010 | 0.1952 |
| 506.7 | A | 1.0277 | 1.225 | 0.0322 | 0.2087 |
| 520.0 | A | 0.5091 | 2.493 | 0.0535 | 0.1869 |
| 525.2 | A | 0.4843 | 0.827 | 0.0070 | 0.0763 |
| 532.9 | A | 0.8250 | 1.125 | -0.0165 | 0.1557 |
| 536.9 | A | 0.2996 | 1.823 | 0.0012 | 0.0737 |
| 546.1 | A | 0.8396 | 3.409 | -0.0260 | 0.4292 |
| 572.7 | A | 0.8333 | 2.012 | 0.0062 | 0.2605 |
| 579.6 | A | 0.6839 | 3.871 | 0.1904 | 0.2941 |
| 602.8 | A | 0.5840 | 1.742 | -0.0046 | 0.1452 |
| 619.9 | A | 0.7667 | 2.040 | -0.0528 | 0.1740 |
| 632.3 | A | 0.6942 | 1.313 | 0.0170 | 0.0986 |
| 647.8 | A | 0.5820 | 1.675 | 0.0013 | 0.1351 |
| 672.1 | A | 0.2920 | 2.016 | 0.0029 | 0.0504 |
| 689.5 | A | 0.1327 | 5.577 | 0.0070 | 0.0539 |
| 705.1 | A | 0.7146 | 1.559 | -0.0101 | 0.1158 |
| 716.7 | A | 0.3196 | 3.009 | -0.0058 | 0.0722 |
| 748.5 | A | 0.5095 | 4.012 | 0.0734 | 0.1723 |
| 774.7 | A | 0.4827 | 3.102 | 0.0622 | 0.1207 |
| 871.4 | A | 0.9528 | 6.466 | 0.1500 | 0.3688 |

Together with the electrons' part, the tensor at zero strain is:

```
-0.083  -0.364   1.153
-0.983  -0.368   0.317
 0.066   0.190   0.076
-0.642   0.441  -0.237
 2.165  -1.089  -0.206
-0.218  -0.691  -0.632
```

So r₅₁ is 0.607 from the electrons plus 1.558 from the ions, or 2.165 pm/V. The estimate for d gives an error of 0.004, an error of 0.34 Å² in each atom's Raman slopes 0.156, the tests of the frequencies 0.000 and the error of ε∞ 0.038, which is 0.161 in quadrature. A slow field also strains the crystal, which adds a part that isn't included. The light's frequency is taken as zero.

The error bars are numerical, and rounded up. They leave out the functional's own error, which is usually the larger, and all effects of temperature.

## Thermal expansion and heat capacity of polymorph F3

The phonons here are calculated in the learned interatomic potential that was used for the structure search.

A harmonic crystal doesn't expand. A real one does because its frequencies change with strain, so that straining it can lower the phonons' free energy at the cost of some elastic energy. Two routes are taken. The first expands to first order about the static structure, which gives every direction. The second finds the least of the free energy over several volumes, which also gives the bulk modulus against temperature, but it keeps the static shape of the cell at each volume. Neither includes the change of frequency that the phonons' own amplitudes bring.

Polymorph F3's values are those of ordering F3-1 (P1, 20 atoms) alone. It stands for 100% of the weight at 300 K, which is its own and that of any other orderings that weren't calculated and are assigned to it. It is periodic, so disorder among the sites isn't included.

### Polymorph F3

The ordering (P1, 20 atoms) was taken from DFT and relaxed again in the learned potential, since phonons need a structure at rest in the forces that are used. Its volume went from 11.691 to 11.583 Å³ per atom, a change of −0.9%, and the furthest that an atom moved within the cell was 0.047 Å. The conventional cell is then a = 4.915, b = 5.210 and c = 9.389 Å, with α = 79.8°, β = 78.2° and γ = 87.0°.

The force constants come from moving each of the 20 atoms of the primitive cell by ±0.02 Å along three axes, in a supercell of 3560 atoms whose shortest repeat is 37.0 Å. On a mesh of 12×12×6 wave vectors, which avoids Γ, the frequencies reach 27.53 THz and average 11.81 THz. The lowest is 0.43 THz, so none is imaginary.

The mesh's modes are spread as follows, per atom of the crystal. Each mode is divided among the elements by their shares of its kinetic energy.

| Frequency (THz) | All | O | V | Mn | Sb |
| --- | --- | --- | --- | --- | --- |
| 0.00 to 0.92 | 0.0017 | 0.0005 | 0.0001 | 0.0004 | 0.0008 |
| 0.92 to 1.84 | 0.0185 | 0.0045 | 0.0010 | 0.0046 | 0.0085 |
| 1.84 to 2.75 | 0.0736 | 0.0152 | 0.0030 | 0.0234 | 0.0321 |
| 2.75 to 3.67 | 0.1248 | 0.0250 | 0.0060 | 0.0386 | 0.0551 |
| 3.67 to 4.59 | 0.1781 | 0.0356 | 0.0094 | 0.0747 | 0.0584 |
| 4.59 to 5.51 | 0.1689 | 0.0489 | 0.0116 | 0.0609 | 0.0474 |
| 5.51 to 6.42 | 0.1708 | 0.0629 | 0.0101 | 0.0575 | 0.0404 |
| 6.42 to 7.34 | 0.1499 | 0.0712 | 0.0106 | 0.0414 | 0.0266 |
| 7.34 to 8.26 | 0.1749 | 0.0973 | 0.0086 | 0.0338 | 0.0352 |
| 8.26 to 9.18 | 0.1861 | 0.1024 | 0.0085 | 0.0321 | 0.0431 |
| 9.18 to 10.10 | 0.1941 | 0.1219 | 0.0146 | 0.0315 | 0.0261 |
| 10.10 to 11.01 | 0.1098 | 0.0815 | 0.0087 | 0.0093 | 0.0104 |
| 11.01 to 11.93 | 0.1001 | 0.0743 | 0.0088 | 0.0081 | 0.0089 |
| 11.93 to 12.85 | 0.1122 | 0.0865 | 0.0095 | 0.0071 | 0.0092 |
| 12.85 to 13.77 | 0.1074 | 0.0912 | 0.0086 | 0.0038 | 0.0038 |
| 13.77 to 14.69 | 0.0919 | 0.0799 | 0.0048 | 0.0039 | 0.0032 |
| 14.69 to 15.60 | 0.1069 | 0.0953 | 0.0030 | 0.0042 | 0.0045 |
| 15.60 to 16.52 | 0.1508 | 0.1344 | 0.0057 | 0.0045 | 0.0062 |
| 16.52 to 17.44 | 0.1267 | 0.1164 | 0.0027 | 0.0022 | 0.0054 |
| 17.44 to 18.36 | 0.1152 | 0.1072 | 0.0022 | 0.0014 | 0.0043 |
| 18.36 to 19.27 | 0.0891 | 0.0823 | 0.0015 | 0.0013 | 0.0040 |
| 19.27 to 20.19 | 0.0549 | 0.0502 | 0.0005 | 0.0004 | 0.0038 |
| 20.19 to 21.11 | 0.1020 | 0.0950 | 0.0005 | 0.0005 | 0.0060 |
| 21.11 to 22.03 | 0.0907 | 0.0865 | 0.0002 | 0.0009 | 0.0030 |
| 22.03 to 22.95 | 0.0822 | 0.0787 | 0.0002 | 0.0014 | 0.0018 |
| 22.95 to 23.86 | 0.0186 | 0.0175 | 0.0001 | 0.0005 | 0.0006 |
| 23.86 to 24.78 | 0.0500 | 0.0475 | 0.0003 | 0.0014 | 0.0009 |
| 26.62 to 27.53 | 0.0500 | 0.0402 | 0.0094 | 0.0002 | 0.0002 |

#### Heat capacity and entropy

With x = hν/kT, a mode adds k·x²eˣ/(eˣ − 1)² to the heat capacity, k[x/(eˣ − 1) − ln(1 − e⁻ˣ)] to the entropy, and hν/2 + kT ln(1 − e⁻ˣ) to the free energy. These are averaged over the mesh, and given per atom. The mean square frequency is 179.22 THz², which corresponds to a Debye temperature of (h/k)·√(5⟨ν²⟩/3) = 829 K.

| T (K) | Free energy (meV) | Energy (meV) | Entropy (k) | Cv (k) | Cv (J/(g K)) |
| --- | --- | --- | --- | --- | --- |
| 0 | 73.28 | 73.28 | 0.0000 | 0.0000 | 0.0000 |
| 30 | 73.26 | 73.32 | 0.0243 | 0.0748 | 0.0158 |
| 40 | 73.23 | 73.42 | 0.0563 | 0.1548 | 0.0326 |
| 50 | 73.16 | 73.60 | 0.1010 | 0.2518 | 0.0531 |
| 75 | 72.79 | 74.43 | 0.2540 | 0.5247 | 0.1106 |
| 100 | 72.04 | 75.86 | 0.4429 | 0.7998 | 0.1686 |
| 125 | 70.87 | 77.86 | 0.6494 | 1.0572 | 0.2228 |
| 150 | 69.24 | 80.39 | 0.8632 | 1.2911 | 0.2721 |
| 200 | 64.59 | 86.84 | 1.2907 | 1.6827 | 0.3546 |
| 250 | 58.14 | 94.76 | 1.6996 | 1.9790 | 0.4171 |
| 300 | 49.99 | 103.78 | 2.0808 | 2.1982 | 0.4633 |
| 350 | 40.25 | 113.62 | 2.4325 | 2.3602 | 0.4974 |
| 400 | 29.07 | 124.06 | 2.7559 | 2.4811 | 0.5229 |
| 450 | 16.54 | 134.96 | 3.0536 | 2.5725 | 0.5422 |
| 500 | 2.79 | 146.20 | 3.3285 | 2.6428 | 0.5570 |
| 600 | −28.07 | 169.43 | 3.8197 | 2.7413 | 0.5777 |
| 700 | −62.86 | 193.35 | 4.2474 | 2.8049 | 0.5911 |
| 800 | −101.12 | 217.71 | 4.6250 | 2.8480 | 0.6002 |
| 900 | −142.46 | 242.39 | 4.9623 | 2.8785 | 0.6066 |
| 1000 | −186.55 | 267.30 | 5.2667 | 2.9007 | 0.6113 |

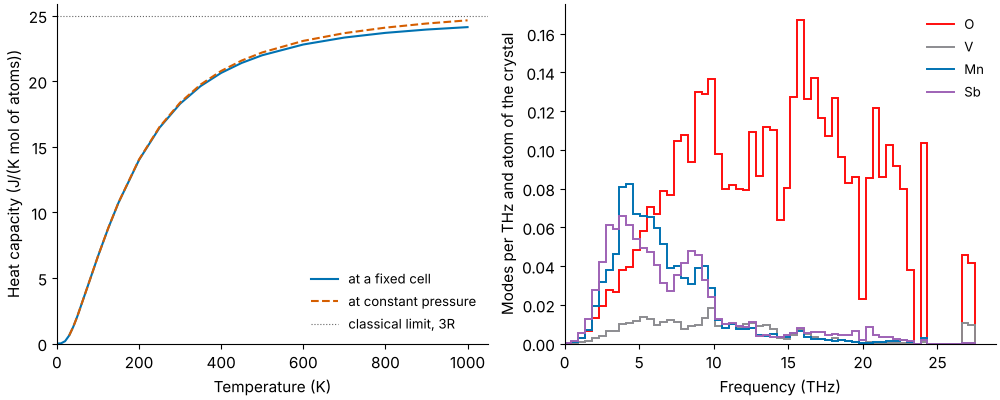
The lattice's heat capacity in F3 (left), and the density of the phonons from which it comes, divided among the elements by their shares of each mode's kinetic energy (right).

#### Stiffness

The cell was strained by ±0.6% in each of the six Voigt directions, with shears as engineering strains, and its atoms were relaxed each time. x, y and z are the Cartesian axes in which the conventional cell's unit vectors are a = (1.000, 0.000, 0.000), b = (0.053, 0.999, 0.000), c = (0.204, 0.166, 0.965). Stresses are in GPa, and positive in tension.

| Strain | xx | yy | zz | yz | xz | xy | Energy (meV/atom) | Largest shift (Å) |
| --- | --- | --- | --- | --- | --- | --- | --- | --- |
| +xx | 1.417 | 0.647 | 0.704 | −0.022 | −0.102 | 0.041 | 0.309 | 0.010 |
| −xx | −1.447 | −0.675 | −0.738 | 0.025 | 0.111 | −0.048 | 0.313 | 0.010 |
| +yy | 0.643 | 1.559 | 0.591 | −0.021 | −0.001 | 0.085 | 0.339 | 0.012 |
| −yy | −0.676 | −1.610 | −0.620 | 0.020 | 0.005 | −0.066 | 0.348 | 0.011 |
| +zz | 0.702 | 0.597 | 1.357 | −0.102 | −0.043 | 0.046 | 0.294 | 0.015 |
| −zz | −0.735 | −0.618 | −1.391 | 0.098 | 0.044 | −0.046 | 0.300 | 0.015 |
| +yz | −0.027 | −0.029 | −0.106 | 0.466 | 0.020 | −0.034 | 0.102 | 0.008 |
| −yz | 0.022 | 0.017 | 0.101 | −0.471 | −0.020 | 0.036 | 0.102 | 0.007 |
| +xz | −0.111 | −0.007 | −0.051 | 0.017 | 0.481 | −0.027 | 0.104 | 0.010 |
| −xz | 0.101 | −0.002 | 0.035 | −0.021 | −0.479 | 0.032 | 0.104 | 0.010 |
| +xy | 0.040 | 0.067 | 0.042 | −0.038 | −0.028 | 0.352 | 0.076 | 0.008 |
| −xy | −0.052 | −0.086 | −0.056 | 0.035 | 0.033 | −0.343 | 0.074 | 0.009 |

Each column of the stiffness is the difference between two such stresses over 0.012. So C₁₁ = (1.417 − (−1.447))/0.012 = 238.7 GPa. Making the matrix symmetric and giving it the relaxed structure's symmetry changes no entry by more than 0.4 GPa.

| C (GPa) | xx | yy | zz | yz | xz | xy |
| --- | --- | --- | --- | --- | --- | --- |
| xx | 238.7 | 110.0 | 120.0 | −4.0 | −17.7 | 7.5 |
| yy | 110.0 | 264.1 | 101.1 | −3.6 | −0.5 | 12.7 |
| zz | 120.0 | 101.1 | 229.0 | −17.0 | −7.2 | 7.9 |
| yz | −4.0 | −3.6 | −17.0 | 78.1 | 3.2 | −6.0 |
| xz | −17.7 | −0.5 | −7.2 | 3.2 | 80.0 | −5.0 |
| xy | 7.5 | 12.7 | 7.9 | −6.0 | −5.0 | 57.9 |

Its least eigenvalue is 55.0 GPa, so it resists every strain. Its inverse is the compliance S, and one over the sum of S's upper left nine entries is the static bulk modulus under even pressure, 151.7 GPa.

#### Grüneisen parameters

The force constants were calculated again in each of the twelve strained cells. A mode with eigenvector e and angular frequency ω then has γᵢ = −⟨e|∂D/∂εᵢ|e⟩/(2ω²) = −∂ln ω/∂εᵢ, where D is the dynamical matrix, and its volume parameter is the mean of γ along x, y and z. The optical modes at Γ are these. Modes within 0.005 THz share their mean. No separate long-range electric term is added to the phonons, so the splitting of longitudinal from transverse optical modes is missing at Γ and rough near it.

| Mode | THz | Mostly | γ xx | γ yy | γ zz | γ volume |
| --- | --- | --- | --- | --- | --- | --- |
| 4 | 2.85 | Sb 37% | 0.24 | 0.46 | −0.69 | 0.00 |
| 5 | 3.40 | Mn 50% | 0.81 | 1.29 | 0.89 | 1.00 |
| 6 | 3.66 | Sb 44% | 1.21 | 0.86 | 0.89 | 0.99 |
| 7 | 4.12 | Mn 60% | 1.49 | 2.11 | 1.09 | 1.56 |
| 8 | 4.53 | Mn 60% | 0.92 | 1.78 | 0.33 | 1.01 |
| 9 | 4.71 | Mn 57% | 1.07 | 1.01 | −0.03 | 0.68 |
| 10 | 5.10 | Mn 38% | 0.44 | 0.68 | 0.52 | 0.55 |
| 11 | 5.59 | O 48% | 0.76 | 0.42 | 0.23 | 0.47 |
| 12 | 5.81 | O 57% | 0.19 | 0.35 | 0.20 | 0.25 |
| 13 | 5.95 | Mn 52% | 0.90 | 1.74 | 0.46 | 1.03 |
| 14 | 6.15 | O 37% | 0.93 | 1.04 | 1.18 | 1.05 |
| 15 | 6.33 | O 42% | 0.91 | 0.55 | 1.29 | 0.91 |
| 16 | 6.48 | Sb 38% | 0.41 | 1.01 | 0.56 | 0.66 |
| 17 | 6.92 | Mn 52% | 1.31 | 1.71 | 1.27 | 1.43 |
| 18 | 6.93 | Sb 38% | 1.19 | 1.41 | 1.16 | 1.25 |
| 19 | 7.27 | O 43% | 0.44 | 0.37 | 0.57 | 0.46 |
| 20 | 8.09 | O 63% | 1.07 | 1.09 | 0.70 | 0.95 |
| 21 | 8.19 | O 63% | 1.02 | 0.36 | 1.06 | 0.81 |
| 22 | 8.43 | O 60% | 1.25 | 0.73 | 1.05 | 1.01 |
| 23 | 8.75 | O 67% | 0.84 | 1.00 | 0.88 | 0.90 |
| 24 | 8.90 | O 67% | 1.02 | 1.14 | 0.52 | 0.89 |
| 25 | 9.22 | O 65% | 0.58 | 0.51 | 0.42 | 0.50 |
| 26 | 9.28 | O 53% | 1.58 | 1.77 | 0.66 | 1.34 |
| 27 | 9.66 | O 67% | 0.83 | 0.57 | 0.56 | 0.65 |
| 28 | 9.81 | O 51% | 1.38 | 1.14 | 1.07 | 1.20 |
| 29 | 9.94 | O 55% | 0.88 | 1.00 | 0.72 | 0.87 |
| 30 | 10.38 | O 81% | 1.00 | 0.67 | 0.97 | 0.88 |
| 31 | 10.91 | O 71% | 1.04 | 0.54 | 0.83 | 0.80 |
| 32 | 10.98 | O 79% | 0.76 | 0.52 | 0.82 | 0.70 |
| 33 | 11.72 | O 76% | 1.16 | 1.09 | 1.11 | 1.12 |
| 34 | 11.99 | O 86% | 1.24 | 0.70 | 1.03 | 0.99 |
| 35 | 12.35 | O 57% | 1.14 | 0.52 | 1.22 | 0.96 |
| 36 | 12.58 | O 78% | 1.24 | 1.22 | 0.96 | 1.14 |
| 37 | 13.32 | O 73% | 1.30 | 2.04 | 1.01 | 1.45 |
| 38 | 13.54 | O 93% | 1.12 | 1.34 | 1.60 | 1.35 |
| 39 | 14.23 | O 89% | 1.00 | 0.90 | 0.98 | 0.96 |
| 40 | 14.64 | O 88% | 1.20 | 1.47 | 1.36 | 1.34 |
| 41 | 14.94 | O 88% | 1.15 | 1.33 | 1.01 | 1.17 |
| 42 | 15.41 | O 87% | 1.24 | 1.04 | 1.19 | 1.16 |
| 43 | 15.88 | O 91% | 1.00 | 0.91 | 1.13 | 1.02 |
| 44 | 16.09 | O 94% | 1.01 | 1.21 | 1.19 | 1.14 |
| 45 | 16.30 | O 89% | 1.05 | 1.68 | 0.98 | 1.24 |
| 46 | 16.39 | O 95% | 1.12 | 1.66 | 1.18 | 1.32 |
| 47 | 16.90 | O 94% | 1.05 | 1.38 | 1.06 | 1.16 |
| 48 | 17.44 | O 91% | 0.98 | 0.82 | 1.33 | 1.04 |
| 49 | 17.88 | O 96% | 0.52 | 1.19 | 0.90 | 0.87 |
| 50 | 18.55 | O 94% | 1.11 | 1.68 | 1.66 | 1.48 |
| 51 | 18.94 | O 93% | 0.98 | 1.34 | 1.33 | 1.22 |
| 52 | 19.42 | O 92% | 1.21 | 1.17 | 1.27 | 1.22 |
| 53 | 19.92 | O 91% | 0.65 | 1.07 | 0.94 | 0.89 |
| 54 | 20.71 | O 95% | 0.81 | 1.14 | 1.11 | 1.02 |
| 55 | 21.06 | O 98% | 1.07 | 0.94 | 0.68 | 0.90 |
| 56 | 21.82 | O 96% | 1.22 | 1.18 | 1.23 | 1.21 |
| 57 | 22.06 | O 97% | 1.22 | 1.28 | 1.21 | 1.24 |
| 58 | 23.26 | O 94% | 1.34 | 0.87 | 1.25 | 1.16 |
| 59 | 23.94 | O 95% | 1.77 | 0.43 | 1.04 | 1.08 |
| 60 | 26.78 | O 81% | 0.98 | 0.46 | 0.60 | 0.68 |

Over the whole mesh, with the branches numbered by frequency at each wave vector:

| Branch | Range (THz) | Mean γ | Its standard deviation | Heat capacity at 300 K (k) | Mostly |
| --- | --- | --- | --- | --- | --- |
| 1 | 0.43 to 2.87 | 0.60 | 0.69 | 0.990 | Sb 41% |
| 2 | 0.47 to 3.24 | 0.39 | 0.43 | 0.986 | Sb 50% |
| 3 | 0.84 to 3.53 | 0.62 | 0.44 | 0.981 | Sb 45% |
| 4 | 2.23 to 3.86 | 0.57 | 0.26 | 0.977 | Sb 44% |
| 5 | 2.74 to 4.00 | 0.82 | 0.28 | 0.972 | Mn 39% |
| 6 | 3.52 to 4.21 | 0.70 | 0.39 | 0.967 | Mn 41% |
| 7 | 3.86 to 4.50 | 0.71 | 0.27 | 0.963 | Mn 44% |
| 8 | 4.20 to 4.85 | 0.78 | 0.24 | 0.959 | Mn 42% |
| 9 | 4.46 to 4.99 | 0.64 | 0.40 | 0.954 | Mn 38% |
| 10 | 4.73 to 5.34 | 0.68 | 0.32 | 0.948 | Mn 35% |
| 11 | 4.97 to 5.59 | 0.86 | 0.31 | 0.942 | Mn 36% |
| 12 | 5.32 to 5.83 | 0.77 | 0.27 | 0.937 | O 36% |
| 13 | 5.49 to 6.09 | 0.91 | 0.27 | 0.931 | Mn 35% |
| 14 | 5.79 to 6.29 | 0.93 | 0.31 | 0.925 | Mn 36% |
| 15 | 6.15 to 6.70 | 0.88 | 0.29 | 0.918 | O 43% |
| 16 | 6.38 to 6.86 | 0.87 | 0.26 | 0.911 | O 46% |
| 17 | 6.65 to 7.26 | 0.93 | 0.28 | 0.903 | O 48% |
| 18 | 6.92 to 7.54 | 0.86 | 0.17 | 0.895 | O 48% |
| 19 | 7.28 to 7.82 | 0.84 | 0.21 | 0.887 | O 56% |
| 20 | 7.61 to 8.15 | 0.91 | 0.16 | 0.879 | O 59% |
| 21 | 7.85 to 8.35 | 0.91 | 0.16 | 0.872 | O 57% |
| 22 | 8.07 to 8.64 | 1.00 | 0.12 | 0.864 | O 50% |
| 23 | 8.35 to 8.85 | 0.98 | 0.14 | 0.856 | O 53% |
| 24 | 8.68 to 9.09 | 0.96 | 0.15 | 0.847 | O 57% |
| 25 | 8.84 to 9.30 | 0.92 | 0.14 | 0.841 | O 57% |
| 26 | 9.06 to 9.49 | 0.94 | 0.19 | 0.834 | O 58% |
| 27 | 9.33 to 9.72 | 0.90 | 0.18 | 0.827 | O 63% |
| 28 | 9.53 to 10.04 | 0.80 | 0.18 | 0.818 | O 64% |
| 29 | 9.78 to 10.23 | 0.81 | 0.11 | 0.811 | O 68% |
| 30 | 10.07 to 10.62 | 0.83 | 0.10 | 0.800 | O 75% |
| 31 | 10.46 to 11.12 | 0.86 | 0.10 | 0.786 | O 74% |
| 32 | 10.95 to 11.40 | 0.87 | 0.17 | 0.771 | O 73% |
| 33 | 11.36 to 11.89 | 1.00 | 0.09 | 0.755 | O 75% |
| 34 | 11.86 to 12.40 | 0.97 | 0.08 | 0.738 | O 75% |
| 35 | 12.39 to 12.94 | 1.12 | 0.08 | 0.719 | O 79% |
| 36 | 12.51 to 13.19 | 1.08 | 0.10 | 0.708 | O 81% |
| 37 | 13.22 to 13.50 | 1.26 | 0.14 | 0.693 | O 87% |
| 38 | 13.49 to 14.16 | 1.35 | 0.07 | 0.676 | O 84% |
| 39 | 14.03 to 14.62 | 1.11 | 0.09 | 0.661 | O 88% |
| 40 | 14.46 to 15.12 | 1.33 | 0.08 | 0.639 | O 89% |
| 41 | 14.99 to 15.64 | 1.22 | 0.05 | 0.619 | O 89% |
| 42 | 15.38 to 15.93 | 1.17 | 0.07 | 0.608 | O 89% |
| 43 | 15.62 to 16.15 | 1.12 | 0.05 | 0.599 | O 89% |
| 44 | 15.85 to 16.49 | 1.14 | 0.06 | 0.588 | O 89% |
| 45 | 16.31 to 16.91 | 1.14 | 0.07 | 0.575 | O 91% |
| 46 | 16.44 to 17.20 | 1.14 | 0.08 | 0.564 | O 93% |
| 47 | 16.82 to 17.63 | 1.14 | 0.08 | 0.550 | O 91% |
| 48 | 17.39 to 17.92 | 1.14 | 0.09 | 0.533 | O 93% |
| 49 | 17.88 to 18.34 | 0.99 | 0.08 | 0.521 | O 93% |
| 50 | 18.17 to 18.89 | 1.07 | 0.14 | 0.506 | O 93% |
| 51 | 18.62 to 19.35 | 1.14 | 0.08 | 0.490 | O 92% |
| 52 | 19.16 to 19.93 | 1.30 | 0.08 | 0.469 | O 92% |
| 53 | 19.94 to 20.56 | 0.80 | 0.18 | 0.443 | O 90% |
| 54 | 20.70 to 21.04 | 0.97 | 0.07 | 0.425 | O 95% |
| 55 | 21.02 to 21.44 | 1.08 | 0.15 | 0.414 | O 95% |
| 56 | 21.68 to 22.06 | 1.22 | 0.03 | 0.393 | O 96% |
| 57 | 22.04 to 22.65 | 1.18 | 0.03 | 0.380 | O 96% |
| 58 | 22.59 to 23.27 | 1.18 | 0.02 | 0.362 | O 95% |
| 59 | 23.89 to 24.15 | 1.11 | 0.01 | 0.330 | O 95% |
| 60 | 26.64 to 27.53 | 0.67 | 0.01 | 0.254 | O 80% |

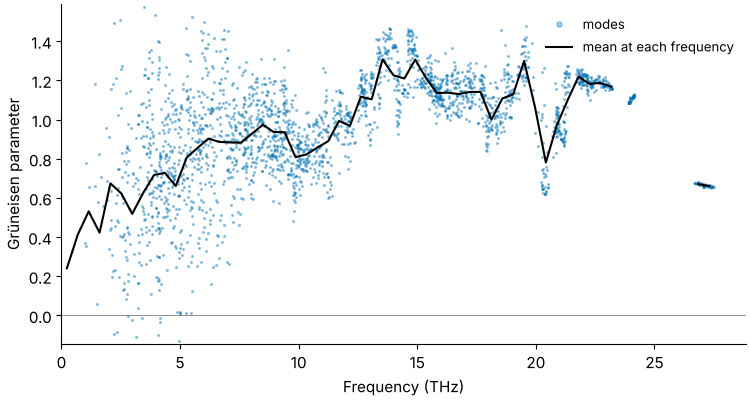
The volume Grüneisen parameters of 2,500 modes of F3 picked at random from the mesh, of which 18 lie outside the plot. A positive one softens as the crystal swells. Modes with a negative one hold 1.4% of the heat capacity at 300 K.

#### Expansion to first order

Warming at a fixed cell builds up a thermal pressure, positive in compression, whose slope with temperature is Σ c·γᵢ/V over the modes, where c is a mode's heat capacity. Letting the cell yield turns that into α = S·Σ c·γ/V. At 300 K, Cv = 2.1982 k per atom and V = 11.583 Å³ per atom, so Cv/V = 2.6203 MPa/K.

| Direction | γ, weighted by heat capacity | Thermal pressure's slope (MPa/K) | α (10⁻⁶/K) |
| --- | --- | --- | --- |
| xx | 0.918 | 2.405 | 4.99 |
| yy | 1.009 | 2.644 | 6.62 |
| zz | 0.824 | 2.159 | 4.40 |
| yz | 0.097 | 0.255 | 4.34 |
| xz | −0.073 | −0.191 | −1.44 |
| xy | −0.093 | −0.244 | −6.59 |

The first three add up to a volume coefficient of 16.0×10⁻⁶/K, and the shears are engineering strains. The tensor's principal values are 2.1, 3.9, 10.0×10⁻⁶/K. Zero-point motion alone swells the static cell by 0.67% in volume. The heat capacity at constant pressure adds T·V·α·C·α, which is 0.0106 k per atom at 300 K.

| T (K) | γ = αBV/Cv | α along a (10⁻⁶/K) | along b | along c | α volume | Volume over the static one (%) | Cp (J/(K mol of atoms)) |
| --- | --- | --- | --- | --- | --- | --- | --- |
| 30 | 0.695 | 0.04 | 0.23 | 0.12 | 0.41 | 0.673 | 0.622 |
| 40 | 0.724 | 0.16 | 0.49 | 0.20 | 0.88 | 0.673 | 1.287 |
| 50 | 0.748 | 0.34 | 0.82 | 0.29 | 1.48 | 0.674 | 2.094 |
| 75 | 0.792 | 0.92 | 1.69 | 0.61 | 3.27 | 0.680 | 4.364 |
| 100 | 0.824 | 1.57 | 2.49 | 1.06 | 5.18 | 0.691 | 6.654 |
| 125 | 0.849 | 2.20 | 3.19 | 1.59 | 7.05 | 0.706 | 8.799 |
| 150 | 0.869 | 2.77 | 3.82 | 2.15 | 8.82 | 0.726 | 10.750 |
| 200 | 0.898 | 3.72 | 4.88 | 3.19 | 11.88 | 0.778 | 14.025 |
| 250 | 0.916 | 4.45 | 5.68 | 4.03 | 14.24 | 0.844 | 16.513 |
| 300 | 0.926 | 4.99 | 6.27 | 4.67 | 16.01 | 0.920 | 18.365 |
| 350 | 0.933 | 5.39 | 6.69 | 5.15 | 17.31 | 1.003 | 19.743 |
| 400 | 0.938 | 5.70 | 7.01 | 5.50 | 18.29 | 1.092 | 20.779 |
| 450 | 0.941 | 5.93 | 7.25 | 5.77 | 19.03 | 1.185 | 21.571 |
| 500 | 0.943 | 6.12 | 7.43 | 5.98 | 19.60 | 1.282 | 22.187 |
| 600 | 0.946 | 6.37 | 7.68 | 6.27 | 20.39 | 1.482 | 23.069 |
| 700 | 0.948 | 6.54 | 7.84 | 6.45 | 20.91 | 1.689 | 23.660 |
| 800 | 0.949 | 6.65 | 7.95 | 6.58 | 21.25 | 1.900 | 24.078 |
| 900 | 0.950 | 6.73 | 8.02 | 6.67 | 21.50 | 2.114 | 24.391 |
| 1000 | 0.951 | 6.79 | 8.08 | 6.73 | 21.68 | 2.330 | 24.635 |

Under 30 K the mesh is too coarse for the few modes that count.

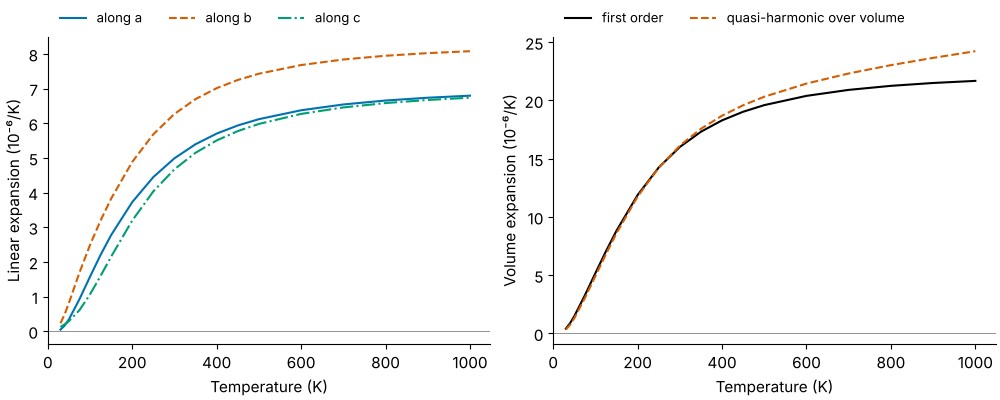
The coefficients of thermal expansion of F3, along the conventional cell's axes to first order (left) and of its volume (right). The quasi-harmonic curve ends where its least free energy leaves the volumes in the fit, or at 1,000 K.

#### The quasi-harmonic approximation over volume

At each of these volumes the cell's shape and the atoms were relaxed in the static potential, and the phonons were calculated again. Energies are in meV per atom, the static one being measured from the static minimum.

| Change (%) | Volume (Å³/atom) | Static energy | Static pressure (GPa) | Lowest mode (THz) | Mean (THz) | Phonons' free energy at 0 K | 300 K | 600 K | 900 K | In the fit |
| --- | --- | --- | --- | --- | --- | --- | --- | --- | --- | --- |
| −3.5 | 11.177 | 7.15 | 5.826 | 0.43 | 12.237 | 75.91 | 53.52 | −22.43 | −134.44 | yes |
| −2.0 | 11.351 | 2.28 | 3.202 | 0.44 | 12.056 | 74.79 | 52.07 | −24.71 | −137.67 | yes |
| −1.0 | 11.467 | 0.56 | 1.563 | 0.43 | 11.937 | 74.05 | 51.08 | −26.28 | −139.90 | yes |
| 0.0 | 11.583 | 0.00 | 0.000 | 0.42 | 11.812 | 73.28 | 49.99 | −28.07 | −142.46 | yes |
| 1.0 | 11.699 | 0.54 | −1.473 | 0.44 | 11.703 | 72.60 | 49.14 | −29.38 | −144.32 | yes |
| 2.0 | 11.814 | 2.11 | −2.882 | 0.44 | 11.591 | 71.90 | 48.21 | −30.87 | −146.43 | yes |
| 3.5 | 11.988 | 6.32 | −4.855 | 0.44 | 11.417 | 70.83 | 46.68 | −33.39 | −150.04 | yes |
| 5.0 | 12.162 | 12.58 | −6.664 | 0.43 | 11.249 | 69.78 | 45.16 | −35.90 | −153.65 | yes |
| 7.0 | 12.394 | 23.81 | −8.822 | 0.41 | 11.036 | 68.46 | 43.19 | −39.19 | −158.38 | yes |
| 9.5 | 12.683 | 41.86 | −11.036 | 0.37 | 10.802 | 67.01 | 40.92 | −43.02 | −163.92 | yes |

The static energy is fitted by a third-order Birch–Murnaghan curve, which gives the calculated pressures within 0.14 GPa, and the phonons' free energy by a parabola, which misses it at 300 K by at most 0.095 meV per atom. Their sum F is least at the equilibrium volume. There B = V·∂²F/∂V², α = (∂s/∂V)/B with s the entropy, and Cp = Cv + T·V·B·α².

| T (K) | Volume (Å³/atom) | B (GPa) | α volume (10⁻⁶/K) | The same to first order | Cp (J/(K mol of atoms)) |
| --- | --- | --- | --- | --- | --- |
| 0 | 11.6589 | 149.5 | 0.0 | 0.0 | 0.000 |
| 50 | 11.6592 | 149.4 | 1.3 | 1.5 | 2.096 |
| 75 | 11.6596 | 149.3 | 3.0 | 3.3 | 4.386 |
| 100 | 11.6611 | 149.1 | 4.9 | 5.2 | 6.694 |
| 125 | 11.6626 | 148.8 | 6.8 | 7.1 | 8.853 |
| 150 | 11.6649 | 148.5 | 8.6 | 8.8 | 10.816 |
| 200 | 11.6709 | 147.8 | 11.7 | 11.9 | 14.103 |
| 250 | 11.6784 | 147.1 | 14.2 | 14.2 | 16.594 |
| 300 | 11.6875 | 146.3 | 16.1 | 16.0 | 18.442 |
| 350 | 11.6973 | 145.5 | 17.6 | 17.3 | 19.815 |
| 400 | 11.7078 | 144.6 | 18.7 | 18.3 | 20.847 |
| 450 | 11.7191 | 143.7 | 19.6 | 19.0 | 21.635 |
| 500 | 11.7308 | 142.9 | 20.3 | 19.6 | 22.248 |
| 600 | 11.7552 | 141.1 | 21.4 | 20.4 | 23.126 |
| 700 | 11.7812 | 139.2 | 22.3 | 20.9 | 23.717 |
| 800 | 11.8079 | 137.4 | 23.0 | 21.3 | 24.140 |
| 900 | 11.8354 | 135.5 | 23.7 | 21.5 | 24.461 |
| 1000 | 11.8636 | 133.7 | 24.2 | 21.7 | 24.716 |

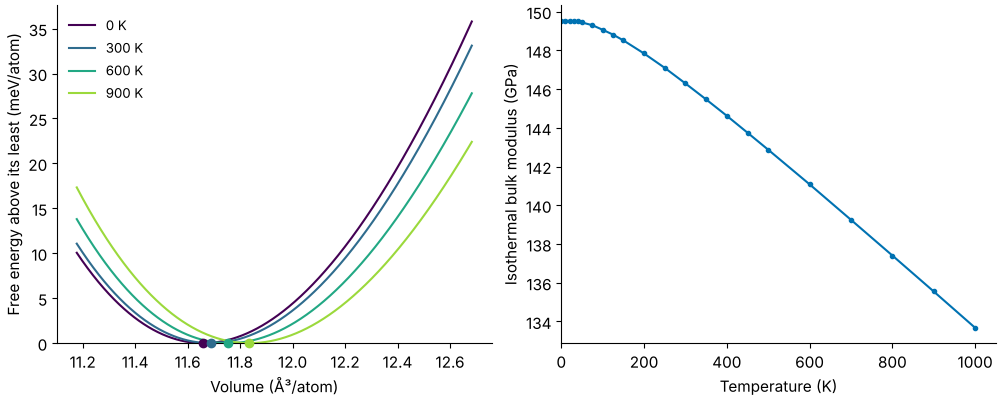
The fitted quasi-harmonic free energy of F3 against volume, each curve measured from its own lowest value, with a dot on each minimum that lies inside the range (left). The bulk modulus is the curvature at the minimum (right).

#### Error bars

The first-order calculation was repeated with a supercell of 1500 atoms, a mesh of 8×8×4 and strains of ±1.0%. Its lowest mode is 0.68 THz. At 300 K the two runs give the following.

| Run | α along a (10⁻⁶/K) | along b | along c | α volume | γ = αBV/Cv | Static B (GPa) | Cp (J/(K mol of atoms)) | Entropy (J/(K mol of atoms)) |
| --- | --- | --- | --- | --- | --- | --- | --- | --- |
| Main | 4.99 | 6.27 | 4.67 | 16.01 | 0.93 | 151.65 | 18.36 | 17.30 |
| Repeated | 7.16 | 5.21 | 3.10 | 14.88 | 0.86 | 152.00 | 18.35 | 17.30 |

The fit over volume was repeated without an outer volume.

| Fit | B (GPa) | α volume (10⁻⁶/K) |
| --- | --- | --- |
| All volumes | 146.29 | 16.12 |
| Without the smallest | 147.28 | 16.04 |
| Without the largest | 145.44 | 16.21 |

The potential was tested against r²SCAN+rVV10 (with 3 of the cell's spins up and 1 down, and U = 1.70 eV on Mn and 2.20 eV on V, from the calculation of U) in a cell of 20 atoms of F3, at rest and with every atom moved at random by about 0.06 Å along each axis, one way and then the opposite way. The part of the forces that changes sign is harmonic, and the part that keeps its sign is anharmonic.

| Part | DFT's rms force (eV/Å) | The potential's over DFT's, by least squares | Rms miss |
| --- | --- | --- | --- |
| Harmonic | 1.2845 | 1.00 | 4% |
| Anharmonic | 0.2073 | 1.00 | 5% |

Scaling each set of constants to match DFT gives a further row. The expansion goes as the cubic constants over the square of the harmonic ones, γ as their plain ratio, B as the harmonic ones, and the entropy as −1.5R times their logarithm.

| Value | Source | Arithmetic | Change |
| --- | --- | --- | --- |
| Volume expansion, first order (10⁻⁶/K) | supercell, mesh and strain | 14.88 − 16.01 | −1.13 |
| Volume expansion, first order (10⁻⁶/K) | the two theories | 16.12 − 16.01 | 0.11 |
| Volume expansion, first order (10⁻⁶/K) | the potential against DFT | 16.01 × (1.00²/1.00 − 1) | 0.00 |
| Volume expansion, quasi-harmonic over volume (10⁻⁶/K) | the two theories | 16.01 − 16.12 | −0.11 |
| Volume expansion, quasi-harmonic over volume (10⁻⁶/K) | the fit's range | 16.21 − 16.12 | 0.09 |
| Volume expansion, quasi-harmonic over volume (10⁻⁶/K) | the potential against DFT | 16.12 × (1.00²/1.00 − 1) | 0.00 |
| Grüneisen parameter, αBV/Cv | supercell, mesh and strain | 0.86 − 0.93 | −0.07 |
| Grüneisen parameter, αBV/Cv | the two theories | 0.11 × 0.0579, which is BV/Cv in 10⁶ K | 0.01 |
| Grüneisen parameter, αBV/Cv | the potential against DFT | 0.93 × (1.00/1.00 − 1) | 0.00 |
| Cp (J/(K mol of atoms)) | supercell, mesh and strain | 18.35 − 18.36 | −0.01 |
| Cp (J/(K mol of atoms)) | the expansion's bar | 2 × 1.14/16.01 × 0.09, which is Cp − Cv | 0.01 |
| Vibrational entropy (J/(K mol of atoms)) | supercell, mesh and strain | 17.30 − 17.30 | 0.00 |
| Vibrational entropy (J/(K mol of atoms)) | the potential against DFT | 1.5R × ln 1.00 | 0.00 |
| Static bulk modulus (GPa) | supercell, mesh and strain | 152.00 − 151.65 | 0.35 |
| Static bulk modulus (GPa) | the potential against DFT | 151.65 × (1/1.00 − 1) | 0.00 |
| Bulk modulus, quasi-harmonic over volume (GPa) | the fit's range | 147.28 − 146.29 | 0.99 |
| Bulk modulus, quasi-harmonic over volume (GPa) | the potential against DFT | 146.29 × (1/1.00 − 1) | 0.00 |

A value's bar is the root of the sum of the squares of its changes, and at least one in the last place that is printed.

### The polymorph's values

| At 300 K | Value | Error bar | The bar covers |
| --- | --- | --- | --- |
| Volume expansion, first order (10⁻⁶/K) | 16.0 | ±1.1 | supercell, mesh and strain; the two theories; the potential against DFT |
| Volume expansion, quasi-harmonic over volume (10⁻⁶/K) | 16.1 | ±0.1 | the two theories; the fit's range; the potential against DFT |
| Grüneisen parameter, αBV/Cv | 0.93 | ±0.07 | supercell, mesh and strain; the two theories; the potential against DFT |
| Cp (J/(K mol of atoms)) | 18.36 | ±0.01 | supercell, mesh and strain; the expansion's bar |
| Vibrational entropy (J/(K mol of atoms)) | 17.30 | ±0.01 | supercell, mesh and strain; the potential against DFT |
| Static bulk modulus (GPa) | 151.7 | ±0.3 | supercell, mesh and strain; the potential against DFT |
| Bulk modulus, quasi-harmonic over volume (GPa) | 146.3 | ±1.0 | the fit's range; the potential against DFT |
| Cp (J/(g K)) | 0.466 | ±0.001 | supercell, mesh and strain; the expansion's bar |
| Debye temperature of the hot limit, from the mean square frequency (K) | 829 | not calculated | nothing |

The linear expansion of F3 at 300 K, to first order and in 10⁻⁶/K, is:

| Run | Along a | Along b | Along c | Least principal value | Middle | Greatest |
| --- | --- | --- | --- | --- | --- | --- |
| Main | 5.0 | 6.3 | 4.7 | 2.1 | 3.9 | 10.0 |
| Repeated with other settings | 7.2 | 5.2 | 3.1 | 1.8 | 5.1 | 8.0 |

No bar covers anharmonicity beyond the quasi-harmonic level or the functional's error. The test against DFT enters only as overall ratios of the forces in a fixed cell, and strains nothing, so the potential's error can be far over these bars, most of all in the bulk modulus. The potential has no spins, so magnetic order, its heat capacity and its coupling to the lattice are left out. No separate long-range electric term is added to the phonons, so the splitting of longitudinal from transverse optical modes is missing at Γ and rough near it. Values above room temperature assume that the phase survives.

## Optical properties of Mn3VSb3O13 in polymorph F3

Values are for ordering F3-1 (P1) alone. It stands for 100% of this polymorph's weight at 300 K, which includes any orderings that have no DFT of their own.

#### Set-up

The cell has 20 atoms, and these vectors in Å, which fix the axes x, y and z and all fractional coordinates: a₁ = (4.9125, -0.0213, 0.0044); a₂ = (0.2544, 5.2337, 0.0051); a₃ = (1.9156, 1.5657, 9.0961). The ground state is that of r²SCAN+rVV10 in VASP, at 600 eV on a 5×5×3 mesh, with 181 valence electrons. A Hubbard U − J of 2.2 eV on the d shell of V and 1.7 eV on the d shell of Mn is added, as calculated in VASP for this composition, chosen within the range tried to match HSE06's moment, and the structure is kept as it was relaxed, without a U and with the relaxation's own spins. The spins are in the lowest collinear order that was found for a cell of 20 atoms, with all parallel.

(This output is printed above, under “Charges and bonding of Mn3VSb3O13 in polymorph F3”.)

Its density was then held while many empty bands were found on other meshes. ε₂ is the sum of the squared dipoles of all the vertical transitions at each energy, broadened by Gaussians of 0.1 eV, since tetrahedra need too much memory in so large a cell. This treats electrons and holes as independent, so it has no excitons, no local fields and no transitions that need a phonon. These are the optical run's main settings.

```
ENCUT = 600
NBANDS = 179
ISMEAR = 0
SIGMA = 0.1
ISPIN = 2
LDAU = True
LDAUL = -1 2 2 -1
LDAUU = 0.0 2.2 1.7 0.0
METAGGA = R2SCAN
LUSE_VDW = True
BPARAM = 11.95
CPARAM = 0.0093
ICHARG = 11
LOPTICS = True
OMEGAMAX = 120
NEDOS = 12001
CSHIFT = 1e-06
```

#### Convergence

Both meshes are moved off Γ by half a step, along each axis that has more than one point. A point that lies right on a light band's edge gives that edge too much weight. Here the edge isn't at Γ, so the mesh whose least direct gap is nearer the true one may overshoot, and the other fall short.

On the 4×4×2 mesh VASP's real part begins with the static tensor:

```
  frequency dependent      REAL DIELECTRIC FUNCTION (independent particle, no local field effects) density-density
     E(ev)        X           Y           Z
    0.000000    5.094974    4.705820    4.842559
```

On the 6×5×3 mesh VASP's real part begins with the static tensor:

```
  frequency dependent      REAL DIELECTRIC FUNCTION (independent particle, no local field effects) density-density
     E(ev)        X           Y           Z
    0.000000    5.121627    4.728275    4.859635
```

| Mesh | Distinct points | Bands | Complete to (eV) | Least direct gap (eV) | ε₁(0) along x | Along y | Along z | Mean |
| --- | --- | --- | --- | --- | --- | --- | --- | --- |
| 4×4×2 | 16 | 184 | 27.05 | 1.202 | 5.094 | 4.705 | 4.841 | 4.880 |
| 6×5×3 | 45 | 192 | 28.53 | 1.167 | 5.120 | 4.727 | 4.859 | 4.902 |

A run is complete up to its top band's lowest level, measured from the valence top. VASP rounds the number of bands up to suit its processors, so two meshes can have unlike numbers. The finer mesh is the one used from here on. As a check, the static limit was also summed directly from the dipoles at the mesh's points, as ε = 1 + (8π e²/V) Σ w r²/ΔE, where r² is the squared dipole as a mean over x, y and z, with e² = 14.400 eV Å, V = 233.83 Å³ and w each point's weight with its spins. That gives 4.902, against 4.903 from VASP. Up to 25 eV, where both runs are complete, this sum is 4.763 on the coarser mesh and 4.769 on the finer. The table shows how this sum and the oscillator strengths build up with the transitions' energy.

| Up to (eV) | ε₁(0) so far | Electrons' worth of strength |
| --- | --- | --- |
| 2 | 1.240 | 0.10 |
| 3 | 1.553 | 0.42 |
| 4 | 1.826 | 1.01 |
| 5 | 2.209 | 2.33 |
| 6 | 2.565 | 4.14 |
| 7 | 2.870 | 6.32 |
| 8 | 3.182 | 9.30 |
| 9 | 3.446 | 12.53 |
| 10 | 3.674 | 16.02 |
| 12 | 4.017 | 22.93 |
| 14 | 4.220 | 28.73 |
| 16 | 4.391 | 35.26 |
| 18 | 4.534 | 42.20 |
| 20 | 4.635 | 48.36 |
| 22 | 4.704 | 53.50 |
| 24 | 4.752 | 57.77 |
| 26 | 4.784 | 61.18 |
| 28 | 4.808 | 64.13 |
| 30 | 4.826 | 66.75 |
| all | 4.902 | 93.08 |

A complete set of bands would give about the cell's 181 electrons, so 88 are missing, all in transitions above 28.53 eV. One electron's strength at the energy ΔE adds (4π e² ħ²/mV)/ΔE² = 5.90 eV²/ΔE² to the static permittivity. So the permittivity here is too low, by at most 88 × 5.90/28.53² = 0.64, and by less as far as those transitions lie higher.

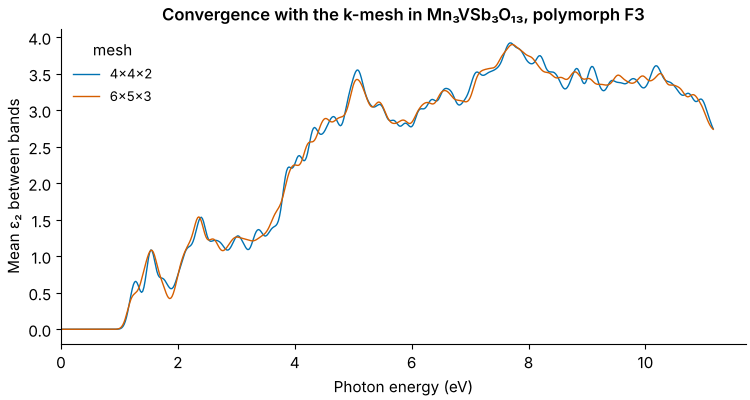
The mean ε₂ of transitions between bands on each k-mesh, as calculated, with no shift and no further smoothing.

#### The gap

The band edges were sought on the finer mesh and in a further run at the held density, at Γ and at the points where the band edges lay without a U. These are VASP's levels in eV round the gap, where the edges and the least direct gap lie.

```
 spin component 1
 k-point     1 :      -0.4167    0.1000    0.5000
  band No.  band energies     occupation
     97       5.1993      1.00000
     98       5.5819      1.00000
     99       6.7488      0.00000
    100       7.6225      0.00000
 spin component 1
 k-point    33 :       0.4167    0.1000    0.5000
  band No.  band energies     occupation
     97       5.1822      1.00000
     98       5.5260      1.00000
     99       6.7461      0.00000
    100       7.6028      0.00000
```

So r²SCAN+rVV10+U has the valence top at (-0.417, 0.1, 0.5), spin 1 and the conduction bottom at (0.417, 0.1, 0.5), spin 1, and its gap is 6.7461 − 5.5819 = 1.164 eV. The least direct gap is 1.167 eV, at (-0.417, 0.1, 0.5), spin 1.

A semilocal functional tends to make gaps too narrow, so the levels were calculated again in the hybrid HSE06, with no U. A gap needs fewer k-points than a spectrum does. It was run at 500 eV on a 3×3×2 mesh, with the points where the band edges lay without a U added at no weight where the mesh lacks them. r²SCAN+U was run first with the same settings and no rVV10, to give the starting orbitals and a gap to compare with.

```
 spin component 1
 k-point     1 :       0.0000    0.0000    0.0000
  band No.  band energies     occupation
     97       5.2578      1.00000
     98       5.4353      1.00000
     99       6.7927      0.00000
    100       7.1267      0.00000
 k-point     2 :       0.3333    0.0000    0.0000
  band No.  band energies     occupation
     97       5.3350      1.00000
     98       5.5091      1.00000
     99       6.7961      0.00000
    100       7.5473      0.00000
 k-point     3 :       0.0000    0.3333    0.0000
  band No.  band energies     occupation
     97       5.2711      1.00000
     98       5.5351      1.00000
     99       7.1020      0.00000
    100       7.6297      0.00000
 k-point     4 :       0.3333    0.3333    0.0000
  band No.  band energies     occupation
     97       5.2040      1.00000
     98       5.3666      1.00000
     99       6.8975      0.00000
    100       7.7177      0.00000
 k-point     5 :      -0.3333    0.3333    0.0000
  band No.  band energies     occupation
     97       5.2164      1.00000
     98       5.4924      1.00000
     99       6.9245      0.00000
    100       7.7279      0.00000
 k-point     6 :       0.0000    0.0000    0.5000
  band No.  band energies     occupation
     97       5.2985      1.00000
     98       5.4508      1.00000
     99       7.1318      0.00000
    100       7.2716      0.00000
 k-point     7 :       0.3333    0.0000    0.5000
  band No.  band energies     occupation
     97       5.2353      1.00000
     98       5.5446      1.00000
     99       6.7753      0.00000
    100       7.6283      0.00000
 k-point     8 :       0.0000    0.3333    0.5000
  band No.  band energies     occupation
     97       5.2859      1.00000
     98       5.5091      1.00000
     99       7.1381      0.00000
    100       7.6906      0.00000
 k-point     9 :       0.3333    0.3333    0.5000
  band No.  band energies     occupation
     97       5.1337      1.00000
     98       5.3746      1.00000
     99       6.9184      0.00000
    100       7.6794      0.00000
 k-point    10 :      -0.3333    0.3333    0.5000
  band No.  band energies     occupation
     97       5.2577      1.00000
     98       5.5077      1.00000
     99       6.9275      0.00000
    100       7.7146      0.00000
 k-point    11 :       0.0000   -0.5000    0.0000
  band No.  band energies     occupation
     97       5.2956      1.00000
     98       5.5531      1.00000
     99       7.1020      0.00000
    100       7.7351      0.00000
 spin component 2
 k-point     1 :       0.0000    0.0000    0.0000
  band No.  band energies     occupation
     82       3.4933      1.00000
     83       3.9203      1.00000
     84       6.8648      0.00000
     85       8.3698      0.00000
 k-point     2 :       0.3333    0.0000    0.0000
  band No.  band energies     occupation
     82       3.5134      1.00000
     83       3.9063      1.00000
     84       7.5340      0.00000
     85       8.2632      0.00000
 k-point     3 :       0.0000    0.3333    0.0000
  band No.  band energies     occupation
     82       3.5476      1.00000
     83       3.9311      1.00000
     84       7.6078      0.00000
     85       8.2685      0.00000
 k-point     4 :       0.3333    0.3333    0.0000
  band No.  band energies     occupation
     82       3.5191      1.00000
     83       3.8755      1.00000
     84       7.7918      0.00000
     85       8.1548      0.00000
 k-point     5 :      -0.3333    0.3333    0.0000
  band No.  band energies     occupation
     82       3.4807      1.00000
     83       3.8246      1.00000
     84       7.8694      0.00000
     85       8.2760      0.00000
 k-point     6 :       0.0000    0.0000    0.5000
  band No.  band energies     occupation
     82       3.5251      1.00000
     83       4.0306      1.00000
     84       7.4183      0.00000
     85       8.0443      0.00000
 k-point     7 :       0.3333    0.0000    0.5000
  band No.  band energies     occupation
     82       3.4783      1.00000
     83       3.9534      1.00000
     84       7.5841      0.00000
     85       8.1255      0.00000
 k-point     8 :       0.0000    0.3333    0.5000
  band No.  band energies     occupation
     82       3.5142      1.00000
     83       4.0454      1.00000
     84       7.8177      0.00000
     85       8.1091      0.00000
 k-point     9 :       0.3333    0.3333    0.5000
  band No.  band energies     occupation
     82       3.5215      1.00000
     83       3.9275      1.00000
     84       7.8004      0.00000
     85       8.1609      0.00000
 k-point    10 :      -0.3333    0.3333    0.5000
  band No.  band energies     occupation
     82       3.5108      1.00000
     83       3.8926      1.00000
     84       7.9166      0.00000
     85       8.1278      0.00000
 k-point    11 :       0.0000   -0.5000    0.0000
  band No.  band energies     occupation
     82       3.5229      1.00000
     83       3.9326      1.00000
     84       7.9171      0.00000
     85       8.0908      0.00000
```

Its gap is 6.7753 − 5.5531 = 1.222 eV, and its least direct gap among these few points 1.231 eV. The hybrid then took these settings and cycles.

```
ENCUT = 500
NBANDS = 108
ISPIN = 2
GGA = PE
LHFCALC = True
HFSCREEN = 0.20787
PRECFOCK = Fast
```

```
       N       E                     dE             d eps       ncg     rms          rms(c)
DAV:   1    -0.195749063558E+03   -0.19575E+03   -0.25612E+00  8572   0.210E+01    0.113E+00
DAV:   2    -0.195792263947E+03   -0.43200E-01   -0.36471E-01  9440   0.814E+00    0.895E-01
DAV:   3    -0.195792066791E+03    0.19716E-03   -0.60518E-02  8600   0.418E+00    0.763E-01
DAV:   4    -0.195791976636E+03    0.90155E-04   -0.21385E-02  7412   0.187E+00    0.558E-01
DAV:   5    -0.195792219058E+03   -0.24242E-03   -0.10047E-02  7368   0.124E+00    0.408E-01
DAV:   6    -0.195792304930E+03   -0.85872E-04   -0.19823E-03  4596   0.840E-01    0.302E-01
DAV:   7    -0.195792302694E+03    0.22363E-05   -0.77693E-04  3732   0.669E-01
   1 F= -.19579230E+03 E0= -.19579230E+03  d E =-.196836E-32  mag=    15.0000
```

These are its levels at every point that was run.

```
 spin component 1
 k-point     1 :       0.0000    0.0000    0.0000
  band No.  band energies     occupation
     97       4.4640      1.00000
     98       4.7026      1.00000
     99       7.0121      0.00000
    100       7.6363      0.00000
 k-point     2 :       0.3333    0.0000    0.0000
  band No.  band energies     occupation
     97       4.5788      1.00000
     98       4.7755      1.00000
     99       7.2306      0.00000
    100       7.8576      0.00000
 k-point     3 :       0.0000    0.3333    0.0000
  band No.  band energies     occupation
     97       4.5072      1.00000
     98       4.8008      1.00000
     99       7.5932      0.00000
    100       7.9489      0.00000
 k-point     4 :       0.3333    0.3333    0.0000
  band No.  band energies     occupation
     97       4.4346      1.00000
     98       4.6356      1.00000
     99       7.3370      0.00000
    100       8.0655      0.00000
 k-point     5 :      -0.3333    0.3333    0.0000
  band No.  band energies     occupation
     97       4.4414      1.00000
     98       4.7672      1.00000
     99       7.3676      0.00000
    100       8.0782      0.00000
 k-point     6 :       0.0000    0.0000    0.5000
  band No.  band energies     occupation
     97       4.5276      1.00000
     98       4.7144      1.00000
     99       7.5087      0.00000
    100       7.6497      0.00000
 k-point     7 :       0.3333    0.0000    0.5000
  band No.  band energies     occupation
     97       4.4767      1.00000
     98       4.8111      1.00000
     99       7.1714      0.00000
    100       7.9890      0.00000
 k-point     8 :       0.0000    0.3333    0.5000
  band No.  band energies     occupation
     97       4.5228      1.00000
     98       4.7778      1.00000
     99       7.6314      0.00000
    100       8.0367      0.00000
 k-point     9 :       0.3333    0.3333    0.5000
  band No.  band energies     occupation
     97       4.3573      1.00000
     98       4.6429      1.00000
     99       7.3576      0.00000
    100       8.0215      0.00000
 k-point    10 :      -0.3333    0.3333    0.5000
  band No.  band energies     occupation
     97       4.5047      1.00000
     98       4.7700      1.00000
     99       7.3655      0.00000
    100       8.0739      0.00000
 k-point    11 :       0.0000   -0.5000    0.0000
  band No.  band energies     occupation
     97       4.5355      1.00000
     98       4.8180      1.00000
     99       7.5966      0.00000
    100       8.0973      0.00000
 spin component 2
 k-point     1 :       0.0000    0.0000    0.0000
  band No.  band energies     occupation
     82       2.6432      1.00000
     83       3.0654      1.00000
     84       7.0693      0.00000
     85       8.5697      0.00000
 k-point     2 :       0.3333    0.0000    0.0000
  band No.  band energies     occupation
     82       2.6769      1.00000
     83       3.0423      1.00000
     84       7.7668      0.00000
     85       8.4759      0.00000
 k-point     3 :       0.0000    0.3333    0.0000
  band No.  band energies     occupation
     82       2.7079      1.00000
     83       3.0679      1.00000
     84       7.8512      0.00000
     85       8.5123      0.00000
 k-point     4 :       0.3333    0.3333    0.0000
  band No.  band energies     occupation
     82       2.6958      1.00000
     83       3.0140      1.00000
     84       8.0186      0.00000
     85       8.3744      0.00000
 k-point     5 :      -0.3333    0.3333    0.0000
  band No.  band energies     occupation
     82       2.6425      1.00000
     83       2.9557      1.00000
     84       8.0973      0.00000
     85       8.5296      0.00000
 k-point     6 :       0.0000    0.0000    0.5000
  band No.  band energies     occupation
     82       2.6872      1.00000
     83       3.1747      1.00000
     84       7.6551      0.00000
     85       8.2646      0.00000
 k-point     7 :       0.3333    0.0000    0.5000
  band No.  band energies     occupation
     82       2.6443      1.00000
     83       3.0899      1.00000
     84       7.8212      0.00000
     85       8.3444      0.00000
 k-point     8 :       0.0000    0.3333    0.5000
  band No.  band energies     occupation
     82       2.6911      1.00000
     83       3.1816      1.00000
     84       8.0748      0.00000
     85       8.3495      0.00000
 k-point     9 :       0.3333    0.3333    0.5000
  band No.  band energies     occupation
     82       2.6953      1.00000
     83       3.0629      1.00000
     84       8.0111      0.00000
     85       8.4075      0.00000
 k-point    10 :      -0.3333    0.3333    0.5000
  band No.  band energies     occupation
     82       2.6715      1.00000
     83       3.0296      1.00000
     84       8.1621      0.00000
     85       8.3445      0.00000
 k-point    11 :       0.0000   -0.5000    0.0000
  band No.  band energies     occupation
     82       2.6850      1.00000
     83       3.0646      1.00000
     84       8.1825      0.00000
     85       8.3305      0.00000
```

The valence top lies at (0, -0.5, 0) in spin 1 and the conduction bottom at Γ in spin 1, so the gap is 7.0121 − 4.8180 = 2.194 eV. Among these points the least direct gap is 2.309 eV, at Γ. At the same settings the hybrid thus changes the gap by +0.972 eV. Those settings, with no rVV10, a lower cutoff and fewer points, take the gap from r²SCAN+rVV10+U's 1.164 to 1.222 eV, which no error bar here covers. Against the gap of the spectrum's own bands, HSE06's lies 2.1941 − 1.1642 = 1.0299 eV higher. Moving all their empty levels up by that puts their least direct gap at 1.167 + 1.030 = 2.20 eV.

These are the gaps within each spin, from the levels of those two runs.

| Spin | r²SCAN+U (eV) | HSE06 (eV) | Change |
| --- | --- | --- | --- |
| 1 | 1.222 | 2.194 | +0.972 |
| 2 | 2.820 | 3.887 | +1.067 |

For an error bar both were run again on a 2×2×1 mesh. First r²SCAN+U, then HSE06:

```
 spin component 1
 k-point     3 :       0.0000    0.5000    0.0000
  band No.  band energies     occupation
     97       5.2933      1.00000
     98       5.5509      1.00000
     99       7.1042      0.00000
    100       7.7332      0.00000
 spin component 1
 k-point     2 :       0.5000    0.0000    0.0000
  band No.  band energies     occupation
     97       5.3646      1.00000
     98       5.5043      1.00000
     99       6.7432      0.00000
    100       7.6381      0.00000
```

```
 spin component 1
 k-point     3 :       0.0000    0.5000    0.0000
  band No.  band energies     occupation
     97       4.5292      1.00000
     98       4.8072      1.00000
     99       7.6057      0.00000
    100       8.1019      0.00000
 spin component 1
 k-point     1 :       0.0000    0.0000    0.0000
  band No.  band energies     occupation
     97       4.4564      1.00000
     98       4.6928      1.00000
     99       7.0381      0.00000
    100       7.6456      0.00000
```

Here the gaps are 6.7432 − 5.5509 = 1.192 eV and 7.0381 − 4.8072 = 2.231 eV, so the hybrid's change is +1.039 eV. HSE06's gaps on the two meshes differ by |2.1941 − 2.2309| = 0.0368 eV.

Spin–orbit coupling was left out, since without a U no p, d or f shell of arsenic or a heavier element makes up 5% of either band edge.

#### Which transitions are allowed

A transition's oscillator strength along an axis is f = ΔE |r|² / (ħ²/2m), with r the dipole between its two states, read from VASP's file WAVEDER. It is added up over degenerate levels, for one spin. ħ²/2m is 3.810 eV Å². Here and below, physical constants are CODATA's. V1 is the highest filled band and C1 the lowest empty one. Here a transition counts as allowed if f reaches 0.05 along some axis, as forbidden if it stays under 0.001, and as weak in between. These are the lowest at the points of the further run, among those from at most the 11 highest filled bands to at most the 7 lowest empty ones, with r²SCAN+rVV10+U's own energies.

At (-0.417, 0.1, 0.5):

| ΔE (eV) | Spin | From | To | r² along x, y, z (Å²) | f along x | f along y | f along z | Kind |
| --- | --- | --- | --- | --- | --- | --- | --- | --- |
| 1.167 | 1 | V1 (Mn d 56% and O p 32%) | C1 (Mn d 55% and O p 27%) | 0.0617, 0.8453, 0.1634 | 0.0189 | 0.2589 | 0.0500 | allowed |
| 1.550 | 1 | V2 (Mn d 62% and O p 27%) | C1 (Mn d 55% and O p 27%) | 0.0197, 0.0483, 0.0057 | 0.0080 | 0.0196 | 0.0023 | weak |
| 1.862 | 1 | V3 (Mn d 40%, O p 32% and V d 24%) | C1 (Mn d 55% and O p 27%) | 0.1224, 0.0021, 0.0018 | 0.0598 | 0.0010 | 0.0009 | allowed |
| 1.994 | 1 | V4 (Mn d 37%, V d 34% and O p 24%) | C1 (Mn d 55% and O p 27%) | 0.0272, 0.0227, 0.0280 | 0.0143 | 0.0119 | 0.0146 | weak |
| 2.041 | 1 | V1 (Mn d 56% and O p 32%) | C2 (V d 62% and O p 22%) | 0.0406, 0.1176, 0.0374 | 0.0217 | 0.0630 | 0.0200 | allowed |
| 2.132 | 1 | V5 (Mn d 52% and O p 39%) | C1 (Mn d 55% and O p 27%) | 0.0254, 0.0106, 0.0796 | 0.0142 | 0.0059 | 0.0446 | weak |
| 2.177 | 1 | V6 (Mn d 54% and O p 33%) | C1 (Mn d 55% and O p 27%) | 0.0161, 0.0250, 0.0404 | 0.0092 | 0.0143 | 0.0231 | weak |
| 2.337 | 1 | V1 (Mn d 56% and O p 32%) | C3 (V d 67% and O p 23%) | 0.0905, 0.0274, 0.0922 | 0.0555 | 0.0168 | 0.0566 | allowed |
| 2.423 | 1 | V2 (Mn d 62% and O p 27%) | C2 (V d 62% and O p 22%) | 0.0330, 0.0065, 0.0466 | 0.0210 | 0.0041 | 0.0297 | weak |
| 2.591 | 1 | V7 (Mn d 61% and O p 35%) | C1 (Mn d 55% and O p 27%) | 0.0140, 0.0209, 0.0200 | 0.0095 | 0.0142 | 0.0136 | weak |
| 2.673 | 1 | V8 (Mn d 57% and O p 38%) | C1 (Mn d 55% and O p 27%) | 0.0033, 0.0020, 0.0154 | 0.0023 | 0.0014 | 0.0108 | weak |
| 2.719 | 1 | V2 (Mn d 62% and O p 27%) | C3 (V d 67% and O p 23%) | 0.0614, 0.0007, 0.0400 | 0.0438 | 0.0005 | 0.0285 | weak |

At (0, -0.5, 0):

| ΔE (eV) | Spin | From | To | r² along x, y, z (Å²) | f along x | f along y | f along z | Kind |
| --- | --- | --- | --- | --- | --- | --- | --- | --- |
| 1.545 | 1 | V1 (Mn d 62% and O p 30%) | C1 (Mn d 60% and O p 30%) | 0.0613, 0.0004, 0.1852 | 0.0249 | 0.0001 | 0.0751 | allowed |
| 1.803 | 1 | V2 (Mn d 56%, O p 26% and V d 12%) | C1 (Mn d 60% and O p 30%) | 0.0497, 0.0875, 0.0074 | 0.0235 | 0.0414 | 0.0035 | weak |
| 2.107 | 1 | V3 (V d 46%, O p 37% and Mn d 15%) | C1 (Mn d 60% and O p 30%) | 0.0003, 0.0001, 0.0462 | 0.0001 | 0.0001 | 0.0256 | weak |
| 2.175 | 1 | V1 (Mn d 62% and O p 30%) | C2 (V d 75% and O p 19%) | 0.1417, 0.0002, 0.0171 | 0.0809 | 0.0001 | 0.0097 | allowed |
| 2.207 | 1 | V4 (Mn d 60% and O p 33%) | C1 (Mn d 60% and O p 30%) | 0.1944, 0.0591, 0.0909 | 0.1126 | 0.0342 | 0.0527 | allowed |
| 2.370 | 1 | V1 (Mn d 62% and O p 30%) | C3 (V d 66% and O p 23%) | 0.0011, 0.0911, 0.0343 | 0.0007 | 0.0567 | 0.0213 | allowed |
| 2.432 | 1 | V2 (Mn d 56%, O p 26% and V d 12%) | C2 (V d 75% and O p 19%) | 0.0528, 0.0016, 0.1040 | 0.0337 | 0.0010 | 0.0664 | allowed |
| 2.454 | 1 | V5 (Mn d 45%, O p 38% and V d 12%) | C1 (Mn d 60% and O p 30%) | 0.0104, 0.0110, 0.0039 | 0.0067 | 0.0071 | 0.0025 | weak |
| 2.616 | 1 | V6 (Mn d 65% and O p 29%) | C1 (Mn d 60% and O p 30%) | 0.0012, 0.0019, 0.0131 | 0.0008 | 0.0013 | 0.0090 | weak |
| 2.628 | 1 | V2 (Mn d 56%, O p 26% and V d 12%) | C3 (V d 66% and O p 23%) | 0.0006, 0.0232, 0.0027 | 0.0004 | 0.0160 | 0.0019 | weak |
| 2.736 | 1 | V3 (V d 46%, O p 37% and Mn d 15%) | C2 (V d 75% and O p 19%) | 0.0431, 0.0026, 0.0301 | 0.0310 | 0.0019 | 0.0216 | weak |
| 2.792 | 1 | V1 (Mn d 62% and O p 30%) | C4 (O p 46% and Sb s 33%) | 0.2356, 0.0408, 0.1247 | 0.1726 | 0.0299 | 0.0914 | allowed |

At Γ:

| ΔE (eV) | Spin | From | To | r² along x, y, z (Å²) | f along x | f along y | f along z | Kind |
| --- | --- | --- | --- | --- | --- | --- | --- | --- |
| 1.330 | 1 | V1 (Mn d 55%, O p 28% and V d 11%) | C1 (Sb s 31%, O p 28% and O s 21%) | 0.7940, 0.0121, 0.0208 | 0.2771 | 0.0042 | 0.0073 | allowed |
| 1.508 | 1 | V2 (Mn d 62% and O p 30%) | C1 (Sb s 31%, O p 28% and O s 21%) | 0.1041, 0.0291, 0.1344 | 0.0412 | 0.0115 | 0.0532 | allowed |
| 1.690 | 1 | V1 (Mn d 55%, O p 28% and V d 11%) | C2 (Mn d 61% and O p 30%) | 0.0050, 0.0425, 0.0235 | 0.0022 | 0.0189 | 0.0104 | weak |
| 1.829 | 1 | V3 (V d 35%, Mn d 34% and O p 27%) | C1 (Sb s 31%, O p 28% and O s 21%) | 0.1566, 0.0499, 0.0029 | 0.0752 | 0.0240 | 0.0014 | allowed |
| 1.868 | 1 | V2 (Mn d 62% and O p 30%) | C2 (Mn d 61% and O p 30%) | 0.0144, 0.0770, 0.0299 | 0.0071 | 0.0378 | 0.0146 | weak |
| 2.019 | 1 | V4 (Mn d 53% and O p 33%) | C1 (Sb s 31%, O p 28% and O s 21%) | 0.1086, 0.0500, 0.1123 | 0.0575 | 0.0265 | 0.0595 | allowed |
| 2.122 | 1 | V5 (Mn d 48%, O p 31% and V d 16%) | C1 (Sb s 31%, O p 28% and O s 21%) | 0.0356, 0.0150, 0.0261 | 0.0198 | 0.0084 | 0.0146 | weak |
| 2.189 | 1 | V3 (V d 35%, Mn d 34% and O p 27%) | C2 (Mn d 61% and O p 30%) | 0.0131, 0.0007, 0.0003 | 0.0075 | 0.0004 | 0.0002 | weak |
| 2.311 | 1 | V6 (Mn d 60% and O p 30%) | C1 (Sb s 31%, O p 28% and O s 21%) | 0.0012, 0.0213, 0.0529 | 0.0008 | 0.0129 | 0.0321 | weak |
| 2.353 | 1 | V1 (Mn d 55%, O p 28% and V d 11%) | C3 (V d 72% and O p 19%) | 0.3827, 0.0012, 0.1663 | 0.2364 | 0.0007 | 0.1027 | allowed |
| 2.379 | 1 | V4 (Mn d 53% and O p 33%) | C2 (Mn d 61% and O p 30%) | 0.0171, 0.0210, 0.0097 | 0.0107 | 0.0131 | 0.0060 | weak |
| 2.482 | 1 | V5 (Mn d 48%, O p 31% and V d 16%) | C2 (Mn d 61% and O p 30%) | 0.0120, 0.0053, 0.0088 | 0.0078 | 0.0035 | 0.0057 | weak |

The lowest transition, at (-0.417, 0.1, 0.5), goes from Mn d 56% and O p 32% to Mn d 55% and O p 27%. It is allowed, with f = 0.259 along y.

#### The spectrum

These are rows of VASP's imaginary part, every 0.1 eV and then every 0.5, on the 6×5×3 mesh, from just under the gap, before any shift.

```
  frequency dependent IMAGINARY DIELECTRIC FUNCTION (independent particle, no local field effects) density-density
     E(ev)      X         Y         Z
    0.900000    0.000017    0.000246    0.000047
    1.000000    0.001550    0.021922    0.004212
    1.100000    0.026170    0.313965    0.064411
    1.200000    0.124761    0.888312    0.227801
    1.300000    0.302147    0.932767    0.336207
    1.400000    0.663711    0.993659    0.583581
    1.500000    1.225799    0.941898    0.932609
    1.600000    1.324054    0.780389    0.919018
    1.700000    0.881204    0.675915    0.618105
    1.800000    0.597172    0.509410    0.410343
    1.900000    0.606273    0.410388    0.334562
    2.000000    0.881409    0.705358    0.593298
    2.100000    1.099562    0.886096    1.062048
    2.200000    1.411862    0.810124    1.346743
    2.300000    2.038924    0.822201    1.511552
    2.400000    2.232182    0.733074    1.515093
    2.500000    1.723002    0.680943    1.299611
    2.600000    1.661819    0.779018    1.268485
    2.700000    1.371893    0.729816    1.271493
    2.800000    1.185809    0.797195    1.266769
    2.900000    1.480017    1.028008    1.099836
    3.000000    1.765462    1.094610    0.919234
    3.100000    1.807618    0.984597    0.944961
    3.200000    1.627023    0.927554    1.125751
    3.300000    1.618983    0.798671    1.195485
    3.400000    1.723198    0.859211    1.190342
    3.500000    1.673913    0.980301    1.313098
    3.600000    1.770359    1.033893    1.635288
    3.700000    2.039980    0.975207    1.893041
    3.800000    2.300569    0.957660    2.174958
    3.900000    2.892021    1.103375    2.386457
    4.000000    3.189728    1.223559    2.349032
    4.100000    3.097385    1.326941    2.432692
    4.200000    3.327379    1.607716    2.618491
    4.300000    3.304009    1.795049    2.599186
    4.400000    3.257777    1.972734    2.870956
    4.500000    3.394187    2.180404    3.022125
    4.600000    3.353782    2.294901    2.868899
    4.700000    3.300278    2.295219    3.019064
    4.800000    3.409389    2.419501    2.938421
    4.900000    3.472891    2.693349    2.896027
    5.000000    3.834352    3.051808    3.080383
    5.100000    3.945312    3.156227    3.127608
    5.200000    3.593468    3.081916    3.046914
    5.300000    3.304959    3.094880    2.824361
    5.400000    3.289056    3.051493    2.914500
    5.500000    3.172541    2.828277    3.156984
    5.600000    2.909941    2.591307    3.176982
    5.700000    2.786724    2.675763    3.000375
    5.800000    2.708098    2.913734    2.908143
    5.900000    2.695789    2.827033    3.033598
    6.000000    2.744969    2.749509    3.009399
    6.100000    2.837486    3.080200    3.001870
    6.200000    2.898203    3.382760    2.989286
    6.300000    2.814366    3.516147    2.951991
    6.400000    2.935792    3.460098    2.875790
    6.500000    3.153715    3.554870    3.048573
    6.600000    3.165715    3.461178    3.153356
    6.700000    3.094319    3.221369    3.177573
    6.800000    3.142081    3.146674    3.143029
    6.900000    3.181190    3.152127    3.039290
    7.000000    3.155315    3.213904    3.140675
    7.100000    3.227295    3.580833    3.445437
    7.200000    3.369081    3.693708    3.561957
    7.300000    3.519797    3.673119    3.510203
    7.400000    3.598934    3.586110    3.568022
    7.500000    3.588074    3.741655    3.722937
    7.600000    3.614794    3.833209    3.996427
    7.700000    3.626441    3.844616    4.205060
    7.800000    3.629779    3.837259    4.121446
    7.900000    3.483111    3.912245    4.001115
    8.000000    3.415075    3.884714    3.917139
    8.100000    3.452069    3.690596    3.885831
    8.200000    3.491624    3.535173    3.709284
    8.300000    3.463823    3.451766    3.644745
    8.400000    3.350669    3.504521    3.613379
    8.500000    3.244913    3.524719    3.573484
    8.600000    3.215739    3.579667    3.491294
    8.700000    3.128384    3.795499    3.416704
    8.800000    3.184854    3.935784    3.476078
    8.900000    3.163698    3.815951    3.370440
    9.000000    3.153835    3.803621    3.366595
    9.100000    3.044488    3.686721    3.445184
    9.200000    3.015944    3.512449    3.503715
    9.300000    2.970781    3.543704    3.540149
    9.400000    3.107842    3.535240    3.458291
    9.500000    3.338450    3.599163    3.449060
    9.600000    3.297586    3.739440    3.321274
    9.700000    3.215021    3.775158    3.176914
    9.800000    3.166787    3.864105    3.081700
    9.900000    3.333228    3.947221    3.044227
   10.000000    3.381236    3.950916    3.019806
   10.100000    3.247944    3.935325    3.036745
   10.200000    3.267628    3.969240    3.177119
   10.300000    3.303099    3.807453    3.312559
   10.400000    3.096478    3.610218    3.334824
   10.500000    3.138325    3.508768    3.384197
   10.600000    3.236315    3.350316    3.332222
   10.700000    3.133798    3.340234    3.112961
   10.800000    3.174546    3.370771    3.072411
   10.900000    3.115462    3.280843    3.032135
   11.000000    3.009240    3.177506    2.794165
   11.100000    2.794243    3.038092    2.588398
   11.500000    2.438065    2.617479    2.444509
   12.000000    2.267479    2.359325    2.113237
   12.500000    1.947953    2.000987    2.051502
   13.000000    2.142841    2.022246    1.990532
   13.500000    2.038870    2.212286    2.112692
   14.000000    2.028552    2.219654    1.898741
   14.500000    1.933090    2.180139    1.800219
   15.000000    1.917724    2.153481    1.848093
   15.500000    1.955582    2.108852    2.074062
   16.000000    2.044431    1.983461    2.062213
   16.500000    2.009969    1.962770    2.107735
   17.000000    1.920144    1.788688    1.970820
   17.500000    1.737000    1.717399    1.808276
   18.000000    1.753346    1.551675    1.735716
   18.500000    1.619092    1.614761    1.630377
   19.000000    1.544268    1.509594    1.552464
   19.500000    1.428773    1.348644    1.434729
   20.000000    1.284445    1.252881    1.295047
   20.500000    1.252465    1.155959    1.253425
   21.000000    1.191265    1.133440    1.166117
   21.500000    1.098436    1.020012    1.094378
   22.000000    1.042578    0.928299    1.017316
   22.500000    0.963319    0.850451    0.950369
   23.000000    0.888046    0.819895    0.852963
   23.500000    0.811880    0.762982    0.773600
```

Every transition under 30 eV was moved up by the 1.030 eV that brings the gap to HSE06's, with its dipole kept, and ε₁ was found again. That takes the mean static permittivity from 4.90 to 4.31, with principal values from 4.04 to 4.64.

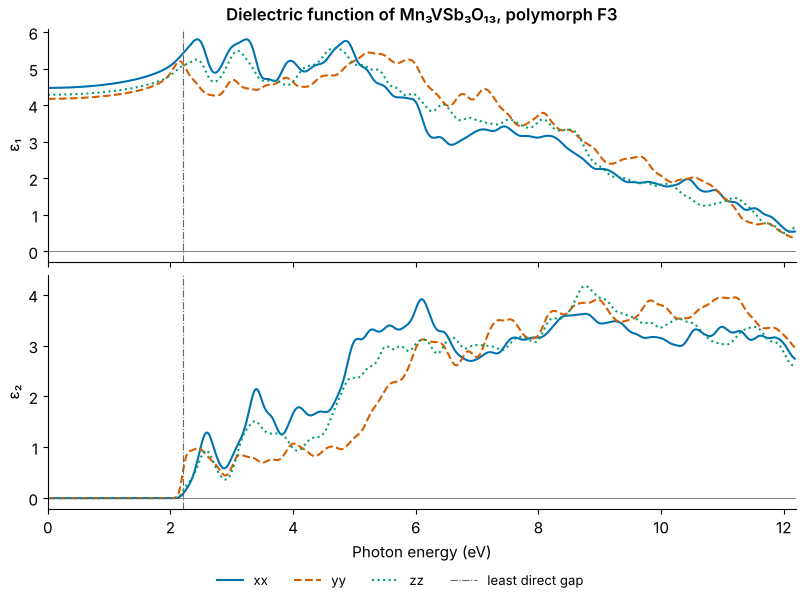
The real (top) and imaginary (bottom) diagonal parts of the dielectric tensor from independent transitions in r²SCAN+rVV10+U, moved up by 1.03 eV to HSE06's gap, smoothed by 0.05 eV.

The table gives the tensor that results, in the axes above, each value as a mean over 0.02 eV. The complex index is n + ik = √ε, the absorption coefficient is α = 4πk/λ, and the reflectance face on is |(√ε − 1)/(√ε + 1)|². In the table n, k and α are those of the mean of the tensor's diagonal, and R is the mean over its three principal polarisations.

| Energy (eV) | ε₁ xx | ε₁ yy | ε₁ zz | ε₁ xy | ε₁ xz | ε₁ yz | ε₂ xx | ε₂ yy | ε₂ zz | ε₂ xy | ε₂ xz | ε₂ yz | n | k | α (1/µm) | R (%) |
| --- | --- | --- | --- | --- | --- | --- | --- | --- | --- | --- | --- | --- | --- | --- | --- | --- |
| 0.0 | 4.48 | 4.18 | 4.29 | 0.08 | -0.24 | 0.08 | 0.00 | 0.00 | 0.00 | 0.00 | 0.00 | 0.00 | 2.077 | 0.000 | 0.00 | 12.2 |
| 0.5 | 4.50 | 4.20 | 4.31 | 0.09 | -0.24 | 0.08 | 0.00 | 0.00 | 0.00 | 0.00 | 0.00 | 0.00 | 2.082 | 0.000 | 0.00 | 12.3 |
| 1.0 | 4.58 | 4.27 | 4.38 | 0.10 | -0.24 | 0.09 | 0.00 | 0.00 | 0.00 | 0.00 | 0.00 | 0.00 | 2.100 | 0.000 | 0.00 | 12.6 |
| 1.2 | 4.63 | 4.31 | 4.42 | 0.11 | -0.25 | 0.10 | 0.00 | 0.00 | 0.00 | 0.00 | 0.00 | 0.00 | 2.111 | 0.000 | 0.00 | 12.7 |
| 1.3 | 4.66 | 4.34 | 4.45 | 0.11 | -0.25 | 0.11 | 0.00 | 0.00 | 0.00 | 0.00 | 0.00 | 0.00 | 2.117 | 0.000 | 0.00 | 12.8 |
| 1.4 | 4.70 | 4.37 | 4.48 | 0.12 | -0.25 | 0.11 | 0.00 | 0.00 | 0.00 | 0.00 | 0.00 | 0.00 | 2.125 | 0.000 | 0.00 | 12.9 |
| 1.5 | 4.74 | 4.41 | 4.51 | 0.13 | -0.25 | 0.12 | 0.00 | 0.00 | 0.00 | 0.00 | 0.00 | 0.00 | 2.134 | 0.000 | 0.00 | 13.1 |
| 1.6 | 4.78 | 4.46 | 4.55 | 0.13 | -0.25 | 0.13 | 0.00 | 0.00 | 0.00 | 0.00 | 0.00 | 0.00 | 2.144 | 0.000 | 0.00 | 13.2 |
| 1.7 | 4.84 | 4.51 | 4.60 | 0.15 | -0.25 | 0.14 | 0.00 | 0.00 | 0.00 | 0.00 | 0.00 | 0.00 | 2.156 | 0.000 | 0.00 | 13.4 |
| 1.8 | 4.90 | 4.59 | 4.65 | 0.16 | -0.25 | 0.16 | 0.00 | 0.00 | 0.00 | 0.00 | 0.00 | 0.00 | 2.171 | 0.000 | 0.00 | 13.6 |
| 1.9 | 4.98 | 4.69 | 4.72 | 0.19 | -0.25 | 0.19 | 0.00 | 0.00 | 0.00 | 0.00 | 0.00 | 0.00 | 2.190 | 0.000 | 0.00 | 13.9 |
| 2.0 | 5.08 | 4.86 | 4.82 | 0.22 | -0.25 | 0.24 | 0.00 | 0.00 | 0.00 | 0.00 | 0.00 | 0.00 | 2.218 | 0.000 | 0.00 | 14.3 |
| 2.1 | 5.23 | 5.18 | 4.96 | 0.29 | -0.23 | 0.33 | 0.00 | 0.00 | 0.00 | 0.00 | 0.00 | 0.00 | 2.264 | 0.000 | 0.00 | 15.0 |
| 2.2 | 5.41 | 5.21 | 5.10 | 0.36 | -0.22 | 0.32 | 0.09 | 0.76 | 0.18 | 0.11 | 0.05 | 0.24 | 2.290 | 0.075 | 1.67 | 15.4 |
| 2.3 | 5.60 | 4.81 | 5.14 | 0.37 | -0.25 | 0.21 | 0.24 | 0.94 | 0.31 | 0.23 | 0.09 | 0.26 | 2.280 | 0.108 | 2.53 | 15.3 |
| 2.4 | 5.81 | 4.67 | 5.27 | 0.34 | -0.27 | 0.22 | 0.53 | 0.97 | 0.48 | 0.39 | 0.11 | 0.33 | 2.296 | 0.143 | 3.48 | 15.6 |
| 2.5 | 5.79 | 4.42 | 5.22 | 0.18 | -0.31 | 0.08 | 1.06 | 0.97 | 0.84 | 0.53 | 0.13 | 0.43 | 2.278 | 0.210 | 5.33 | 15.6 |
| 2.6 | 5.24 | 4.29 | 4.81 | -0.07 | -0.28 | -0.09 | 1.39 | 0.83 | 0.99 | 0.53 | 0.15 | 0.36 | 2.200 | 0.243 | 6.40 | 14.7 |
| 2.7 | 4.84 | 4.27 | 4.60 | -0.20 | -0.36 | -0.13 | 1.01 | 0.71 | 0.69 | 0.34 | 0.29 | 0.27 | 2.146 | 0.187 | 5.12 | 13.7 |
| 2.8 | 4.96 | 4.25 | 4.71 | -0.18 | -0.58 | -0.18 | 0.66 | 0.57 | 0.46 | 0.19 | 0.28 | 0.18 | 2.158 | 0.130 | 3.68 | 13.6 |
| 2.9 | 5.34 | 4.47 | 4.99 | -0.10 | -0.65 | -0.11 | 0.55 | 0.40 | 0.33 | 0.11 | 0.16 | 0.07 | 2.223 | 0.095 | 2.80 | 14.4 |
| 3.0 | 5.62 | 4.75 | 5.37 | 0.00 | -0.70 | -0.04 | 0.80 | 0.60 | 0.49 | 0.12 | 0.13 | 0.08 | 2.295 | 0.138 | 4.19 | 15.5 |
| 3.1 | 5.69 | 4.61 | 5.54 | 0.07 | -0.82 | 0.00 | 1.06 | 0.88 | 0.91 | 0.20 | 0.10 | 0.10 | 2.307 | 0.206 | 6.48 | 15.9 |
| 3.2 | 5.80 | 4.46 | 5.35 | 0.05 | -1.01 | -0.01 | 1.31 | 0.83 | 1.30 | 0.35 | 0.00 | 0.20 | 2.295 | 0.249 | 8.09 | 15.8 |
| 3.3 | 5.82 | 4.46 | 5.15 | -0.11 | -1.25 | -0.18 | 1.82 | 0.81 | 1.44 | 0.46 | -0.42 | 0.15 | 2.287 | 0.297 | 9.93 | 15.8 |
| 3.4 | 5.18 | 4.40 | 4.83 | -0.35 | -0.79 | -0.09 | 2.27 | 0.77 | 1.55 | 0.41 | -0.99 | -0.01 | 2.219 | 0.345 | 11.89 | 15.3 |
| 3.5 | 4.67 | 4.49 | 4.65 | -0.41 | -0.29 | 0.00 | 1.85 | 0.67 | 1.34 | 0.19 | -0.76 | 0.07 | 2.167 | 0.297 | 10.55 | 14.5 |
| 3.6 | 4.76 | 4.58 | 4.68 | -0.35 | -0.25 | -0.05 | 1.66 | 0.76 | 1.27 | 0.14 | -0.56 | 0.10 | 2.180 | 0.283 | 10.31 | 14.5 |
| 3.7 | 4.60 | 4.56 | 4.69 | -0.43 | -0.17 | -0.06 | 1.51 | 0.75 | 1.26 | 0.09 | -0.46 | 0.08 | 2.166 | 0.271 | 10.17 | 14.3 |
| 3.8 | 4.85 | 4.70 | 4.62 | -0.48 | -0.20 | -0.12 | 1.19 | 0.75 | 1.29 | -0.04 | -0.28 | 0.09 | 2.188 | 0.246 | 9.49 | 14.4 |
| 3.9 | 5.22 | 4.78 | 4.52 | -0.45 | -0.30 | -0.15 | 1.37 | 0.95 | 1.16 | -0.26 | -0.22 | -0.06 | 2.215 | 0.261 | 10.33 | 14.8 |
| 4.0 | 5.22 | 4.63 | 4.63 | -0.21 | -0.40 | 0.05 | 1.70 | 1.11 | 0.96 | -0.39 | -0.21 | -0.12 | 2.215 | 0.283 | 11.47 | 14.9 |
| 4.1 | 5.00 | 4.50 | 4.88 | -0.04 | -0.48 | 0.12 | 1.83 | 1.02 | 0.92 | -0.29 | -0.27 | 0.04 | 2.208 | 0.284 | 11.79 | 14.8 |
| 4.2 | 4.89 | 4.50 | 5.06 | -0.02 | -0.52 | 0.08 | 1.67 | 0.96 | 1.07 | -0.19 | -0.33 | 0.07 | 2.213 | 0.278 | 11.84 | 14.9 |
| 4.3 | 5.04 | 4.54 | 5.09 | -0.04 | -0.52 | 0.12 | 1.61 | 0.83 | 1.19 | -0.19 | -0.42 | 0.12 | 2.229 | 0.272 | 11.84 | 15.1 |
| 4.4 | 5.12 | 4.73 | 5.15 | 0.00 | -0.48 | 0.07 | 1.70 | 0.83 | 1.19 | -0.26 | -0.46 | 0.21 | 2.253 | 0.275 | 12.28 | 15.5 |
| 4.5 | 5.15 | 4.82 | 5.36 | 0.17 | -0.47 | -0.03 | 1.70 | 0.95 | 1.25 | -0.22 | -0.45 | 0.25 | 2.279 | 0.285 | 12.98 | 15.9 |
| 4.6 | 5.38 | 4.82 | 5.55 | 0.19 | -0.59 | -0.11 | 1.70 | 1.02 | 1.53 | -0.07 | -0.45 | 0.19 | 2.312 | 0.306 | 14.27 | 16.3 |
| 4.7 | 5.58 | 4.81 | 5.56 | 0.16 | -0.68 | -0.11 | 1.95 | 1.01 | 1.82 | 0.01 | -0.67 | 0.16 | 2.331 | 0.342 | 16.27 | 16.8 |
| 4.8 | 5.72 | 4.96 | 5.53 | 0.09 | -0.56 | -0.14 | 2.20 | 0.94 | 2.10 | 0.07 | -0.92 | 0.16 | 2.354 | 0.371 | 18.05 | 17.3 |
| 4.9 | 5.79 | 5.14 | 5.31 | 0.03 | -0.28 | -0.19 | 2.73 | 1.06 | 2.37 | 0.06 | -1.04 | 0.12 | 2.367 | 0.434 | 21.55 | 18.0 |
| 5.0 | 5.38 | 5.21 | 5.09 | 0.00 | -0.05 | -0.20 | 3.16 | 1.20 | 2.36 | 0.01 | -0.93 | 0.06 | 2.336 | 0.479 | 24.30 | 18.0 |
| 5.1 | 5.04 | 5.31 | 5.11 | 0.08 | 0.03 | -0.18 | 3.10 | 1.28 | 2.37 | 0.02 | -0.71 | 0.03 | 2.322 | 0.484 | 25.04 | 17.9 |
| 5.2 | 5.03 | 5.47 | 5.06 | 0.04 | -0.20 | -0.20 | 3.23 | 1.51 | 2.56 | 0.11 | -0.63 | 0.04 | 2.336 | 0.521 | 27.45 | 18.2 |
| 5.3 | 4.69 | 5.42 | 4.95 | -0.06 | -0.21 | -0.29 | 3.35 | 1.76 | 2.59 | 0.15 | -0.91 | -0.09 | 2.309 | 0.556 | 29.85 | 18.2 |
| 5.4 | 4.58 | 5.42 | 5.01 | -0.16 | 0.03 | -0.15 | 3.25 | 1.91 | 2.76 | 0.05 | -0.98 | -0.26 | 2.309 | 0.571 | 31.28 | 18.4 |
| 5.5 | 4.53 | 5.37 | 4.74 | -0.09 | 0.19 | 0.07 | 3.35 | 2.14 | 3.04 | -0.03 | -0.90 | -0.24 | 2.294 | 0.619 | 34.52 | 18.7 |
| 5.6 | 4.29 | 5.21 | 4.50 | -0.06 | 0.25 | 0.14 | 3.42 | 2.28 | 2.91 | 0.02 | -0.79 | -0.07 | 2.252 | 0.638 | 36.19 | 18.3 |
| 5.7 | 4.21 | 5.14 | 4.50 | -0.12 | 0.31 | 0.12 | 3.29 | 2.28 | 2.97 | 0.05 | -0.74 | -0.02 | 2.240 | 0.636 | 36.74 | 18.2 |
| 5.8 | 4.22 | 5.22 | 4.26 | -0.23 | 0.33 | 0.13 | 3.35 | 2.36 | 2.99 | 0.02 | -0.62 | 0.05 | 2.233 | 0.649 | 38.18 | 18.2 |
| 5.9 | 4.18 | 5.27 | 4.31 | -0.30 | 0.25 | 0.11 | 3.44 | 2.61 | 2.84 | -0.10 | -0.57 | 0.13 | 2.242 | 0.662 | 39.57 | 18.3 |
| 6.0 | 4.16 | 5.15 | 4.30 | -0.32 | 0.19 | -0.02 | 3.71 | 2.97 | 3.06 | -0.27 | -0.66 | 0.22 | 2.249 | 0.722 | 43.94 | 18.9 |
| 6.1 | 3.64 | 4.76 | 4.11 | -0.17 | 0.33 | -0.14 | 3.99 | 3.15 | 3.12 | -0.47 | -0.77 | 0.10 | 2.187 | 0.782 | 48.36 | 19.0 |
| 6.2 | 3.18 | 4.51 | 3.88 | 0.02 | 0.53 | -0.11 | 3.70 | 3.09 | 3.10 | -0.52 | -0.71 | 0.04 | 2.113 | 0.781 | 49.06 | 18.4 |
| 6.3 | 3.09 | 4.38 | 3.82 | 0.21 | 0.57 | -0.10 | 3.36 | 3.06 | 2.85 | -0.52 | -0.51 | -0.02 | 2.077 | 0.745 | 47.55 | 17.6 |
| 6.4 | 3.17 | 4.19 | 4.03 | 0.41 | 0.52 | -0.01 | 3.27 | 3.08 | 2.85 | -0.44 | -0.49 | -0.02 | 2.084 | 0.736 | 47.74 | 17.6 |
| 6.5 | 2.97 | 3.98 | 4.00 | 0.57 | 0.62 | -0.01 | 3.26 | 2.92 | 3.11 | -0.25 | -0.45 | 0.03 | 2.054 | 0.754 | 49.67 | 17.6 |
| 6.6 | 2.90 | 3.99 | 3.76 | 0.61 | 0.66 | 0.01 | 2.97 | 2.64 | 3.19 | 0.03 | -0.32 | 0.01 | 2.019 | 0.726 | 48.57 | 16.7 |
| 6.7 | 3.01 | 4.28 | 3.57 | 0.43 | 0.64 | 0.07 | 2.81 | 2.60 | 3.07 | 0.23 | -0.19 | 0.08 | 2.026 | 0.697 | 47.34 | 16.2 |
| 6.8 | 3.09 | 4.33 | 3.63 | 0.28 | 0.61 | 0.01 | 2.73 | 2.87 | 2.91 | 0.24 | -0.09 | 0.20 | 2.041 | 0.695 | 47.89 | 16.3 |
| 6.9 | 3.21 | 4.12 | 3.67 | 0.18 | 0.53 | -0.13 | 2.69 | 2.89 | 3.01 | 0.23 | 0.03 | 0.21 | 2.039 | 0.702 | 49.09 | 16.2 |
| 7.0 | 3.31 | 4.24 | 3.59 | 0.12 | 0.38 | -0.19 | 2.73 | 2.72 | 3.00 | 0.20 | 0.06 | 0.11 | 2.046 | 0.689 | 48.89 | 16.2 |
| 7.1 | 3.35 | 4.49 | 3.54 | 0.11 | 0.32 | -0.18 | 2.82 | 2.96 | 3.02 | 0.19 | 0.00 | 0.11 | 2.072 | 0.707 | 50.90 | 16.7 |
| 7.2 | 3.31 | 4.39 | 3.51 | 0.04 | 0.31 | -0.29 | 2.89 | 3.31 | 2.98 | 0.20 | 0.04 | 0.06 | 2.069 | 0.740 | 53.98 | 17.0 |
| 7.3 | 3.29 | 4.14 | 3.47 | -0.02 | 0.20 | -0.30 | 2.84 | 3.50 | 2.98 | 0.12 | 0.04 | -0.08 | 2.051 | 0.757 | 56.02 | 16.9 |
| 7.4 | 3.43 | 3.89 | 3.50 | 0.01 | 0.15 | -0.24 | 2.89 | 3.49 | 2.89 | 0.05 | -0.03 | -0.18 | 2.044 | 0.755 | 56.66 | 16.8 |
| 7.5 | 3.41 | 3.78 | 3.63 | 0.06 | 0.14 | -0.16 | 3.10 | 3.52 | 2.98 | 0.06 | -0.07 | -0.27 | 2.053 | 0.779 | 59.22 | 17.3 |
| 7.6 | 3.25 | 3.54 | 3.58 | 0.02 | 0.16 | 0.00 | 3.18 | 3.51 | 3.13 | 0.07 | -0.13 | -0.29 | 2.027 | 0.806 | 62.12 | 17.4 |
| 7.7 | 3.15 | 3.41 | 3.47 | 0.01 | 0.18 | 0.11 | 3.13 | 3.30 | 3.19 | 0.01 | -0.14 | -0.21 | 1.997 | 0.803 | 62.67 | 17.1 |
| 7.8 | 3.17 | 3.48 | 3.39 | 0.06 | 0.21 | 0.17 | 3.11 | 3.15 | 3.16 | -0.04 | -0.16 | -0.14 | 1.992 | 0.788 | 62.32 | 16.8 |
| 7.9 | 3.14 | 3.59 | 3.38 | 0.13 | 0.22 | 0.23 | 3.17 | 3.14 | 3.07 | -0.05 | -0.15 | -0.02 | 1.996 | 0.783 | 62.70 | 16.8 |
| 8.0 | 3.11 | 3.73 | 3.56 | 0.21 | 0.24 | 0.17 | 3.15 | 3.17 | 3.08 | -0.03 | -0.19 | 0.13 | 2.017 | 0.777 | 62.97 | 17.0 |
| 8.1 | 3.16 | 3.83 | 3.64 | 0.28 | 0.35 | 0.04 | 3.19 | 3.48 | 3.35 | 0.05 | -0.16 | 0.18 | 2.052 | 0.814 | 66.84 | 17.8 |
| 8.2 | 3.17 | 3.57 | 3.45 | 0.29 | 0.35 | -0.06 | 3.32 | 3.69 | 3.56 | 0.18 | -0.05 | 0.13 | 2.036 | 0.865 | 71.87 | 18.3 |
| 8.3 | 3.10 | 3.38 | 3.30 | 0.23 | 0.30 | -0.04 | 3.48 | 3.69 | 3.52 | 0.25 | -0.02 | 0.05 | 2.011 | 0.885 | 74.48 | 18.4 |
| 8.4 | 2.93 | 3.29 | 3.32 | 0.16 | 0.29 | 0.00 | 3.59 | 3.60 | 3.54 | 0.31 | -0.05 | 0.09 | 1.996 | 0.896 | 76.26 | 18.4 |
| 8.5 | 2.79 | 3.36 | 3.34 | 0.06 | 0.35 | -0.05 | 3.59 | 3.67 | 3.66 | 0.28 | -0.02 | 0.14 | 1.998 | 0.910 | 78.43 | 18.6 |
| 8.6 | 2.68 | 3.21 | 3.30 | 0.09 | 0.37 | -0.12 | 3.61 | 3.82 | 3.89 | 0.23 | 0.10 | 0.12 | 1.990 | 0.948 | 82.62 | 19.1 |
| 8.7 | 2.57 | 3.07 | 3.05 | 0.14 | 0.27 | -0.12 | 3.61 | 3.84 | 4.17 | 0.27 | 0.20 | 0.10 | 1.967 | 0.985 | 86.87 | 19.5 |
| 8.8 | 2.42 | 2.93 | 2.66 | 0.14 | 0.16 | -0.20 | 3.64 | 3.84 | 4.17 | 0.43 | 0.18 | 0.11 | 1.921 | 1.011 | 90.14 | 19.5 |
| 8.9 | 2.26 | 2.86 | 2.43 | -0.05 | 0.10 | -0.24 | 3.53 | 3.88 | 4.05 | 0.55 | 0.17 | 0.00 | 1.883 | 1.014 | 91.51 | 19.3 |
| 9.0 | 2.26 | 2.62 | 2.33 | -0.26 | 0.03 | -0.21 | 3.42 | 3.93 | 3.92 | 0.50 | 0.11 | -0.06 | 1.853 | 1.014 | 92.48 | 19.2 |
| 9.1 | 2.25 | 2.42 | 2.20 | -0.41 | 0.04 | -0.17 | 3.45 | 3.76 | 3.93 | 0.36 | 0.03 | -0.09 | 1.824 | 1.017 | 93.84 | 19.1 |
| 9.2 | 2.18 | 2.39 | 2.03 | -0.44 | 0.08 | -0.16 | 3.48 | 3.58 | 3.76 | 0.14 | 0.02 | -0.13 | 1.792 | 1.006 | 93.79 | 18.8 |
| 9.3 | 2.05 | 2.46 | 2.05 | -0.33 | 0.07 | -0.10 | 3.48 | 3.46 | 3.64 | 0.04 | 0.04 | -0.15 | 1.780 | 0.991 | 93.37 | 18.3 |
| 9.4 | 1.91 | 2.54 | 2.00 | -0.27 | 0.06 | -0.11 | 3.40 | 3.48 | 3.63 | 0.04 | 0.00 | -0.14 | 1.769 | 0.990 | 94.32 | 18.3 |
| 9.5 | 1.90 | 2.55 | 1.96 | -0.29 | 0.10 | -0.08 | 3.25 | 3.51 | 3.57 | 0.03 | 0.00 | -0.22 | 1.759 | 0.979 | 94.30 | 18.0 |
| 9.6 | 1.89 | 2.59 | 1.87 | -0.30 | 0.11 | 0.07 | 3.24 | 3.56 | 3.54 | -0.03 | 0.06 | -0.24 | 1.755 | 0.982 | 95.56 | 18.0 |
| 9.7 | 1.88 | 2.61 | 1.88 | -0.26 | 0.08 | 0.14 | 3.14 | 3.73 | 3.42 | -0.11 | 0.11 | -0.11 | 1.754 | 0.977 | 96.10 | 17.9 |
| 9.8 | 1.92 | 2.40 | 1.88 | -0.20 | -0.02 | 0.12 | 3.17 | 3.92 | 3.47 | -0.14 | 0.15 | -0.03 | 1.753 | 1.004 | 99.68 | 18.3 |
| 9.9 | 1.86 | 2.16 | 1.77 | -0.19 | -0.16 | 0.09 | 3.17 | 3.85 | 3.41 | -0.16 | 0.07 | 0.06 | 1.719 | 1.011 | 101.47 | 18.3 |
| 10.0 | 1.82 | 2.09 | 1.84 | -0.11 | -0.18 | 0.00 | 3.15 | 3.79 | 3.33 | -0.24 | -0.09 | 0.09 | 1.709 | 1.002 | 101.60 | 18.0 |
| 10.1 | 1.76 | 1.93 | 1.85 | -0.01 | -0.08 | -0.07 | 3.08 | 3.75 | 3.43 | -0.19 | -0.20 | 0.10 | 1.693 | 1.010 | 103.38 | 18.1 |
| 10.2 | 1.81 | 1.89 | 1.79 | 0.02 | 0.04 | -0.16 | 3.02 | 3.56 | 3.49 | -0.22 | -0.17 | 0.05 | 1.681 | 0.999 | 103.24 | 17.8 |
| 10.3 | 1.85 | 1.97 | 1.64 | 0.15 | -0.01 | -0.19 | 2.98 | 3.52 | 3.55 | -0.19 | -0.12 | -0.05 | 1.678 | 0.998 | 104.24 | 17.9 |
| 10.4 | 2.00 | 1.97 | 1.52 | 0.20 | -0.02 | -0.17 | 3.05 | 3.54 | 3.47 | -0.07 | -0.22 | -0.16 | 1.680 | 0.998 | 105.15 | 17.9 |
| 10.5 | 1.96 | 2.04 | 1.44 | 0.20 | 0.12 | -0.06 | 3.29 | 3.56 | 3.46 | 0.01 | -0.27 | -0.24 | 1.688 | 1.018 | 108.36 | 18.3 |
| 10.6 | 1.70 | 2.01 | 1.29 | 0.18 | 0.19 | 0.07 | 3.33 | 3.71 | 3.37 | 0.09 | -0.14 | -0.18 | 1.660 | 1.045 | 112.24 | 18.8 |
| 10.7 | 1.64 | 1.90 | 1.25 | 0.14 | 0.12 | 0.07 | 3.22 | 3.77 | 3.22 | 0.18 | -0.10 | -0.07 | 1.636 | 1.040 | 112.82 | 18.6 |
| 10.8 | 1.64 | 1.84 | 1.27 | 0.05 | 0.12 | 0.02 | 3.17 | 3.84 | 3.11 | 0.22 | -0.12 | -0.08 | 1.629 | 1.035 | 113.25 | 18.4 |
| 10.9 | 1.71 | 1.69 | 1.32 | -0.03 | 0.13 | 0.04 | 3.28 | 3.93 | 3.05 | 0.23 | -0.12 | -0.10 | 1.634 | 1.047 | 115.64 | 18.6 |
| 11.0 | 1.50 | 1.51 | 1.34 | -0.12 | 0.14 | 0.06 | 3.41 | 3.95 | 3.03 | 0.22 | -0.11 | -0.08 | 1.613 | 1.074 | 119.75 | 19.1 |
| 11.1 | 1.36 | 1.37 | 1.42 | -0.18 | 0.13 | 0.09 | 3.28 | 3.93 | 3.01 | 0.12 | -0.12 | -0.06 | 1.590 | 1.071 | 120.44 | 19.0 |
| 11.2 | 1.37 | 1.21 | 1.48 | -0.14 | 0.16 | 0.05 | 3.25 | 3.97 | 3.13 | 0.10 | -0.13 | 0.02 | 1.590 | 1.084 | 123.07 | 19.3 |
| 11.3 | 1.24 | 0.91 | 1.41 | -0.21 | 0.19 | -0.01 | 3.32 | 3.89 | 3.28 | 0.09 | -0.11 | -0.02 | 1.562 | 1.120 | 128.25 | 20.1 |
| 11.4 | 1.11 | 0.82 | 1.25 | -0.27 | 0.18 | 0.00 | 3.14 | 3.64 | 3.33 | -0.02 | -0.11 | -0.03 | 1.516 | 1.112 | 128.49 | 19.9 |
| 11.5 | 1.20 | 0.76 | 1.11 | -0.18 | 0.26 | -0.01 | 3.10 | 3.55 | 3.38 | -0.17 | -0.11 | -0.06 | 1.504 | 1.112 | 129.63 | 19.9 |
| 11.6 | 1.14 | 0.74 | 0.89 | -0.05 | 0.27 | 0.04 | 3.22 | 3.37 | 3.35 | -0.18 | 0.03 | -0.11 | 1.477 | 1.122 | 131.91 | 20.2 |
| 11.7 | 0.98 | 0.79 | 0.74 | 0.05 | 0.12 | 0.11 | 3.16 | 3.33 | 3.17 | -0.16 | 0.07 | -0.03 | 1.442 | 1.115 | 132.28 | 20.0 |
| 11.8 | 0.97 | 0.74 | 0.76 | 0.13 | 0.09 | 0.06 | 3.16 | 3.37 | 3.07 | -0.04 | -0.07 | 0.04 | 1.437 | 1.114 | 133.19 | 20.0 |
| 11.9 | 0.79 | 0.59 | 0.63 | 0.09 | 0.18 | -0.02 | 3.16 | 3.33 | 3.07 | 0.06 | -0.08 | 0.07 | 1.401 | 1.136 | 137.07 | 20.6 |
| 12.0 | 0.63 | 0.50 | 0.48 | 0.03 | 0.21 | -0.09 | 3.06 | 3.21 | 2.88 | 0.08 | -0.06 | -0.02 | 1.347 | 1.132 | 137.64 | 20.7 |
| 12.1 | 0.53 | 0.40 | 0.55 | 0.03 | 0.22 | -0.02 | 2.84 | 3.09 | 2.62 | 0.10 | -0.01 | -0.10 | 1.301 | 1.096 | 134.43 | 19.9 |
| 12.5 | 0.69 | 0.52 | 0.50 | -0.05 | 0.17 | 0.06 | 2.45 | 2.62 | 2.48 | 0.04 | 0.08 | -0.07 | 1.255 | 1.003 | 127.05 | 17.6 |
| 13.0 | 0.62 | 0.49 | 0.74 | -0.17 | 0.00 | 0.07 | 2.28 | 2.38 | 2.11 | -0.07 | 0.03 | 0.00 | 1.216 | 0.928 | 122.31 | 15.8 |
| 13.5 | 0.79 | 0.61 | 0.68 | -0.05 | 0.10 | 0.05 | 1.95 | 2.02 | 2.08 | -0.13 | -0.03 | 0.07 | 1.189 | 0.848 | 116.03 | 13.7 |
| 14.0 | 0.91 | 0.86 | 0.89 | 0.01 | 0.15 | -0.02 | 2.13 | 2.02 | 1.99 | -0.10 | 0.00 | 0.01 | 1.248 | 0.820 | 116.38 | 12.8 |
| 14.5 | 0.81 | 0.88 | 0.86 | 0.07 | 0.08 | -0.07 | 2.05 | 2.22 | 2.10 | -0.01 | 0.04 | 0.03 | 1.252 | 0.848 | 124.63 | 13.5 |
| 15.0 | 0.80 | 0.88 | 0.82 | 0.00 | 0.09 | -0.05 | 2.03 | 2.21 | 1.90 | 0.09 | 0.04 | -0.09 | 1.233 | 0.829 | 126.05 | 13.1 |
| 15.5 | 0.78 | 0.68 | 0.75 | -0.06 | 0.07 | 0.02 | 1.93 | 2.19 | 1.83 | -0.03 | 0.05 | -0.08 | 1.194 | 0.831 | 130.56 | 13.2 |
| 16.0 | 0.81 | 0.48 | 0.91 | -0.04 | 0.12 | 0.12 | 1.91 | 2.19 | 1.85 | -0.06 | 0.07 | -0.05 | 1.192 | 0.831 | 134.81 | 13.4 |
| 16.5 | 0.78 | 0.46 | 0.93 | 0.03 | 0.06 | 0.11 | 1.95 | 2.12 | 2.07 | -0.04 | 0.19 | -0.01 | 1.202 | 0.851 | 142.31 | 13.9 |
| 17.0 | 0.69 | 0.42 | 0.73 | 0.09 | 0.01 | 0.09 | 2.05 | 1.99 | 2.08 | -0.02 | 0.10 | 0.04 | 1.172 | 0.872 | 150.17 | 14.5 |
| 17.5 | 0.46 | 0.29 | 0.48 | 0.04 | -0.10 | -0.01 | 2.03 | 1.96 | 2.13 | 0.03 | 0.17 | 0.10 | 1.116 | 0.913 | 162.00 | 16.0 |
| 18.0 | 0.33 | 0.15 | 0.28 | -0.02 | -0.12 | 0.03 | 1.94 | 1.81 | 2.00 | 0.07 | 0.01 | 0.06 | 1.046 | 0.917 | 167.26 | 16.9 |
| 18.5 | 0.34 | 0.17 | 0.24 | -0.06 | -0.10 | -0.04 | 1.73 | 1.72 | 1.81 | 0.01 | -0.06 | 0.08 | 1.004 | 0.873 | 163.68 | 16.0 |
| 19.0 | 0.24 | 0.20 | 0.22 | -0.05 | 0.00 | -0.03 | 1.77 | 1.56 | 1.74 | -0.03 | -0.04 | 0.03 | 0.980 | 0.862 | 165.93 | 16.0 |
| 19.5 | 0.24 | 0.14 | 0.16 | 0.00 | 0.04 | -0.05 | 1.60 | 1.61 | 1.64 | -0.07 | 0.00 | -0.01 | 0.950 | 0.850 | 168.06 | 16.0 |
| 20.0 | 0.13 | 0.09 | 0.12 | 0.06 | -0.03 | -0.02 | 1.56 | 1.52 | 1.56 | -0.02 | 0.04 | 0.02 | 0.912 | 0.848 | 171.91 | 16.6 |
| 20.5 | 0.05 | -0.03 | 0.06 | 0.05 | -0.04 | 0.02 | 1.46 | 1.37 | 1.44 | 0.07 | -0.02 | 0.06 | 0.852 | 0.835 | 173.45 | 17.5 |
| 21.0 | 0.04 | 0.05 | 0.05 | -0.05 | 0.00 | -0.03 | 1.30 | 1.25 | 1.30 | 0.05 | -0.02 | 0.03 | 0.816 | 0.786 | 167.37 | 16.6 |
| 21.5 | 0.11 | 0.05 | 0.10 | -0.04 | 0.04 | -0.05 | 1.26 | 1.17 | 1.25 | 0.04 | -0.09 | 0.02 | 0.811 | 0.756 | 164.65 | 15.8 |
| 22.0 | 0.12 | 0.06 | 0.08 | -0.03 | 0.07 | -0.05 | 1.19 | 1.14 | 1.17 | 0.01 | 0.03 | 0.02 | 0.791 | 0.735 | 163.91 | 15.7 |
| 22.5 | 0.05 | -0.01 | 0.03 | 0.00 | 0.01 | -0.04 | 1.11 | 1.03 | 1.10 | 0.00 | 0.05 | -0.02 | 0.743 | 0.727 | 165.81 | 16.7 |
| 23.0 | 0.08 | 0.06 | 0.07 | -0.03 | -0.02 | -0.01 | 1.04 | 0.92 | 1.02 | 0.00 | 0.05 | 0.00 | 0.731 | 0.681 | 158.66 | 15.5 |
| 23.5 | 0.06 | 0.04 | 0.07 | -0.01 | -0.04 | -0.02 | 0.97 | 0.87 | 0.95 | -0.02 | 0.02 | -0.01 | 0.702 | 0.660 | 157.19 | 15.8 |
| 24.0 | 0.05 | 0.08 | 0.05 | 0.00 | -0.03 | 0.00 | 0.90 | 0.83 | 0.85 | -0.03 | -0.01 | -0.01 | 0.678 | 0.633 | 154.02 | 15.7 |
| 24.5 | 0.06 | 0.09 | 0.06 | 0.00 | -0.02 | 0.00 | 0.82 | 0.77 | 0.78 | -0.01 | -0.02 | -0.01 | 0.657 | 0.601 | 149.21 | 15.4 |
| 25.0 | 0.08 | 0.11 | 0.07 | 0.01 | -0.01 | 0.00 | 0.79 | 0.73 | 0.73 | 0.01 | -0.01 | -0.01 | 0.649 | 0.575 | 145.81 | 14.9 |

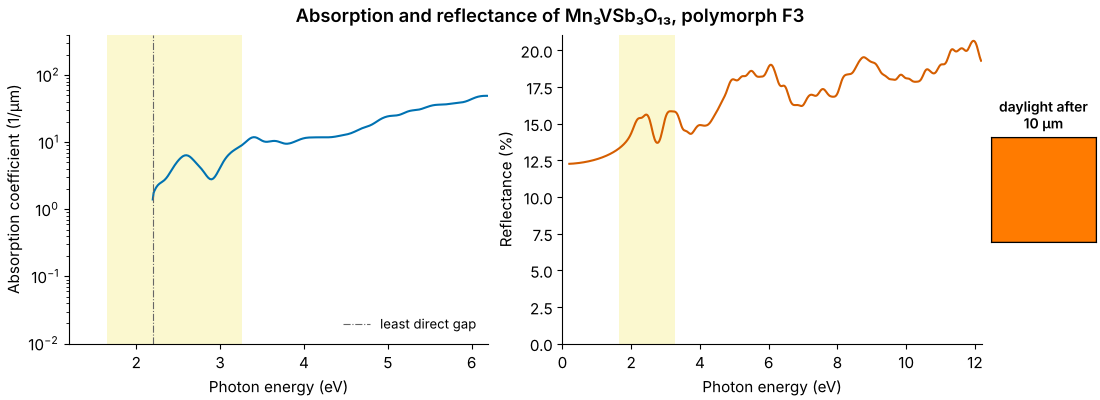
The absorption coefficient of the mean permittivity (left), and the reflectance face on as a mean over polarisations, smoothed by 0.05 eV (middle), moved up by 1.03 eV to HSE06's gap. Yellow marks the visible range. The square is the colour of daylight after 10 µm of the crystal, with no loss to reflection.

Daylight that has passed 10 µm of the crystal has the CIELAB coordinates L* 72, a* 59, b* 123, which is orange. With no shift it has L* 0, a* 0, b* 0, which is black. Daylight and the eye are the CIE's standards, D65 and the observer of 1931.

These are the most prominent peaks of the mean ε₂ between bands below 12 eV, after smoothing by 0.1 eV. The shares are those of the transitions within 0.25 eV of each, by the shells on which they start and end.

| Energy (eV) | ε₂ | Largest shares |
| --- | --- | --- |
| 2.58 | 0.93 | Mn d → Mn d 30%, Mn d → O p 16% and O p → Mn d 15% |
| 3.40 | 1.39 | Mn d → V d 24%, Mn d → O p 14% and O p → V d 12% |
| 6.12 | 3.31 | O p → V d 20%, O p → Mn d 18% and O p → O p 17% |
| 8.78 | 3.85 | O p → Mn d 31%, O p → V d 16% and O p → O p 14% |

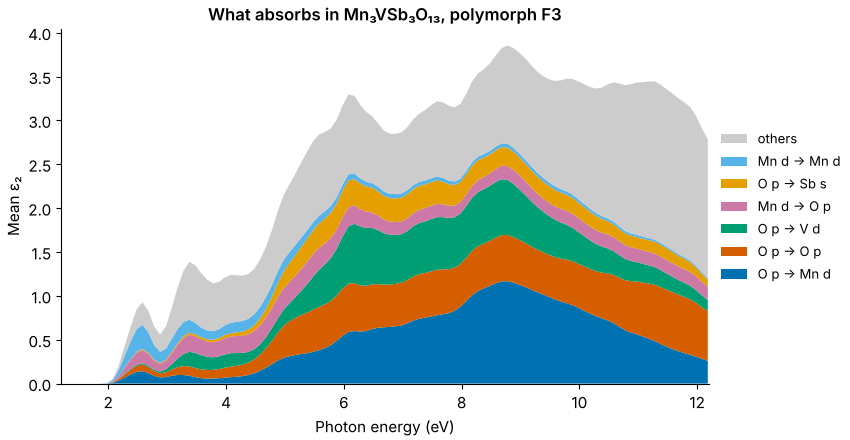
The mean ε₂, moved up by 1.03 eV to HSE06's gap, smoothed by 0.1 eV and split by the shells on which its transitions start and end. The shares are those at the coarser mesh's points, by the states' weights in the atoms' spheres.

#### Energy loss and films

A fast electron loses energy in proportion to −Im(1/ε), which peaks at a plasmon, where ε₁ passes through zero. A peak at which ε₁ stays far from zero comes from transitions between bands, and the main plasmon can lie above the range shown. Local fields, which are left out, move such peaks, and transitions above 30 eV count here only by their static part. The curve is highest near the end of its range, and isn't reliable there, since local fields can damp such a rise strongly and the calculated bands are running out.

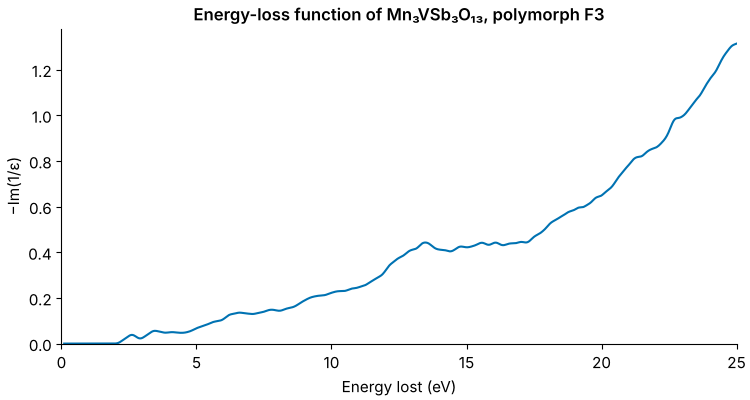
The loss function of the mean permittivity, as fast electrons would see it at small angles, moved up by 1.03 eV to HSE06's gap, smoothed by 0.1 eV.

A free-standing film of thickness d passes the share |(1 − r²) e^(iδ) / (1 − r² e^(2iδ))|² of the light, with r = (√ε − 1)/(√ε + 1) and δ = 2π √ε d/λ. The table gives it in %, for the mean permittivity.

| Wavelength (nm) | 50 nm | 200 nm | 1000 nm |
| --- | --- | --- | --- |
| 193 | 7.0 | 0.0 | 0.0 |
| 248 | 23.3 | 0.5 | 0.0 |
| 355 | 40.0 | 8.5 | 0.0 |
| 405 | 44.3 | 22.1 | 0.3 |
| 486 | 43.4 | 22.9 | 0.2 |
| 589 | 57.9 | 54.9 | 64.1 |
| 656 | 64.0 | 63.9 | 64.4 |
| 1064 | 81.5 | 80.3 | 99.1 |
| 1550 | 90.1 | 61.0 | 70.0 |
| 2500 | 95.9 | 67.5 | 67.4 |

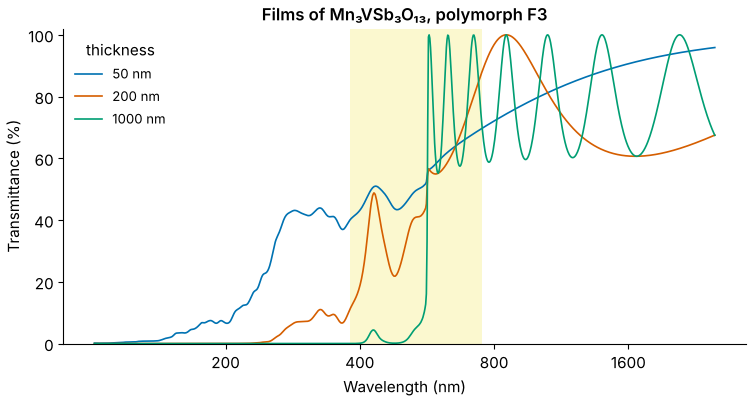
The transmittance of free-standing films of fine grains, with their interference fringes, moved up by 1.03 eV to HSE06's gap. Yellow marks the visible range.

#### Refractive index

Under the gap the principal indices are the roots of the tensor's eigenvalues, and the birefringence is the greatest less the least. The lattice's part, which lowers the index in the infrared, is left out.

| Wavelength (nm) | Least | Middle | Greatest | Mean | Birefringence |
| --- | --- | --- | --- | --- | --- |
| 656 | 2.087 | 2.207 | 2.267 | 2.187 | 0.180 |
| 1064 | 2.033 | 2.102 | 2.188 | 2.107 | 0.155 |
| 1550 | 2.020 | 2.082 | 2.169 | 2.090 | 0.149 |
| 2500 | 2.013 | 2.072 | 2.159 | 2.082 | 0.146 |
| 5000 | 2.010 | 2.068 | 2.155 | 2.078 | 0.145 |

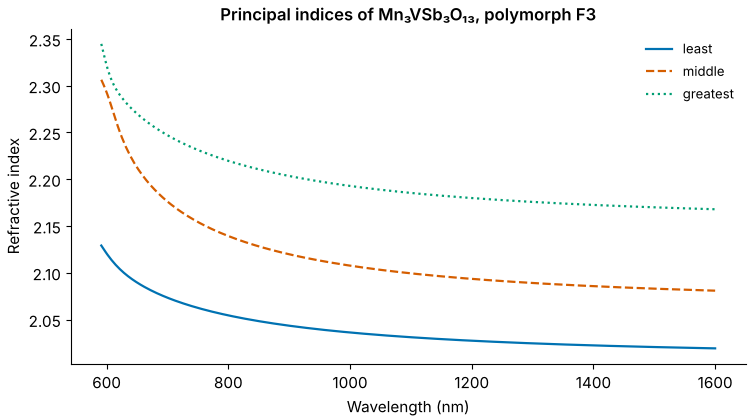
The three principal refractive indices where the crystal doesn't absorb by direct transitions, moved up by 1.03 eV to HSE06's gap. The lattice's part is left out.

Up to 1.65 eV the mean permittivity fits Sellmeier's form n² = 3.4284 + 0.8869 λ²/(λ² − 0.14491), with λ in µm, and misses by 3.6e-04 as a root mean square. From it come the group index, n − λ dn/dλ, and the dispersion of the group velocity, λ³/(2πc²) d²n/dλ². The lattice's part, which turns the dispersion negative in the infrared, is left out.

| Wavelength (nm) | Index | Group index | Dispersion (fs²/mm) |
| --- | --- | --- | --- |
| 1064 | 2.108 | 2.179 | 474 |
| 1550 | 2.091 | 2.120 | 258 |
| 2500 | 2.082 | 2.093 | 142 |

#### As a solar absorber

A film of thickness d with a mirror behind it absorbs the share 1 − exp(−2αd) of each energy in the standard spectrum AM1.5G (ASTM G173, 1000 W/m²), which gives its short-circuit current J. Its dark current is taken as the emission of a perfect absorber with its gap of 2.1941 eV, without spin–orbit coupling, at 300 K: J₀ = 2πq (kT)³ (x² + 2x + 2) exp(−x)/(h³c²) = 2.79e-31 mA/cm², with q the electron's charge and x the gap over kT. So a weak edge lowers the current, and isn't allowed to raise the open-circuit voltage, V = kT ln(J/J₀ + 1)/q. The efficiency is the greatest power on the diode's curve, J × V × the fill factor, over the sunlight's. All the sunlight above the gap would give 10.7 mA/cm² and 18.7%, which is Shockley and Queisser's limit. Defects, reflection and transport are left out.

| Thickness (nm) | J (mA/cm²) | Share of the light above the gap (%) | V (V) | Fill factor | Efficiency (%) |
| --- | --- | --- | --- | --- | --- |
| 50 | 3.85 | 36 | 1.854 | 0.927 | 6.6 |
| 100 | 6.12 | 57 | 1.866 | 0.928 | 10.6 |
| 200 | 8.46 | 79 | 1.874 | 0.928 | 14.7 |
| 500 | 10.30 | 96 | 1.879 | 0.928 | 18.0 |
| 1000 | 10.65 | 99 | 1.880 | 0.928 | 18.6 |
| 2000 | 10.69 | 100 | 1.880 | 0.928 | 18.6 |
| 5000 | 10.69 | 100 | 1.880 | 0.928 | 18.6 |

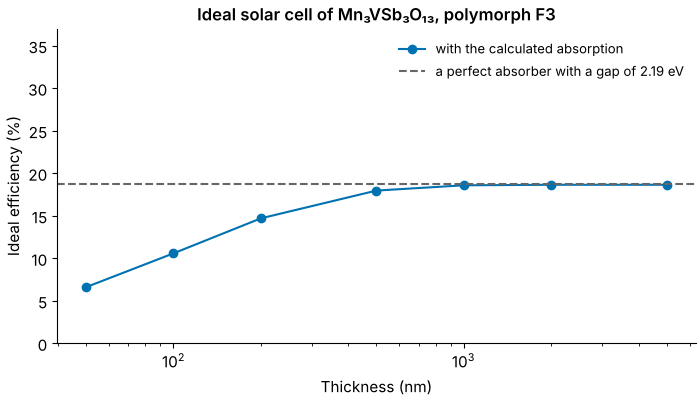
An ideal solar cell's efficiency against the film's thickness, with two passes of the light and a perfect absorber's dark current.

#### Error bars

Each value was found again from the coarser mesh's spectrum, and with the gap raised by its own error bar. Its error bar is the root of the sum of the two changes' squares. That covers the sampling of the Brillouin zone alone. The last column has each value with r²SCAN+rVV10+U's own gap, and so shows how much it hangs on the functional. Neither covers excitons, local fields or the lattice's motion.

|  | Finer mesh | Coarser mesh | Gap raised by its error bar | ± | With no shift |
| --- | --- | --- | --- | --- | --- |
| Mean electronic permittivity after the shift | 4.315 | 4.311 | 4.298 | 0.017 | 4.902 |
| Least principal permittivity | 4.037 | 4.034 | 4.024 | 0.014 | 4.510 |
| Greatest principal permittivity | 4.638 | 4.634 | 4.619 | 0.019 | 5.312 |
| Mean index at 1064 nm | 2.1075 | 2.1064 | 2.1026 | 0.0050 | – |
| Birefringence at 1064 nm without local fields | 0.1551 | 0.1551 | 0.1538 | 0.0013 | – |
| Energy at which absorption first reaches 1 per µm (eV) | 2.197 | 2.197 | 2.234 | 0.037 | 1.189 |
| Absorption 0.5 eV above the least direct gap (1/µm) | 5.18 | 4.66 | 5.25 | 0.53 | 3.11 |
| Absorption 1 eV above the least direct gap (1/µm) | 8.05 | 7.92 | 8.14 | 0.16 | 5.33 |
| Ideal solar efficiency of a 500 nm film (%) | 17.96 | 18.10 | 17.21 | 0.77 | 30.22 |
| Ideal solar efficiency of a 2 µm film (%) | 18.65 | 18.65 | 17.84 | 0.81 | 33.29 |
| Solar limit of a perfect absorber with the same gap (%) | 18.71 | 18.71 | 17.94 | 0.77 | 33.47 |
| Reflectance at 589 nm (%) | 14.99 | 14.97 | 14.70 | 0.29 | 16.60 |

The error bar of HSE06's gaps is the 0.0368 eV between its two meshes, and covers the mesh alone.

#### Limits

The shift rests on HSE06. Another hybrid can give another gap, which the error bars don't cover.

Local fields differ between the axes, so they can change the birefringence by far more than its error bar here. A self-consistent response to a field includes them, and this spectrum doesn't.

Gaussians at a few k-points give the absorption just above the edge as separate bumps, and what they spill under the least direct gap is cut from ε₂ but kept in ε₁. So the onset and any thin film's efficiency are rough.

Transitions within an open shell (d–d or f–f), which are weak but can set a crystal's colour, aren't described by independent electrons. Nor are the multiplets and the pull of a hole left in such a shell, so an edge that starts on one is rough.





Further known sources of error: the mesh of k-points or wave vectors; the limited number of empty bands.

## Carrier masses and polarons of Mn3VSb3O13 (F3)

The bands are VASP's, in r²SCAN, with a Hubbard U where the polymorph has one.

The values are those of state F3-1, which stands for the polymorph.

### The bands

The cell, in Å, is the one relaxed in r²SCAN+rVV10, with 20 atoms. Tensors below are in its Cartesian frame, directions in square brackets are the nearest short multiples of its vectors, within 8°, and k-points are fractions of its reciprocal vectors.

```
    4.9125    -0.0213     0.0044
    0.2544     5.2337     0.0051
    1.9156     1.5657     9.0961
```

The density was found in r²SCAN+U without spin–orbit coupling, in VASP, with plane waves to 500 eV on a 5×5×3 mesh. rVV10, which serves the forces, is left out. U − J is 2.2 eV on V d, as fixed by matching HSE06's moment in this compound; 1.7 eV on Mn d, as fixed by matching HSE06's moment in this compound. The moments were started parallel, as in the lowest of the calculated orders that fit this cell, and the cell ended with 15.0 μB. That state is kept at every temperature. That parts the two spins' edges by over 1.2 eV for holes and 144 meV for electrons. Once heat disorders the moments both spins would count alike, which can double a band's effective density of states and add up to (k/e) ln 2 to the size of its Seebeck coefficient.

VASP printed these iterations, with the energy, its change and the residuals:

```
       N       E                     dE             d eps       ncg     rms          rms(c)
DAV:   1     0.462950234070E+04    0.46295E+04   -0.58835E+04 32476   0.126E+04
DAV:   2     0.153541673656E+04   -0.30941E+04   -0.27929E+04 31328   0.252E+03
DAV:   3     0.167483883924E+03   -0.13679E+04   -0.12759E+04 33372   0.910E+02
DAV:   4    -0.210945505816E+03   -0.37843E+03   -0.35177E+03 35020   0.605E+02
DAV:   5    -0.301980196012E+03   -0.91035E+02   -0.87153E+02 33436   0.411E+02
DAV:   6    -0.334995494025E+03   -0.33015E+02   -0.31707E+02 35256   0.199E+02    0.610E+01
DAV:   7    -0.252307165610E+03    0.82688E+02   -0.12374E+02 32736   0.197E+02    0.373E+01
DAV:   8    -0.252843799542E+03   -0.53663E+00   -0.79430E+01 35248   0.107E+02    0.297E+01
DAV:   9    -0.252544898429E+03    0.29890E+00   -0.20448E+01 34976   0.672E+01    0.253E+01
DAV:  10    -0.253594951827E+03   -0.10501E+01   -0.13838E+01 35264   0.497E+01    0.173E+01
DAV:  11    -0.253982669602E+03   -0.38772E+00   -0.49302E+00 30864   0.527E+01    0.697E+00
DAV:  12    -0.254370127860E+03   -0.38746E+00   -0.25530E+00 35264   0.175E+01    0.542E+00
DAV:  13    -0.254516392292E+03   -0.14626E+00   -0.41082E-01 33200   0.128E+01    0.296E+00
DAV:  14    -0.254549098088E+03   -0.32706E-01   -0.26271E-01 34816   0.897E+00    0.134E+00
DAV:  15    -0.254555822500E+03   -0.67244E-02   -0.92311E-02 33152   0.464E+00    0.599E-01
DAV:  16    -0.254559986361E+03   -0.41639E-02   -0.42114E-02 34984   0.269E+00    0.352E-01
DAV:  17    -0.254561055922E+03   -0.10696E-02   -0.10898E-02 34888   0.170E+00    0.165E-01
DAV:  18    -0.254561621959E+03   -0.56604E-03   -0.37493E-03 29960   0.757E-01    0.831E-02
DAV:  19    -0.254561793878E+03   -0.17192E-03   -0.11780E-03 24976   0.447E-01    0.402E-02
DAV:  20    -0.254561843338E+03   -0.49460E-04   -0.38363E-04 19424   0.255E-01    0.258E-02
DAV:  21    -0.254561866651E+03   -0.23313E-04   -0.14426E-04 16960   0.195E-01    0.173E-02
DAV:  22    -0.254561881696E+03   -0.15045E-04   -0.67838E-05 16032   0.155E-01    0.132E-02
DAV:  23    -0.254561893760E+03   -0.12064E-04   -0.35127E-05 15600   0.133E-01    0.998E-03
DAV:  24    -0.254561897074E+03   -0.33135E-05   -0.21153E-05 15216   0.118E-01
   1 F= -.25456190E+03 E0= -.25456190E+03  d E =-.998615E-47  mag=    15.0002
```

Transport needs the bands' slopes within a few kT of each edge, which a uniform mesh smooths over where a valley is narrow. So the levels were found on an 8×8×6 mesh, and its spacing was then halved, up to three times, wherever a band bends sharply near an edge. That gave 203 distinct k-points, 196 of them on the uniform mesh. 6 valence and 4 conduction levels come within 1.2 eV of the edges, and BoltzTraP2 fitted each by a Fourier series that reaches 101 Å in real space.

These are the levels in eV that VASP returned at the 160 k-points that come nearest to either edge, with the nearest first. V1 is the highest valence level and C1 the lowest conduction level.

| k | V3 | V2 | V1 | C1 | C2 | C3 |
| --- | --- | --- | --- | --- | --- | --- |
| (0.5, 0, 0.5) | 4.8513 | 5.2006 | 5.5982 | 6.7205 | 7.6143 | 7.6486 |
| (0.5, 0, 0.333) | 4.8542 | 5.2371 | 5.5824 | 6.7257 | 7.6196 | 7.6777 |
| (0.375, −0.125, 0.333) | 4.9048 | 5.2084 | 5.5930 | 6.7916 | 7.6312 | 7.6433 |
| (0.375, −0.125, 0.5) | 4.8987 | 5.2251 | 5.5838 | 6.7911 | 7.6567 | 7.6805 |
| (0.5, 0, 0.167) | 4.8513 | 5.3163 | 5.5400 | 6.7363 | 7.6326 | 7.7406 |
| (0.25, −0.25, 0.333) | 4.9238 | 5.2628 | 5.5796 | 6.9636 | 7.6984 | 7.7371 |
| (0.25, −0.25, 0.167) | 4.9338 | 5.2397 | 5.5791 | 6.9654 | 7.6574 | 7.6784 |
| (0.5, 0, 0) | 4.8478 | 5.3677 | 5.5054 | 6.7417 | 7.6404 | 7.7757 |
| (0.375, −0.125, 0.167) | 4.8826 | 5.2642 | 5.5758 | 6.7978 | 7.6145 | 7.6483 |
| (0.375, 0, 0.333) | 4.8748 | 5.2245 | 5.5753 | 6.7592 | 7.5652 | 7.5725 |
| (0.125, −0.375, 0) | 4.9666 | 5.2730 | 5.5721 | 7.0850 | 7.7016 | 7.8035 |
| (0.125, −0.375, 0.167) | 4.9677 | 5.2908 | 5.5708 | 7.0949 | 7.7259 | 7.8513 |
| (0.125, −0.25, 0.167) | 4.9362 | 5.2751 | 5.5701 | 7.0875 | 7.5234 | 7.5417 |
| (0.25, −0.125, 0.333) | 4.8865 | 5.2549 | 5.5671 | 6.8922 | 7.5008 | 7.5822 |
| (0.375, 0, 0.5) | 4.8655 | 5.2222 | 5.5660 | 6.7521 | 7.6108 | 7.6236 |
| (0.25, −0.125, 0.167) | 4.8879 | 5.2608 | 5.5654 | 6.9050 | 7.4207 | 7.4783 |
| (0.375, 0, −0.333) | 4.8594 | 5.2771 | 5.5347 | 6.7536 | 7.6621 | 7.6762 |
| (0.125, −0.375, −0.167) | 4.9635 | 5.2635 | 5.5644 | 7.0884 | 7.6949 | 7.8018 |
| (0.5, 0.125, −0.333) | 4.8976 | 5.2086 | 5.5470 | 6.7544 | 7.6473 | 7.7153 |
| (0.5, 0.125, 0.5) | 4.8954 | 5.1771 | 5.5599 | 6.7564 | 7.6308 | 7.6948 |
| (0.125, −0.25, 0) | 4.9375 | 5.2605 | 5.5622 | 7.0833 | 7.4736 | 7.4781 |
| (0.25, −0.25, 0) | 4.9133 | 5.2627 | 5.5617 | 6.9679 | 7.6321 | 7.6632 |
| (0.25, −0.25, 0.5) | 4.9068 | 5.3039 | 5.5615 | 6.9643 | 7.7150 | 7.7799 |
| (0.125, −0.25, 0.333) | 4.9276 | 5.3010 | 5.5607 | 7.0930 | 7.6369 | 7.6440 |
| (0, 0.5, 0.5) | 5.0145 | 5.2817 | 5.5601 | 7.1426 | 7.7268 | 7.9511 |
| (0.125, −0.375, 0.333) | 4.9765 | 5.2986 | 5.5600 | 7.1077 | 7.7425 | 7.8955 |
| (0.5, 0.125, −0.167) | 4.8808 | 5.2870 | 5.5097 | 6.7596 | 7.6616 | 7.7694 |
| (0, 0.5, 0.333) | 5.0068 | 5.2850 | 5.5575 | 7.1320 | 7.7289 | 7.9464 |
| (0.375, 0, −0.167) | 4.8659 | 5.3459 | 5.4992 | 6.7621 | 7.6521 | 7.6851 |
| (0.375, 0, 0.167) | 4.8667 | 5.2821 | 5.5555 | 6.7696 | 7.5534 | 7.5731 |
| (0.5, 0.125, 0.333) | 4.8746 | 5.2196 | 5.5450 | 6.7639 | 7.6263 | 7.7254 |
| (0, 0.5, 0.167) | 4.9970 | 5.2917 | 5.5537 | 7.1116 | 7.7333 | 7.9337 |
| (0.375, −0.125, −0.333) | 4.8856 | 5.2941 | 5.5534 | 6.7956 | 7.6709 | 7.7287 |
| (0.125, −0.375, −0.333) | 4.9660 | 5.2750 | 5.5532 | 7.1021 | 7.7106 | 7.8419 |
| (0.25, −0.125, 0.5) | 4.8668 | 5.2917 | 5.5528 | 6.8900 | 7.6075 | 7.6694 |
| (0, 0.5, 0) | 4.9940 | 5.2952 | 5.5527 | 7.1018 | 7.7355 | 7.9173 |
| (0.5, 0.125, 0) | 4.8607 | 5.3420 | 5.4766 | 6.7670 | 7.6602 | 7.8052 |
| (0, 0.375, 0.167) | 4.9688 | 5.2668 | 5.5513 | 7.1115 | 7.6704 | 7.7322 |
| (0.375, −0.25, 0.333) | 4.9526 | 5.1785 | 5.5500 | 6.8591 | 7.6953 | 7.8080 |
| (0.125, −0.375, 0.5) | 4.9791 | 5.2923 | 5.5499 | 7.1115 | 7.7340 | 7.8909 |
| (0.5, 0.125, 0.167) | 4.8566 | 5.2977 | 5.5065 | 6.7693 | 7.6412 | 7.7809 |
| (0.375, 0, 0) | 4.8647 | 5.3464 | 5.5124 | 6.7709 | 7.5938 | 7.6277 |
| (0.25, −0.125, 0) | 4.8680 | 5.3076 | 5.5470 | 6.9146 | 7.4290 | 7.4577 |
| (0, 0.375, 0.333) | 4.9719 | 5.2675 | 5.5462 | 7.1313 | 7.6834 | 7.8108 |
| (0.375, 0.125, −0.333) | 4.8852 | 5.2306 | 5.4703 | 6.7752 | 7.6738 | 7.7219 |
| (0.125, −0.25, −0.167) | 4.9174 | 5.2788 | 5.5429 | 7.0856 | 7.5085 | 7.5246 |
| (0.375, −0.25, 0.5) | 4.9291 | 5.2245 | 5.5427 | 6.8606 | 7.6931 | 7.8293 |
| (0, 0.375, 0) | 4.9772 | 5.2814 | 5.5423 | 7.1019 | 7.6872 | 7.7149 |
| (0.375, 0.125, −0.167) | 4.8804 | 5.2923 | 5.4384 | 6.7774 | 7.6801 | 7.7296 |
| (0.25, −0.375, 0.167) | 4.9486 | 5.2430 | 5.5402 | 7.0049 | 7.7414 | 7.8547 |
| (0.25, −0.25, −0.167) | 4.8872 | 5.3131 | 5.5387 | 6.9675 | 7.6507 | 7.7001 |
| (0.125, −0.25, 0.5) | 4.9146 | 5.3204 | 5.5385 | 7.0961 | 7.6721 | 7.7081 |
| (0.375, −0.125, 0) | 4.8731 | 5.3395 | 5.5375 | 6.8028 | 7.6273 | 7.6900 |
| (0.25, −0.25, −0.333) | 4.8924 | 5.3322 | 5.5374 | 6.9657 | 7.6919 | 7.7560 |
| (0.25, −0.375, 0.333) | 4.9454 | 5.2686 | 5.5351 | 7.0105 | 7.7408 | 7.8498 |
| (0.375, 0.125, 0.5) | 4.8875 | 5.1864 | 5.4927 | 6.7840 | 7.6229 | 7.6507 |
| (0.375, −0.25, 0.167) | 4.9399 | 5.2028 | 5.5332 | 6.8601 | 7.6959 | 7.7988 |
| (0.125, 0.5, 0.5) | 5.0006 | 5.2506 | 5.5314 | 7.1070 | 7.7341 | 7.9118 |
| (0.125, 0.5, −0.333) | 4.9889 | 5.2513 | 5.5299 | 7.0927 | 7.7350 | 7.9110 |
| (0, 0.375, 0.5) | 4.9940 | 5.2815 | 5.5298 | 7.1399 | 7.7091 | 7.8835 |
| (0.125, 0.5, 0.333) | 4.9957 | 5.2619 | 5.5292 | 7.1050 | 7.7372 | 7.9035 |
| (0.375, 0.125, 0) | 4.8705 | 5.3031 | 5.4400 | 6.7896 | 7.6271 | 7.6664 |
| (0.25, −0.375, 0) | 4.9570 | 5.2237 | 5.5291 | 7.0002 | 7.7337 | 7.8624 |
| (0.25, −0.125, −0.333) | 4.8549 | 5.3393 | 5.5291 | 6.8953 | 7.6183 | 7.6567 |
| (0.125, −0.25, −0.333) | 4.9007 | 5.3129 | 5.5280 | 7.0927 | 7.6007 | 7.6394 |
| (0, 0, 0) | 4.9360 | 5.2575 | 5.4347 | 6.7923 | 6.8649 | 7.1265 |
| (0.125, 0.5, 0.167) | 4.9793 | 5.2761 | 5.5254 | 7.0892 | 7.7420 | 7.8932 |
| (0, 0.375, −0.167) | 4.9868 | 5.2980 | 5.5248 | 7.1109 | 7.7169 | 7.7641 |
| (0.125, 0.5, −0.167) | 4.9807 | 5.2640 | 5.5241 | 7.0766 | 7.7402 | 7.9002 |
| (0.25, −0.125, −0.167) | 4.8560 | 5.3503 | 5.5239 | 6.9064 | 7.5199 | 7.5490 |
| (0.375, 0.125, 0.333) | 4.8789 | 5.1952 | 5.4954 | 6.7967 | 7.5713 | 7.6033 |
| (0.125, 0.5, 0) | 4.9761 | 5.2779 | 5.5217 | 7.0750 | 7.7441 | 7.8880 |
| (0.125, −0.125, 0.333) | 4.8832 | 5.2881 | 5.5216 | 7.0336 | 7.3764 | 7.4170 |
| (0.375, −0.125, −0.167) | 4.8796 | 5.3574 | 5.5207 | 6.8010 | 7.6584 | 7.7328 |
| (0.375, 0.125, 0.167) | 4.8662 | 5.2495 | 5.4754 | 6.8002 | 7.5695 | 7.6110 |
| (0.125, −0.125, 0.167) | 4.9102 | 5.2691 | 5.5185 | 7.0336 | 7.2041 | 7.2362 |
| (0, 0.375, −0.333) | 4.9979 | 5.2977 | 5.5172 | 7.1293 | 7.7253 | 7.8461 |
| (0.25, −0.375, 0.5) | 4.9494 | 5.2827 | 5.5151 | 7.0116 | 7.7352 | 7.8500 |
| (0, 0.25, 0) | 4.9487 | 5.2480 | 5.5130 | 7.0987 | 7.3688 | 7.4140 |
| (0.375, −0.25, −0.333) | 4.9105 | 5.2890 | 5.5121 | 6.8625 | 7.6946 | 7.8400 |
| (0.25, −0.375, −0.167) | 4.9529 | 5.2398 | 5.5105 | 7.0008 | 7.7262 | 7.8657 |
| (0, 0.25, 0.167) | 4.9403 | 5.2431 | 5.5085 | 7.1029 | 7.4027 | 7.4163 |
| (0.25, 0, 0.333) | 4.8821 | 5.2487 | 5.5078 | 6.8448 | 7.3791 | 7.4815 |
| (0.125, −0.125, 0.5) | 4.8559 | 5.3152 | 5.5059 | 7.0422 | 7.5292 | 7.5370 |
| (0.25, 0, 0.167) | 4.8695 | 5.2712 | 5.5046 | 6.8659 | 7.2912 | 7.3614 |
| (0.125, −0.125, 0) | 4.9091 | 5.2754 | 5.5025 | 7.0600 | 7.1416 | 7.1522 |
| (0.25, −0.375, −0.333) | 4.9500 | 5.2728 | 5.5011 | 7.0066 | 7.7280 | 7.8584 |
| (0.375, −0.25, 0) | 4.8873 | 5.2781 | 5.5005 | 6.8623 | 7.6954 | 7.8102 |
| (0, 0, 0.083) | 4.9304 | 5.2609 | 5.4356 | 6.8185 | 6.8941 | 7.1281 |
| (0.5, 0.25, −0.167) | 4.9413 | 5.2158 | 5.4367 | 6.8198 | 7.7038 | 7.8348 |
| (0.5, 0.25, −0.333) | 4.9628 | 5.1469 | 5.4656 | 6.8207 | 7.6866 | 7.8049 |
| (0, 0.25, −0.167) | 4.9488 | 5.2773 | 5.4966 | 7.1121 | 7.4576 | 7.5116 |
| (0.5, 0.25, 0) | 4.9028 | 5.2788 | 5.4116 | 6.8225 | 7.7018 | 7.8634 |
| (0.25, 0, 0.5) | 4.8802 | 5.2636 | 5.4946 | 6.8364 | 7.5219 | 7.6249 |
| (0.5, 0.25, 0.5) | 4.9405 | 5.1459 | 5.4783 | 6.8247 | 7.6643 | 7.8008 |
| (0.5, 0.25, 0.167) | 4.8803 | 5.2614 | 5.4349 | 6.8267 | 7.6788 | 7.8609 |
| (0.5, 0.25, 0.333) | 4.9068 | 5.1997 | 5.4678 | 6.8279 | 7.6586 | 7.8279 |
| (0, 0.25, 0.333) | 4.9292 | 5.2704 | 5.4864 | 7.1227 | 7.5117 | 7.5453 |
| (0.375, 0.25, −0.167) | 4.9351 | 5.2185 | 5.3841 | 6.8338 | 7.7147 | 7.8281 |
| (0.125, −0.125, −0.167) | 4.8789 | 5.3095 | 5.4830 | 7.0559 | 7.2408 | 7.2579 |
| (0.25, 0, 0) | 4.8579 | 5.3134 | 5.4828 | 6.8710 | 7.3184 | 7.3819 |
| (0.375, −0.25, −0.167) | 4.8936 | 5.3234 | 5.4826 | 6.8631 | 7.6964 | 7.8302 |
| (0.125, −0.125, −0.333) | 4.8542 | 5.3311 | 5.4823 | 7.0483 | 7.4352 | 7.4498 |
| (0.125, 0.375, 0.333) | 4.9654 | 5.2272 | 5.4811 | 7.0854 | 7.6797 | 7.7807 |
| (0.25, 0, −0.333) | 4.8651 | 5.3074 | 5.4705 | 6.8396 | 7.5647 | 7.6632 |
| (0.062, 0, 0.083) | 4.9294 | 5.2642 | 5.4362 | 6.8399 | 6.9121 | 7.1190 |
| (0.375, 0.25, −0.333) | 4.9546 | 5.1648 | 5.4003 | 6.8401 | 7.6964 | 7.8132 |
| (0, 0.062, 0) | 4.9374 | 5.2527 | 5.4433 | 6.8404 | 6.9066 | 7.1285 |
| (0.125, 0.375, 0.5) | 4.9767 | 5.2277 | 5.4782 | 7.0814 | 7.7037 | 7.9125 |
| (0.375, 0.25, 0) | 4.9081 | 5.2440 | 5.3801 | 6.8409 | 7.6882 | 7.7706 |
| (0.062, 0, 0) | 4.9295 | 5.2652 | 5.4327 | 6.8414 | 6.9021 | 7.1095 |
| (0.375, −0.375, 0.333) | 4.9360 | 5.1941 | 5.4726 | 6.9125 | 7.7167 | 7.8220 |
| (0.25, 0.125, −0.333) | 4.9090 | 5.2515 | 5.4106 | 6.8467 | 7.6357 | 7.6894 |
| (0, 0.125, −0.167) | 4.9259 | 5.2583 | 5.4702 | 7.0915 | 7.1412 | 7.1489 |
| (0, 0.25, −0.333) | 4.9515 | 5.3059 | 5.4699 | 7.1268 | 7.6077 | 7.6208 |
| (0, 0.062, 0.083) | 4.9316 | 5.2588 | 5.4386 | 6.8490 | 6.9261 | 7.1330 |
| (0.25, 0.125, −0.167) | 4.8782 | 5.2924 | 5.3864 | 6.8526 | 7.5157 | 7.6282 |
| (0.125, 0.375, 0.167) | 4.9569 | 5.2457 | 5.4661 | 7.0712 | 7.6776 | 7.6976 |
| (0.25, 0, −0.167) | 4.8554 | 5.3376 | 5.4589 | 6.8527 | 7.4431 | 7.5367 |
| (0.375, 0.25, 0.5) | 4.9497 | 5.1375 | 5.4104 | 6.8539 | 7.6536 | 7.7475 |
| (0, 0.125, 0) | 4.9400 | 5.2429 | 5.4647 | 6.9668 | 7.0215 | 7.1402 |
| (0, 0.25, 0.5) | 4.9452 | 5.3040 | 5.4637 | 7.1328 | 7.6141 | 7.6750 |
| (0.375, 0.25, 0.167) | 4.8847 | 5.2141 | 5.3979 | 6.8555 | 7.6387 | 7.7206 |
| (0.25, 0.125, 0.5) | 4.9268 | 5.2145 | 5.4333 | 6.8567 | 7.5746 | 7.6189 |
| (0, 0.125, −0.333) | 4.9037 | 5.2878 | 5.4617 | 7.1295 | 7.3212 | 7.3683 |
| (0.25, 0.5, 0.167) | 4.9327 | 5.2345 | 5.4609 | 7.0127 | 7.7418 | 7.8282 |
| (0.375, −0.375, 0.167) | 4.9601 | 5.1674 | 5.4609 | 6.9110 | 7.7368 | 7.8206 |
| (0.375, −0.375, 0.5) | 4.9252 | 5.2301 | 5.4602 | 6.9137 | 7.7050 | 7.8220 |
| (0.25, 0.5, 0) | 4.9404 | 5.2144 | 5.4589 | 7.0004 | 7.7550 | 7.8280 |
| (0.125, 0.375, −0.333) | 4.9818 | 5.2465 | 5.4574 | 7.0638 | 7.7255 | 7.8692 |
| (0.25, 0.5, 0.333) | 4.9500 | 5.2308 | 5.4572 | 7.0236 | 7.7286 | 7.8371 |
| (0.375, 0.25, 0.333) | 4.9090 | 5.1640 | 5.4103 | 6.8622 | 7.6228 | 7.7101 |
| (0.25, 0.5, −0.167) | 4.9617 | 5.1889 | 5.4543 | 6.9985 | 7.7494 | 7.8433 |
| (0.125, 0, 0.333) | 4.8832 | 5.2819 | 5.4508 | 6.9423 | 7.2338 | 7.3209 |
| (0, 0, 0.5) | 4.8503 | 5.2982 | 5.4503 | 7.1316 | 7.2715 | 7.4185 |
| (0.25, 0.5, 0.5) | 4.9725 | 5.2099 | 5.4502 | 7.0221 | 7.7292 | 7.8454 |
| (0.25, 0.5, −0.333) | 4.9766 | 5.1880 | 5.4495 | 7.0092 | 7.7379 | 7.8506 |
| (0, 0.125, 0.167) | 4.9220 | 5.2618 | 5.4494 | 6.9917 | 7.0906 | 7.1640 |
| (0.062, 0.062, 0.083) | 4.9341 | 5.2562 | 5.4272 | 6.8702 | 6.9406 | 7.1253 |
| (0, 0, 0.333) | 4.8746 | 5.2898 | 5.4458 | 7.0928 | 7.1685 | 7.2387 |
| (0.125, 0, 0.167) | 4.9084 | 5.2741 | 5.4458 | 6.9164 | 7.0387 | 7.1513 |
| (0.5, 0.375, 0) | 4.9443 | 5.1909 | 5.3541 | 6.8735 | 7.7356 | 7.8088 |
| (0.5, 0.375, −0.167) | 4.9744 | 5.1445 | 5.3668 | 6.8735 | 7.7310 | 7.8129 |
| (0.125, 0, 0.5) | 4.8738 | 5.2982 | 5.4448 | 6.9704 | 7.4442 | 7.4944 |
| (0.5, 0.375, 0.167) | 4.9138 | 5.2159 | 5.3659 | 6.8748 | 7.7138 | 7.8062 |
| (0.5, 0.375, −0.333) | 4.9499 | 5.1410 | 5.3874 | 6.8749 | 7.7070 | 7.8125 |
| (0.25, 0.125, 0) | 4.8606 | 5.2825 | 5.4004 | 6.8753 | 7.3911 | 7.4807 |
| (0.5, 0.375, 0.5) | 4.9084 | 5.1696 | 5.3999 | 6.8764 | 7.6837 | 7.8112 |
| (0.5, 0.375, 0.333) | 4.9049 | 5.2003 | 5.3915 | 6.8765 | 7.6863 | 7.8090 |
| (0, 0.125, 0.5) | 4.8848 | 5.3100 | 5.4421 | 7.1276 | 7.3924 | 7.4902 |
| (0.25, 0.125, 0.333) | 4.9184 | 5.2112 | 5.4387 | 6.8768 | 7.4296 | 7.4864 |
| (0.125, 0.375, 0) | 4.9602 | 5.2715 | 5.4418 | 7.0529 | 7.6926 | 7.7077 |
| (0, 0, 0.167) | 4.9154 | 5.2696 | 5.4381 | 6.8918 | 6.9768 | 7.1330 |
| (0.125, 0, 0) | 4.9094 | 5.2825 | 5.4357 | 6.9450 | 7.0050 | 7.0909 |
| (0.375, −0.375, 0) | 4.9523 | 5.1865 | 5.4357 | 6.9105 | 7.7421 | 7.8227 |
| (0.125, 0.375, −0.167) | 4.9736 | 5.2724 | 5.4356 | 7.0495 | 7.7318 | 7.7579 |
| (0, 0.125, 0.333) | 4.8864 | 5.2996 | 5.4350 | 7.0942 | 7.2581 | 7.3093 |
| (0.062, 0.062, 0) | 4.9343 | 5.2553 | 5.4281 | 6.8866 | 6.9392 | 7.1149 |
| (0.125, 0.25, 0.333) | 4.9542 | 5.2223 | 5.4314 | 7.0412 | 7.5307 | 7.5375 |
| (0.125, 0, −0.333) | 4.8821 | 5.3109 | 5.4312 | 6.9827 | 7.3862 | 7.4322 |

BoltzTraP2 returned 5.5982 eV for the valence band's top and 6.7206 eV for the conduction band's bottom. Their difference is a gap of 1.122 eV, against 0.829 eV in the run that relaxed the cell, which had rVV10 and other settings, and no Hubbard term. The gap is left as it is, with no hybrid's correction.

A series can swing between its points, so 32 further k-points beside the edges were calculated and kept out of the fit:

| k | V1 calculated | V1 fitted | C1 calculated | C1 fitted |
| --- | --- | --- | --- | --- |
| (0.254, −0.259, 0.159) | 5.5771 | 5.5771 | 6.9655 | 6.9654 |
| (0.23, −0.256, 0.185) | 5.5811 | 5.5811 | 6.9881 | 6.9885 |
| (0.238, −0.226, 0.12) | 5.5771 | 5.5774 | 6.9692 | 6.9703 |
| (0.199, −0.206, 0.205) | 5.5753 | 5.5758 | 6.9999 | 7.0029 |
| (0.379, −0.009, 0.493) | 5.5720 | 5.5719 | 6.7509 | 6.7509 |
| (0.355, −0.007, −0.481) | 5.5563 | 5.5563 | 6.7623 | 6.7629 |
| (0.363, 0.024, 0.453) | 5.5541 | 5.5540 | 6.7604 | 6.7607 |
| (0.324, 0.044, −0.462) | 5.5100 | 5.5102 | 6.7811 | 6.7831 |
| (0.379, −0.134, 0.326) | 5.5910 | 5.5911 | 6.7941 | 6.7942 |
| (0.355, −0.131, 0.352) | 5.5926 | 5.5925 | 6.8063 | 6.8059 |
| (0.363, −0.101, 0.286) | 5.5930 | 5.5930 | 6.7897 | 6.7891 |
| (0.324, −0.081, 0.371) | 5.5820 | 5.5815 | 6.8046 | 6.8040 |
| (0.379, −0.134, 0.493) | 5.5836 | 5.5836 | 6.7937 | 6.7937 |
| (0.355, −0.131, −0.481) | 5.5787 | 5.5789 | 6.8063 | 6.8063 |
| (0.363, −0.101, 0.453) | 5.5888 | 5.5885 | 6.7859 | 6.7859 |
| (0.324, −0.081, −0.462) | 5.5632 | 5.5629 | 6.8028 | 6.8035 |
| (−0.496, −0.009, −0.007) | 5.5054 | 5.5053 | 6.7419 | 6.7419 |
| (0.48, −0.007, 0.019) | 5.5082 | 5.5081 | 6.7424 | 6.7426 |
| (0.488, 0.024, −0.047) | 5.5056 | 5.5059 | 6.7419 | 6.7418 |
| (0.449, 0.044, 0.038) | 5.5033 | 5.5028 | 6.7497 | 6.7503 |
| (−0.496, −0.009, 0.159) | 5.5367 | 5.5366 | 6.7363 | 6.7363 |
| (0.48, −0.007, 0.185) | 5.5518 | 5.5518 | 6.7359 | 6.7365 |
| (0.488, 0.024, 0.12) | 5.5269 | 5.5261 | 6.7413 | 6.7415 |
| (0.449, 0.044, 0.205) | 5.5495 | 5.5493 | 6.7461 | 6.7473 |
| (−0.496, −0.009, 0.326) | 5.5800 | 5.5801 | 6.7258 | 6.7257 |
| (0.48, −0.007, 0.352) | 5.5892 | 5.5892 | 6.7254 | 6.7259 |
| (0.488, 0.024, 0.286) | 5.5724 | 5.5727 | 6.7316 | 6.7320 |
| (0.449, 0.044, 0.371) | 5.5779 | 5.5778 | 6.7360 | 6.7366 |
| (−0.496, −0.009, 0.493) | 5.5977 | 5.5978 | 6.7207 | 6.7207 |
| (0.48, −0.007, −0.481) | 5.5969 | 5.5970 | 6.7215 | 6.7215 |
| (0.488, 0.024, 0.453) | 5.5946 | 5.5945 | 6.7231 | 6.7232 |
| (0.449, 0.044, −0.462) | 5.5761 | 5.5761 | 6.7300 | 6.7296 |

Over all the bands, weighted by how near each level is to its edge, the root mean square miss is 0.4 meV. The series doesn't overshoot the calculated edges.

### Valleys and band edges

A valley is a minimum of a band's distance from the gap. Minima with a barrier of under 15 meV between them count as one valley, which is placed at a point of symmetry if it holds one, and its depth is that of its lowest point. These lie within 0.3 eV of their edge. Copies are those that symmetry makes, less any that are joined in that way, and more copies or bands hold more carriers at the same energy. Each band here holds one electron to a cell, since the two spins are counted apart.

| Carriers | k | Depth (eV) | Copies | Bands |
| --- | --- | --- | --- | --- |
| holes | (0.5, 0, 0.5) | 0.000 | 1 | 1 |
| holes | (0.5, 0, 0) | 0.230 | 1 | 1 |
| electrons | (0.5, 0, 0.5) | 0.000 | 1 | 1 |
| electrons | (0, 0, 0) | 0.072 | 1 | 1 |
| electrons | (0, 0, 0) | 0.144 | 1 | 1 |

The highest valence band is 0.27 eV wide among the calculated points, and the lowest conduction band 0.42 eV.

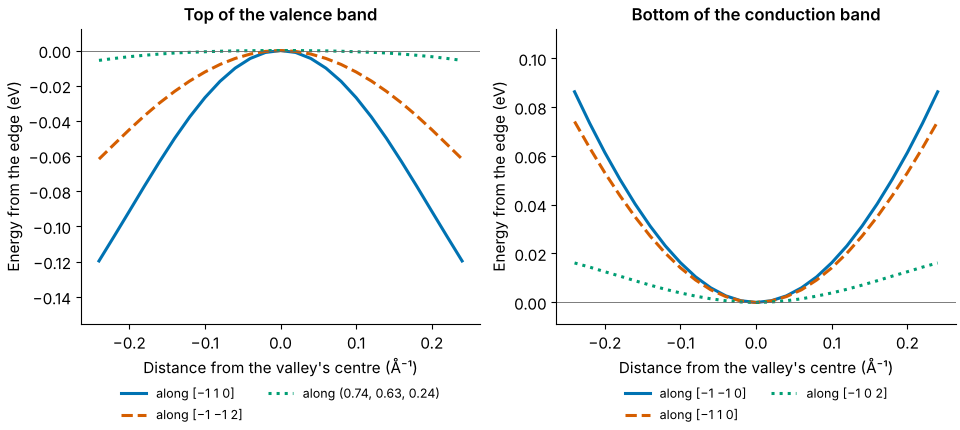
The interpolated bands of Mn3VSb3O13 (F3) near each edge, in r²SCAN+U, along the three principal axes of that side's conductivity. Thick lines are the band at the edge, and thin ones any of the next three that come into view. The two panels have their own scales.

The band at the holes' edge, in eV from that edge, through k = (0.5, 0, 0.5):

| Distance (Å⁻¹) | Along [−1 1 0] | Along [−1 −1 2] | Along (0.74, 0.63, 0.24) |
| --- | --- | --- | --- |
| −0.24 | −0.1196 | −0.0617 | −0.0056 |
| −0.22 | −0.1056 | −0.0533 | −0.0045 |
| −0.20 | −0.0914 | −0.0450 | −0.0035 |
| −0.18 | −0.0771 | −0.0371 | −0.0027 |
| −0.16 | −0.0632 | −0.0298 | −0.0020 |
| −0.14 | −0.0499 | −0.0232 | −0.0014 |
| −0.12 | −0.0377 | −0.0173 | −0.0010 |
| −0.10 | −0.0268 | −0.0122 | −0.0007 |
| −0.08 | −0.0175 | −0.0079 | −0.0004 |
| −0.06 | −0.0100 | −0.0045 | −0.0002 |
| −0.04 | −0.0045 | −0.0020 | −0.0001 |
| −0.02 | −0.0011 | −0.0005 | 0.0000 |
| 0.00 | 0.0000 | 0.0000 | 0.0000 |
| 0.02 | −0.0011 | −0.0005 | 0.0000 |
| 0.04 | −0.0045 | −0.0020 | −0.0001 |
| 0.06 | −0.0100 | −0.0045 | −0.0002 |
| 0.08 | −0.0175 | −0.0079 | −0.0004 |
| 0.10 | −0.0268 | −0.0122 | −0.0007 |
| 0.12 | −0.0377 | −0.0173 | −0.0010 |
| 0.14 | −0.0499 | −0.0232 | −0.0014 |
| 0.16 | −0.0632 | −0.0298 | −0.0020 |
| 0.18 | −0.0771 | −0.0371 | −0.0027 |
| 0.20 | −0.0914 | −0.0450 | −0.0035 |
| 0.22 | −0.1056 | −0.0533 | −0.0045 |
| 0.24 | −0.1196 | −0.0617 | −0.0056 |

Its rise is its mean move away from the gap at ±0.04 Å⁻¹, and a parabola has m/mₑ = 3.81 eV Å² × k² over that rise. These masses are the fitted series' at this one point, and the next section's average over all the warm carriers.

| Along | Rise (meV) | Mass (mₑ) |
| --- | --- | --- |
| [−1 1 0] | 4.50 | 1.4 |
| [−1 −1 2] | 2.00 | 3.0 |
| (0.74, 0.63, 0.24) | 0.10 | flat |

The band at the electrons' edge, in eV from that edge, through k = (0.5, 0, 0.5):

| Distance (Å⁻¹) | Along [−1 −1 0] | Along [−1 1 0] | Along [−1 0 2] |
| --- | --- | --- | --- |
| −0.24 | 0.0863 | 0.0741 | 0.0161 |
| −0.22 | 0.0734 | 0.0633 | 0.0144 |
| −0.20 | 0.0614 | 0.0531 | 0.0125 |
| −0.18 | 0.0504 | 0.0437 | 0.0107 |
| −0.16 | 0.0403 | 0.0350 | 0.0088 |
| −0.14 | 0.0312 | 0.0271 | 0.0070 |
| −0.12 | 0.0231 | 0.0201 | 0.0053 |
| −0.10 | 0.0162 | 0.0141 | 0.0038 |
| −0.08 | 0.0104 | 0.0091 | 0.0025 |
| −0.06 | 0.0059 | 0.0051 | 0.0014 |
| −0.04 | 0.0026 | 0.0023 | 0.0006 |
| −0.02 | 0.0006 | 0.0005 | 0.0001 |
| 0.00 | −0.0001 | −0.0001 | −0.0001 |
| 0.02 | 0.0006 | 0.0005 | 0.0001 |
| 0.04 | 0.0026 | 0.0023 | 0.0006 |
| 0.06 | 0.0059 | 0.0051 | 0.0014 |
| 0.08 | 0.0104 | 0.0091 | 0.0025 |
| 0.10 | 0.0162 | 0.0141 | 0.0038 |
| 0.12 | 0.0231 | 0.0201 | 0.0053 |
| 0.14 | 0.0312 | 0.0271 | 0.0070 |
| 0.16 | 0.0403 | 0.0350 | 0.0088 |
| 0.18 | 0.0504 | 0.0437 | 0.0107 |
| 0.20 | 0.0614 | 0.0531 | 0.0125 |
| 0.22 | 0.0734 | 0.0633 | 0.0144 |
| 0.24 | 0.0863 | 0.0741 | 0.0161 |

Its rises and masses are found in the same way.

| Along | Rise (meV) | Mass (mₑ) |
| --- | --- | --- |
| [−1 −1 0] | 2.70 | 2.3 |
| [−1 1 0] | 2.40 | 2.5 |
| [−1 0 2] | 0.70 | 8.7 |

### Effective masses

The mass that counts for conduction averages over every valley and band that the carriers occupy. With one time τ between collisions, σ = ne²τ/m, so the calculated σ/τ and n give the tensor 1/m without any knowledge of τ.

For holes at 300 K, BoltzTraP2 returned these densities and conductivities, with σ/τ in 10¹⁶ S/(m s):

| Fermi level into the band (eV) | Holes per cm³ | xx | xy | xz | yy | yz | zz |
| --- | --- | --- | --- | --- | --- | --- | --- |
| −0.260 | 1.26×10¹⁶ | 0.0083 | −0.0085 | −0.0014 | 0.0106 | 0.0003 | 0.0044 |
| −0.240 | 2.73×10¹⁶ | 0.0179 | −0.0184 | −0.0031 | 0.0231 | 0.0006 | 0.0096 |
| −0.220 | 5.91×10¹⁶ | 0.0389 | −0.0400 | −0.0067 | 0.0500 | 0.0012 | 0.0208 |
| −0.200 | 1.28×10¹⁷ | 0.0842 | −0.0867 | −0.0145 | 0.1084 | 0.0026 | 0.0451 |
| −0.180 | 2.77×10¹⁷ | 0.1825 | −0.1878 | −0.0314 | 0.2349 | 0.0057 | 0.0976 |
| −0.160 | 6.01×10¹⁷ | 0.3955 | −0.4070 | −0.0681 | 0.5089 | 0.0124 | 0.2115 |
| −0.140 | 1.30×10¹⁸ | 0.8566 | −0.8814 | −0.1475 | 1.1022 | 0.0267 | 0.4579 |
| −0.120 | 2.82×10¹⁸ | 1.8534 | −1.9070 | −0.3188 | 2.3844 | 0.0577 | 0.9901 |
| −0.100 | 6.09×10¹⁸ | 4.0019 | −4.1173 | −0.6872 | 5.1470 | 0.1239 | 2.1343 |
| −0.080 | 1.31×10¹⁹ | 8.6027 | −8.8484 | −1.4714 | 11.0570 | 0.2633 | 4.5718 |
| −0.060 | 2.79×10¹⁹ | 18.3216 | −18.8352 | −3.1078 | 23.5170 | 0.5472 | 9.6646 |
| −0.040 | 5.86×10¹⁹ | 38.2954 | −39.3280 | −6.3866 | 49.0220 | 1.0876 | 19.8934 |

Between those rows, the 1.0×10¹⁷ holes per cm³ of a net doping of 10¹⁷ have this σ/τ, in the same unit:

```
    0.065779    -0.067688    -0.011333
   -0.067688     0.084646     0.002056
   -0.011333     0.002056     0.035187
```

Dividing by ne²/mₑ = 0.2818, also in that unit, gives 1/m in 1/mₑ:

```
    0.23343    -0.24021    -0.04022
   -0.24021     0.30038     0.00730
   -0.04022     0.00730     0.12487
```

Its principal masses are 2.0 along [−1 1 0], 7.8 along [−1 −1 2] and over 30 along (0.74, 0.63, 0.24). The conductivity mass of grains side by side is their harmonic mean, 4.55 mₑ. The Fermi level lies 0.206 eV from the edge, inside the gap, where one parabolic band of free electrons would hold 8.56×10¹⁵ per cm³. The density-of-states mass is therefore (1.00×10¹⁷/8.56×10¹⁵)^(2/3) = 5.15 mₑ.

With four different tenths of the k-points left out of the fit, though never the two at the edges, the conductivity mass is 4.554, 4.541, 4.542 and 4.556. Its largest change, 0.013 mₑ, is taken as the error from the sampling.

For electrons at 300 K, BoltzTraP2 returned these densities and conductivities, with σ/τ in 10¹⁶ S/(m s):

| Fermi level into the band (eV) | Electrons per cm³ | xx | xy | xz | yy | yz | zz |
| --- | --- | --- | --- | --- | --- | --- | --- |
| −0.242 | 1.07×10¹⁶ | 0.0096 | 0.0012 | 0.0003 | 0.0094 | −0.0003 | 0.0008 |
| −0.222 | 2.33×10¹⁶ | 0.0208 | 0.0025 | 0.0005 | 0.0203 | −0.0006 | 0.0017 |
| −0.202 | 5.04×10¹⁶ | 0.0450 | 0.0055 | 0.0012 | 0.0441 | −0.0013 | 0.0036 |
| −0.182 | 1.09×10¹⁷ | 0.0976 | 0.0119 | 0.0026 | 0.0955 | −0.0028 | 0.0078 |
| −0.162 | 2.37×10¹⁷ | 0.2115 | 0.0257 | 0.0055 | 0.2069 | −0.0060 | 0.0169 |
| −0.142 | 5.13×10¹⁷ | 0.4581 | 0.0557 | 0.0120 | 0.4480 | −0.0129 | 0.0365 |
| −0.122 | 1.11×10¹⁸ | 0.9913 | 0.1205 | 0.0259 | 0.9693 | −0.0280 | 0.0789 |
| −0.102 | 2.40×10¹⁸ | 2.1410 | 0.2602 | 0.0557 | 2.0921 | −0.0603 | 0.1702 |
| −0.082 | 5.16×10¹⁸ | 4.6046 | 0.5596 | 0.1185 | 4.4940 | −0.1289 | 0.3644 |
| −0.062 | 1.10×10¹⁹ | 9.8170 | 1.1927 | 0.2471 | 9.5563 | −0.2713 | 0.7701 |
| −0.042 | 2.31×10¹⁹ | 20.5637 | 2.4963 | 0.4941 | 19.9099 | −0.5540 | 1.5852 |
| −0.022 | 4.68×10¹⁹ | 41.6706 | 5.0489 | 0.9120 | 39.9186 | −1.0692 | 3.1133 |
| −0.002 | 8.98×10¹⁹ | 79.9074 | 9.6390 | 1.4650 | 75.0689 | −1.8869 | 5.6992 |

Between those rows, the 1.0×10¹⁷ electrons per cm³ of a net doping of 10¹⁷ have this σ/τ, in the same unit:

```
    0.089273     0.010853     0.002343
    0.010853     0.087325    -0.002526
    0.002343    -0.002526     0.007121
```

Dividing by ne²/mₑ = 0.2818, also in that unit, gives 1/m in 1/mₑ:

```
    0.31680     0.03851     0.00831
    0.03851     0.30989    -0.00896
    0.00831    -0.00896     0.02527
```

Its principal masses are 2.8 along [1 1 0], 3.6 along [−1 1 0] and over 30 along [−1 0 2]. The conductivity mass of grains side by side is their harmonic mean, 4.60 mₑ. The Fermi level lies 0.185 eV from the edge, inside the gap, where one parabolic band of free electrons would hold 1.98×10¹⁶ per cm³. The density-of-states mass is therefore (1.00×10¹⁷/1.98×10¹⁶)^(2/3) = 2.94 mₑ.

With four different tenths of the k-points left out of the fit, though never the two at the edges, the conductivity mass is 4.604, 4.609, 4.609 and 4.592. Its largest change, 0.0090 mₑ, is taken as the error from the sampling. BoltzTraP2's four fits and sums, for both carriers, took 11 s on 4 CPUs (AMD EPYC).

Hotter carriers reach further from the edge, where a band is no longer a parabola and other valleys begin:

| Carriers | T (K) | Lightest | Middle | Heaviest | Conductivity mass | Density-of-states mass |
| --- | --- | --- | --- | --- | --- | --- |
| holes | 300 | 1.95 | 7.78 | over 30 | 4.55 | 5.15 |
| holes | 600 | 2.61 | 13.5 | over 30 | 6.34 | 4.85 |
| holes | 900 | 3.52 | 18.3 | over 30 | 8.50 | 4.46 |
| electrons | 300 | 2.84 | 3.63 | over 30 | 4.60 | 2.94 |
| electrons | 600 | 3.12 | 4.46 | over 30 | 5.20 | 2.84 |
| electrons | 900 | 3.42 | 5.39 | 21.8 | 5.73 | 2.73 |

### Polarons

A carrier in a polar crystal polarises the ions round it, and drags that cloud along. The coupling comes from the gap between the electronic permittivity ε∞ and the static one ε₀, which were calculated with the infrared response:

```
    4.329     0.007    -0.112
    0.007     4.191     0.086
   -0.112     0.086     4.248
```

```
   12.174    -1.282     0.136
   -1.282    12.036     0.705
    0.136     0.705    12.216
```

For long waves along x, y and z the longitudinal modes are the zeros of ε(ω), and each contributes a part of 1/ε∞ − 1/ε₀, here divided by three for the mean over the directions. The strongest are:

| Wave along | Energy (meV) | Frequency (THz) | Part of 1/ε∞ − 1/ε₀ |
| --- | --- | --- | --- |
| z | 95.1 | 22.99 | 0.0118 |
| x | 112.6 | 27.22 | 0.0104 |
| y | 86.2 | 20.85 | 0.0091 |
| y | 88.5 | 21.41 | 0.0082 |
| z | 82.5 | 19.94 | 0.0067 |
| y | 89.0 | 21.53 | 0.0057 |
| x | 97.8 | 23.66 | 0.0049 |
| z | 109.6 | 26.50 | 0.0047 |
| z | 96.4 | 23.30 | 0.0046 |
| x | 85.2 | 20.59 | 0.0045 |
| x | 85.8 | 20.74 | 0.0039 |
| z | 73.8 | 17.84 | 0.0037 |
| y | 70.1 | 16.95 | 0.0031 |
| z | 92.1 | 22.28 | 0.0031 |
| y | 82.7 | 20.00 | 0.0026 |
| x | 50.1 | 12.10 | 0.0025 |
| z | 44.6 | 10.78 | 0.0022 |
| y | 72.3 | 17.47 | 0.0022 |
| z | 43.7 | 10.56 | 0.0021 |
| y | 85.3 | 20.64 | 0.0021 |
| x | 93.9 | 22.71 | 0.0018 |
| y | 96.4 | 23.31 | 0.0017 |
| x | 75.4 | 18.23 | 0.0016 |
| x | 11.9 | 2.89 | 0.0014 |
| z | 20.0 | 4.84 | 0.0014 |
| x | 38.0 | 9.20 | 0.0014 |
| x | 82.9 | 20.05 | 0.0014 |
| x | 28.8 | 6.95 | 0.0013 |
| y | 21.2 | 5.11 | 0.0013 |
| y | 52.8 | 12.77 | 0.0012 |

All of them add up to 0.1527. They are replaced by the one phonon that a slow carrier would absorb as often, which is 60.5 meV at 300 K.

For holes, with their conductivity mass at 300 K, Fröhlich's coupling is α = (1/ε∞ − 1/ε₀) √(m Ry/ħω) = 0.1527 × √(4.55 × 13.606/0.0605) = 4.89. Feynman's model ties the carrier by a spring to a second particle that stands for the cloud, and chooses its two frequencies v and w, in units of ω, to make the energy least. At 0 K they are 3.98 and 2.17, which binds the polaron by 321 meV. At 300 K the free energy is least for 5.78 and 2.33. The length √(ħ/mω) is 5.3 Å, so the radius is 5.3 × √(3v/(2(v² − w²))) = 2.9 Å. That is under 5 Å, no more than a few bonds, so the continuum fails: its binding isn't to be believed, and its mass and mobility aren't given. Such a carrier is likely to trap itself on one site and move by hopping.

For electrons, with their conductivity mass at 300 K, Fröhlich's coupling is α = (1/ε∞ − 1/ε₀) √(m Ry/ħω) = 0.1527 × √(4.60 × 13.606/0.0605) = 4.91. Feynman's model ties the carrier by a spring to a second particle that stands for the cloud, and chooses its two frequencies v and w, in units of ω, to make the energy least. At 0 K they are 3.99 and 2.16, which binds the polaron by 323 meV. At 300 K the free energy is least for 5.80 and 2.32. The length √(ħ/mω) is 5.2 Å, so the radius is 5.2 × √(3v/(2(v² − w²))) = 2.9 Å. That is under 5 Å, no more than a few bonds, so the continuum fails: its binding isn't to be believed, and its mass and mobility aren't given. Such a carrier is likely to trap itself on one site and move by hopping.

| Carriers | T (K) | Phonon (meV) | α | v | w | Radius (Å) |
| --- | --- | --- | --- | --- | --- | --- |
| holes | 300 | 60.5 | 4.89 | 5.78 | 2.33 | 2.9 |
| holes | 600 | 64.9 | 4.72 | 8.11 | 4.14 | 2.5 |
| holes | 900 | 65.7 | 4.69 | 10.77 | 6.26 | 2.3 |
| electrons | 300 | 60.5 | 4.91 | 5.80 | 2.32 | 2.9 |
| electrons | 600 | 64.9 | 4.74 | 8.13 | 4.13 | 2.5 |
| electrons | 900 | 65.7 | 4.71 | 10.79 | 6.25 | 2.3 |

The model takes one round, parabolic band, with its mass at 300 K in every row, and one phonon, and leaves out the short-range pull of the lattice, which can trap a carrier even where the radius is large.

### The undoped crystal, and its dopants

A band holds carriers as N = 2(m kT/2πħ²)^(3/2) levels at its edge would, with m the density-of-states mass above. Heat then excites nᵢ = √(N_c N_v) exp(−E_g/2kT) of each kind. The gap is 1.122 eV, as these bands have it, and is kept at its value for atoms at rest.

| T (K) | N_c (per cm³) | N_v (per cm³) | E_g/2kT | nᵢ (per cm³) | Fermi level above the valence top (eV) |
| --- | --- | --- | --- | --- | --- |
| 300 | 1.27×10²⁰ | 2.93×10²⁰ | 21.71 | 7.20×10¹⁰ | 0.572 |
| 600 | 3.40×10²⁰ | 7.58×10²⁰ | 10.85 | 9.80×10¹⁵ | 0.582 |
| 900 | 5.89×10²⁰ | 1.23×10²¹ | 7.24 | 6.13×10¹⁷ | 0.590 |

A singly charged acceptor that kept the band's shape would hold one of its holes as a hydrogen atom does. With the mean static permittivity of 12.14, it is bound by 13.606 eV × 4.55/12.14² = 420 meV, at a radius of 0.529 Å × 12.14/4.55 = 1.4 Å. That is under 5 Å, too small for this picture, so the real level depends on the dopant and is likely to be deep.

A singly charged donor that kept the band's shape would hold one of its electrons as a hydrogen atom does. With the mean static permittivity of 12.14, it is bound by 13.606 eV × 4.60/12.14² = 425 meV, at a radius of 0.529 Å × 12.14/4.60 = 1.4 Å. That is under 5 Å, too small for this picture, so the real level depends on the dopant and is likely to be deep.

### Limits

A mass's error bar is its largest change when a tenth of the k-points is left out of the fit. That covers the sampling alone, and not the functional or the model. Any open shell's filling is the one in which the run settled, and wasn't compared with others. No Boltzmann mobility is given. Moments that heat has disordered would scatter the carriers and change their bands, which this calculation leaves out. Whether the crystal can be doped is a question for its defects.

## The gap against temperature of Mn3VSb3O13 in polymorph F3

Structure: F3-1 (P1), 20 atoms; these results are for that ordering alone
Spins: parallel (V↑, Mn↑, Mn↑, Mn↑), held fully ordered at every temperature; U − J: V 2.2 eV, Mn 1.7 eV, from the calculation of the Hubbard U

Atoms move even at 0 K, and that moves the band edges. The shift is found here by freezing the motion. In a supercell every phonon is given its root mean square amplitude at a temperature, with a random sign, and DFT gives the levels of that one arrangement. Each pattern of signs is calculated forward and reversed, which cancels every term that is odd in the displacements, and several patterns show how much is left of the cross terms between modes. The same signs serve at every temperature. Freezing the atoms is sound between levels that lie far more than a phonon's energy apart, and is rough for closer ones.

The levels are from VASP with r²SCAN+rVV10+U at a cutoff of 500 eV. The density is summed at the one wave vector (¼, ¼, ¼) of the supercell, which can split degenerate levels a little, and the wave vectors of the band edges are added with no weight. The weighted point alone sets the Fermi level, so the occupations that VASP prints at the others mean nothing, and the edges are found by counting bands. Only differences from the same supercell at rest are used. A single edge's shift is measured from the cell's mean electrostatic potential, and only the gap's is free of that reference.

### The magnetic state

The crystal's own cell was first run in r²SCAN+rVV10+U with its moment free, at 600 eV and on a 5×5×3 mesh. VASP's last line, and its levels at the edges, were:

```
   1 F= -.24960311E+03 E0= -.24960311E+03  d E =-.147548E-48  mag=    14.9998
 spin component 1
 k-point    16 :       0.4000    0.0000    0.3333
  band No.  band energies     occupation
     97       5.2170      1.00000
     98       5.5760      1.00000
     99       6.7359      0.00000
    100       7.5656      0.00000
 spin component 1
 k-point    17 :      -0.4000    0.0000    0.3333
  band No.  band energies     occupation
     97       5.2619      1.00000
     98       5.5398      1.00000
     99       6.7319      0.00000
    100       7.6378      0.00000
```

The moments within the atoms' spheres, in μB, are +0.84 on V, +3.87 on Mn, +3.28 on Mn and +3.89 on Mn, and the gap is 1.156 eV. Every supercell is held at this cell's net moment, 15 μB for each cell in it, and takes these edges' wave vectors. The supercells' energies can't be compared with this one, as their cutoff and wave vectors differ.

### The supercells and their phonons

A displaced supercell samples only the phonons whose waves fit it, so it should be wide in every direction. Among the multiples of the cell of its size, the roundest was taken, and a smaller one to show how much the size matters.

| Supercell | Atoms | Rows, in the cell's vectors | Lengths (Å) | Volume (Å³) |
| --- | --- | --- | --- | --- |
| Main | 80 | −1 −1 1; 0 −2 0; 2 −1 0 | 10.32, 10.48, 10.93 | 935 |
| Small | 40 | 1 −1 0; 1 1 0; 0 0 1 | 7.02, 7.34, 9.43 | 468 |

The phonons come from PET-MAD, a potential learned from r²SCAN, which is the one meant here unless another is named, by displacements of 0.02 Å at DFT's lattice. Its atoms were first relaxed, and moved by at most 0.390 Å. The modes are then laid on DFT's own positions. The main supercell has 237 modes besides the translations, all real. Their frequencies in THz are:

```
1.38 1.47 1.47 2.08 2.38 2.46 2.46 2.49 2.61 2.65 2.65 2.79 2.81 2.81 2.96 2.97
3.12 3.26 3.26 3.26 3.44 3.50 3.50 3.60 3.71 3.80 3.80 4.11 4.19 4.19 4.27 4.27
4.37 4.58 4.63 4.63 4.64 4.76 4.94 4.94 5.13 5.18 5.27 5.48 5.48 5.53 5.58 5.58
5.70 5.76 5.76 5.77 6.03 6.03 6.21 6.23 6.36 6.45 6.46 6.46 6.53 6.53 6.54 6.57
6.86 6.88 6.88 7.00 7.01 7.02 7.02 7.21 7.23 7.23 7.30 7.42 7.46 7.54 7.54 7.70
7.78 7.78 7.88 7.88 7.88 7.90 7.98 8.07 8.19 8.34 8.38 8.38 8.44 8.44 8.52 8.54
8.69 8.76 8.76 8.89 8.95 8.95 9.03 9.04 9.16 9.24 9.32 9.32 9.36 9.38 9.60 9.65
9.65 9.71 9.78 9.78 9.96 9.96 9.97 10.31 10.39 10.39 10.39 10.41 10.48 10.49 10.49 10.58
10.61 10.81 10.81 10.93 10.96 11.04 11.04 11.13 11.13 11.16 11.37 11.40 11.40 11.46 11.46 11.47
11.59 11.65 11.81 11.94 11.94 11.96 12.04 12.08 12.27 12.28 12.28 12.31 12.51 12.52 12.52 12.62
12.77 12.77 12.87 12.95 12.95 13.14 13.14 13.15 13.16 13.34 13.34 13.34 13.55 13.68 13.74 13.74
13.78 13.95 13.95 13.97 14.23 14.23 14.42 14.42 14.52 14.60 14.61 14.63 14.63 14.83 14.83 14.96
14.96 15.22 15.22 15.36 15.39 15.53 15.61 15.61 15.62 16.08 16.16 16.16 16.23 16.48 16.60 16.67
16.67 16.89 16.92 16.92 17.04 17.12 17.31 17.32 17.32 17.56 17.56 17.58 17.66 18.92 18.97 18.97
19.06 19.33 19.34 19.35 19.35 20.72 20.77 20.78 20.78 21.77 21.77 21.77 21.86
```

A mode of angular frequency ω has the mean square amplitude σ² = (ħ/2ω) coth(ħω/2kT), in coordinates weighted by the square root of the mass. Summed over the modes, that gives each element's root mean square displacement along one axis, in pm:

| T (K) | O | V | Mn | Sb |
| --- | --- | --- | --- | --- |
| 0 | 5.7 | 3.9 | 4.1 | 3.0 |
| 75 | 5.9 | 4.3 | 4.7 | 3.5 |
| 150 | 6.7 | 5.1 | 5.8 | 4.4 |
| 300 | 8.3 | 6.7 | 7.8 | 6.0 |
| 600 | 11.2 | 9.3 | 10.8 | 8.4 |

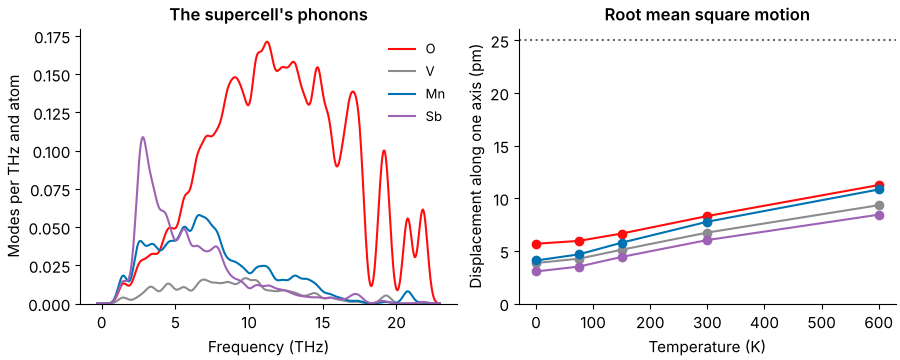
The phonons from which the supercell of 80 atoms is displaced, divided among the elements by their shares of each mode's kinetic energy (left), and each element's harmonic motion (right). Temperatures at which any element passes the dotted line aren't used.

Harmonic motion is taken as a guide only up to 25 pm, and the supercells are displaced as at 0, 300 and 600 K.

### The main supercell, of 80 atoms

At rest its 724 electrons fill 392 and 332 bands in the two spins. VASP's settings, its cycles and its levels round the gap were:

```
ENCUT = 500
EDIFF = 2.4e-05
NBANDS = 464
ISMEAR = 0
SIGMA = 0.02
ISPIN = 2
NUPDOWN = 60
LDAU = True
LDAUL = -1 2 2 -1
LDAUU = 0.0 2.2 1.7 0.0
METAGGA = R2SCAN
LUSE_VDW = True
BPARAM = 11.95
CPARAM = 0.0093
ISYM = -1
```

```
       N       E                     dE             d eps       ncg     rms          rms(c)
DAV:   1     0.298206554134E+05    0.29821E+05   -0.10048E+05  9460   0.127E+04
DAV:   2     0.121509829376E+05   -0.17670E+05   -0.15131E+05  7140   0.216E+03
DAV:   3     0.302818729528E+04   -0.91228E+04   -0.84880E+04  7590   0.897E+02
DAV:   4     0.100783305205E+03   -0.29274E+04   -0.26851E+04 10900   0.754E+02
DAV:   5    -0.825243147150E+03   -0.92603E+03   -0.82932E+03 10790   0.552E+02
DAV:   6    -0.115390631860E+04   -0.32866E+03   -0.30484E+03 10860   0.325E+02    0.105E+02
DAV:   7    -0.964877899165E+03    0.18903E+03   -0.12236E+03 11050   0.203E+02    0.734E+01
DAV:   8    -0.971674262347E+03   -0.67964E+01   -0.50546E+02 11160   0.160E+02    0.433E+01
DAV:   9    -0.986400558757E+03   -0.14726E+02   -0.18907E+02 11160   0.864E+01    0.379E+01
DAV:  10    -0.993280795547E+03   -0.68802E+01   -0.84941E+01 11150   0.589E+01    0.234E+01
DAV:  11    -0.995256936407E+03   -0.19761E+01   -0.30683E+01  9770   0.640E+01    0.133E+01
DAV:  12    -0.997818202047E+03   -0.25613E+01   -0.22572E+01 11160   0.229E+01    0.802E+00
DAV:  13    -0.998156363175E+03   -0.33816E+00   -0.66932E+00 11120   0.197E+01    0.520E+00
DAV:  14    -0.998170371486E+03   -0.14008E-01   -0.25678E+00 11090   0.771E+00    0.269E+00
DAV:  15    -0.998210532922E+03   -0.40161E-01   -0.11637E+00 11050   0.707E+00    0.126E+00
DAV:  16    -0.998250153094E+03   -0.39620E-01   -0.44018E-01 11160   0.377E+00    0.784E-01
DAV:  17    -0.998260722481E+03   -0.10569E-01   -0.15507E-01 11160   0.230E+00    0.519E-01
DAV:  18    -0.998264633058E+03   -0.39106E-02   -0.68893E-02 11140   0.129E+00    0.205E-01
DAV:  19    -0.998267982850E+03   -0.33498E-02   -0.30051E-02 11040   0.909E-01    0.111E-01
DAV:  20    -0.998269267974E+03   -0.12851E-02   -0.12589E-02 10210   0.491E-01    0.911E-02
DAV:  21    -0.998269858863E+03   -0.59089E-03   -0.56395E-03  8680   0.446E-01    0.643E-02
DAV:  22    -0.998270100272E+03   -0.24141E-03   -0.25323E-03  7540   0.224E-01    0.342E-02
DAV:  23    -0.998270305062E+03   -0.20479E-03   -0.11618E-03  7180   0.170E-01    0.367E-02
DAV:  24    -0.998270351507E+03   -0.46445E-04   -0.53872E-04  6720   0.137E-01    0.262E-02
DAV:  25    -0.998270391244E+03   -0.39737E-04   -0.24984E-04  5980   0.117E-01    0.172E-02
DAV:  26    -0.998270380453E+03    0.10790E-04   -0.12217E-04  5660   0.717E-02
   1 F= -.99827038E+03 E0= -.99827038E+03  d E =-.265798E-38  mag=    59.9999
```

```
 spin component 1
 k-point     2 :      -0.0667    0.0000   -0.2000
  band No.  band energies     occupation
    387       5.2319      1.00000
    388       5.2670      1.00000
    389       5.3801      1.00000
    390       5.4353      1.00000
    391       5.5137      1.00000
    392       5.5764      1.00000
    393       6.7373      0.00000
    394       6.8751      0.00000
    395       6.9275      0.00000
    396       7.0782      0.00000
    397       7.1290      0.00000
    398       7.5685      0.00000
 spin component 1
 k-point     3 :      -0.2667    0.0000    0.2000
  band No.  band energies     occupation
    387       5.2632      1.00000
    388       5.2898      1.00000
    389       5.3743      1.00000
    390       5.4197      1.00000
    391       5.5065      1.00000
    392       5.5407      1.00000
    393       6.7333      0.00000
    394       6.9377      0.00000
    395       6.9720      0.00000
    396       7.0522      0.00000
    397       7.1349      0.00000
    398       7.6405      0.00000
```

In the supercell's zone the valence edge lies at (−0.067, 0, −0.2) in spin 1, and the conduction edge at (−0.267, 0, 0.2) in spin 1. The gap at rest is 6.7333 − 5.5764 = 1.1569 eV, the energy is −998.2704 eV, and the root mean square force 0.121 eV/Å.

Vibrations mix levels that are closer than a phonon's energy, which here reaches 90 meV. So each edge is followed as the mean of a group of levels, cut off at the widest spacing that starts within 90 meV of the edge and ends beyond 35 meV. That is the mean of 2 levels within 0.063 eV for the valence edge, at 5.5450 eV, and one level for the conduction edge, at 6.7333 eV. Their separation at rest is 1.1883 eV, and its change is taken as the gap's shift.

#### Main supercell at 0 K

Pattern 1, forward: 26 cycles, energy −994.7655 eV, root mean square force 0.932 eV/Å.

```
 spin component 1
 k-point     2 :      -0.0667    0.0000   -0.2000
  band No.  band energies     occupation
    387       5.2523      1.00000
    388       5.3066      1.00000
    389       5.4040      1.00000
    390       5.4935      1.00000
    391       5.5735      1.00000
    392       5.7594      1.00000
    393       6.4301      0.00000
    394       6.5541      0.00000
    395       6.7057      0.00000
    396       6.8908      0.00000
    397       7.0568      0.00000
    398       7.4264      0.00000
 spin component 1
 k-point     3 :      -0.2667    0.0000    0.2000
  band No.  band energies     occupation
    387       5.2499      1.00000
    388       5.3088      1.00000
    389       5.4493      1.00000
    390       5.4823      1.00000
    391       5.5580      1.00000
    392       5.7412      1.00000
    393       6.4245      0.00000
    394       6.5547      0.00000
    395       6.7078      0.00000
    396       6.9972      0.00000
    397       7.0482      0.00000
    398       7.4612      0.00000
```

Pattern 1, reversed: 26 cycles, energy −994.8263 eV, root mean square force 0.886 eV/Å.

```
 spin component 1
 k-point     2 :      -0.0667    0.0000   -0.2000
  band No.  band energies     occupation
    387       5.2629      1.00000
    388       5.3089      1.00000
    389       5.3994      1.00000
    390       5.4616      1.00000
    391       5.5336      1.00000
    392       5.7119      1.00000
    393       6.6994      0.00000
    394       6.8130      0.00000
    395       7.0529      0.00000
    396       7.2790      0.00000
    397       7.3567      0.00000
    398       7.4013      0.00000
 spin component 1
 k-point     3 :      -0.2667    0.0000    0.2000
  band No.  band energies     occupation
    387       5.2969      1.00000
    388       5.3249      1.00000
    389       5.4230      1.00000
    390       5.4405      1.00000
    391       5.5303      1.00000
    392       5.6816      1.00000
    393       6.7230      0.00000
    394       6.8768      0.00000
    395       7.0722      0.00000
    396       7.2556      0.00000
    397       7.3617      0.00000
    398       7.4229      0.00000
```

Pattern 2, forward: 26 cycles, energy −994.4863 eV, root mean square force 0.880 eV/Å.

```
 spin component 1
 k-point     2 :      -0.0667    0.0000   -0.2000
  band No.  band energies     occupation
    387       5.2168      1.00000
    388       5.2959      1.00000
    389       5.4917      1.00000
    390       5.5888      1.00000
    391       5.6574      1.00000
    392       5.7447      1.00000
    393       6.6793      0.00000
    394       6.8128      0.00000
    395       6.9330      0.00000
    396       7.2226      0.00000
    397       7.3046      0.00000
    398       7.3672      0.00000
 spin component 1
 k-point     3 :      -0.2667    0.0000    0.2000
  band No.  band energies     occupation
    387       5.2210      1.00000
    388       5.3385      1.00000
    389       5.4895      1.00000
    390       5.5664      1.00000
    391       5.6567      1.00000
    392       5.7241      1.00000
    393       6.6857      0.00000
    394       6.9335      0.00000
    395       6.9586      0.00000
    396       7.1956      0.00000
    397       7.2476      0.00000
    398       7.3797      0.00000
```

Pattern 2, reversed: 26 cycles, energy −994.0857 eV, root mean square force 1.061 eV/Å.

```
 spin component 1
 k-point     2 :      -0.0667    0.0000   -0.2000
  band No.  band energies     occupation
    387       5.2635      1.00000
    388       5.3490      1.00000
    389       5.3899      1.00000
    390       5.5345      1.00000
    391       5.6115      1.00000
    392       5.8069      1.00000
    393       6.5934      0.00000
    394       6.7268      0.00000
    395       6.7897      0.00000
    396       6.9206      0.00000
    397       7.2253      0.00000
    398       7.4415      0.00000
 spin component 1
 k-point     3 :      -0.2667    0.0000    0.2000
  band No.  band energies     occupation
    387       5.3118      1.00000
    388       5.3405      1.00000
    389       5.3852      1.00000
    390       5.5283      1.00000
    391       5.5969      1.00000
    392       5.7992      1.00000
    393       6.5883      0.00000
    394       6.7246      0.00000
    395       6.8438      0.00000
    396       6.9663      0.00000
    397       7.2014      0.00000
    398       7.4732      0.00000
```

Pattern 3, forward: 26 cycles, energy −993.8501 eV, root mean square force 1.095 eV/Å.

```
 spin component 1
 k-point     2 :      -0.0667    0.0000   -0.2000
  band No.  band energies     occupation
    387       5.2559      1.00000
    388       5.3030      1.00000
    389       5.4938      1.00000
    390       5.6060      1.00000
    391       5.7668      1.00000
    392       5.8501      1.00000
    393       6.4127      0.00000
    394       6.6753      0.00000
    395       6.8271      0.00000
    396       6.8789      0.00000
    397       7.1102      0.00000
    398       7.1852      0.00000
 spin component 1
 k-point     3 :      -0.2667    0.0000    0.2000
  band No.  band energies     occupation
    387       5.2452      1.00000
    388       5.3397      1.00000
    389       5.4987      1.00000
    390       5.6116      1.00000
    391       5.7567      1.00000
    392       5.8358      1.00000
    393       6.4132      0.00000
    394       6.6977      0.00000
    395       6.8450      0.00000
    396       6.9257      0.00000
    397       7.0880      0.00000
    398       7.2187      0.00000
```

Pattern 3, reversed: 26 cycles, energy −994.0102 eV, root mean square force 1.053 eV/Å.

```
 spin component 1
 k-point     2 :      -0.0667    0.0000   -0.2000
  band No.  band energies     occupation
    387       5.2551      1.00000
    388       5.3712      1.00000
    389       5.5642      1.00000
    390       5.5876      1.00000
    391       5.7394      1.00000
    392       6.0040      1.00000
    393       6.7531      0.00000
    394       6.8105      0.00000
    395       7.0562      0.00000
    396       7.2076      0.00000
    397       7.2917      0.00000
    398       7.4069      0.00000
 spin component 1
 k-point     3 :      -0.2667    0.0000    0.2000
  band No.  band energies     occupation
    387       5.2601      1.00000
    388       5.4045      1.00000
    389       5.5440      1.00000
    390       5.5799      1.00000
    391       5.7420      1.00000
    392       5.9937      1.00000
    393       6.7940      0.00000
    394       6.8769      0.00000
    395       7.0349      0.00000
    396       7.1937      0.00000
    397       7.2955      0.00000
    398       7.4302      0.00000
```

| Pattern | Separation, forward (eV) | Reversed (eV) | Their mean (eV) | Less that at rest (meV) | Valence edge's shift (meV) | Conduction edge's shift (meV) |
| --- | --- | --- | --- | --- | --- | --- |
| 1 | 0.7580 | 1.1002 | 0.9291 | −259.1 | +99.6 | −159.5 |
| 2 | 0.9846 | 0.8791 | 0.9319 | −256.4 | +160.1 | −96.3 |
| 3 | 0.6047 | 0.9223 | 0.7635 | −424.7 | +295.0 | −129.7 |

The mean shift of the gap is −313.4 meV, with a standard error of 55.7 meV over the 3 patterns.

#### Main supercell at 300 K

Pattern 1, forward: 26 cycles, energy −992.3465 eV, root mean square force 1.148 eV/Å.

```
 spin component 1
 k-point     2 :      -0.0667    0.0000   -0.2000
  band No.  band energies     occupation
    387       5.2708      1.00000
    388       5.3307      1.00000
    389       5.4452      1.00000
    390       5.5590      1.00000
    391       5.6317      1.00000
    392       5.8052      1.00000
    393       6.3478      0.00000
    394       6.5169      0.00000
    395       6.6604      0.00000
    396       6.8556      0.00000
    397       7.0018      0.00000
    398       7.4002      0.00000
 spin component 1
 k-point     3 :      -0.2667    0.0000    0.2000
  band No.  band energies     occupation
    387       5.2606      1.00000
    388       5.3300      1.00000
    389       5.4906      1.00000
    390       5.5395      1.00000
    391       5.6214      1.00000
    392       5.7863      1.00000
    393       6.3453      0.00000
    394       6.5122      0.00000
    395       6.6741      0.00000
    396       6.9581      0.00000
    397       6.9904      0.00000
    398       7.4506      0.00000
```

Pattern 1, reversed: 26 cycles, energy −992.3213 eV, root mean square force 1.119 eV/Å.

```
 spin component 1
 k-point     2 :      -0.0667    0.0000   -0.2000
  band No.  band energies     occupation
    387       5.3067      1.00000
    388       5.3865      1.00000
    389       5.4731      1.00000
    390       5.4959      1.00000
    391       5.5781      1.00000
    392       5.7342      1.00000
    393       6.6698      0.00000
    394       6.7868      0.00000
    395       7.0212      0.00000
    396       7.2994      0.00000
    397       7.3561      0.00000
    398       7.3993      0.00000
 spin component 1
 k-point     3 :      -0.2667    0.0000    0.2000
  band No.  band energies     occupation
    387       5.3318      1.00000
    388       5.3746      1.00000
    389       5.4595      1.00000
    390       5.5178      1.00000
    391       5.5876      1.00000
    392       5.7000      1.00000
    393       6.7027      0.00000
    394       6.8503      0.00000
    395       7.0337      0.00000
    396       7.2636      0.00000
    397       7.3660      0.00000
    398       7.4176      0.00000
```

Pattern 2, forward: 26 cycles, energy −991.3432 eV, root mean square force 1.153 eV/Å.

```
 spin component 1
 k-point     2 :      -0.0667    0.0000   -0.2000
  band No.  band energies     occupation
    387       5.2956      1.00000
    388       5.4653      1.00000
    389       5.5802      1.00000
    390       5.6492      1.00000
    391       5.7181      1.00000
    392       5.9109      1.00000
    393       6.6757      0.00000
    394       6.7463      0.00000
    395       6.9401      0.00000
    396       7.1662      0.00000
    397       7.2599      0.00000
    398       7.3022      0.00000
 spin component 1
 k-point     3 :      -0.2667    0.0000    0.2000
  band No.  band energies     occupation
    387       5.3445      1.00000
    388       5.4739      1.00000
    389       5.5556      1.00000
    390       5.6240      1.00000
    391       5.7105      1.00000
    392       5.8928      1.00000
    393       6.6890      0.00000
    394       6.8825      0.00000
    395       6.9431      0.00000
    396       7.1562      0.00000
    397       7.1925      0.00000
    398       7.2999      0.00000
```

Pattern 2, reversed: 26 cycles, energy −989.7049 eV, root mean square force 1.719 eV/Å.

```
 spin component 1
 k-point     2 :      -0.0667    0.0000   -0.2000
  band No.  band energies     occupation
    387       5.3139      1.00000
    388       5.4141      1.00000
    389       5.5777      1.00000
    390       5.6047      1.00000
    391       5.6954      1.00000
    392       5.9312      1.00000
    393       6.5852      0.00000
    394       6.6882      0.00000
    395       6.7270      0.00000
    396       6.8678      0.00000
    397       7.2228      0.00000
    398       7.4001      0.00000
 spin component 1
 k-point     3 :      -0.2667    0.0000    0.2000
  band No.  band energies     occupation
    387       5.3719      1.00000
    388       5.3970      1.00000
    389       5.5669      1.00000
    390       5.5985      1.00000
    391       5.6913      1.00000
    392       5.9286      1.00000
    393       6.5834      0.00000
    394       6.7092      0.00000
    395       6.7842      0.00000
    396       6.8827      0.00000
    397       7.1994      0.00000
    398       7.4262      0.00000
```

Pattern 3, forward: 26 cycles, energy −989.8768 eV, root mean square force 1.556 eV/Å.

```
 spin component 1
 k-point     2 :      -0.0667    0.0000   -0.2000
  band No.  band energies     occupation
    387       5.3615      1.00000
    388       5.3819      1.00000
    389       5.5800      1.00000
    390       5.6299      1.00000
    391       5.8478      1.00000
    392       5.8765      1.00000
    393       6.4344      0.00000
    394       6.5779      0.00000
    395       6.7618      0.00000
    396       6.8371      0.00000
    397       7.1087      0.00000
    398       7.1441      0.00000
 spin component 1
 k-point     3 :      -0.2667    0.0000    0.2000
  band No.  band energies     occupation
    387       5.3487      1.00000
    388       5.3987      1.00000
    389       5.5919      1.00000
    390       5.6336      1.00000
    391       5.8393      1.00000
    392       5.8640      1.00000
    393       6.4390      0.00000
    394       6.5941      0.00000
    395       6.7838      0.00000
    396       6.8869      0.00000
    397       7.0811      0.00000
    398       7.1521      0.00000
```

Pattern 3, reversed: 27 cycles, energy −990.3058 eV, root mean square force 1.462 eV/Å.

```
 spin component 1
 k-point     2 :      -0.0667    0.0000   -0.2000
  band No.  band energies     occupation
    387       5.3149      1.00000
    388       5.4037      1.00000
    389       5.5615      1.00000
    390       5.6622      1.00000
    391       5.8774      1.00000
    392       6.2499      1.00000
    393       6.6564      0.00000
    394       6.8085      0.00000
    395       7.0292      0.00000
    396       7.1933      0.00000
    397       7.3037      0.00000
    398       7.3781      0.00000
 spin component 1
 k-point     3 :      -0.2667    0.0000    0.2000
  band No.  band energies     occupation
    387       5.3226      1.00000
    388       5.4256      1.00000
    389       5.5485      1.00000
    390       5.6517      1.00000
    391       5.8835      1.00000
    392       6.2318      1.00000
    393       6.7505      0.00000
    394       6.8151      0.00000
    395       7.0140      0.00000
    396       7.1776      0.00000
    397       7.3267      0.00000
    398       7.3670      0.00000
```

| Pattern | Separation, forward (eV) | Reversed (eV) | Their mean (eV) | Less that at rest (meV) | Valence edge's shift (meV) | Conduction edge's shift (meV) |
| --- | --- | --- | --- | --- | --- | --- |
| 1 | 0.6268 | 1.0465 | 0.8367 | −351.6 | +142.3 | −209.3 |
| 2 | 0.8745 | 0.7701 | 0.8223 | −365.9 | +268.9 | −97.1 |
| 3 | 0.5769 | 0.6868 | 0.6319 | −556.4 | +417.8 | −138.6 |

The mean shift of the gap is −424.6 meV, with a standard error of 66.0 meV over the 3 patterns.

#### Main supercell at 600 K

Pattern 1, forward: 26 cycles, energy −987.8610 eV, root mean square force 1.533 eV/Å.

```
 spin component 1
 k-point     2 :      -0.0667    0.0000   -0.2000
  band No.  band energies     occupation
    387       5.3183      1.00000
    388       5.3698      1.00000
    389       5.5313      1.00000
    390       5.6225      1.00000
    391       5.7333      1.00000
    392       5.8893      1.00000
    393       6.1892      0.00000
    394       6.4214      0.00000
    395       6.6056      0.00000
    396       6.8002      0.00000
    397       6.9548      0.00000
    398       7.3172      0.00000
 spin component 1
 k-point     3 :      -0.2667    0.0000    0.2000
  band No.  band energies     occupation
    387       5.3092      1.00000
    388       5.3714      1.00000
    389       5.5570      1.00000
    390       5.6153      1.00000
    391       5.7140      1.00000
    392       5.8729      1.00000
    393       6.1918      0.00000
    394       6.4118      0.00000
    395       6.6412      0.00000
    396       6.8980      0.00000
    397       6.9256      0.00000
    398       7.3561      0.00000
```

Pattern 1, reversed: 27 cycles, energy −987.7684 eV, root mean square force 1.499 eV/Å.

```
 spin component 1
 k-point     2 :      -0.0667    0.0000   -0.2000
  band No.  band energies     occupation
    387       5.3721      1.00000
    388       5.5187      1.00000
    389       5.5298      1.00000
    390       5.6259      1.00000
    391       5.7118      1.00000
    392       5.7938      1.00000
    393       6.5598      0.00000
    394       6.7227      0.00000
    395       6.9264      0.00000
    396       7.2578      0.00000
    397       7.3002      0.00000
    398       7.3637      0.00000
 spin component 1
 k-point     3 :      -0.2667    0.0000    0.2000
  band No.  band energies     occupation
    387       5.3950      1.00000
    388       5.5028      1.00000
    389       5.5203      1.00000
    390       5.6484      1.00000
    391       5.7206      1.00000
    392       5.7666      1.00000
    393       6.6048      0.00000
    394       6.7621      0.00000
    395       6.9337      0.00000
    396       7.2392      0.00000
    397       7.3205      0.00000
    398       7.3770      0.00000
```

Pattern 2, forward: 27 cycles, energy −986.1626 eV, root mean square force 1.554 eV/Å.

```
 spin component 1
 k-point     2 :      -0.0667    0.0000   -0.2000
  band No.  band energies     occupation
    387       5.3471      1.00000
    388       5.5734      1.00000
    389       5.7031      1.00000
    390       5.7665      1.00000
    391       5.8558      1.00000
    392       6.1042      1.00000
    393       6.5974      0.00000
    394       6.6888      0.00000
    395       6.9217      0.00000
    396       7.0873      0.00000
    397       7.1579      0.00000
    398       7.3015      0.00000
 spin component 1
 k-point     3 :      -0.2667    0.0000    0.2000
  band No.  band energies     occupation
    387       5.3757      1.00000
    388       5.5928      1.00000
    389       5.6577      1.00000
    390       5.7645      1.00000
    391       5.8387      1.00000
    392       6.0767      1.00000
    393       6.6526      0.00000
    394       6.7784      0.00000
    395       6.9210      0.00000
    396       7.0764      0.00000
    397       7.1423      0.00000
    398       7.2513      0.00000
```

Pattern 2, reversed: 28 cycles, energy −981.6890 eV, root mean square force 2.905 eV/Å.

```
 spin component 1
 k-point     2 :      -0.0667    0.0000   -0.2000
  band No.  band energies     occupation
    387       5.3921      1.00000
    388       5.4882      1.00000
    389       5.6559      1.00000
    390       5.7185      1.00000
    391       5.7957      1.00000
    392       6.1419      1.00000
    393       6.5032      0.00001
    394       6.6021      0.00000
    395       6.6628      0.00000
    396       6.7863      0.00000
    397       7.2556      0.00000
    398       7.4111      0.00000
 spin component 1
 k-point     3 :      -0.2667    0.0000    0.2000
  band No.  band energies     occupation
    387       5.4060      1.00000
    388       5.5063      1.00000
    389       5.6365      1.00000
    390       5.7109      1.00000
    391       5.8018      1.00000
    392       6.1487      1.00000
    393       6.5323      0.00000
    394       6.6470      0.00000
    395       6.6783      0.00000
    396       6.7842      0.00000
    397       7.2356      0.00000
    398       7.4214      0.00000
```

Pattern 3, forward: 27 cycles, energy −982.8328 eV, root mean square force 2.307 eV/Å.

```
 spin component 1
 k-point     2 :      -0.0667    0.0000   -0.2000
  band No.  band energies     occupation
    387       5.5021      1.00000
    388       5.5197      1.00000
    389       5.6435      1.00000
    390       5.7307      1.00000
    391       5.9087      1.00000
    392       5.9779      1.00000
    393       6.3804      0.00000
    394       6.4982      0.00000
    395       6.6663      0.00000
    396       6.7829      0.00000
    397       7.0539      0.00000
    398       7.1012      0.00000
 spin component 1
 k-point     3 :      -0.2667    0.0000    0.2000
  band No.  band energies     occupation
    387       5.4707      1.00000
    388       5.5251      1.00000
    389       5.6580      1.00000
    390       5.7315      1.00000
    391       5.9092      1.00000
    392       5.9635      1.00000
    393       6.3928      0.00000
    394       6.5127      0.00000
    395       6.6935      0.00000
    396       6.8205      0.00000
    397       7.0461      0.00000
    398       7.0886      0.00000
```

Pattern 3, reversed: 29 cycles, energy −984.0130 eV, root mean square force 2.067 eV/Å.

```
 spin component 1
 k-point     2 :      -0.0667    0.0000   -0.2000
  band No.  band energies     occupation
    387       5.4015      1.00000
    388       5.5034      1.00000
    389       5.6316      1.00000
    390       5.7506      1.00000
    391       6.0294      1.00000
    392       6.4192      1.00000
    393       6.5623      0.30883
    394       6.8034      0.00000
    395       6.9586      0.00000
    396       7.0762      0.00000
    397       7.2361      0.00000
    398       7.4169      0.00000
 spin component 1
 k-point     3 :      -0.2667    0.0000    0.2000
  band No.  band energies     occupation
    387       5.4125      1.00000
    388       5.5078      1.00000
    389       5.6289      1.00000
    390       5.7399      1.00000
    391       6.0366      1.00000
    392       6.4095      1.00000
    393       6.6300      0.00000
    394       6.8040      0.00000
    395       6.9499      0.00000
    396       7.0568      0.00000
    397       7.2544      0.00000
    398       7.4036      0.00000
```

| Pattern | Separation, forward (eV) | Reversed (eV) | Their mean (eV) | Less that at rest (meV) | Valence edge's shift (meV) | Conduction edge's shift (meV) |
| --- | --- | --- | --- | --- | --- | --- |
| 1 | 0.3805 | 0.8520 | 0.6162 | −572.0 | +237.0 | −335.0 |
| 2 | 0.6726 | 0.5635 | 0.6180 | −570.2 | +429.4 | −140.9 |
| 3 | 0.4495 | 0.4057 | 0.4276 | −760.6 | +538.8 | −221.9 |

The mean shift of the gap is −634.3 meV, with a standard error of 63.2 meV over the 3 patterns.

### The small supercell, of 40 atoms

At rest its 362 electrons fill 196 and 166 bands in the two spins. VASP's settings, its cycles and its levels round the gap were:

```
ENCUT = 500
EDIFF = 1.2e-05
NBANDS = 232
ISMEAR = 0
SIGMA = 0.02
ISPIN = 2
NUPDOWN = 30
LDAU = True
LDAUL = -1 2 2 -1
LDAUU = 0.0 2.2 1.7 0.0
METAGGA = R2SCAN
LUSE_VDW = True
BPARAM = 11.95
CPARAM = 0.0093
ISYM = -1
```

```
       N       E                     dE             d eps       ncg     rms          rms(c)
DAV:   1     0.119044985633E+05    0.11904E+05   -0.82422E+04  5080   0.125E+04
DAV:   2     0.476935988694E+04   -0.71351E+04   -0.62401E+04  4080   0.249E+03
DAV:   3     0.933294290766E+03   -0.38361E+04   -0.35885E+04  4770   0.946E+02
DAV:   4    -0.201165140984E+03   -0.11345E+04   -0.10395E+04  5560   0.682E+02
DAV:   5    -0.518361248178E+03   -0.31720E+03   -0.29574E+03  5335   0.508E+02
DAV:   6    -0.626387014667E+03   -0.10803E+03   -0.10353E+03  5540   0.265E+02    0.764E+01
DAV:   7    -0.493706676937E+03    0.13268E+03   -0.37695E+02  5460   0.195E+02    0.517E+01
DAV:   8    -0.491796553404E+03    0.19101E+01   -0.20285E+02  5620   0.149E+02    0.342E+01
DAV:   9    -0.495575659948E+03   -0.37791E+01   -0.74079E+01  5640   0.796E+01    0.311E+01
DAV:  10    -0.497601010946E+03   -0.20254E+01   -0.25983E+01  5640   0.500E+01    0.214E+01
DAV:  11    -0.498622174594E+03   -0.10212E+01   -0.90531E+00  5030   0.420E+01    0.117E+01
DAV:  12    -0.499247366436E+03   -0.62519E+00   -0.60429E+00  5640   0.179E+01    0.628E+00
DAV:  13    -0.499129452656E+03    0.11791E+00   -0.13974E+00  5280   0.147E+01    0.366E+00
DAV:  14    -0.499073961001E+03    0.55492E-01   -0.82348E-01  5640   0.720E+00    0.156E+00
DAV:  15    -0.499079077310E+03   -0.51163E-02   -0.24232E-01  5430   0.534E+00    0.733E-01
DAV:  16    -0.499090225192E+03   -0.11148E-01   -0.11923E-01  5640   0.244E+00    0.640E-01
DAV:  17    -0.499091086782E+03   -0.86159E-03   -0.34255E-02  5580   0.211E+00    0.362E-01
DAV:  18    -0.499091575808E+03   -0.48903E-03   -0.14584E-02  5620   0.965E-01    0.164E-01
DAV:  19    -0.499092164717E+03   -0.58891E-03   -0.53957E-03  5640   0.577E-01    0.758E-02
DAV:  20    -0.499092318544E+03   -0.15383E-03   -0.18176E-03  5020   0.370E-01    0.523E-02
DAV:  21    -0.499092408048E+03   -0.89504E-04   -0.79471E-04  4090   0.214E-01    0.301E-02
DAV:  22    -0.499092461969E+03   -0.53921E-04   -0.36412E-04  3890   0.127E-01    0.223E-02
DAV:  23    -0.499092479167E+03   -0.17198E-04   -0.14129E-04  3270   0.106E-01    0.170E-02
DAV:  24    -0.499092492028E+03   -0.12862E-04   -0.96399E-05  3120   0.870E-02    0.111E-02
DAV:  25    -0.499092497768E+03   -0.57395E-05   -0.39797E-05  2740   0.611E-02
   1 F= -.49909250E+03 E0= -.49909250E+03  d E =-.130032E-15  mag=    30.0001
```

```
 spin component 1
 k-point     2 :       0.4000    0.4000    0.3333
  band No.  band energies     occupation
    191       4.8883      1.00000
    192       4.9853      1.00000
    193       5.2214      1.00000
    194       5.2619      1.00000
    195       5.5389      1.00000
    196       5.5796      1.00000
    197       6.7403      0.00000
    198       7.0999      0.00000
    199       7.5709      0.00000
    200       7.7187      0.00000
    201       7.9024      0.00000
    202       7.9283      0.00000
 spin component 1
 k-point     3 :      -0.4000   -0.4000    0.3333
  band No.  band energies     occupation
    191       4.9142      1.00000
    192       4.9922      1.00000
    193       5.2654      1.00000
    194       5.2678      1.00000
    195       5.5390      1.00000
    196       5.5440      1.00000
    197       6.7359      0.00000
    198       7.1102      0.00000
    199       7.6431      0.00000
    200       7.7224      0.00000
    201       7.8967      0.00000
    202       7.9266      0.00000
```

In the supercell's zone the valence edge lies at (0.4, 0.4, 0.333) in spin 1, and the conduction edge at (−0.4, −0.4, 0.333) in spin 1. The gap at rest is 6.7359 − 5.5796 = 1.1563 eV, the energy is −499.0925 eV, and the root mean square force 0.120 eV/Å.

Vibrations mix levels that are closer than a phonon's energy, which here reaches 90 meV. So each edge is followed as the mean of a group of levels, cut off at the widest spacing that starts within 90 meV of the edge and ends beyond 35 meV. That is the mean of 2 levels within 0.041 eV for the valence edge, at 5.5593 eV, and one level for the conduction edge, at 6.7359 eV. Their separation at rest is 1.1766 eV, and its change is taken as the gap's shift.

#### Small supercell at 300 K

Pattern 1, forward: 25 cycles, energy −496.1810 eV, root mean square force 1.082 eV/Å.

```
 spin component 1
 k-point     2 :       0.4000    0.4000    0.3333
  band No.  band energies     occupation
    191       4.9606      1.00000
    192       5.0584      1.00000
    193       5.1191      1.00000
    194       5.3195      1.00000
    195       5.5509      1.00000
    196       5.5780      1.00000
    197       6.6595      0.00000
    198       7.2170      0.00000
    199       7.4635      0.00000
    200       7.7569      0.00000
    201       7.8970      0.00000
    202       8.0174      0.00000
 spin component 1
 k-point     3 :      -0.4000   -0.4000    0.3333
  band No.  band energies     occupation
    191       4.9832      1.00000
    192       5.0552      1.00000
    193       5.1314      1.00000
    194       5.3113      1.00000
    195       5.5244      1.00000
    196       5.5920      1.00000
    197       6.6659      0.00000
    198       7.2270      0.00000
    199       7.4882      0.00000
    200       7.7786      0.00000
    201       7.8988      0.00000
    202       8.0094      0.00000
```

Pattern 1, reversed: 25 cycles, energy −495.7265 eV, root mean square force 1.212 eV/Å.

```
 spin component 1
 k-point     2 :       0.4000    0.4000    0.3333
  band No.  band energies     occupation
    191       5.1810      1.00000
    192       5.2772      1.00000
    193       5.3067      1.00000
    194       5.4389      1.00000
    195       5.6265      1.00000
    196       5.8023      1.00000
    197       6.5805      0.00000
    198       7.1045      0.00000
    199       7.4502      0.00000
    200       7.6783      0.00000
    201       7.7952      0.00000
    202       7.9976      0.00000
 spin component 1
 k-point     3 :      -0.4000   -0.4000    0.3333
  band No.  band energies     occupation
    191       5.1770      1.00000
    192       5.2634      1.00000
    193       5.3529      1.00000
    194       5.4714      1.00000
    195       5.6166      1.00000
    196       5.7859      1.00000
    197       6.5801      0.00000
    198       7.1078      0.00000
    199       7.5011      0.00000
    200       7.7142      0.00000
    201       7.8160      0.00000
    202       7.9655      0.00000
```

Pattern 2, forward: 24 cycles, energy −495.7801 eV, root mean square force 1.214 eV/Å.

```
 spin component 1
 k-point     2 :       0.4000    0.4000    0.3333
  band No.  band energies     occupation
    191       5.0129      1.00000
    192       5.0821      1.00000
    193       5.1602      1.00000
    194       5.2773      1.00000
    195       5.6818      1.00000
    196       5.7874      1.00000
    197       6.5822      0.00000
    198       6.9757      0.00000
    199       7.6148      0.00000
    200       7.8126      0.00000
    201       7.8248      0.00000
    202       8.0140      0.00000
 spin component 1
 k-point     3 :      -0.4000   -0.4000    0.3333
  band No.  band energies     occupation
    191       5.0538      1.00000
    192       5.0757      1.00000
    193       5.1678      1.00000
    194       5.3062      1.00000
    195       5.6724      1.00000
    196       5.7758      1.00000
    197       6.5794      0.00000
    198       6.9828      0.00000
    199       7.6802      0.00000
    200       7.8003      0.00000
    201       7.8289      0.00000
    202       8.0191      0.00000
```

Pattern 2, reversed: 27 cycles, energy −495.2678 eV, root mean square force 1.396 eV/Å.

```
 spin component 1
 k-point     2 :       0.4000    0.4000    0.3333
  band No.  band energies     occupation
    191       5.0798      1.00000
    192       5.1469      1.00000
    193       5.2182      1.00000
    194       5.3144      1.00000
    195       5.6240      1.00000
    196       5.6523      1.00000
    197       6.8722      0.00000
    198       7.3099      0.00000
    199       7.3761      0.00000
    200       7.6264      0.00000
    201       7.8076      0.00000
    202       7.9253      0.00000
 spin component 1
 k-point     3 :      -0.4000   -0.4000    0.3333
  band No.  band energies     occupation
    191       5.0786      1.00000
    192       5.1303      1.00000
    193       5.2467      1.00000
    194       5.3237      1.00000
    195       5.6023      1.00000
    196       5.6575      1.00000
    197       6.8664      0.00000
    198       7.3763      0.00000
    199       7.4073      0.00000
    200       7.6560      0.00000
    201       7.7808      0.00000
    202       7.9111      0.00000
```

| Pattern | Separation, forward (eV) | Reversed (eV) | Their mean (eV) | Less that at rest (meV) | Valence edge's shift (meV) | Conduction edge's shift (meV) |
| --- | --- | --- | --- | --- | --- | --- |
| 1 | 1.1014 | 0.8657 | 0.9836 | −193.1 | +80.2 | −112.9 |
| 2 | 0.8448 | 1.2283 | 1.0365 | −140.1 | +127.1 | −13.0 |

The mean shift of the gap is −166.6 meV, with a standard error of 26.5 meV over the 2 patterns.

### Wider groups of levels

Displacements also make the edge's levels repel those a little further out. That narrows the gap in the real crystal too, but a supercell holds only a few of those levels, and one that happens to lie close can push far too hard. In a flat band the outermost level is also just that of the site which the displacements favour most. The mean of a wider group, cut off at the widest spacing between 0.15 and 0.35 eV from the edge, has none of these effects among its own levels, real or not, though it keeps those with deeper ones, and may take in other bands that move differently. Its difference from the edge's own shift is counted as an error. In the main supercell the wide groups have 4 and 1 of the valence and conduction levels, whose means lie 1.2569 eV apart at rest. In the small supercell the wide groups have 2 and 1 of the valence and conduction levels, whose means lie 1.1766 eV apart at rest.

| Supercell | T (K) | Pattern | Separation, forward (eV) | Reversed (eV) | Their mean less that at rest (meV) |
| --- | --- | --- | --- | --- | --- |
| Main | 0 | 1 | 0.8669 | 1.1964 | −225.3 |
| Main | 0 | 2 | 1.0651 | 1.0026 | −223.1 |
| Main | 0 | 3 | 0.7340 | 1.0702 | −354.8 |
| Main | 300 | 1 | 0.7350 | 1.1324 | −323.2 |
| Main | 300 | 2 | 0.9744 | 0.8811 | −329.2 |
| Main | 300 | 3 | 0.7055 | 0.9127 | −447.8 |
| Main | 600 | 1 | 0.4977 | 0.9395 | −538.3 |
| Main | 600 | 2 | 0.7952 | 0.7043 | −507.2 |
| Main | 600 | 3 | 0.5776 | 0.6723 | −632.0 |
| Small | 300 | 1 | 1.1014 | 0.8657 | −193.1 |
| Small | 300 | 2 | 0.8448 | 1.2283 | −140.1 |

### The amplitudes against DFT's forces

The displaced supercells also test the amplitudes. DFT's forces F do the work W = −F·u against the displacements u, which for harmonic motion is twice the energy E above rest. So 2E − W/2 is the quadratic part of DFT's energy, which should equal the potential's harmonic energy, and W/2 − E is the quartic part.

| T (K) | Pattern | Potential's harmonic energy (eV) | E, mean of the pair (eV) | W, mean of the pair (eV) | Quadratic part (eV) | Quartic part (eV) |
| --- | --- | --- | --- | --- | --- | --- |
| 0 | 1 | 2.530 | 3.474 | 6.966 | 3.466 | 0.009 |
| 0 | 2 | 2.530 | 3.984 | 8.078 | 3.930 | 0.055 |
| 0 | 3 | 2.530 | 4.340 | 8.784 | 4.288 | 0.052 |
| 300 | 1 | 3.851 | 5.936 | 11.930 | 5.908 | 0.028 |
| 300 | 2 | 3.851 | 7.746 | 16.112 | 7.437 | 0.310 |
| 300 | 3 | 3.851 | 8.179 | 16.838 | 7.939 | 0.240 |
| 600 | 1 | 6.546 | 10.456 | 21.124 | 10.350 | 0.106 |
| 600 | 2 | 6.546 | 14.345 | 30.908 | 13.235 | 1.109 |
| 600 | 3 | 6.546 | 14.847 | 30.903 | 14.243 | 0.604 |

The mean work over twice the potential's mean harmonic energy is r = 1.569 at 0 K, r = 1.943 at 300 K and r = 2.112 at 600 K. A ratio above 1, from either part, means that DFT's own amplitudes would be smaller. Their squares, and with them the shift, go as 1/√r at 0 K and nearer to 1/r when warm.

### Along molecular dynamics at 300 K

Harmonic displacements can strain bonds that real motion would keep, both because they run in straight lines and because the potential's modes are laid on DFT's positions, which aren't quite its own. As a check, the main supercell was also run by classical Langevin dynamics in PET-MAD at the static lattice, in steps of 3 fs. Every atom was given a mass of 30 u, which leaves classical averages over positions unchanged. This has the potential's full anharmonicity, and no zero-point motion. The shifts are measured from the potential's own structure at rest, which cancels part of its error in the structure. In DFT that structure lies +14.348 eV from the one used above, with a root mean square force of 1.162 eV/Å, and its levels were:

```
 spin component 1
 k-point     3 :      -0.2667    0.0000    0.2000
  band No.  band energies     occupation
    387       5.6720      1.00000
    388       5.7646      1.00000
    389       6.0792      1.00000
    390       6.2510      1.00000
    391       6.3105      1.00000
    392       6.3789      0.81120
    393       6.4183      0.02854
    394       6.5260      0.00000
    395       6.5285      0.00000
    396       6.6147      0.00000
    397       7.2809      0.00000
    398       7.3427      0.00000
 spin component 2
 k-point     2 :      -0.0667    0.0000   -0.2000
  band No.  band energies     occupation
    327       3.6818      1.00000
    328       3.6928      1.00000
    329       3.8003      1.00000
    330       3.8160      1.00000
    331       3.9234      1.00000
    332       4.0024      1.00000
    333       5.5337      0.00000
    334       5.6759      0.00000
    335       5.6968      0.00000
    336       5.7295      0.00000
    337       7.3729      0.00000
    338       7.7443      0.00000
```

Its gap is −0.8452 eV, −2002.1 meV from that of DFT's structure. As above, the valence edge is the mean of 2 and the conduction edge of 1 of its levels, and their separation is 5.5337 − 6.3447 = −0.8110 eV.

Snapshot 1, at 3 ps:

```
 spin component 1
 k-point     3 :      -0.2667    0.0000    0.2000
  band No.  band energies     occupation
    387       6.1089      1.00000
    388       6.1772      1.00000
    389       6.2612      1.00000
    390       6.3984      1.00000
    391       6.5796      1.00000
    392       6.6562      1.00000
    393       6.8256      0.00000
    394       6.8883      0.00000
    395       6.9123      0.00000
    396       6.9881      0.00000
    397       7.0819      0.00000
    398       7.1646      0.00000
 spin component 2
 k-point     2 :      -0.0667    0.0000   -0.2000
  band No.  band energies     occupation
    327       3.7923      1.00000
    328       3.8290      1.00000
    329       3.9745      1.00000
    330       3.9983      1.00000
    331       4.1115      1.00000
    332       4.2741      1.00000
    333       4.4669      0.00000
    334       4.7839      0.00000
    335       5.1263      0.00000
    336       5.5583      0.00000
    337       5.6789      0.00000
    338       7.2054      0.00000
```

Snapshot 2, at 4.2 ps:

```
 spin component 1
 k-point     3 :      -0.2667    0.0000    0.2000
  band No.  band energies     occupation
    387       6.0843      1.00000
    388       6.1508      1.00000
    389       6.2701      1.00000
    390       6.3678      1.00000
    391       6.5068      1.00000
    392       6.6157      0.98820
    393       6.7063      0.00002
    394       6.7640      0.00000
    395       6.8732      0.00000
    396       6.9236      0.00000
    397       6.9772      0.00000
    398       7.0166      0.00000
 spin component 2
 k-point     2 :      -0.0667    0.0000   -0.2000
  band No.  band energies     occupation
    327       3.8345      1.00000
    328       3.8699      1.00000
    329       3.9179      1.00000
    330       3.9946      1.00000
    331       4.0452      1.00000
    332       4.1341      0.99864
    333       4.1996      0.05115
    334       4.7071      0.00000
    335       4.8408      0.00000
    336       5.4134      0.00000
    337       5.5932      0.00000
    338       7.2690      0.00000
```

Snapshot 3, at 5.4 ps:

```
 spin component 1
 k-point     3 :      -0.2667    0.0000    0.2000
  band No.  band energies     occupation
    387       6.1353      1.00000
    388       6.2712      1.00000
    389       6.2978      1.00000
    390       6.3652      1.00000
    391       6.4682      1.00000
    392       6.4993      0.99955
    393       6.6286      0.00000
    394       6.6779      0.00000
    395       6.8549      0.00000
    396       6.9363      0.00000
    397       7.0060      0.00000
    398       7.0499      0.00000
 spin component 2
 k-point     2 :      -0.0667    0.0000   -0.2000
  band No.  band energies     occupation
    327       3.8537      1.00000
    328       3.9075      1.00000
    329       4.0214      1.00000
    330       4.1174      1.00000
    331       4.2006      1.00000
    332       4.2662      0.99785
    333       4.3376      0.01414
    334       4.9812      0.00000
    335       5.0798      0.00000
    336       5.2195      0.00000
    337       5.7679      0.00000
    338       6.9942      0.00000
```

Snapshot 4, at 6.6 ps:

```
 spin component 1
 k-point     3 :      -0.2667    0.0000    0.2000
  band No.  band energies     occupation
    387       6.1482      1.00000
    388       6.2011      1.00000
    389       6.2718      1.00000
    390       6.3282      1.00000
    391       6.4202      1.00000
    392       6.5653      1.00000
    393       6.6953      0.00000
    394       6.7352      0.00000
    395       6.8579      0.00000
    396       6.9455      0.00000
    397       7.0121      0.00000
    398       7.1090      0.00000
 spin component 2
 k-point     2 :      -0.0667    0.0000   -0.2000
  band No.  band energies     occupation
    327       3.7400      1.00000
    328       3.8008      1.00000
    329       3.8787      1.00000
    330       3.9325      1.00000
    331       3.9705      1.00000
    332       4.0283      1.00000
    333       4.2247      0.00000
    334       4.5583      0.00000
    335       4.8451      0.00000
    336       5.5717      0.00000
    337       5.6793      0.00000
    338       7.0975      0.00000
```

Snapshot 5, at 7.8 ps:

```
 spin component 1
 k-point     3 :      -0.2667    0.0000    0.2000
  band No.  band energies     occupation
    387       6.0784      1.00000
    388       6.1483      1.00000
    389       6.3226      1.00000
    390       6.4326      1.00000
    391       6.5623      1.00000
    392       6.6460      0.89609
    393       6.6907      0.02852
    394       6.7501      0.00000
    395       6.8541      0.00000
    396       6.9161      0.00000
    397       6.9617      0.00000
    398       7.0551      0.00000
 spin component 2
 k-point     2 :      -0.0667    0.0000   -0.2000
  band No.  band energies     occupation
    327       3.8315      1.00000
    328       3.8812      1.00000
    329       3.9439      1.00000
    330       3.9901      1.00000
    331       4.0237      1.00000
    332       4.0698      1.00000
    333       4.2321      0.00000
    334       4.5777      0.00000
    335       4.9713      0.00000
    336       5.3975      0.00000
    337       5.6699      0.00000
    338       7.2066      0.00000
```

Snapshot 6, at 9 ps:

```
 spin component 1
 k-point     3 :      -0.2667    0.0000    0.2000
  band No.  band energies     occupation
    387       6.2388      1.00000
    388       6.2744      1.00000
    389       6.3392      1.00000
    390       6.4064      1.00000
    391       6.4799      1.00000
    392       6.5293      1.00000
    393       6.6844      0.00000
    394       6.7268      0.00000
    395       6.8915      0.00000
    396       6.9816      0.00000
    397       7.0291      0.00000
    398       7.1500      0.00000
 spin component 2
 k-point     2 :      -0.0667    0.0000   -0.2000
  band No.  band energies     occupation
    327       3.7601      1.00000
    328       3.7964      1.00000
    329       3.8769      1.00000
    330       3.9364      1.00000
    331       3.9934      1.00000
    332       4.2176      1.00000
    333       4.3732      0.00000
    334       5.0369      0.00000
    335       5.3306      0.00000
    336       5.3614      0.00000
    337       5.9232      0.00000
    338       7.0236      0.00000
```

Snapshot 7, at 10.2 ps:

```
 spin component 1
 k-point     3 :      -0.2667    0.0000    0.2000
  band No.  band energies     occupation
    387       6.1143      1.00000
    388       6.1785      1.00000
    389       6.3062      1.00000
    390       6.3703      1.00000
    391       6.5926      1.00000
    392       6.6874      0.96857
    393       6.7569      0.00112
    394       6.8088      0.00000
    395       6.8921      0.00000
    396       6.9774      0.00000
    397       7.0589      0.00000
    398       7.2301      0.00000
 spin component 2
 k-point     2 :      -0.0667    0.0000   -0.2000
  band No.  band energies     occupation
    327       3.8198      1.00000
    328       3.8342      1.00000
    329       3.9296      1.00000
    330       3.9604      1.00000
    331       4.0160      1.00000
    332       4.2890      1.00000
    333       4.4304      0.00013
    334       4.6443      0.00000
    335       4.8067      0.00000
    336       4.9733      0.00000
    337       5.5560      0.00000
    338       6.9373      0.00000
```

Snapshot 8, at 11.4 ps:

```
 spin component 1
 k-point     3 :      -0.2667    0.0000    0.2000
  band No.  band energies     occupation
    387       6.1951      1.00000
    388       6.3118      1.00000
    389       6.3501      1.00000
    390       6.4217      1.00000
    391       6.4893      1.00000
    392       6.6143      0.52196
    393       6.6531      0.00362
    394       6.7415      0.00000
    395       6.8228      0.00000
    396       6.8848      0.00000
    397       6.9674      0.00000
    398       7.2035      0.00000
 spin component 2
 k-point     2 :      -0.0667    0.0000   -0.2000
  band No.  band energies     occupation
    327       3.8719      1.00000
    328       3.9126      1.00000
    329       3.9763      1.00000
    330       4.0457      1.00000
    331       4.0912      1.00000
    332       4.2662      1.00000
    333       4.6069      0.00000
    334       4.6553      0.00000
    335       4.8117      0.00000
    336       4.9969      0.00000
    337       5.6097      0.00000
    338       6.8401      0.00000
```

| Snapshot | Potential's energy above rest (eV) | DFT's (eV) | Valence edge (eV) | Conduction edge (eV) | Shift of their separation (meV) | The same by the wide groups (meV) |
| --- | --- | --- | --- | --- | --- | --- |
| 1 | 1.875 | 15.847 | 6.6179 | 4.4669 | −1340.0 | −1285.7 |
| 2 | 1.431 | 15.706 | 6.5613 | 4.1996 | −1550.7 | −1519.3 |
| 3 | 1.749 | 19.162 | 6.4838 | 4.3376 | −1335.2 | −1348.8 |
| 4 | 1.550 | 15.213 | 6.4928 | 4.2247 | −1457.0 | −1450.5 |
| 5 | 2.364 | 16.985 | 6.6041 | 4.2321 | −1561.0 | −1537.6 |
| 6 | 2.260 | 15.434 | 6.5046 | 4.3732 | −1320.4 | −1344.3 |
| 7 | 2.081 | 17.627 | 6.6400 | 4.4304 | −1398.6 | −1337.5 |
| 8 | 1.849 | 18.306 | 6.5518 | 4.6069 | −1133.9 | −1140.7 |

The mean shift is −1387.1 meV, with a standard error of 49.2 meV over the 8 snapshots. The wide groups, of 4 and 1 levels, give −1370.6 meV, and that difference, the standard error and the difference between the two gaps at rest make an error bar of 2002.8 meV in quadrature. DFT's mean energy above rest is 8.86 times the potential's. In the snapshots the root mean square displacements along one axis are 22.8 pm for O, 29.0 pm for V, 23.5 pm for Mn and 12.7 pm for Sb, and the farthest that any atom lies from its site is 1.20 Å.

### Polar waves longer than the supercell

A periodic supercell holds no wave longer than itself, and so misses the long-range field of those longitudinal optical phonons, which binds a free electron and a free hole. That part is added by Fröhlich's model, to lowest order, over a sphere of wave vectors with the volume of the supercell's zone. Its radius is q = (6π²/935)^(1/3) = 0.3986 Å⁻¹. A phonon of energy ħω and strength s moves an edge of mass m into the gap by s (e²k/π) [(n + 1) arctan(q/k) + (n/2) ln|(q − k)/(q + k)|], where k = √(2mω/ħ), n is its Bose occupation and e² = 14.400 eV Å. The second term, for absorption, works against the first, so this part need not grow on warming. Its singularity at q = k is rounded off over a tenth of k.

The phonons and strengths are the poles of the inverse of the direction-averaged permittivity, from this structure's Born charges, modes at Γ and electronic permittivity, ε∞ = 4.256. Those three are taken from the calculation of the permittivity and Born charges, by perturbation theory and finite displacements. The strengths add up to 0.1524, which is 1/ε∞ less the inverse of the static permittivity. The bands' curvatures are second differences of VASP's r²SCAN levels in the relaxed structure, at each edge and 0.05 Å⁻¹ to either side of it:

| Inverse mass (1/mₑ) | Along x | Along y | Along z |
| --- | --- | --- | --- |
| Holes | 0.325 | 0.283 | 0.147 |
| Electrons | 2.079 | 2.247 | 2.058 |

The masses are the inverses of these. The formula is averaged over 400 directions d, along each of which the inverse mass is the sum of d²/m over x, y and z. Those masses are from a run without a U that started from parallel spins, and the permittivity has its own calculation's spin order and U, so they need not be of the supercell's electronic state.

| Phonon (meV) | Strength s | Hole at 0 K (meV) | Electron at 0 K (meV) | Hole at 300 K (meV) | Electron at 300 K (meV) | Hole at 600 K (meV) | Electron at 600 K (meV) |
| --- | --- | --- | --- | --- | --- | --- | --- |
| 11.78 | 0.0022 | 1.5 | 0.6 | 3.4 | 1.5 | 5.9 | 2.6 |
| 13.99 | 0.0001 | 0.1 | 0.0 | 0.2 | 0.1 | 0.3 | 0.1 |
| 15.02 | 0.0012 | 0.9 | 0.3 | 1.7 | 0.8 | 2.8 | 1.3 |
| 17.39 | 0.0002 | 0.2 | 0.1 | 0.3 | 0.1 | 0.5 | 0.2 |
| 19.78 | 0.0019 | 1.5 | 0.6 | 2.4 | 1.1 | 3.8 | 1.8 |
| 20.97 | 0.0023 | 1.9 | 0.8 | 3.0 | 1.4 | 4.5 | 2.2 |
| 22.75 | 0.0002 | 0.2 | 0.1 | 0.2 | 0.1 | 0.3 | 0.2 |
| 24.42 | 0.0004 | 0.3 | 0.1 | 0.5 | 0.2 | 0.7 | 0.4 |
| 25.23 | 0.0002 | 0.2 | 0.1 | 0.3 | 0.1 | 0.4 | 0.2 |
| 27.27 | 0.0018 | 1.6 | 0.7 | 2.1 | 1.0 | 3.0 | 1.5 |
| 28.58 | 0.0021 | 2.0 | 0.8 | 2.5 | 1.2 | 3.5 | 1.8 |
| 29.66 | 0.0005 | 0.4 | 0.2 | 0.6 | 0.3 | 0.8 | 0.4 |
| 33.39 | 0.0002 | 0.2 | 0.1 | 0.2 | 0.1 | 0.3 | 0.2 |
| 34.60 | 0.0016 | 1.6 | 0.7 | 1.9 | 0.9 | 2.4 | 1.3 |
| 35.01 | 0.0012 | 1.2 | 0.5 | 1.4 | 0.7 | 1.8 | 1.0 |
| 35.71 | 0.0003 | 0.3 | 0.1 | 0.3 | 0.2 | 0.4 | 0.2 |
| 36.11 | 0.0006 | 0.6 | 0.3 | 0.7 | 0.3 | 0.9 | 0.5 |
| 37.47 | 0.0012 | 1.2 | 0.5 | 1.4 | 0.7 | 1.8 | 1.0 |
| 39.98 | 0.0001 | 0.1 | 0.1 | 0.1 | 0.1 | 0.2 | 0.1 |
| 40.35 | 0.0003 | 0.3 | 0.1 | 0.4 | 0.2 | 0.5 | 0.3 |
| 41.34 | 0.0026 | 2.7 | 1.2 | 3.0 | 1.5 | 3.7 | 2.0 |
| 42.84 | 0.0030 | 3.1 | 1.4 | 3.4 | 1.7 | 4.2 | 2.3 |
| 44.23 | 0.0003 | 0.3 | 0.1 | 0.4 | 0.2 | 0.4 | 0.2 |
| 45.53 | 0.0022 | 2.3 | 1.0 | 2.5 | 1.2 | 3.0 | 1.7 |
| 48.14 | 0.0006 | 0.7 | 0.3 | 0.7 | 0.4 | 0.8 | 0.5 |
| 49.13 | 0.0017 | 1.9 | 0.9 | 2.0 | 1.0 | 2.4 | 1.3 |
| 50.77 | 0.0001 | 0.2 | 0.1 | 0.2 | 0.1 | 0.2 | 0.1 |
| 51.72 | 0.0045 | 5.1 | 2.3 | 5.3 | 2.6 | 6.0 | 3.4 |
| 54.61 | 0.0003 | 0.4 | 0.2 | 0.4 | 0.2 | 0.4 | 0.2 |
| 55.49 | 0.0015 | 1.8 | 0.8 | 1.8 | 0.9 | 2.0 | 1.1 |
| 56.99 | 0.0021 | 2.4 | 1.1 | 2.5 | 1.2 | 2.7 | 1.6 |
| 59.04 | 0.0009 | 1.1 | 0.5 | 1.1 | 0.6 | 1.2 | 0.7 |
| 61.43 | 0.0019 | 2.2 | 1.0 | 2.3 | 1.1 | 2.4 | 1.4 |
| 63.85 | 0.0017 | 2.0 | 0.9 | 2.1 | 1.0 | 2.2 | 1.3 |
| 64.75 | 0.0006 | 0.7 | 0.3 | 0.7 | 0.4 | 0.8 | 0.5 |
| 65.40 | 0.0007 | 0.8 | 0.4 | 0.8 | 0.4 | 0.9 | 0.5 |
| 66.50 | 0.0002 | 0.2 | 0.1 | 0.2 | 0.1 | 0.2 | 0.1 |
| 67.02 | 0.0013 | 1.5 | 0.7 | 1.5 | 0.8 | 1.6 | 0.9 |
| 69.43 | 0.0047 | 5.7 | 2.7 | 5.8 | 2.9 | 6.0 | 3.5 |
| 71.52 | 0.0005 | 0.7 | 0.3 | 0.7 | 0.3 | 0.7 | 0.4 |
| 73.71 | 0.0052 | 6.4 | 3.0 | 6.4 | 3.2 | 6.5 | 3.8 |
| 75.59 | 0.0036 | 4.5 | 2.1 | 4.5 | 2.2 | 4.5 | 2.7 |
| 77.74 | 0.0018 | 2.3 | 1.1 | 2.3 | 1.1 | 2.3 | 1.4 |
| 79.73 | 0.0027 | 3.3 | 1.6 | 3.3 | 1.7 | 3.3 | 2.0 |
| 82.79 | 0.0081 | 10.2 | 4.9 | 10.2 | 5.1 | 10.0 | 5.9 |
| 84.35 | 0.0156 | 19.8 | 9.6 | 19.7 | 9.9 | 19.4 | 11.5 |
| 85.57 | 0.0011 | 1.3 | 0.7 | 1.3 | 0.7 | 1.3 | 0.8 |
| 88.54 | 0.0026 | 3.3 | 1.6 | 3.3 | 1.7 | 3.2 | 1.9 |
| 90.23 | 0.0184 | 23.7 | 11.7 | 23.6 | 11.9 | 22.9 | 13.6 |
| 93.85 | 0.0113 | 14.8 | 7.3 | 14.7 | 7.5 | 14.2 | 8.4 |
| 97.14 | 0.0150 | 19.7 | 9.8 | 19.6 | 10.0 | 18.8 | 11.2 |
| 110.14 | 0.0169 | 22.8 | 11.6 | 22.6 | 11.7 | 21.5 | 12.8 |
| Sum | 0.1524 | 184.2 | 88.1 | 192.7 | 95.9 | 204.5 | 116.9 |

Both edges move into the gap, so its shift is minus their sum. A band isn't parabolic over the whole sphere, so the sum is repeated with every mass halved and doubled, and the larger change is its error bar.

| T (K) | Shift of the gap (meV) | With the masses halved | Doubled | Error bar |
| --- | --- | --- | --- | --- |
| 0 | −272.3 | −216.8 | −330.0 | 57.7 |
| 300 | −288.5 | −233.5 | −340.0 | 55.0 |
| 600 | −321.4 | −275.2 | −347.5 | 46.2 |

Fröhlich's coupling constant, the sum of s e²k/2ħω averaged over directions, is 4.46 for holes and 1.51 for electrons with these masses. The carriers' calculation uses its own bands' thermally averaged masses and one effective phonon, so its constants differ.

### Thermal expansion

The supercells keep the static lattice. In the calculation of compression and biaxial strain, VASP's relaxations under pressure changed this polymorph's gap by dE/d ln V = 0.83 eV. The calculation of thermal expansion and heat capacity works to first order in the phonons' Grüneisen tensors, in the structure search's learned potential, which isn't PET-MAD. It gave the volume's expansion coefficient, in 10⁻⁶/K, as 5.2 at 100 K, 11.9 at 200 K, 16.0 at 300 K, 18.3 at 400 K and 20.4 at 600 K. That is joined by straight lines from zero at 0 K and integrated. This leaves out the expansion by zero-point motion, and takes the cell to swell in the shape in which it shrinks under pressure.

| T (K) | ΔV/V | Shift of the gap (meV) |
| --- | --- | --- |
| 300 | 0.00251 | 0.83 eV × 0.00251 = +2.1 |
| 600 | 0.00809 | 0.83 eV × 0.00809 = +6.7 |

### Error bars and the sum

The sampling error is the standard error over the patterns. The error from the choice of levels is the difference from the wide groups' mean shifts, of −267.7 meV at 0 K, −366.7 meV at 300 K and −559.2 meV at 600 K. The error from the size is the difference between the two supercells' wide groups at 300 K, |−366.7 − (−166.6)| = 200.1 meV, or that difference's standard error of 48.5 meV if it is more. It includes the smaller supercell's sampling noise and its coarser sum over the electrons' wave vectors, and tests no direction in which the two are equally long. At another temperature it is multiplied by the ratio of the wide groups' shifts, capped at 2. The error from the amplitudes is the shift times |1/√r − 1| at 0 K, and times |1/r − 1| above.

| T (K) | Sampling (meV) | Choice of levels (meV) | Supercell's size, by the wider groups (meV) | Amplitudes (meV) | In quadrature (meV) | DFT's restoring work over the harmonic one |
| --- | --- | --- | --- | --- | --- | --- |
| 0 | 55.7 | 45.7 | 146.1 | 63.2 | 174.7 | 1.57 |
| 300 | 66.0 | 57.9 | 200.1 | 206.0 | 300.4 | 1.94 |
| 600 | 63.2 | 75.1 | 305.1 | 333.9 | 462.9 | 2.11 |

The parts add up as follows, and their bars in quadrature.

| T (K) | In the supercell (meV) | By longer polar waves (meV) | By expansion (meV) | In all (meV) |
| --- | --- | --- | --- | --- |
| 0, with strained bonds | −313 ± 175 | −272 ± 58 | 0 | −585 ± 184 |
| 300, with strained bonds | −425 ± 300 | −289 ± 55 | +2 | −712 ± 305 |
| 600, with strained bonds | −634 ± 463 | −321 ± 46 | +7 | −948 ± 465 |
| 300, by classical dynamics | −1387 ± 2003 | −289 ± 55 | +2 | −1674 ± 2004 |

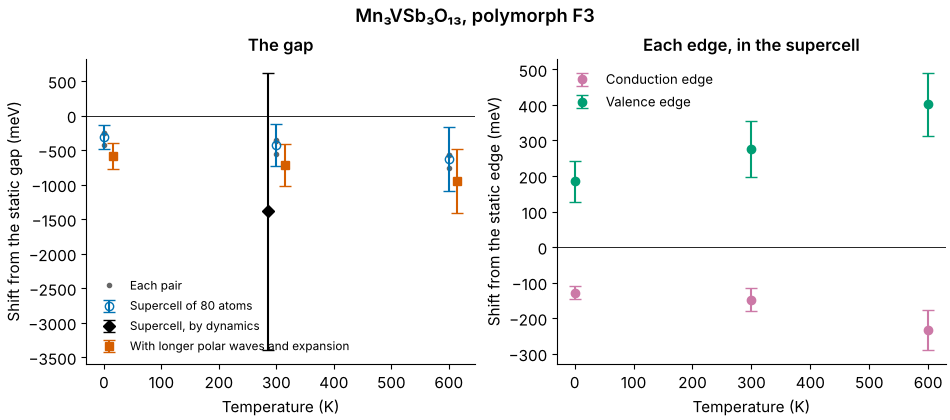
The gap's shift from its value with the atoms at rest, with its error bars (left), and each edge's shift in the main supercell, with its standard error (right). Points of one temperature are set a little apart. The diamond is measured from the potential's own structure at rest. The harmonic points at 0, 300 and 600 K have strained bonds.

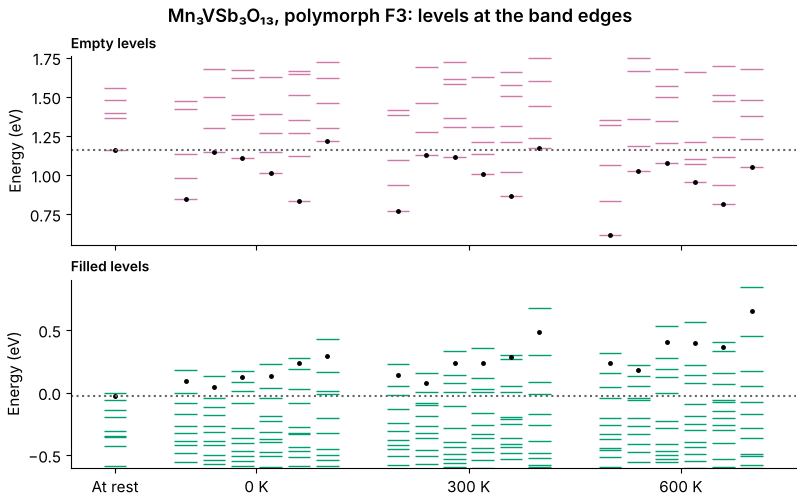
The levels at each band edge's wave vector in the main supercell, at rest and in each displaced arrangement that is used, measured from the highest filled level at rest. Black dots are the means that stand for the edges, and the dotted lines are those at rest.

### Limits

The whole shift at 600 K and by dynamics is over three quarters of the gap at rest, and by dynamics it is larger than that gap. The treatment assumes a shift that is small beside the gap, so such a value is only formal. It shows a strong coupling, and isn't a prediction that the gap closes.

No bar covers the functional's error in the coupling, or the error of the expansion's part. Self-trapping, spin disorder and spin–orbit coupling are left out. Each edge is followed at one wave vector and in one spin, and another may pass it.

The highest filled and the lowest empty level come within 0.15 eV of each other in 1 of 6 arrangements at 600 K. The least gap among them is 0.14 eV. So that row is beyond what frozen displacements can describe well.

The phonons are those of the potential's own structure, whose atoms lie up to 0.39 Å from DFT's.

At 0, 300 and 600 K DFT's restoring work is over 1.25 times the harmonic one. The amplitudes' error is then one-sided, towards a smaller shift. Rows where it is over 1.5 times are marked as strained. At 600 K the most shortened contact, Mn–O, closes from 2.06 to 1.55 Å.

The row by dynamics has 8 snapshots of the potential's anharmonic motion, in which DFT's energy above rest is 8.86 times the potential's and atoms lie up to 1.20 Å from their sites. It is measured from the potential's own structure, whose gap is −0.845 eV and on which DFT's root mean square force is 1.16 eV/Å, so its edges need not be the same states. Its bar covers that gap's difference from DFT's structure's, sampling and the choice of levels. It lacks the supercell's zero-point motion, so it can't be set against the row at 0 K.

Fröhlich's coupling constant is 4.5 for holes, from the masses at the very edges and summed over all polar phonons (thermally averaged masses and one effective phonon, as used for mobility, give other values). The longer polar waves are taken only to lowest order, which no bar covers.

The longer polar waves' part is for a free electron and a free hole, and would be smaller for a bound pair. Its bar is from halving and doubling the masses. They come from a run without a U that started from parallel spins, so this state's own may lie outside that range.

The expansion by zero-point motion is left out.

The harmonic row at 300 K has strained bonds and the one by dynamics has its limits above, so neither is preferred, and their difference is a further measure of the error.

### Wall time and hardware

Phonons by finite displacements in PET-MAD, supercells of 80 and 40 atoms: 81 s of wall time on 16 virtual x86-64 CPUs (AMD EPYC), loading included
Molecular dynamics in PET-MAD, 80 atoms, 3800 steps: 657 s of wall time on 16 virtual x86-64 CPUs (AMD EPYC), loading included

## Molecular dynamics of Mn3VSb3O13, polymorph F3

Classical molecular dynamics in a learned interatomic potential, by velocity Verlet with stochastic rescaling of the velocities and of the cell, which sample the constant-temperature, constant-pressure ensemble. It asks whether the structure survives heat, where it melts, and how its atoms move. The nuclei are classical, which overstates the heat capacity and the expansion of light or stiffly bound atoms near room temperature, and understates their motion. The potential has no explicit electrons or spins. The runs last tens of picoseconds in small boxes, so surviving them shows that nothing happens quickly, and says nothing of slow decomposition.

Polymorph F3 has several orderings. Only F3-1 was run, and it stands for orderings that have 100% of the weight at 300 K. No run is long enough for the orderings to come to equilibrium, so each keeps the one that it began with unless atoms are seen to move.

### The box

Relaxed again in the learned potential, the cell has 20 atoms, with a = 4.915, b = 5.210 and c = 9.389 Å, α = 79.8°, β = 78.2° and γ = 87.0°. Its volume is 11.583 Å³ per atom, 0.9% less than in r²SCAN+rVV10. This is the smallest cell with its shortest edges, and all directions below refer to it.

| Atom | Element | x | y | z |
| --- | --- | --- | --- | --- |
| 1 | O | 0.6190 | 0.2181 | 0.0082 |
| 2 | O | 0.4660 | 0.6672 | 0.1490 |
| 3 | O | 0.6710 | 0.7699 | 0.8585 |
| 4 | O | 0.6542 | 0.2613 | 0.6866 |
| 5 | O | 0.3160 | 0.2254 | 0.2916 |
| 6 | O | 0.7623 | 0.4085 | 0.3796 |
| 7 | O | 0.2333 | 0.1857 | 0.5918 |
| 8 | O | 0.2263 | 0.6301 | 0.7202 |
| 9 | O | 0.8650 | 0.9839 | 0.2139 |
| 10 | O | 0.1204 | 0.0404 | 0.8929 |
| 11 | O | 0.9709 | 0.5422 | 0.0898 |
| 12 | O | 0.6651 | 0.8120 | 0.5649 |
| 13 | O | 0.2144 | 0.6879 | 0.4274 |
| 14 | V | 0.6357 | 0.3031 | 0.1984 |
| 15 | Mn | 0.9996 | 0.0440 | 0.4562 |
| 16 | Mn | 0.1073 | 0.6126 | 0.2586 |
| 17 | Mn | 0.8851 | 0.4068 | 0.8205 |
| 18 | Sb | 0.7816 | 0.8731 | 0.0328 |
| 19 | Sb | 0.4686 | 0.5046 | 0.5428 |
| 20 | Sb | 0.4146 | 0.9443 | 0.7376 |

It was repeated 3×3×2 times, which gives 360 atoms and a box 14.4 Å wide at its narrowest. The time step was 2 fs, set by the lightest atom.

### Heating until it flows

Three independent runs began at 100 K and were heated at 20 K/ps at zero pressure, with the cell free to change size and shape. The first run's table has every element. Each row is a mean over 2 ps. An element's order is the projection of its 20 strongest Bragg amplitudes on those of the crystal at rest, Re Σ F(hkl) F₀(hkl)* / Σ |F₀(hkl)|². Vibration lowers it gently, and melting takes it to 0. Its move is the mean squared shift, in Å², of its atoms' mean positions since two rows before. The order counts as lost from where its mean over the atoms stays under 0.25, which sliding layers or turning groups can bring about too. The box flows from where every element's move stays over 1.5 Å².

| T (K) | Enthalpy (meV/atom) | V (Å³/atom) | O order | V order | Mn order | Sb order | Mean order | O move | V move | Mn move | Sb move |
| --- | --- | --- | --- | --- | --- | --- | --- | --- | --- | --- | --- |
| 120 | 0.0 | 11.607 | 0.99 | 1.00 | 0.99 | 1.00 | 0.99 | 0.00 | 0.00 | 0.00 | 0.00 |
| 160 | 10.0 | 11.631 | 0.99 | 1.00 | 0.99 | 1.00 | 0.99 | 0.00 | 0.00 | 0.00 | 0.00 |
| 200 | 20.1 | 11.629 | 0.98 | 1.00 | 0.99 | 1.00 | 0.99 | 0.00 | 0.00 | 0.00 | 0.00 |
| 240 | 30.4 | 11.637 | 0.98 | 1.00 | 0.99 | 0.99 | 0.98 | 0.00 | 0.00 | 0.00 | 0.00 |
| 280 | 43.2 | 11.658 | 0.98 | 1.00 | 0.98 | 0.99 | 0.98 | 0.00 | 0.00 | 0.00 | 0.00 |
| 320 | 50.5 | 11.663 | 0.97 | 0.99 | 0.98 | 0.99 | 0.98 | 0.00 | 0.00 | 0.00 | 0.00 |
| 360 | 62.5 | 11.681 | 0.97 | 0.99 | 0.98 | 0.99 | 0.98 | 0.00 | 0.00 | 0.00 | 0.00 |
| 400 | 76.9 | 11.714 | 0.96 | 0.99 | 0.98 | 0.99 | 0.97 | 0.00 | 0.00 | 0.00 | 0.00 |
| 440 | 80.3 | 11.691 | 0.96 | 0.99 | 0.98 | 0.99 | 0.97 | 0.00 | 0.00 | 0.00 | 0.00 |
| 480 | 93.9 | 11.699 | 0.96 | 0.99 | 0.98 | 0.99 | 0.97 | 0.00 | 0.00 | 0.00 | 0.00 |
| 520 | 102.6 | 11.714 | 0.96 | 0.99 | 0.98 | 0.99 | 0.97 | 0.00 | 0.00 | 0.00 | 0.00 |
| 560 | 114.8 | 11.743 | 0.95 | 0.99 | 0.97 | 0.99 | 0.96 | 0.00 | 0.00 | 0.00 | 0.00 |
| 600 | 127.1 | 11.720 | 0.95 | 0.99 | 0.97 | 0.99 | 0.96 | 0.00 | 0.00 | 0.00 | 0.00 |
| 640 | 135.5 | 11.772 | 0.95 | 0.99 | 0.97 | 0.99 | 0.96 | 0.00 | 0.00 | 0.00 | 0.00 |
| 680 | 149.4 | 11.746 | 0.94 | 0.99 | 0.96 | 0.98 | 0.95 | 0.00 | 0.00 | 0.00 | 0.00 |
| 720 | 162.3 | 11.780 | 0.94 | 0.99 | 0.96 | 0.98 | 0.95 | 0.00 | 0.00 | 0.00 | 0.00 |
| 760 | 179.5 | 11.817 | 0.93 | 0.99 | 0.96 | 0.98 | 0.94 | 0.00 | 0.00 | 0.00 | 0.00 |
| 800 | 187.0 | 11.852 | 0.92 | 0.99 | 0.95 | 0.98 | 0.94 | 0.00 | 0.00 | 0.00 | 0.00 |
| 840 | 196.7 | 11.842 | 0.92 | 0.99 | 0.95 | 0.98 | 0.94 | 0.00 | 0.00 | 0.00 | 0.00 |
| 880 | 204.7 | 11.848 | 0.92 | 0.99 | 0.95 | 0.98 | 0.94 | 0.00 | 0.00 | 0.00 | 0.00 |
| 920 | 212.2 | 11.840 | 0.92 | 0.98 | 0.94 | 0.98 | 0.93 | 0.00 | 0.00 | 0.00 | 0.00 |
| 960 | 233.1 | 11.873 | 0.91 | 0.98 | 0.94 | 0.97 | 0.93 | 0.00 | 0.00 | 0.00 | 0.00 |
| 1000 | 234.9 | 11.873 | 0.91 | 0.98 | 0.94 | 0.97 | 0.92 | 0.00 | 0.00 | 0.00 | 0.00 |
| 1040 | 245.9 | 11.906 | 0.90 | 0.98 | 0.94 | 0.97 | 0.92 | 0.00 | 0.00 | 0.00 | 0.00 |
| 1080 | 259.3 | 11.949 | 0.90 | 0.98 | 0.94 | 0.97 | 0.92 | 0.00 | 0.00 | 0.00 | 0.00 |
| 1120 | 269.6 | 11.957 | 0.89 | 0.98 | 0.93 | 0.97 | 0.92 | 0.00 | 0.00 | 0.00 | 0.00 |
| 1160 | 287.2 | 11.973 | 0.89 | 0.98 | 0.93 | 0.97 | 0.91 | 0.00 | 0.00 | 0.00 | 0.00 |
| 1200 | 291.5 | 11.963 | 0.89 | 0.98 | 0.92 | 0.97 | 0.91 | 0.00 | 0.00 | 0.00 | 0.00 |
| 1240 | 309.3 | 12.023 | 0.88 | 0.97 | 0.92 | 0.96 | 0.90 | 0.00 | 0.00 | 0.00 | 0.00 |
| 1280 | 326.4 | 12.074 | 0.88 | 0.97 | 0.92 | 0.96 | 0.90 | 0.00 | 0.00 | 0.00 | 0.00 |
| 1320 | 340.5 | 12.055 | 0.88 | 0.98 | 0.92 | 0.96 | 0.90 | 0.00 | 0.00 | 0.00 | 0.00 |
| 1360 | 346.4 | 12.031 | 0.87 | 0.97 | 0.91 | 0.96 | 0.90 | 0.00 | 0.00 | 0.00 | 0.00 |
| 1400 | 367.6 | 12.111 | 0.86 | 0.97 | 0.90 | 0.95 | 0.88 | 0.00 | 0.00 | 0.00 | 0.00 |
| 1440 | 371.7 | 12.114 | 0.86 | 0.97 | 0.90 | 0.95 | 0.88 | 0.00 | 0.00 | 0.01 | 0.00 |
| 1480 | 381.1 | 12.164 | 0.84 | 0.97 | 0.89 | 0.95 | 0.87 | 0.00 | 0.00 | 0.01 | 0.00 |
| 1520 | 398.0 | 12.146 | 0.85 | 0.97 | 0.88 | 0.95 | 0.87 | 0.00 | 0.00 | 0.01 | 0.00 |
| 1560 | 412.7 | 12.238 | 0.83 | 0.97 | 0.87 | 0.94 | 0.86 | 0.00 | 0.00 | 0.02 | 0.00 |
| 1600 | 425.3 | 12.245 | 0.83 | 0.96 | 0.85 | 0.94 | 0.85 | 0.01 | 0.00 | 0.15 | 0.00 |
| 1640 | 431.3 | 12.283 | 0.82 | 0.96 | 0.84 | 0.94 | 0.85 | 0.01 | 0.01 | 0.12 | 0.00 |
| 1680 | 447.3 | 12.320 | 0.81 | 0.96 | 0.82 | 0.93 | 0.83 | 0.01 | 0.01 | 0.12 | 0.00 |
| 1720 | 465.0 | 12.269 | 0.81 | 0.96 | 0.84 | 0.94 | 0.84 | 0.01 | 0.01 | 0.03 | 0.00 |
| 1760 | 474.5 | 12.376 | 0.81 | 0.95 | 0.84 | 0.94 | 0.84 | 0.01 | 0.01 | 0.13 | 0.01 |
| 1800 | 474.0 | 12.409 | 0.81 | 0.95 | 0.82 | 0.93 | 0.84 | 0.00 | 0.00 | 0.05 | 0.00 |
| 1840 | 485.4 | 12.381 | 0.79 | 0.95 | 0.80 | 0.93 | 0.82 | 0.01 | 0.01 | 0.17 | 0.00 |
| 1880 | 501.4 | 12.410 | 0.78 | 0.95 | 0.75 | 0.92 | 0.81 | 0.01 | 0.01 | 0.45 | 0.01 |
| 1920 | 522.8 | 12.443 | 0.77 | 0.94 | 0.76 | 0.92 | 0.80 | 0.01 | 0.01 | 0.13 | 0.00 |
| 1960 | 541.1 | 12.539 | 0.75 | 0.93 | 0.72 | 0.90 | 0.78 | 0.02 | 0.02 | 0.82 | 0.01 |
| 2000 | 540.4 | 12.482 | 0.75 | 0.93 | 0.71 | 0.91 | 0.78 | 0.01 | 0.01 | 0.86 | 0.01 |
| 2040 | 587.0 | 12.664 | 0.71 | 0.93 | 0.65 | 0.90 | 0.74 | 0.02 | 0.03 | 0.92 | 0.02 |
| 2080 | 571.0 | 12.652 | 0.73 | 0.93 | 0.68 | 0.90 | 0.76 | 0.02 | 0.01 | 1.05 | 0.01 |
| 2120 | 598.5 | 12.817 | 0.67 | 0.89 | 0.59 | 0.86 | 0.70 | 0.05 | 0.05 | 0.69 | 0.04 |
| 2160 | 652.2 | 13.119 | 0.53 | 0.86 | 0.55 | 0.76 | 0.58 | 0.24 | 0.13 | 1.29 | 0.18 |
| 2200 | 675.8 | 13.562 | 0.39 | 0.78 | 0.42 | 0.63 | 0.45 | 0.52 | 0.44 | 2.55 | 0.44 |
| 2240 | 719.5 | 13.706 | 0.19 | 0.66 | 0.29 | 0.42 | 0.26 | 1.74 | 0.69 | 2.46 | 0.96 |
| 2280 | 764.9 | 14.065 | 0.10 | 0.51 | 0.22 | 0.31 | 0.17 | 2.64 | 1.26 | 3.87 | 1.36 |
| 2320 | 806.8 | 14.555 | 0.03 | 0.36 | 0.12 | 0.12 | 0.07 | 5.03 | 3.12 | 6.04 | 2.64 |
| 2360 | 884.0 | 15.088 | -0.01 | 0.10 | 0.03 | 0.03 | 0.01 | 8.81 | 5.69 | 9.49 | 5.56 |
| 2400 | 927.1 | 15.913 | 0.01 | 0.02 | 0.03 | -0.01 | 0.01 | 12.66 | 7.69 | 14.38 | 9.00 |
| 2440 | 944.9 | 16.260 | 0.00 | -0.03 | 0.00 | 0.03 | 0.00 | 15.52 | 9.51 | 14.00 | 10.62 |
| 2480 | 980.8 | 16.561 | 0.00 | 0.07 | 0.02 | 0.03 | 0.01 | 15.86 | 8.99 | 13.54 | 9.77 |
| 2520 | 998.0 | 16.597 | -0.01 | 0.00 | -0.01 | 0.00 | -0.01 | 18.34 | 15.26 | 16.96 | 13.10 |

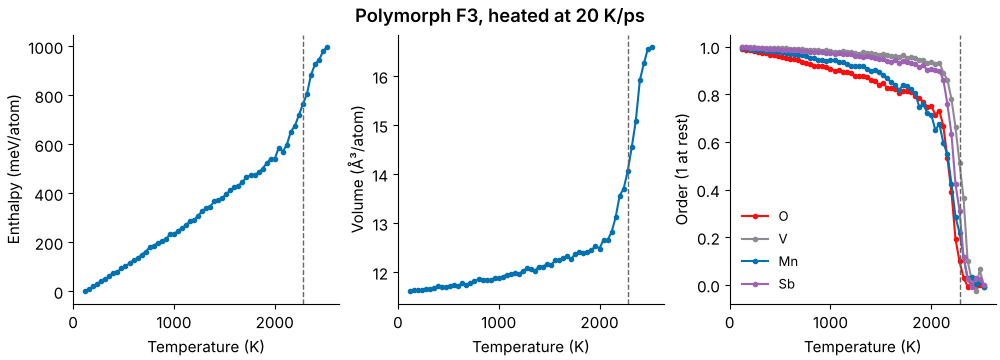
The enthalpy (from the first point), volume and each element's order as polymorph F3 is heated at 20 K/ps in the learned potential. The dashed line, at 2280 K, is where the order's mean over the atoms falls under 0.25 for good.

Heated at 20 K/ps, the crystal lost its order at about 2280 K, and all its atoms flowed from about 2320 K. A perfect crystal with no surface superheats at this rate, so it would melt below where it flowed.

Another run, with the order's mean over the atoms, and the least move among the elements:

| T (K) | Enthalpy (meV/atom) | V (Å³/atom) | Mean order | Move |
| --- | --- | --- | --- | --- |
| 120 | 0.0 | 11.616 | 0.99 | 0.00 |
| 160 | 10.2 | 11.623 | 0.99 | 0.00 |
| 200 | 20.1 | 11.639 | 0.99 | 0.00 |
| 240 | 30.6 | 11.645 | 0.99 | 0.00 |
| 280 | 39.0 | 11.651 | 0.98 | 0.00 |
| 320 | 50.5 | 11.672 | 0.98 | 0.00 |
| 360 | 57.8 | 11.682 | 0.98 | 0.00 |
| 400 | 71.5 | 11.695 | 0.97 | 0.00 |
| 440 | 83.6 | 11.721 | 0.97 | 0.00 |
| 480 | 92.1 | 11.709 | 0.97 | 0.00 |
| 520 | 108.2 | 11.723 | 0.97 | 0.00 |
| 560 | 114.6 | 11.719 | 0.97 | 0.00 |
| 600 | 134.3 | 11.746 | 0.96 | 0.00 |
| 640 | 139.2 | 11.787 | 0.95 | 0.00 |
| 680 | 150.3 | 11.762 | 0.95 | 0.00 |
| 720 | 161.8 | 11.770 | 0.95 | 0.00 |
| 760 | 171.6 | 11.791 | 0.95 | 0.00 |
| 800 | 189.7 | 11.824 | 0.94 | 0.00 |
| 840 | 193.5 | 11.835 | 0.94 | 0.00 |
| 880 | 203.2 | 11.838 | 0.94 | 0.00 |
| 920 | 212.0 | 11.867 | 0.94 | 0.00 |
| 960 | 228.9 | 11.886 | 0.93 | 0.00 |
| 1000 | 240.0 | 11.936 | 0.93 | 0.00 |
| 1040 | 245.0 | 11.869 | 0.92 | 0.00 |
| 1080 | 260.3 | 12.012 | 0.92 | 0.00 |
| 1120 | 272.4 | 11.960 | 0.91 | 0.00 |
| 1160 | 282.6 | 11.975 | 0.91 | 0.00 |
| 1200 | 300.0 | 12.017 | 0.91 | 0.00 |
| 1240 | 307.3 | 12.030 | 0.91 | 0.00 |
| 1280 | 322.9 | 12.020 | 0.91 | 0.00 |
| 1320 | 338.4 | 12.033 | 0.89 | 0.00 |
| 1360 | 342.7 | 12.076 | 0.89 | 0.00 |
| 1400 | 351.8 | 12.094 | 0.89 | 0.00 |
| 1440 | 367.1 | 12.136 | 0.89 | 0.00 |
| 1480 | 394.1 | 12.169 | 0.87 | 0.00 |
| 1520 | 406.8 | 12.207 | 0.86 | 0.00 |
| 1560 | 420.7 | 12.251 | 0.87 | 0.00 |
| 1600 | 409.4 | 12.251 | 0.87 | 0.00 |
| 1640 | 448.2 | 12.249 | 0.85 | 0.00 |
| 1680 | 456.0 | 12.288 | 0.85 | 0.00 |
| 1720 | 462.8 | 12.365 | 0.84 | 0.01 |
| 1760 | 467.5 | 12.311 | 0.85 | 0.01 |
| 1800 | 484.7 | 12.416 | 0.83 | 0.00 |
| 1840 | 501.4 | 12.349 | 0.82 | 0.00 |
| 1880 | 516.6 | 12.456 | 0.81 | 0.00 |
| 1920 | 488.7 | 12.388 | 0.83 | 0.00 |
| 1960 | 528.8 | 12.485 | 0.81 | 0.00 |
| 2000 | 560.2 | 12.521 | 0.78 | 0.01 |
| 2040 | 561.4 | 12.552 | 0.79 | 0.01 |
| 2080 | 565.9 | 12.510 | 0.78 | 0.01 |
| 2120 | 593.8 | 12.603 | 0.75 | 0.01 |
| 2160 | 634.7 | 12.959 | 0.66 | 0.08 |
| 2200 | 672.7 | 13.095 | 0.63 | 0.15 |
| 2240 | 734.7 | 13.435 | 0.40 | 0.38 |
| 2280 | 766.4 | 14.329 | 0.20 | 1.67 |
| 2320 | 826.3 | 15.030 | 0.06 | 4.01 |
| 2360 | 856.9 | 15.140 | 0.02 | 4.53 |
| 2400 | 910.1 | 15.453 | 0.01 | 5.88 |
| 2440 | 900.3 | 15.240 | 0.00 | 6.18 |
| 2480 | 936.2 | 15.406 | 0.00 | 6.42 |

Another run, with the order's mean over the atoms, and the least move among the elements:

| T (K) | Enthalpy (meV/atom) | V (Å³/atom) | Mean order | Move |
| --- | --- | --- | --- | --- |
| 120 | 0.0 | 11.614 | 0.99 | 0.00 |
| 160 | 9.3 | 11.632 | 0.99 | 0.00 |
| 200 | 20.6 | 11.626 | 0.99 | 0.00 |
| 240 | 31.5 | 11.643 | 0.98 | 0.00 |
| 280 | 40.6 | 11.646 | 0.98 | 0.00 |
| 320 | 50.9 | 11.658 | 0.98 | 0.00 |
| 360 | 63.5 | 11.688 | 0.97 | 0.00 |
| 400 | 71.0 | 11.676 | 0.97 | 0.00 |
| 440 | 84.3 | 11.717 | 0.97 | 0.00 |
| 480 | 91.8 | 11.703 | 0.97 | 0.00 |
| 520 | 102.0 | 11.717 | 0.97 | 0.00 |
| 560 | 118.6 | 11.735 | 0.96 | 0.00 |
| 600 | 124.6 | 11.751 | 0.96 | 0.00 |
| 640 | 137.3 | 11.791 | 0.95 | 0.00 |
| 680 | 147.7 | 11.771 | 0.95 | 0.00 |
| 720 | 155.3 | 11.770 | 0.95 | 0.00 |
| 760 | 167.6 | 11.801 | 0.95 | 0.00 |
| 800 | 181.4 | 11.799 | 0.95 | 0.00 |
| 840 | 192.3 | 11.829 | 0.94 | 0.00 |
| 880 | 198.5 | 11.822 | 0.94 | 0.00 |
| 920 | 215.4 | 11.898 | 0.94 | 0.00 |
| 960 | 223.1 | 11.834 | 0.94 | 0.00 |
| 1000 | 247.7 | 11.900 | 0.93 | 0.00 |
| 1040 | 254.2 | 11.917 | 0.92 | 0.00 |
| 1080 | 262.0 | 11.914 | 0.92 | 0.00 |
| 1120 | 283.0 | 11.964 | 0.91 | 0.00 |
| 1160 | 286.6 | 11.942 | 0.91 | 0.00 |
| 1200 | 297.7 | 11.963 | 0.91 | 0.00 |
| 1240 | 309.6 | 11.988 | 0.91 | 0.00 |
| 1280 | 315.2 | 12.092 | 0.90 | 0.00 |
| 1320 | 334.1 | 12.093 | 0.89 | 0.00 |
| 1360 | 344.0 | 12.091 | 0.89 | 0.00 |
| 1400 | 341.2 | 12.035 | 0.89 | 0.00 |
| 1440 | 362.8 | 12.154 | 0.88 | 0.00 |
| 1480 | 383.1 | 12.130 | 0.87 | 0.00 |
| 1520 | 392.9 | 12.193 | 0.86 | 0.00 |
| 1560 | 409.8 | 12.230 | 0.86 | 0.00 |
| 1600 | 424.4 | 12.221 | 0.85 | 0.01 |
| 1640 | 419.1 | 12.251 | 0.84 | 0.01 |
| 1680 | 447.5 | 12.258 | 0.84 | 0.00 |
| 1720 | 441.9 | 12.300 | 0.84 | 0.00 |
| 1760 | 479.2 | 12.312 | 0.83 | 0.00 |
| 1800 | 495.2 | 12.387 | 0.81 | 0.00 |
| 1840 | 509.8 | 12.343 | 0.80 | 0.01 |
| 1880 | 517.0 | 12.444 | 0.79 | 0.01 |
| 1920 | 538.3 | 12.453 | 0.78 | 0.01 |
| 1960 | 522.3 | 12.398 | 0.79 | 0.01 |
| 2000 | 578.2 | 12.585 | 0.76 | 0.01 |
| 2040 | 594.8 | 12.703 | 0.72 | 0.02 |
| 2080 | 611.8 | 12.714 | 0.71 | 0.03 |
| 2120 | 630.6 | 12.798 | 0.70 | 0.04 |
| 2160 | 626.8 | 12.741 | 0.72 | 0.04 |
| 2200 | 642.1 | 12.820 | 0.72 | 0.03 |
| 2240 | 673.4 | 12.902 | 0.67 | 0.05 |
| 2280 | 689.4 | 12.988 | 0.63 | 0.13 |
| 2320 | 706.8 | 13.369 | 0.50 | 0.37 |
| 2360 | 741.5 | 13.720 | 0.36 | 0.43 |
| 2400 | 839.4 | 14.469 | 0.11 | 2.31 |
| 2440 | 901.1 | 15.226 | 0.00 | 7.26 |
| 2480 | 919.9 | 15.615 | -0.01 | 7.87 |
| 2520 | 929.3 | 15.616 | 0.00 | 10.57 |
| 2560 | 967.5 | 15.865 | 0.00 | 8.83 |
| 2600 | 994.9 | 16.520 | 0.01 | 10.39 |

Read in the same way, the runs give:

| Run | Order lost (K) | Flows (K) |
| --- | --- | --- |
| 1 | 2280 | 2320 |
| 2 | 2280 | 2280 |
| 3 | 2400 | 2400 |

Over 3 independent heating runs the order was lost at 2320 ± 40 K. That error is the runs' scatter, and leaves out the potential's own. It is the standard error of the mean, or half the step between rows if that is larger.

### The crystal beside its own melt

A second copy of the box was melted, and cooled to 1640 K. That melt and the crystal were each followed there for 8 ps at zero pressure. The enthalpy is from the crystal at rest. Errors are from five blocks, and are doubled, since blocks so short are correlated.

|  | Enthalpy (meV/atom) | V (Å³/atom) |
| --- | --- | --- |
| Crystal | 463.1 ± 8.1 | 12.254 ± 0.031 |
| Melt | 668.8 ± 13.9 | 15.358 ± 0.069 |

So the heat of melting at that temperature is 668.8 − 463.1 = 206 ± 16 meV per atom, and the volume changes by 15.358/12.254 − 1 = 25%. A melt that is thick at that temperature may not have had time to settle, which those errors leave out.

A surface takes away the barrier to melting, so such a melt was stacked on a slab of the crystal 29.9 Å thick, cut across the a axis where that leaves the least dipole. That gave 1080 atoms, 49.4 Å long, with two interfaces of 296 Å². Copies settled for 4 ps at each temperature and then ran for 40 ps at zero pressure. Melting takes up heat and freezing gives it out, so the enthalpy shows which side grows. The table has it in meV per atom, from the mean of each run's first three values.

| Time (ps) | 1320 K | 1490 K | 1650 K | 1820 K | 1980 K | 2150 K |
| --- | --- | --- | --- | --- | --- | --- |
| 1 | 11.1 | 6.3 | 8.8 | 9.4 | -14.9 | -17.9 |
| 3 | -6.5 | -2.1 | -4.6 | 1.4 | 0.8 | -3.0 |
| 5 | -4.6 | -4.2 | -4.2 | -10.8 | 14.2 | 20.8 |
| 7 | -8.3 | -16.2 | -9.4 | -5.8 | 33.0 | 30.7 |
| 9 | -7.1 | -9.4 | 2.6 | 2.2 | 27.5 | 60.5 |
| 11 | -1.7 | -10.4 | -7.4 | 0.9 | 37.5 | 85.1 |
| 13 | -7.6 | -11.0 | -8.5 | -1.2 | 35.6 | 71.7 |
| 15 | -15.4 | -7.1 | -9.5 | -9.6 | 38.1 | 71.3 |
| 17 | -10.7 | -12.0 | -2.2 | -8.3 | 41.7 | 69.0 |
| 19 | -12.5 | -11.5 | -11.1 | 2.1 | 46.2 | 73.4 |
| 21 | -11.3 | -17.0 | -7.5 | 9.9 | 54.8 | 95.3 |
| 23 | -13.2 | -14.2 | -9.1 | 8.9 | 75.7 | 77.6 |
| 25 | -14.3 | -11.9 | -19.3 | 14.6 | 82.0 | 88.1 |
| 27 | -19.6 | -1.5 | -6.6 | 13.7 | 92.5 | 85.0 |
| 29 | -16.3 | -10.6 | -11.3 | 13.6 | 88.8 | 94.0 |
| 31 | -19.1 | -6.5 | -6.7 | 5.8 | 83.5 | 81.7 |
| 33 | -17.7 | -12.4 | 2.6 | 15.3 | 94.6 | 88.3 |
| 35 | -16.9 | -6.9 | -11.9 | 27.8 | 100.8 | 83.1 |
| 37 | -19.8 | -16.2 | -9.1 | 36.5 | 108.9 | 94.4 |
| 39 | -18.0 | -15.1 | -11.0 | 29.3 | 108.1 | 86.5 |

The mean of the last three values, over the heat of melting of 206 meV per atom, is the run's rise, which is about the share of the box that melted between those times. It misses what melted sooner, so it can be small in a hot run whose slab has gone. Its error is from the scatter between successive values, taken 1.6 times since they are correlated. The table also gives the share of each element's atoms in the slab that ended within 1.5 Å of where they began, and the share of the melt's atoms within 0.7 Å of the crystal's lattice, carried on beyond its faces, at the start and at the end. A run melts if its rise is over 6% and over twice its error. If instead no element kept 30% of its places, its slab counts as gone, by melting while it settled, provided that a colder run melted. Otherwise it has only left its places, as sliding would do too. It grows if half the melt ends on the lattice, or if the enthalpy fell by 6% and the share on the lattice rose by 10 points, since a cold melt also gives out heat by relaxing.

| T (K) | Rise (%) | O kept (%) | V kept (%) | Mn kept (%) | Sb kept (%) | Melt on the lattice (%) | Verdict |
| --- | --- | --- | --- | --- | --- | --- | --- |
| 1320 | -9 ± 2 | 97 | 100 | 90 | 96 | 9 to 7 | steady |
| 1490 | -6 ± 3 | 93 | 92 | 73 | 95 | 8 to 18 | grows |
| 1650 | -5 ± 4 | 94 | 94 | 67 | 95 | 10 to 10 | steady |
| 1820 | 15 ± 3 | 74 | 72 | 55 | 81 | 7 to 6 | melts |
| 1980 | 52 ± 3 | 4 | 11 | 2 | 8 | 9 to 5 | melts |
| 2150 | 43 ± 6 | 0 | 3 | 0 | 0 | 8 to 4 | melts |

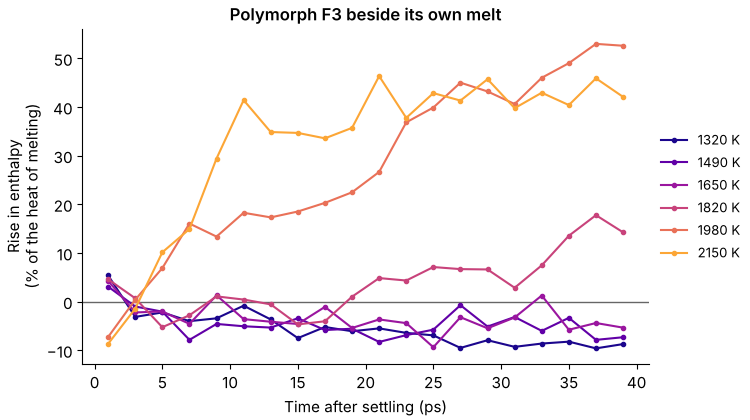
The enthalpy of a box of polymorph F3 and its melt against time, at 6 temperatures, from each run's start and as a share of the heat of melting. A rising line is melting, and a falling one is growth or a relaxing melt. A level line is a slab that neither melts nor grows, or one that has already gone.

Beside its own melt it grew at 1490 K and melted from 1820 K, so the potential's melting point lies between the two. A complex crystal grows far more slowly than it melts, and a slab this thin can melt a little below the bulk. This is melting to a liquid of the same composition, and a real sample may first split into other compounds, which takes longer than any of these runs.

### Runs at fixed temperatures

Independent runs began from the crystal at rest. Each settled for 10 ps and was measured for 20 ps at zero pressure, and then ran for 20 ps in its mean cell with a weak thermostat, so that the vibrations are undisturbed. The temperatures were chosen from the runs above. The enthalpy is measured from the crystal at rest, and errors are from five blocks.

| T set (K) | T found (K) | Enthalpy (meV/atom) | V (Å³/atom) | a (Å) | b (Å) | c (Å) | α (°) | β (°) | γ (°) |
| --- | --- | --- | --- | --- | --- | --- | --- | --- | --- |
| 300 | 300 | 78.3 ± 0.5 | 11.657 ± 0.005 | 4.926 ± 0.003 | 5.222 ± 0.001 | 9.411 ± 0.002 | 79.78 ± 0.03 | 78.17 ± 0.04 | 86.96 ± 0.02 |
| 650 | 644 | 170.4 ± 1.4 | 11.766 ± 0.008 | 4.947 ± 0.002 | 5.239 ± 0.001 | 9.426 ± 0.009 | 79.89 ± 0.05 | 78.16 ± 0.06 | 87.05 ± 0.03 |
| 1000 | 1012 | 274.5 ± 2.9 | 11.904 ± 0.005 | 4.987 ± 0.006 | 5.239 ± 0.003 | 9.461 ± 0.013 | 79.97 ± 0.07 | 78.08 ± 0.07 | 86.93 ± 0.05 |
| 1325 | 1327 | 369.1 ± 1.6 | 12.094 ± 0.013 | 5.044 ± 0.006 | 5.241 ± 0.005 | 9.499 ± 0.013 | 80.15 ± 0.07 | 77.96 ± 0.13 | 86.91 ± 0.17 |
| 1675 | 1695 | 483.7 ± 3.5 | 12.322 ± 0.021 | 5.111 ± 0.011 | 5.250 ± 0.006 | 9.555 ± 0.020 | 80.08 ± 0.16 | 77.55 ± 0.10 | 86.50 ± 0.36 |

A run that is still changing shows a drift. These are successive tenths of each measured stretch, as the enthalpy in meV per atom and V in Å³ per atom.

| Tenth | 300 K | 650 K | 1000 K | 1325 K | 1675 K |
| --- | --- | --- | --- | --- | --- |
| 1 | 79.2, 11.668 | 177.0, 11.763 | 273.3, 11.890 | 368.2, 12.087 | 488.1, 12.288 |
| 2 | 78.1, 11.656 | 167.9, 11.760 | 281.5, 11.945 | 369.4, 12.063 | 487.4, 12.258 |
| 3 | 79.6, 11.665 | 169.9, 11.747 | 270.6, 11.893 | 376.5, 12.101 | 486.4, 12.285 |
| 4 | 77.7, 11.659 | 168.7, 11.734 | 262.3, 11.888 | 373.7, 12.152 | 490.4, 12.450 |
| 5 | 78.3, 11.628 | 167.5, 11.767 | 263.4, 11.883 | 364.0, 12.093 | 492.7, 12.430 |
| 6 | 76.3, 11.652 | 163.7, 11.770 | 276.5, 11.901 | 372.6, 12.159 | 489.3, 12.325 |
| 7 | 80.3, 11.665 | 171.0, 11.784 | 278.7, 11.908 | 362.6, 12.079 | 484.4, 12.281 |
| 8 | 79.3, 11.669 | 170.8, 11.789 | 272.4, 11.911 | 371.0, 12.077 | 473.9, 12.311 |
| 9 | 77.2, 11.649 | 171.5, 11.798 | 282.8, 11.897 | 374.1, 12.086 | 467.8, 12.262 |
| 10 | 76.6, 11.658 | 176.1, 11.753 | 283.9, 11.920 | 358.7, 12.045 | 477.1, 12.333 |

Straight lines were put through the runs at 300, 650 and 1000 K. They take the two coldest runs, and further ones for as long as the framework stands, no element diffuses and the relaxed frame stays within 3 meV per atom of the coldest's (below). A line's slope is Σ (T − T̄) y / Σ (T − T̄)², where T is the temperature found and Σ (T − T̄)² = 253568 K². With y = ln V, the volume's expansion is 7.458/253568 = 29 ± 1 × 10⁻⁶/K. The same for a, b and c gives 17 ± 3, 5 ± 3 and 7 ± 2 × 10⁻⁶/K. With y the enthalpy in meV, the heat capacity is 69919/253568 = 0.2757 meV/K per atom, or 3.20 ± 0.05 k. The errors are from the blocks' errors, or from the points' scatter about the line where that is larger. These are means over that range with classical nuclei, and a classical harmonic crystal has exactly 3 k.

### Whether it survives

The last frame of each run was relaxed at 0 K, cell and all. A crystal that only vibrated returns to its starting energy, one that gathered defects ends above it, and an end below it is a lower structure or distortion that this box can hold. The framework counts as standing if the order's mean over the atoms is over 0.2 and some element's is over 0.3.

| T (K) | O order | V order | Mn order | Sb order | Mean order | Relaxed energy (meV/atom) | Relaxed V (Å³/atom) | Atoms off their sites |
| --- | --- | --- | --- | --- | --- | --- | --- | --- |
| 300 | 0.98 | 1.00 | 0.99 | 0.99 | 0.98 | 0.0 | 11.583 | 0 |
| 650 | 0.95 | 0.99 | 0.97 | 0.98 | 0.96 | 0.0 | 11.583 | 0 |
| 1000 | 0.90 | 0.98 | 0.93 | 0.97 | 0.92 | 1.8 | 11.596 | 0 |
| 1325 | 0.86 | 0.97 | 0.91 | 0.96 | 0.89 | 6.6 | 11.645 | 0 |
| 1675 | 0.82 | 0.91 | 0.80 | 0.93 | 0.84 | 13.7 | 11.696 | 1 V, 2 Mn |

The framework stood for 50 ps at 300, 650, 1000, 1325 and 1675 K. Relaxed at 0 K, the last frame from 300 and 650 K returned to the starting structure. That from 1675 K ended 13.7 meV per atom above the starting structure, with 3 atoms more than 0.7 Å from any starting site of their element, and 1000 and 1325 K gave a higher state too. No element's own diffusion was resolved while the framework stood.

### Thermal motion

The atoms' paths were followed over the last 40 ps of each run.

The mean squared displacement of O, in Å²:

| Time (ps) | 300 K | 650 K | 1000 K | 1325 K | 1675 K |
| --- | --- | --- | --- | --- | --- |
| 0.05 | 0.030 | 0.068 | 0.111 | 0.153 | 0.203 |
| 0.10 | 0.033 | 0.076 | 0.126 | 0.181 | 0.251 |
| 0.15 | 0.033 | 0.077 | 0.126 | 0.182 | 0.257 |
| 0.25 | 0.031 | 0.074 | 0.127 | 0.190 | 0.271 |
| 0.45 | 0.028 | 0.062 | 0.109 | 0.165 | 0.241 |
| 0.75 | 0.030 | 0.071 | 0.120 | 0.173 | 0.243 |
| 1.35 | 0.028 | 0.067 | 0.118 | 0.174 | 0.244 |
| 2.30 | 0.031 | 0.069 | 0.116 | 0.170 | 0.246 |
| 4.00 | 0.030 | 0.067 | 0.115 | 0.171 | 0.244 |
| 6.00 | 0.029 | 0.067 | 0.117 | 0.171 | 0.246 |
| 8.00 | 0.029 | 0.066 | 0.114 | 0.169 | 0.249 |
| 10.00 | 0.029 | 0.067 | 0.115 | 0.171 | 0.254 |
| 12.00 | 0.029 | 0.066 | 0.115 | 0.164 | 0.245 |
| 14.00 | 0.028 | 0.068 | 0.115 | 0.169 | 0.247 |
| 16.00 | 0.029 | 0.070 | 0.115 | 0.174 | 0.245 |

The mean squared displacement of V, in Å²:

| Time (ps) | 300 K | 650 K | 1000 K | 1325 K | 1675 K |
| --- | --- | --- | --- | --- | --- |
| 0.05 | 0.017 | 0.038 | 0.061 | 0.084 | 0.108 |
| 0.10 | 0.024 | 0.055 | 0.092 | 0.138 | 0.189 |
| 0.15 | 0.024 | 0.057 | 0.098 | 0.155 | 0.223 |
| 0.25 | 0.019 | 0.049 | 0.085 | 0.138 | 0.206 |
| 0.45 | 0.018 | 0.039 | 0.071 | 0.116 | 0.179 |
| 0.75 | 0.019 | 0.047 | 0.081 | 0.126 | 0.186 |
| 1.35 | 0.018 | 0.043 | 0.082 | 0.129 | 0.189 |
| 2.30 | 0.020 | 0.046 | 0.079 | 0.123 | 0.192 |
| 4.00 | 0.020 | 0.045 | 0.077 | 0.126 | 0.216 |
| 6.00 | 0.019 | 0.044 | 0.076 | 0.130 | 0.222 |
| 8.00 | 0.017 | 0.046 | 0.070 | 0.122 | 0.241 |
| 10.00 | 0.020 | 0.044 | 0.076 | 0.123 | 0.253 |
| 12.00 | 0.018 | 0.045 | 0.075 | 0.117 | 0.262 |
| 14.00 | 0.017 | 0.045 | 0.075 | 0.134 | 0.285 |
| 16.00 | 0.019 | 0.046 | 0.074 | 0.123 | 0.300 |

The mean squared displacement of Mn, in Å²:

| Time (ps) | 300 K | 650 K | 1000 K | 1325 K | 1675 K |
| --- | --- | --- | --- | --- | --- |
| 0.05 | 0.023 | 0.052 | 0.083 | 0.113 | 0.145 |
| 0.10 | 0.044 | 0.102 | 0.169 | 0.245 | 0.333 |
| 0.15 | 0.044 | 0.105 | 0.181 | 0.283 | 0.413 |
| 0.25 | 0.032 | 0.078 | 0.142 | 0.244 | 0.417 |
| 0.45 | 0.029 | 0.070 | 0.130 | 0.215 | 0.378 |
| 0.75 | 0.032 | 0.080 | 0.140 | 0.227 | 0.397 |
| 1.35 | 0.030 | 0.076 | 0.139 | 0.231 | 0.427 |
| 2.30 | 0.034 | 0.080 | 0.135 | 0.229 | 0.465 |
| 4.00 | 0.034 | 0.076 | 0.134 | 0.240 | 0.501 |
| 6.00 | 0.031 | 0.075 | 0.141 | 0.240 | 0.560 |
| 8.00 | 0.032 | 0.077 | 0.137 | 0.237 | 0.599 |
| 10.00 | 0.031 | 0.078 | 0.133 | 0.238 | 0.579 |
| 12.00 | 0.031 | 0.075 | 0.139 | 0.241 | 0.583 |
| 14.00 | 0.031 | 0.075 | 0.127 | 0.231 | 0.637 |
| 16.00 | 0.031 | 0.082 | 0.139 | 0.219 | 0.671 |

The mean squared displacement of Sb, in Å²:

| Time (ps) | 300 K | 650 K | 1000 K | 1325 K | 1675 K |
| --- | --- | --- | --- | --- | --- |
| 0.05 | 0.010 | 0.023 | 0.035 | 0.047 | 0.061 |
| 0.10 | 0.020 | 0.046 | 0.071 | 0.101 | 0.134 |
| 0.15 | 0.023 | 0.054 | 0.085 | 0.126 | 0.172 |
| 0.25 | 0.017 | 0.043 | 0.074 | 0.120 | 0.174 |
| 0.45 | 0.014 | 0.033 | 0.056 | 0.090 | 0.137 |
| 0.75 | 0.017 | 0.042 | 0.067 | 0.100 | 0.141 |
| 1.35 | 0.015 | 0.037 | 0.065 | 0.101 | 0.142 |
| 2.30 | 0.018 | 0.040 | 0.063 | 0.096 | 0.142 |
| 4.00 | 0.017 | 0.039 | 0.062 | 0.100 | 0.141 |
| 6.00 | 0.015 | 0.037 | 0.063 | 0.098 | 0.140 |
| 8.00 | 0.016 | 0.038 | 0.061 | 0.094 | 0.141 |
| 10.00 | 0.016 | 0.039 | 0.061 | 0.093 | 0.140 |
| 12.00 | 0.017 | 0.037 | 0.064 | 0.097 | 0.138 |
| 14.00 | 0.015 | 0.037 | 0.059 | 0.096 | 0.141 |
| 16.00 | 0.014 | 0.042 | 0.063 | 0.091 | 0.142 |

U is the variance of an atom's position along one direction, for the atoms that kept to one site, with their mean position over each picosecond within 1 Å of it, and B = 8π²U is the thermal factor that diffraction would measure. Their errors are from the scatter among copies of one site, and from how far the run was off its temperature, and are doubled, since the copies don't move independently. The counts and the furthest move compare an atom's mean position in the last picosecond with that in the first, so they leave out vibration and fast turning. D is a sixth of the slope of the mean squared displacement, between a tenth and four tenths of the run. It is resolved if it's over three times its error, from resampling the atoms, and ten atoms went beyond 2 Å, or if it's over twice its error and five went beyond 6 Å. The element then diffuses if two went beyond 6 Å, and otherwise D is an upper limit. Short of that, it changes place if any atom went beyond 2 Å, and strays if over a quarter of its atoms didn't keep to one site. Otherwise it vibrates, off its site if half its atoms ended over 0.5 Å from any.

| T (K) | Element | Atoms | Kept one site | Median from a site (Å) | U (Å²) | B (Å²) | Over 2 Å | Over 6 Å | Furthest (Å) | D (cm²/s) | Verdict |
| --- | --- | --- | --- | --- | --- | --- | --- | --- | --- | --- | --- |
| 300 | O | 234 | 234 | 0.01 | 0.0048 ± 0.0001 | 0.38 ± 0.01 | 0 | 0 | 0.1 | not resolved | vibrates |
| 300 | V | 18 | 18 | 0.01 | 0.0031 ± 0.0001 | 0.24 ± 0.01 | 0 | 0 | 0.0 | not resolved | vibrates |
| 300 | Mn | 54 | 54 | 0.01 | 0.0053 ± 0.0001 | 0.41 ± 0.01 | 0 | 0 | 0.0 | not resolved | vibrates |
| 300 | Sb | 54 | 54 | 0.01 | 0.0026 ± 0.0001 | 0.20 ± 0.01 | 0 | 0 | 0.0 | not resolved | vibrates |
| 650 | O | 234 | 234 | 0.02 | 0.0112 ± 0.0002 | 0.89 ± 0.02 | 0 | 0 | 0.1 | not resolved | vibrates |
| 650 | V | 18 | 18 | 0.01 | 0.0074 ± 0.0002 | 0.59 ± 0.02 | 0 | 0 | 0.0 | not resolved | vibrates |
| 650 | Mn | 54 | 54 | 0.02 | 0.0127 ± 0.0003 | 1.00 ± 0.02 | 0 | 0 | 0.1 | not resolved | vibrates |
| 650 | Sb | 54 | 54 | 0.01 | 0.0063 ± 0.0001 | 0.50 ± 0.01 | 0 | 0 | 0.0 | not resolved | vibrates |
| 1000 | O | 234 | 234 | 0.04 | 0.0194 ± 0.0005 | 1.53 ± 0.04 | 0 | 0 | 0.2 | not resolved | vibrates |
| 1000 | V | 18 | 18 | 0.04 | 0.0131 ± 0.0004 | 1.03 ± 0.03 | 0 | 0 | 0.1 | not resolved | vibrates |
| 1000 | Mn | 54 | 54 | 0.06 | 0.0228 ± 0.0006 | 1.80 ± 0.05 | 0 | 0 | 0.2 | not resolved | vibrates |
| 1000 | Sb | 54 | 54 | 0.03 | 0.0106 ± 0.0003 | 0.83 ± 0.02 | 0 | 0 | 0.1 | not resolved | vibrates |
| 1325 | O | 234 | 234 | 0.06 | 0.0285 ± 0.0002 | 2.25 ± 0.01 | 0 | 0 | 0.3 | not resolved | vibrates |
| 1325 | V | 18 | 18 | 0.04 | 0.0207 ± 0.0004 | 1.64 ± 0.04 | 0 | 0 | 0.2 | not resolved | vibrates |
| 1325 | Mn | 54 | 53 | 0.07 | 0.0367 ± 0.0007 | 2.90 ± 0.06 | 0 | 0 | 0.2 | not resolved | vibrates |
| 1325 | Sb | 54 | 54 | 0.04 | 0.0163 ± 0.0003 | 1.29 ± 0.02 | 0 | 0 | 0.2 | not resolved | vibrates |
| 1675 | O | 234 | 234 | 0.10 | 0.0413 ± 0.0011 | 3.26 ± 0.09 | 0 | 0 | 0.5 | not resolved | vibrates |
| 1675 | V | 18 | 17 | 0.07 | 0.0310 ± 0.0010 | 2.45 ± 0.08 | 0 | 0 | 1.8 | not resolved | vibrates |
| 1675 | Mn | 54 | 44 | 0.16 | 0.0580 ± 0.0028 | 4.58 ± 0.22 | 5 | 0 | 3.8 | not resolved | changes place |
| 1675 | Sb | 54 | 54 | 0.10 | 0.0240 ± 0.0007 | 1.89 ± 0.06 | 0 | 0 | 0.4 | not resolved | vibrates |

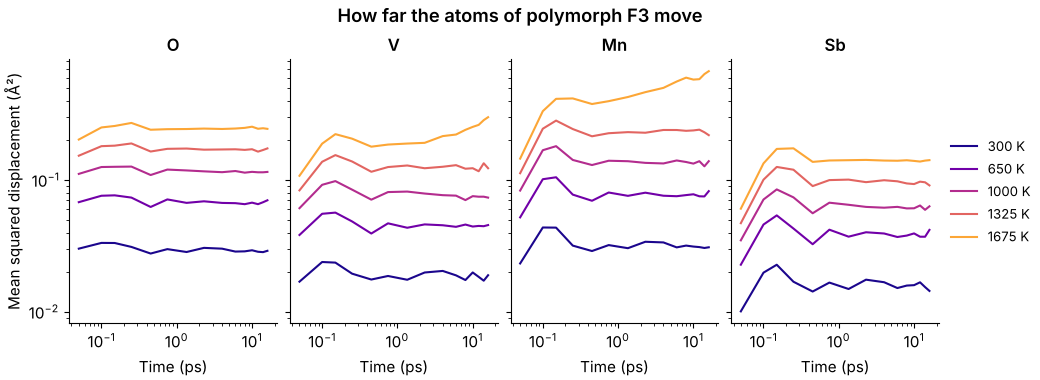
Each element's mean squared displacement against time in polymorph F3, with no defects put in. A level line is bounded motion, such as vibration or a group's turning, and one that keeps rising is hopping, diffusion or the sliding of layers or chains.

### Radial distributions

g(r) is the density of one element's atoms at a distance r from another's, over their mean density. It was gathered in the mean cell in steps of 0.05 Å, and is printed in steps of 0.1 Å from the first that isn't empty.

At 300 K:

| r (Å) | O–O | O–V | O–Mn | O–Sb | V–V | V–Mn | V–Sb | Mn–Mn | Mn–Sb | Sb–Sb |
| --- | --- | --- | --- | --- | --- | --- | --- | --- | --- | --- |
| 1.55 | 0 | 0.01 | 0 | 0 | 0 | 0 | 0 | 0 | 0 | 0 |
| 1.65 | 0 | 4.41 | 0 | 0 | 0 | 0 | 0 | 0 | 0 | 0 |
| 1.75 | 0 | 0.70 | 0.11 | 0 | 0 | 0 | 0 | 0 | 0 | 0 |
| 1.85 | 0 | 1.27 | 2.09 | 0.95 | 0 | 0 | 0 | 0 | 0 | 0 |
| 1.95 | 0 | 6.04 | 2.13 | 12.16 | 0 | 0 | 0 | 0 | 0 | 0 |
| 2.05 | 0 | 6.32 | 4.64 | 8.06 | 0 | 0 | 0 | 0 | 0 | 0 |
| 2.15 | 0 | 3.31 | 4.86 | 0.49 | 0 | 0 | 0 | 0 | 0 | 0 |
| 2.25 | 0 | 0.42 | 2.45 | 0.01 | 0 | 0 | 0 | 0 | 0 | 0 |
| 2.35 | 0.05 | 0.02 | 0.95 | 0 | 0 | 0 | 0 | 0 | 0 | 0 |
| 2.45 | 0.69 | 0 | 0.33 | 0 | 0 | 0 | 0 | 0 | 0 | 0 |
| 2.55 | 1.07 | 0 | 0.30 | 0 | 0 | 0 | 0 | 0 | 0 | 0 |
| 2.65 | 1.67 | 0 | 0.40 | 0 | 0 | 0 | 0 | 0 | 0 | 0 |
| 2.75 | 3.32 | 0 | 0.49 | 0 | 0 | 0 | 0.01 | 0 | 0 | 0 |
| 2.85 | 3.95 | 0 | 0.59 | 0 | 0 | 0.59 | 1.71 | 0.02 | 0.04 | 0 |
| 2.95 | 3.38 | 0 | 0.41 | 0.01 | 0 | 3.35 | 5.14 | 0.28 | 0.91 | 0 |
| 3.05 | 1.83 | 0 | 0.21 | 0.05 | 0 | 5.50 | 1.30 | 1.52 | 1.86 | 0.74 |
| 3.15 | 0.86 | 0 | 0.21 | 0.15 | 0 | 3.64 | 4.02 | 3.19 | 1.31 | 6.23 |
| 3.25 | 0.75 | 0 | 0.29 | 0.16 | 0 | 1.78 | 1.22 | 2.29 | 0.64 | 1.30 |
| 3.35 | 0.83 | 0.14 | 0.46 | 0.16 | 0 | 2.90 | 0.15 | 0.75 | 2.04 | 0.01 |
| 3.45 | 0.68 | 0.74 | 0.87 | 0.27 | 0 | 3.88 | 2.00 | 0.13 | 4.84 | 0.35 |
| 3.55 | 0.55 | 1.63 | 1.16 | 0.84 | 0 | 2.16 | 2.55 | 0 | 5.42 | 2.13 |
| 3.65 | 0.44 | 2.22 | 1.39 | 1.90 | 0 | 2.34 | 0.33 | 0 | 5.55 | 2.02 |
| 3.75 | 0.44 | 2.39 | 1.53 | 2.16 | 0 | 1.87 | 0 | 0.02 | 4.94 | 1.56 |
| 3.85 | 0.75 | 1.64 | 1.31 | 1.65 | 0 | 0.39 | 0 | 0.08 | 1.97 | 0.16 |
| 3.95 | 1.07 | 0.95 | 0.89 | 0.86 | 0 | 0.04 | 0 | 0.31 | 0.27 | 0 |
| 4.05 | 0.62 | 0.56 | 0.67 | 0.82 | 0 | 0.45 | 0 | 0.74 | 0.01 | 0 |
| 4.15 | 0.27 | 0.45 | 0.87 | 1.24 | 0 | 1.40 | 0 | 1.11 | 0 | 0 |
| 4.25 | 0.32 | 0.55 | 1.13 | 1.16 | 0 | 1.42 | 0 | 1.16 | 0.01 | 0 |
| 4.35 | 0.46 | 0.72 | 1.28 | 0.95 | 0 | 1.21 | 0 | 0.84 | 0.05 | 0 |
| 4.45 | 0.59 | 1.16 | 1.90 | 1.11 | 0 | 1.41 | 0 | 0.37 | 0.18 | 0 |
| 4.55 | 0.63 | 1.58 | 1.96 | 1.79 | 0 | 0.65 | 0.02 | 0.09 | 0.33 | 0.01 |
| 4.65 | 0.68 | 1.80 | 1.31 | 2.03 | 0.06 | 0.08 | 0.24 | 0.34 | 0.29 | 0.11 |
| 4.75 | 0.80 | 2.05 | 1.13 | 1.52 | 0.75 | 0 | 1.17 | 1.02 | 0.35 | 0.93 |
| 4.85 | 1.21 | 1.65 | 1.36 | 1.15 | 4.94 | 0 | 1.23 | 2.20 | 0.44 | 2.43 |
| 4.95 | 1.68 | 0.84 | 1.26 | 0.83 | 6.84 | 0 | 1.25 | 2.61 | 0.29 | 2.57 |
| 5.05 | 1.81 | 0.88 | 0.92 | 0.54 | 3.00 | 0 | 1.11 | 1.98 | 0.45 | 0.89 |
| 5.15 | 1.91 | 1.09 | 0.72 | 0.43 | 5.11 | 0.01 | 0.82 | 2.43 | 0.84 | 1.60 |
| 5.25 | 1.79 | 0.71 | 0.77 | 0.52 | 6.47 | 0.18 | 2.15 | 2.50 | 0.75 | 2.38 |
| 5.35 | 1.35 | 0.44 | 0.74 | 0.74 | 1.62 | 1.01 | 3.02 | 1.25 | 0.58 | 0.49 |
| 5.45 | 1.12 | 0.44 | 0.62 | 1.11 | 0.11 | 2.01 | 1.89 | 0.68 | 0.73 | 0.10 |
| 5.55 | 1.16 | 0.49 | 0.51 | 1.07 | 0 | 1.82 | 0.96 | 1.02 | 1.37 | 0.96 |
| 5.65 | 1.23 | 0.76 | 0.58 | 0.76 | 0 | 0.87 | 1.06 | 0.97 | 1.23 | 2.23 |
| 5.75 | 1.05 | 0.84 | 0.75 | 0.61 | 0 | 0.22 | 1.25 | 0.97 | 0.64 | 2.72 |
| 5.85 | 0.77 | 0.65 | 0.60 | 0.82 | 0 | 0.02 | 1.67 | 1.02 | 0.56 | 2.05 |
| 5.95 | 0.68 | 0.68 | 0.48 | 0.97 | 0 | 0 | 2.00 | 0.80 | 0.77 | 0.98 |

At 650 K:

| r (Å) | O–O | O–V | O–Mn | O–Sb | V–V | V–Mn | V–Sb | Mn–Mn | Mn–Sb | Sb–Sb |
| --- | --- | --- | --- | --- | --- | --- | --- | --- | --- | --- |
| 1.55 | 0 | 0.19 | 0 | 0 | 0 | 0 | 0 | 0 | 0 | 0 |
| 1.65 | 0 | 3.66 | 0 | 0 | 0 | 0 | 0 | 0 | 0 | 0 |
| 1.75 | 0 | 1.38 | 0.35 | 0.01 | 0 | 0 | 0 | 0 | 0 | 0 |
| 1.85 | 0 | 1.95 | 1.74 | 2.00 | 0 | 0 | 0 | 0 | 0 | 0 |
| 1.95 | 0 | 5.30 | 2.77 | 10.28 | 0 | 0 | 0 | 0 | 0 | 0 |
| 2.05 | 0 | 5.44 | 4.13 | 7.64 | 0 | 0 | 0 | 0 | 0 | 0 |
| 2.15 | 0 | 3.28 | 4.07 | 1.64 | 0 | 0 | 0 | 0 | 0 | 0 |
| 2.25 | 0.01 | 1.05 | 2.55 | 0.14 | 0 | 0 | 0 | 0 | 0 | 0 |
| 2.35 | 0.12 | 0.26 | 1.22 | 0 | 0 | 0 | 0 | 0 | 0 | 0 |
| 2.45 | 0.66 | 0.03 | 0.67 | 0 | 0 | 0 | 0 | 0 | 0 | 0 |
| 2.55 | 1.22 | 0 | 0.44 | 0 | 0 | 0 | 0 | 0 | 0 | 0 |
| 2.65 | 1.95 | 0 | 0.42 | 0 | 0 | 0 | 0 | 0 | 0 | 0 |
| 2.75 | 2.97 | 0 | 0.44 | 0 | 0 | 0.12 | 0.17 | 0.04 | 0.01 | 0 |
| 2.85 | 3.47 | 0 | 0.46 | 0 | 0 | 0.90 | 1.93 | 0.14 | 0.14 | 0 |
| 2.95 | 3.04 | 0 | 0.36 | 0.04 | 0 | 3.17 | 3.73 | 0.68 | 0.90 | 0.07 |
| 3.05 | 2.09 | 0 | 0.30 | 0.06 | 0 | 4.55 | 2.52 | 1.47 | 1.54 | 1.27 |
| 3.15 | 1.21 | 0.01 | 0.29 | 0.11 | 0 | 3.84 | 3.05 | 2.19 | 1.32 | 4.38 |
| 3.25 | 0.85 | 0.05 | 0.32 | 0.16 | 0 | 2.68 | 1.76 | 2.00 | 1.35 | 2.37 |
| 3.35 | 0.74 | 0.31 | 0.47 | 0.21 | 0 | 2.76 | 0.74 | 1.19 | 2.31 | 0.27 |
| 3.45 | 0.67 | 0.75 | 0.86 | 0.41 | 0 | 2.71 | 1.78 | 0.39 | 4.12 | 0.59 |
| 3.55 | 0.57 | 1.43 | 1.12 | 0.93 | 0 | 2.55 | 1.96 | 0.10 | 4.73 | 1.70 |
| 3.65 | 0.49 | 1.97 | 1.33 | 1.59 | 0 | 2.49 | 0.68 | 0.04 | 5.15 | 1.89 |
| 3.75 | 0.50 | 2.15 | 1.39 | 1.85 | 0 | 1.83 | 0.14 | 0.08 | 4.70 | 1.48 |
| 3.85 | 0.74 | 1.73 | 1.25 | 1.60 | 0 | 0.73 | 0.01 | 0.22 | 2.52 | 0.49 |
| 3.95 | 0.90 | 1.09 | 0.96 | 1.16 | 0 | 0.30 | 0 | 0.37 | 0.87 | 0.05 |
| 4.05 | 0.68 | 0.71 | 0.83 | 0.98 | 0 | 0.60 | 0 | 0.65 | 0.18 | 0 |
| 4.15 | 0.42 | 0.52 | 0.90 | 1.05 | 0 | 1.10 | 0 | 0.83 | 0.04 | 0 |
| 4.25 | 0.37 | 0.54 | 1.08 | 1.10 | 0 | 1.27 | 0 | 0.89 | 0.04 | 0 |
| 4.35 | 0.44 | 0.85 | 1.40 | 1.08 | 0 | 1.28 | 0 | 0.77 | 0.11 | 0 |
| 4.45 | 0.53 | 1.17 | 1.66 | 1.21 | 0.02 | 1.18 | 0.01 | 0.59 | 0.17 | 0 |
| 4.55 | 0.62 | 1.47 | 1.74 | 1.64 | 0.02 | 0.78 | 0.10 | 0.44 | 0.21 | 0.03 |
| 4.65 | 0.70 | 1.71 | 1.49 | 1.85 | 0.25 | 0.25 | 0.43 | 0.54 | 0.28 | 0.25 |
| 4.75 | 0.89 | 1.73 | 1.29 | 1.57 | 1.38 | 0.07 | 0.79 | 1.01 | 0.36 | 1.01 |
| 4.85 | 1.18 | 1.61 | 1.29 | 1.21 | 3.75 | 0 | 1.17 | 1.75 | 0.41 | 1.86 |
| 4.95 | 1.53 | 1.20 | 1.14 | 0.87 | 5.05 | 0 | 1.20 | 2.24 | 0.41 | 2.14 |
| 5.05 | 1.76 | 0.95 | 1.00 | 0.63 | 4.79 | 0.03 | 1.21 | 2.30 | 0.47 | 1.61 |
| 5.15 | 1.83 | 0.92 | 0.83 | 0.51 | 4.95 | 0.14 | 1.23 | 2.33 | 0.65 | 1.49 |
| 5.25 | 1.69 | 0.76 | 0.74 | 0.56 | 4.82 | 0.46 | 1.89 | 1.98 | 0.68 | 1.87 |
| 5.35 | 1.44 | 0.58 | 0.71 | 0.75 | 3.13 | 0.99 | 2.39 | 1.56 | 0.69 | 1.00 |
| 5.45 | 1.20 | 0.51 | 0.64 | 0.96 | 0.66 | 1.53 | 1.89 | 1.10 | 0.81 | 0.42 |
| 5.55 | 1.18 | 0.54 | 0.60 | 0.99 | 0.12 | 1.40 | 1.35 | 0.91 | 1.11 | 0.95 |
| 5.65 | 1.15 | 0.69 | 0.62 | 0.86 | 0.03 | 0.88 | 1.14 | 0.99 | 1.12 | 1.87 |
| 5.75 | 1.05 | 0.76 | 0.65 | 0.74 | 0 | 0.51 | 1.34 | 1.00 | 0.85 | 2.46 |
| 5.85 | 0.87 | 0.69 | 0.63 | 0.79 | 0 | 0.19 | 1.50 | 1.01 | 0.71 | 1.93 |
| 5.95 | 0.78 | 0.71 | 0.59 | 0.90 | 0 | 0.12 | 1.71 | 0.96 | 0.76 | 1.37 |

At 1000 K:

| r (Å) | O–O | O–V | O–Mn | O–Sb | V–V | V–Mn | V–Sb | Mn–Mn | Mn–Sb | Sb–Sb |
| --- | --- | --- | --- | --- | --- | --- | --- | --- | --- | --- |
| 1.55 | 0 | 0.57 | 0 | 0 | 0 | 0 | 0 | 0 | 0 | 0 |
| 1.65 | 0 | 3.18 | 0.02 | 0 | 0 | 0 | 0 | 0 | 0 | 0 |
| 1.75 | 0 | 2.11 | 0.39 | 0.10 | 0 | 0 | 0 | 0 | 0 | 0 |
| 1.85 | 0 | 2.89 | 1.48 | 2.81 | 0 | 0 | 0 | 0 | 0 | 0 |
| 1.95 | 0 | 4.59 | 2.74 | 8.99 | 0 | 0 | 0 | 0 | 0 | 0 |
| 2.05 | 0 | 4.56 | 3.86 | 6.98 | 0 | 0 | 0 | 0 | 0 | 0 |
| 2.15 | 0 | 2.84 | 3.76 | 2.40 | 0 | 0 | 0 | 0 | 0 | 0 |
| 2.25 | 0.02 | 1.32 | 2.62 | 0.47 | 0 | 0 | 0 | 0 | 0 | 0 |
| 2.35 | 0.22 | 0.58 | 1.39 | 0.07 | 0 | 0 | 0 | 0 | 0 | 0 |
| 2.45 | 0.71 | 0.16 | 0.91 | 0.02 | 0 | 0 | 0 | 0 | 0 | 0 |
| 2.55 | 1.33 | 0.04 | 0.61 | 0 | 0 | 0 | 0 | 0 | 0 | 0 |
| 2.65 | 2.02 | 0.02 | 0.48 | 0 | 0 | 0.04 | 0.01 | 0.02 | 0.01 | 0 |
| 2.75 | 2.73 | 0 | 0.44 | 0.01 | 0 | 0.29 | 0.22 | 0.09 | 0.03 | 0 |
| 2.85 | 3.11 | 0 | 0.44 | 0.01 | 0 | 1.09 | 1.42 | 0.25 | 0.27 | 0 |
| 2.95 | 2.80 | 0 | 0.39 | 0.04 | 0 | 2.57 | 3.21 | 0.72 | 0.90 | 0.16 |
| 3.05 | 2.10 | 0.01 | 0.34 | 0.06 | 0 | 3.62 | 3.32 | 1.44 | 1.45 | 1.56 |
| 3.15 | 1.45 | 0.03 | 0.33 | 0.10 | 0 | 3.61 | 2.88 | 1.75 | 1.45 | 3.54 |
| 3.25 | 1.01 | 0.13 | 0.41 | 0.16 | 0 | 3.22 | 1.97 | 1.67 | 1.59 | 2.60 |
| 3.35 | 0.77 | 0.37 | 0.58 | 0.28 | 0 | 2.63 | 1.19 | 1.14 | 2.48 | 0.57 |
| 3.45 | 0.67 | 0.80 | 0.82 | 0.51 | 0 | 2.67 | 1.57 | 0.60 | 3.59 | 0.64 |
| 3.55 | 0.58 | 1.29 | 1.00 | 0.95 | 0 | 2.42 | 1.57 | 0.37 | 4.50 | 1.45 |
| 3.65 | 0.52 | 1.68 | 1.20 | 1.38 | 0 | 2.46 | 0.88 | 0.20 | 4.56 | 1.95 |
| 3.75 | 0.55 | 1.89 | 1.22 | 1.63 | 0 | 1.90 | 0.26 | 0.23 | 4.32 | 1.34 |
| 3.85 | 0.72 | 1.72 | 1.16 | 1.53 | 0 | 1.37 | 0.04 | 0.30 | 2.78 | 0.62 |
| 3.95 | 0.80 | 1.12 | 1.06 | 1.24 | 0 | 0.80 | 0.01 | 0.48 | 1.41 | 0.20 |
| 4.05 | 0.72 | 0.86 | 0.92 | 1.04 | 0 | 0.83 | 0 | 0.66 | 0.53 | 0.03 |
| 4.15 | 0.51 | 0.65 | 1.00 | 1.04 | 0 | 0.97 | 0 | 0.77 | 0.18 | 0 |
| 4.25 | 0.44 | 0.63 | 1.09 | 1.05 | 0 | 1.19 | 0 | 0.70 | 0.09 | 0 |
| 4.35 | 0.45 | 0.80 | 1.34 | 1.15 | 0 | 1.04 | 0.01 | 0.74 | 0.10 | 0 |
| 4.45 | 0.52 | 1.16 | 1.55 | 1.29 | 0 | 0.94 | 0.06 | 0.57 | 0.12 | 0.02 |
| 4.55 | 0.59 | 1.44 | 1.69 | 1.57 | 0.08 | 0.74 | 0.16 | 0.55 | 0.16 | 0.07 |
| 4.65 | 0.73 | 1.60 | 1.57 | 1.73 | 0.45 | 0.43 | 0.38 | 0.66 | 0.26 | 0.31 |
| 4.75 | 0.91 | 1.69 | 1.37 | 1.59 | 1.45 | 0.18 | 0.74 | 1.03 | 0.37 | 0.79 |
| 4.85 | 1.15 | 1.61 | 1.25 | 1.26 | 2.58 | 0.07 | 1.06 | 1.41 | 0.45 | 1.44 |
| 4.95 | 1.44 | 1.26 | 1.13 | 0.94 | 4.58 | 0.05 | 1.20 | 1.93 | 0.43 | 1.86 |
| 5.05 | 1.66 | 1.04 | 0.96 | 0.70 | 5.10 | 0.10 | 1.27 | 2.34 | 0.50 | 1.78 |
| 5.15 | 1.74 | 0.91 | 0.86 | 0.57 | 5.35 | 0.19 | 1.34 | 2.29 | 0.56 | 1.93 |
| 5.25 | 1.64 | 0.73 | 0.77 | 0.56 | 4.46 | 0.57 | 1.77 | 1.92 | 0.60 | 1.87 |
| 5.35 | 1.47 | 0.63 | 0.75 | 0.73 | 3.24 | 0.84 | 2.00 | 1.54 | 0.73 | 1.08 |
| 5.45 | 1.27 | 0.59 | 0.68 | 0.87 | 1.29 | 1.12 | 1.91 | 1.29 | 0.83 | 0.64 |
| 5.55 | 1.19 | 0.59 | 0.66 | 0.96 | 0.38 | 1.21 | 1.49 | 1.09 | 1.01 | 0.96 |
| 5.65 | 1.12 | 0.64 | 0.64 | 0.91 | 0.09 | 1.08 | 1.17 | 0.95 | 1.07 | 1.62 |
| 5.75 | 1.04 | 0.70 | 0.64 | 0.81 | 0 | 0.58 | 1.24 | 0.96 | 0.95 | 2.10 |
| 5.85 | 0.92 | 0.75 | 0.63 | 0.80 | 0 | 0.33 | 1.34 | 0.95 | 0.80 | 1.90 |
| 5.95 | 0.83 | 0.78 | 0.64 | 0.86 | 0 | 0.28 | 1.63 | 1.05 | 0.85 | 1.49 |

At 1325 K:

| r (Å) | O–O | O–V | O–Mn | O–Sb | V–V | V–Mn | V–Sb | Mn–Mn | Mn–Sb | Sb–Sb |
| --- | --- | --- | --- | --- | --- | --- | --- | --- | --- | --- |
| 1.45 | 0 | 0.01 | 0 | 0 | 0 | 0 | 0 | 0 | 0 | 0 |
| 1.55 | 0 | 0.79 | 0 | 0 | 0 | 0 | 0 | 0 | 0 | 0 |
| 1.65 | 0 | 3.04 | 0.03 | 0 | 0 | 0 | 0 | 0 | 0 | 0 |
| 1.75 | 0 | 2.58 | 0.37 | 0.20 | 0 | 0 | 0 | 0 | 0 | 0 |
| 1.85 | 0 | 3.38 | 1.30 | 3.20 | 0 | 0 | 0 | 0 | 0 | 0 |
| 1.95 | 0 | 4.51 | 2.62 | 8.12 | 0 | 0 | 0 | 0 | 0 | 0 |
| 2.05 | 0 | 3.83 | 3.70 | 6.60 | 0 | 0 | 0 | 0 | 0 | 0 |
| 2.15 | 0.01 | 2.53 | 3.41 | 2.82 | 0 | 0 | 0 | 0 | 0 | 0 |
| 2.25 | 0.04 | 1.22 | 2.53 | 0.79 | 0 | 0 | 0 | 0 | 0 | 0 |
| 2.35 | 0.25 | 0.69 | 1.69 | 0.19 | 0 | 0 | 0 | 0 | 0 | 0 |
| 2.45 | 0.80 | 0.31 | 1.12 | 0.06 | 0 | 0 | 0 | 0 | 0 | 0 |
| 2.55 | 1.37 | 0.19 | 0.75 | 0.02 | 0 | 0.01 | 0 | 0.01 | 0 | 0 |
| 2.65 | 2.00 | 0.08 | 0.58 | 0.01 | 0 | 0.07 | 0.02 | 0.09 | 0.01 | 0 |
| 2.75 | 2.57 | 0.03 | 0.47 | 0.01 | 0 | 0.45 | 0.19 | 0.20 | 0.07 | 0 |
| 2.85 | 2.83 | 0.02 | 0.44 | 0.02 | 0 | 1.25 | 1.23 | 0.50 | 0.37 | 0.03 |
| 2.95 | 2.64 | 0.02 | 0.40 | 0.04 | 0 | 2.22 | 2.91 | 0.78 | 0.79 | 0.27 |
| 3.05 | 2.15 | 0.01 | 0.39 | 0.07 | 0 | 2.88 | 3.43 | 1.00 | 1.34 | 1.50 |
| 3.15 | 1.55 | 0.07 | 0.39 | 0.11 | 0 | 3.29 | 2.79 | 1.39 | 1.55 | 3.26 |
| 3.25 | 1.12 | 0.20 | 0.48 | 0.18 | 0 | 3.11 | 1.98 | 1.36 | 1.88 | 2.44 |
| 3.35 | 0.84 | 0.40 | 0.60 | 0.32 | 0 | 2.65 | 1.60 | 1.08 | 2.43 | 0.92 |
| 3.45 | 0.68 | 0.75 | 0.78 | 0.59 | 0 | 2.55 | 1.69 | 0.89 | 3.44 | 0.79 |
| 3.55 | 0.61 | 1.15 | 0.95 | 0.90 | 0 | 2.32 | 1.35 | 0.56 | 3.96 | 1.34 |
| 3.65 | 0.56 | 1.43 | 1.06 | 1.25 | 0 | 2.47 | 0.92 | 0.44 | 4.13 | 1.81 |
| 3.75 | 0.61 | 1.66 | 1.10 | 1.46 | 0 | 2.22 | 0.34 | 0.40 | 4.01 | 1.41 |
| 3.85 | 0.71 | 1.61 | 1.11 | 1.45 | 0 | 1.63 | 0.15 | 0.36 | 2.81 | 0.73 |
| 3.95 | 0.77 | 1.31 | 1.06 | 1.24 | 0 | 1.30 | 0.03 | 0.57 | 1.90 | 0.25 |
| 4.05 | 0.69 | 0.99 | 0.98 | 1.05 | 0 | 1.14 | 0.02 | 0.64 | 0.92 | 0.05 |
| 4.15 | 0.56 | 0.73 | 1.00 | 1.03 | 0 | 0.99 | 0 | 0.66 | 0.45 | 0.01 |
| 4.25 | 0.49 | 0.69 | 1.12 | 1.04 | 0 | 1.01 | 0 | 0.66 | 0.20 | 0 |
| 4.35 | 0.48 | 0.85 | 1.33 | 1.19 | 0.02 | 0.99 | 0.03 | 0.65 | 0.16 | 0.01 |
| 4.45 | 0.53 | 1.11 | 1.50 | 1.38 | 0.04 | 0.76 | 0.06 | 0.64 | 0.15 | 0.02 |
| 4.55 | 0.58 | 1.34 | 1.60 | 1.54 | 0.14 | 0.78 | 0.19 | 0.58 | 0.20 | 0.10 |
| 4.65 | 0.72 | 1.52 | 1.56 | 1.65 | 0.47 | 0.49 | 0.33 | 0.70 | 0.27 | 0.30 |
| 4.75 | 0.92 | 1.66 | 1.44 | 1.61 | 1.16 | 0.27 | 0.59 | 0.90 | 0.33 | 0.57 |
| 4.85 | 1.14 | 1.52 | 1.26 | 1.32 | 2.34 | 0.18 | 0.91 | 1.30 | 0.41 | 1.11 |
| 4.95 | 1.37 | 1.33 | 1.13 | 0.99 | 3.69 | 0.16 | 1.30 | 1.70 | 0.47 | 1.57 |
| 5.05 | 1.56 | 1.13 | 0.99 | 0.77 | 5.05 | 0.14 | 1.34 | 2.12 | 0.48 | 1.94 |
| 5.15 | 1.66 | 0.89 | 0.89 | 0.63 | 5.19 | 0.29 | 1.51 | 2.25 | 0.50 | 2.05 |
| 5.25 | 1.60 | 0.79 | 0.79 | 0.60 | 4.72 | 0.54 | 1.67 | 1.94 | 0.58 | 1.88 |
| 5.35 | 1.46 | 0.71 | 0.78 | 0.70 | 3.07 | 0.79 | 1.87 | 1.60 | 0.64 | 1.43 |
| 5.45 | 1.31 | 0.66 | 0.73 | 0.83 | 2.02 | 0.86 | 1.68 | 1.43 | 0.77 | 0.93 |
| 5.55 | 1.20 | 0.60 | 0.68 | 0.90 | 0.95 | 1.00 | 1.49 | 1.10 | 0.90 | 0.96 |
| 5.65 | 1.10 | 0.68 | 0.67 | 0.91 | 0.22 | 0.83 | 1.29 | 0.99 | 0.95 | 1.45 |
| 5.75 | 1.04 | 0.67 | 0.65 | 0.87 | 0.08 | 0.69 | 1.29 | 1.00 | 0.96 | 1.80 |
| 5.85 | 0.96 | 0.76 | 0.66 | 0.83 | 0.03 | 0.55 | 1.33 | 0.92 | 0.98 | 1.71 |
| 5.95 | 0.90 | 0.82 | 0.66 | 0.84 | 0 | 0.55 | 1.39 | 0.99 | 1.00 | 1.53 |

At 1675 K:

| r (Å) | O–O | O–V | O–Mn | O–Sb | V–V | V–Mn | V–Sb | Mn–Mn | Mn–Sb | Sb–Sb |
| --- | --- | --- | --- | --- | --- | --- | --- | --- | --- | --- |
| 1.45 | 0 | 0.01 | 0 | 0 | 0 | 0 | 0 | 0 | 0 | 0 |
| 1.55 | 0 | 1.27 | 0 | 0 | 0 | 0 | 0 | 0 | 0 | 0 |
| 1.65 | 0 | 3.12 | 0.02 | 0 | 0 | 0 | 0 | 0 | 0 | 0 |
| 1.75 | 0 | 3.43 | 0.34 | 0.36 | 0 | 0 | 0 | 0 | 0 | 0 |
| 1.85 | 0 | 3.82 | 1.15 | 3.55 | 0 | 0 | 0 | 0 | 0 | 0 |
| 1.95 | 0 | 3.80 | 2.61 | 7.42 | 0 | 0 | 0 | 0 | 0 | 0 |
| 2.05 | 0 | 3.19 | 3.44 | 6.17 | 0 | 0 | 0 | 0 | 0 | 0 |
| 2.15 | 0.01 | 1.99 | 3.27 | 2.96 | 0 | 0 | 0 | 0 | 0 | 0 |
| 2.25 | 0.08 | 1.26 | 2.49 | 1.12 | 0 | 0 | 0 | 0 | 0 | 0 |
| 2.35 | 0.33 | 0.68 | 1.70 | 0.38 | 0 | 0 | 0 | 0 | 0 | 0 |
| 2.45 | 0.81 | 0.42 | 1.25 | 0.15 | 0 | 0 | 0 | 0.01 | 0 | 0 |
| 2.55 | 1.44 | 0.20 | 0.84 | 0.05 | 0 | 0.01 | 0 | 0.05 | 0 | 0 |
| 2.65 | 1.96 | 0.14 | 0.64 | 0.04 | 0 | 0.17 | 0.02 | 0.13 | 0.02 | 0 |
| 2.75 | 2.40 | 0.10 | 0.56 | 0.02 | 0 | 0.39 | 0.25 | 0.28 | 0.12 | 0 |
| 2.85 | 2.66 | 0.07 | 0.50 | 0.02 | 0 | 1.06 | 0.79 | 0.45 | 0.42 | 0.06 |
| 2.95 | 2.46 | 0.08 | 0.46 | 0.04 | 0 | 1.61 | 2.25 | 0.71 | 0.75 | 0.44 |
| 3.05 | 2.06 | 0.09 | 0.43 | 0.08 | 0 | 2.33 | 3.12 | 0.95 | 1.22 | 1.71 |
| 3.15 | 1.65 | 0.16 | 0.46 | 0.13 | 0 | 2.57 | 2.77 | 1.24 | 1.68 | 2.67 |
| 3.25 | 1.22 | 0.28 | 0.55 | 0.23 | 0 | 3.07 | 2.29 | 1.22 | 2.17 | 2.25 |
| 3.35 | 0.90 | 0.48 | 0.62 | 0.40 | 0.08 | 2.48 | 1.86 | 1.12 | 2.59 | 1.26 |
| 3.45 | 0.73 | 0.70 | 0.76 | 0.61 | 0.07 | 2.62 | 1.73 | 0.96 | 3.12 | 0.98 |
| 3.55 | 0.63 | 1.03 | 0.89 | 0.85 | 0.27 | 2.68 | 1.46 | 0.84 | 3.65 | 1.17 |
| 3.65 | 0.60 | 1.37 | 0.97 | 1.16 | 0.30 | 2.55 | 1.14 | 0.72 | 3.84 | 1.53 |
| 3.75 | 0.63 | 1.44 | 1.03 | 1.30 | 0.22 | 2.29 | 0.50 | 0.53 | 3.43 | 1.41 |
| 3.85 | 0.73 | 1.49 | 1.06 | 1.30 | 0.29 | 1.90 | 0.28 | 0.54 | 2.85 | 0.85 |
| 3.95 | 0.74 | 1.32 | 1.06 | 1.19 | 0.17 | 1.59 | 0.11 | 0.57 | 2.01 | 0.44 |
| 4.05 | 0.71 | 1.09 | 0.99 | 1.11 | 0.11 | 1.44 | 0.08 | 0.59 | 1.27 | 0.16 |
| 4.15 | 0.61 | 0.91 | 1.08 | 1.06 | 0.05 | 1.25 | 0.10 | 0.66 | 0.80 | 0.06 |
| 4.25 | 0.55 | 0.90 | 1.19 | 1.07 | 0 | 0.93 | 0.12 | 0.62 | 0.44 | 0.02 |
| 4.35 | 0.52 | 0.89 | 1.26 | 1.20 | 0.02 | 0.89 | 0.13 | 0.60 | 0.24 | 0.02 |
| 4.45 | 0.52 | 1.11 | 1.41 | 1.38 | 0.11 | 0.76 | 0.25 | 0.63 | 0.23 | 0.04 |
| 4.55 | 0.63 | 1.22 | 1.52 | 1.53 | 0.21 | 0.65 | 0.31 | 0.66 | 0.20 | 0.13 |
| 4.65 | 0.73 | 1.36 | 1.49 | 1.61 | 0.62 | 0.45 | 0.48 | 0.73 | 0.28 | 0.30 |
| 4.75 | 0.87 | 1.50 | 1.40 | 1.55 | 1.02 | 0.43 | 0.74 | 0.89 | 0.28 | 0.53 |
| 4.85 | 1.08 | 1.42 | 1.30 | 1.37 | 2.08 | 0.30 | 0.86 | 1.16 | 0.40 | 0.85 |
| 4.95 | 1.28 | 1.33 | 1.19 | 1.07 | 2.27 | 0.28 | 1.08 | 1.41 | 0.44 | 1.27 |
| 5.05 | 1.46 | 1.11 | 1.05 | 0.86 | 3.98 | 0.27 | 1.11 | 1.61 | 0.44 | 1.74 |
| 5.15 | 1.56 | 0.94 | 0.93 | 0.70 | 4.36 | 0.32 | 1.24 | 1.74 | 0.48 | 2.09 |
| 5.25 | 1.55 | 0.83 | 0.87 | 0.65 | 4.59 | 0.46 | 1.45 | 1.79 | 0.58 | 1.86 |
| 5.35 | 1.46 | 0.76 | 0.81 | 0.70 | 3.02 | 0.63 | 1.43 | 1.56 | 0.63 | 1.64 |
| 5.45 | 1.34 | 0.74 | 0.76 | 0.79 | 2.49 | 0.70 | 1.46 | 1.42 | 0.75 | 1.26 |
| 5.55 | 1.23 | 0.70 | 0.73 | 0.86 | 1.19 | 0.78 | 1.56 | 1.26 | 0.84 | 1.11 |
| 5.65 | 1.11 | 0.69 | 0.72 | 0.88 | 0.86 | 0.81 | 1.34 | 1.12 | 0.92 | 1.33 |
| 5.75 | 1.03 | 0.72 | 0.68 | 0.86 | 0.44 | 0.69 | 1.38 | 1.10 | 0.96 | 1.61 |
| 5.85 | 0.98 | 0.75 | 0.68 | 0.88 | 0.37 | 0.75 | 1.31 | 1.05 | 0.99 | 1.61 |
| 5.95 | 0.93 | 0.83 | 0.67 | 0.85 | 0.27 | 0.72 | 1.32 | 1.07 | 1.06 | 1.45 |

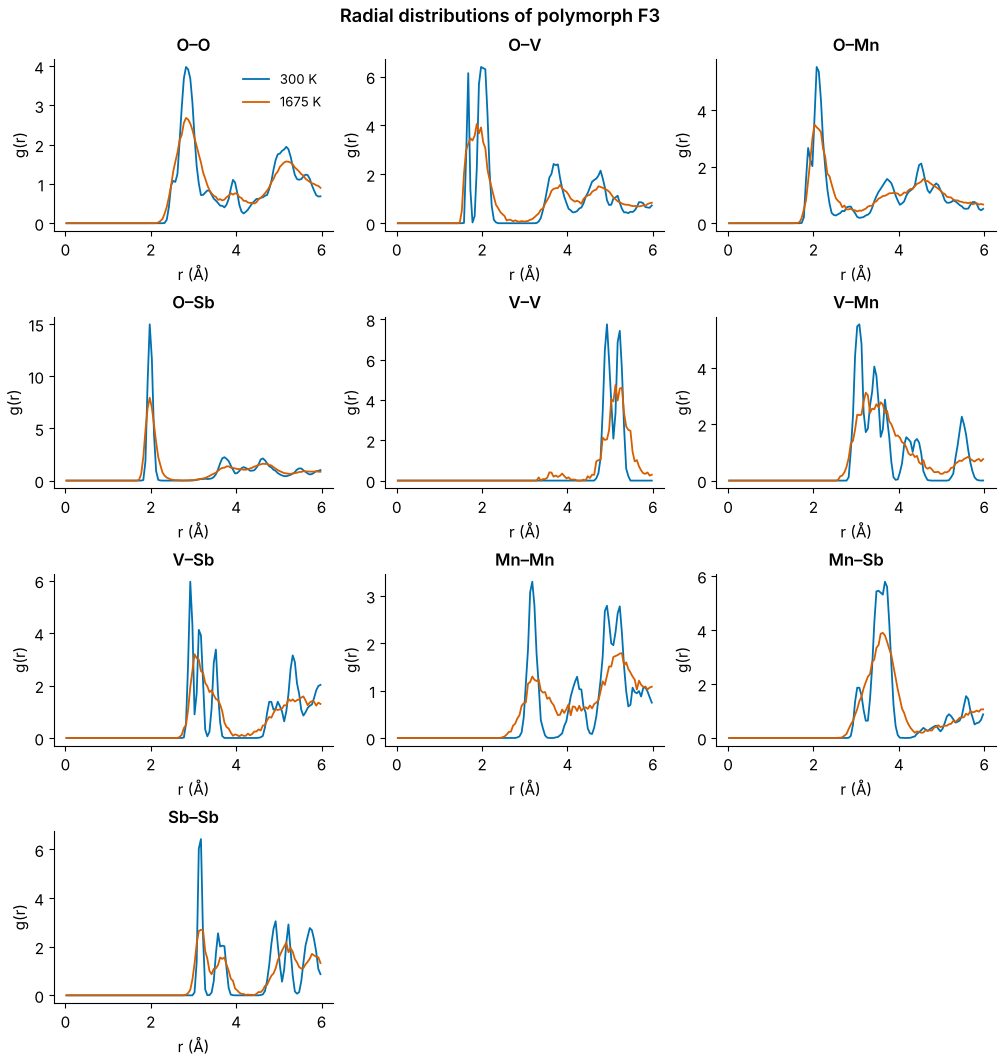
The radial distribution of each pair of elements in polymorph F3, at 300 and 1675 K.

The number of neighbours is the integral of 4πr²ρ g(r) out to the minimum after the first peak, on the finer steps. A peak under 0.8 doesn't count, and a pair is left out unless g(r), smoothed, then falls to under 1 and under 0.6 of the peak within the range gathered.

| T (K) | Pair | Peak (Å) | Height | Minimum (Å) | Of the second round the first | Of the first round the second |
| --- | --- | --- | --- | --- | --- | --- |
| 300 | O–O | 2.83 | 4.0 | 3.70 | 12.15 | 12.15 |
| 650 | O–O | 2.83 | 3.5 | 3.70 | 12.06 | 12.06 |
| 1000 | O–O | 2.83 | 3.1 | 4.30 | 16.02 | 16.02 |
| 1325 | O–O | 2.88 | 2.9 | 4.35 | 16.20 | 16.20 |
| 1675 | O–O | 2.83 | 2.7 | 4.40 | 16.42 | 16.42 |
| 300 | O–V | 1.98 | 6.4 | 2.50 | 0.46 | 6.00 |
| 650 | O–V | 1.98 | 5.9 | 2.65 | 0.46 | 6.00 |
| 1000 | O–V | 1.98 | 4.9 | 2.90 | 0.46 | 6.00 |
| 1325 | O–V | 1.98 | 4.6 | 3.00 | 0.46 | 6.00 |
| 1675 | O–V | 1.88 | 4.1 | 2.95 | 0.45 | 5.89 |
| 300 | O–Mn | 2.08 | 5.5 | 3.15 | 1.57 | 6.78 |
| 650 | O–Mn | 2.08 | 4.5 | 3.15 | 1.56 | 6.77 |
| 1000 | O–Mn | 2.08 | 4.0 | 3.15 | 1.57 | 6.80 |
| 1325 | O–Mn | 2.08 | 3.9 | 3.10 | 1.54 | 6.69 |
| 1675 | O–Mn | 2.02 | 3.5 | 3.05 | 1.50 | 6.51 |
| 300 | O–Sb | 1.98 | 15.0 | 2.40 | 1.38 | 6.00 |
| 650 | O–Sb | 1.98 | 11.6 | 2.75 | 1.38 | 6.00 |
| 1000 | O–Sb | 1.98 | 9.8 | 2.65 | 1.38 | 6.00 |
| 1325 | O–Sb | 1.98 | 8.6 | 2.75 | 1.39 | 6.00 |
| 1675 | O–Sb | 1.98 | 7.9 | 2.80 | 1.38 | 6.00 |
| 650 | V–V | 5.18 | 5.5 | 5.80 | 4.00 | 4.00 |
| 1000 | V–V | 5.08 | 5.7 | 5.85 | 4.00 | 4.00 |
| 650 | V–Mn | 3.08 | 4.7 | 4.00 | 5.04 | 1.68 |
| 1000 | V–Mn | 3.03 | 4.0 | 4.95 | 7.00 | 2.33 |
| 1325 | V–Mn | 3.12 | 3.4 | 5.00 | 7.05 | 2.35 |
| 1675 | V–Mn | 3.23 | 3.1 | 5.05 | 7.06 | 2.35 |
| 300 | V–Sb | 2.93 | 6.0 | 3.35 | 2.00 | 0.67 |
| 1000 | V–Sb | 3.03 | 3.4 | 4.15 | 3.00 | 1.00 |
| 1325 | V–Sb | 3.03 | 3.5 | 4.25 | 3.00 | 1.00 |
| 1675 | V–Sb | 3.03 | 3.2 | 4.15 | 3.05 | 1.02 |
| 300 | Mn–Mn | 3.18 | 3.3 | 3.65 | 1.33 | 1.33 |
| 650 | Mn–Mn | 3.18 | 2.3 | 3.70 | 1.34 | 1.34 |
| 1000 | Mn–Mn | 3.18 | 1.9 | 3.70 | 1.34 | 1.34 |
| 1325 | Mn–Mn | 3.12 | 1.4 | 3.80 | 1.43 | 1.43 |
| 1675 | Mn–Mn | 3.18 | 1.3 | 3.85 | 1.57 | 1.57 |
| 300 | Mn–Sb | 3.68 | 5.8 | 4.20 | 6.00 | 6.00 |
| 650 | Mn–Sb | 3.68 | 5.3 | 4.25 | 6.01 | 6.01 |
| 1000 | Mn–Sb | 3.58 | 4.7 | 4.35 | 6.03 | 6.03 |
| 1325 | Mn–Sb | 3.73 | 4.3 | 4.45 | 6.08 | 6.08 |
| 1675 | Mn–Sb | 3.62 | 3.9 | 4.50 | 6.10 | 6.10 |
| 300 | Sb–Sb | 3.18 | 6.4 | 3.40 | 1.33 | 1.33 |
| 650 | Sb–Sb | 3.18 | 4.9 | 3.40 | 1.34 | 1.34 |
| 1000 | Sb–Sb | 3.18 | 3.6 | 3.45 | 1.39 | 1.39 |
| 1325 | Sb–Sb | 3.18 | 3.5 | 3.45 | 1.38 | 1.38 |

### Vibrational spectra

Each element's spectrum is the power of the Fourier transform of its velocities, in overlapping windows of 4 ps, with the frequencies corrected for the time step. For comparison the 1080 harmonic modes of the same box were found at 0 K by finite displacements, up to 27.5 THz, and none is imaginary beyond 0.3i THz. The difference between the two is from expansion and anharmonic motion.

The spectrum of O in 1/THz, smoothed by a Gaussian of σ = 0.30 THz, up to 31.2 THz and without the empty rows:

| THz | Harmonic | 300 K | 650 K | 1000 K | 1325 K | 1675 K |
| --- | --- | --- | --- | --- | --- | --- |
| 0.25 | 0.001 | 0.000 | 0.000 | 0.000 | 0.000 | 0.000 |
| 0.75 | 0.000 | 0.000 | 0.000 | 0.000 | 0.001 | 0.001 |
| 1.25 | 0.001 | 0.000 | 0.001 | 0.002 | 0.004 | 0.005 |
| 1.75 | 0.005 | 0.003 | 0.005 | 0.007 | 0.009 | 0.011 |
| 2.25 | 0.009 | 0.009 | 0.010 | 0.010 | 0.012 | 0.014 |
| 2.75 | 0.011 | 0.014 | 0.013 | 0.013 | 0.015 | 0.017 |
| 3.25 | 0.014 | 0.016 | 0.015 | 0.016 | 0.017 | 0.020 |
| 3.75 | 0.017 | 0.017 | 0.018 | 0.019 | 0.021 | 0.024 |
| 4.25 | 0.022 | 0.022 | 0.022 | 0.024 | 0.026 | 0.029 |
| 4.75 | 0.024 | 0.027 | 0.026 | 0.029 | 0.032 | 0.035 |
| 5.25 | 0.030 | 0.032 | 0.033 | 0.034 | 0.039 | 0.042 |
| 5.75 | 0.035 | 0.039 | 0.038 | 0.040 | 0.045 | 0.048 |
| 6.25 | 0.037 | 0.043 | 0.043 | 0.045 | 0.049 | 0.053 |
| 6.75 | 0.038 | 0.043 | 0.046 | 0.049 | 0.054 | 0.055 |
| 7.25 | 0.043 | 0.050 | 0.052 | 0.055 | 0.059 | 0.058 |
| 7.75 | 0.056 | 0.057 | 0.055 | 0.056 | 0.060 | 0.060 |
| 8.25 | 0.051 | 0.054 | 0.056 | 0.062 | 0.061 | 0.063 |
| 8.75 | 0.058 | 0.062 | 0.062 | 0.067 | 0.062 | 0.062 |
| 9.25 | 0.068 | 0.069 | 0.065 | 0.067 | 0.061 | 0.060 |
| 9.75 | 0.066 | 0.065 | 0.062 | 0.062 | 0.059 | 0.059 |
| 10.25 | 0.056 | 0.054 | 0.051 | 0.055 | 0.055 | 0.056 |
| 10.75 | 0.045 | 0.044 | 0.046 | 0.052 | 0.052 | 0.055 |
| 11.25 | 0.042 | 0.042 | 0.047 | 0.049 | 0.052 | 0.053 |
| 11.75 | 0.043 | 0.042 | 0.048 | 0.049 | 0.052 | 0.053 |
| 12.25 | 0.040 | 0.046 | 0.050 | 0.052 | 0.052 | 0.053 |
| 12.75 | 0.050 | 0.056 | 0.054 | 0.053 | 0.052 | 0.053 |
| 13.25 | 0.055 | 0.055 | 0.054 | 0.052 | 0.052 | 0.052 |
| 13.75 | 0.049 | 0.049 | 0.048 | 0.052 | 0.053 | 0.052 |
| 14.25 | 0.047 | 0.043 | 0.048 | 0.056 | 0.054 | 0.053 |
| 14.75 | 0.040 | 0.047 | 0.059 | 0.059 | 0.056 | 0.053 |
| 15.25 | 0.057 | 0.064 | 0.067 | 0.059 | 0.056 | 0.054 |
| 15.75 | 0.078 | 0.069 | 0.067 | 0.059 | 0.056 | 0.053 |
| 16.25 | 0.073 | 0.064 | 0.063 | 0.057 | 0.054 | 0.051 |
| 16.75 | 0.067 | 0.059 | 0.060 | 0.056 | 0.051 | 0.049 |
| 17.25 | 0.056 | 0.057 | 0.059 | 0.053 | 0.048 | 0.046 |
| 17.75 | 0.063 | 0.060 | 0.056 | 0.047 | 0.045 | 0.044 |
| 18.25 | 0.060 | 0.054 | 0.048 | 0.043 | 0.043 | 0.044 |
| 18.75 | 0.048 | 0.043 | 0.041 | 0.040 | 0.042 | 0.044 |
| 19.25 | 0.039 | 0.035 | 0.036 | 0.041 | 0.043 | 0.043 |
| 19.75 | 0.030 | 0.033 | 0.039 | 0.045 | 0.043 | 0.043 |
| 20.25 | 0.036 | 0.041 | 0.044 | 0.046 | 0.044 | 0.042 |
| 20.75 | 0.049 | 0.048 | 0.045 | 0.044 | 0.042 | 0.038 |
| 21.25 | 0.051 | 0.045 | 0.045 | 0.041 | 0.038 | 0.032 |
| 21.75 | 0.046 | 0.049 | 0.041 | 0.034 | 0.031 | 0.025 |
| 22.25 | 0.049 | 0.044 | 0.031 | 0.026 | 0.023 | 0.020 |
| 22.75 | 0.039 | 0.030 | 0.022 | 0.019 | 0.017 | 0.016 |
| 23.25 | 0.019 | 0.021 | 0.020 | 0.015 | 0.013 | 0.013 |
| 23.75 | 0.022 | 0.022 | 0.015 | 0.011 | 0.011 | 0.011 |
| 24.25 | 0.024 | 0.010 | 0.008 | 0.008 | 0.010 | 0.009 |
| 24.75 | 0.002 | 0.003 | 0.005 | 0.008 | 0.010 | 0.009 |
| 25.25 | 0.000 | 0.002 | 0.004 | 0.008 | 0.010 | 0.008 |
| 25.75 | 0.000 | 0.002 | 0.007 | 0.010 | 0.009 | 0.007 |
| 26.25 | 0.003 | 0.007 | 0.014 | 0.010 | 0.008 | 0.006 |
| 26.75 | 0.015 | 0.015 | 0.013 | 0.007 | 0.006 | 0.005 |
| 27.25 | 0.018 | 0.012 | 0.006 | 0.004 | 0.004 | 0.004 |
| 27.75 | 0.005 | 0.003 | 0.002 | 0.003 | 0.003 | 0.004 |
| 28.25 | 0.000 | 0.001 | 0.001 | 0.002 | 0.003 | 0.003 |
| 28.75 | 0.000 | 0.001 | 0.001 | 0.002 | 0.002 | 0.003 |
| 29.25 | 0.000 | 0.001 | 0.001 | 0.002 | 0.002 | 0.002 |
| 29.75 | 0.000 | 0.000 | 0.001 | 0.001 | 0.002 | 0.002 |
| 30.25 | 0.000 | 0.000 | 0.001 | 0.001 | 0.001 | 0.002 |
| 30.75 | 0.000 | 0.000 | 0.001 | 0.001 | 0.001 | 0.001 |
| 31.25 | 0.000 | 0.000 | 0.001 | 0.001 | 0.001 | 0.001 |

The spectrum of V in 1/THz, smoothed by a Gaussian of σ = 0.30 THz, up to 31.2 THz and without the empty rows:

| THz | Harmonic | 300 K | 650 K | 1000 K | 1325 K | 1675 K |
| --- | --- | --- | --- | --- | --- | --- |
| 0.25 | 0.003 | 0.000 | 0.000 | 0.000 | 0.000 | 0.001 |
| 0.75 | 0.000 | 0.000 | 0.000 | 0.001 | 0.002 | 0.003 |
| 1.25 | 0.001 | 0.001 | 0.002 | 0.005 | 0.010 | 0.014 |
| 1.75 | 0.011 | 0.009 | 0.014 | 0.019 | 0.029 | 0.034 |
| 2.25 | 0.024 | 0.024 | 0.029 | 0.034 | 0.044 | 0.052 |
| 2.75 | 0.036 | 0.043 | 0.043 | 0.048 | 0.055 | 0.066 |
| 3.25 | 0.041 | 0.052 | 0.050 | 0.057 | 0.064 | 0.079 |
| 3.75 | 0.052 | 0.059 | 0.064 | 0.072 | 0.087 | 0.094 |
| 4.25 | 0.073 | 0.077 | 0.081 | 0.085 | 0.096 | 0.096 |
| 4.75 | 0.080 | 0.089 | 0.087 | 0.092 | 0.092 | 0.090 |
| 5.25 | 0.089 | 0.093 | 0.090 | 0.090 | 0.084 | 0.082 |
| 5.75 | 0.078 | 0.082 | 0.077 | 0.080 | 0.079 | 0.078 |
| 6.25 | 0.073 | 0.075 | 0.072 | 0.073 | 0.077 | 0.072 |
| 6.75 | 0.068 | 0.072 | 0.077 | 0.074 | 0.076 | 0.068 |
| 7.25 | 0.076 | 0.076 | 0.079 | 0.075 | 0.072 | 0.065 |
| 7.75 | 0.067 | 0.065 | 0.066 | 0.070 | 0.066 | 0.061 |
| 8.25 | 0.055 | 0.059 | 0.066 | 0.074 | 0.066 | 0.063 |
| 8.75 | 0.064 | 0.072 | 0.073 | 0.080 | 0.071 | 0.073 |
| 9.25 | 0.084 | 0.090 | 0.083 | 0.082 | 0.079 | 0.077 |
| 9.75 | 0.100 | 0.095 | 0.087 | 0.085 | 0.078 | 0.076 |
| 10.25 | 0.083 | 0.077 | 0.074 | 0.082 | 0.073 | 0.072 |
| 10.75 | 0.071 | 0.070 | 0.067 | 0.073 | 0.064 | 0.063 |
| 11.25 | 0.062 | 0.063 | 0.064 | 0.067 | 0.061 | 0.057 |
| 11.75 | 0.060 | 0.067 | 0.074 | 0.066 | 0.059 | 0.050 |
| 12.25 | 0.075 | 0.085 | 0.073 | 0.057 | 0.048 | 0.039 |
| 12.75 | 0.067 | 0.066 | 0.059 | 0.046 | 0.037 | 0.032 |
| 13.25 | 0.061 | 0.054 | 0.050 | 0.036 | 0.030 | 0.027 |
| 13.75 | 0.051 | 0.043 | 0.035 | 0.029 | 0.027 | 0.025 |
| 14.25 | 0.034 | 0.027 | 0.027 | 0.028 | 0.025 | 0.023 |
| 14.75 | 0.018 | 0.022 | 0.029 | 0.025 | 0.023 | 0.022 |
| 15.25 | 0.026 | 0.030 | 0.031 | 0.023 | 0.021 | 0.021 |
| 15.75 | 0.040 | 0.030 | 0.028 | 0.020 | 0.019 | 0.019 |
| 16.25 | 0.038 | 0.025 | 0.022 | 0.018 | 0.018 | 0.018 |
| 16.75 | 0.024 | 0.017 | 0.018 | 0.016 | 0.017 | 0.017 |
| 17.25 | 0.014 | 0.014 | 0.017 | 0.015 | 0.015 | 0.015 |
| 17.75 | 0.016 | 0.015 | 0.015 | 0.013 | 0.013 | 0.014 |
| 18.25 | 0.017 | 0.013 | 0.011 | 0.011 | 0.011 | 0.012 |
| 18.75 | 0.011 | 0.009 | 0.008 | 0.009 | 0.010 | 0.011 |
| 19.25 | 0.007 | 0.006 | 0.006 | 0.008 | 0.009 | 0.010 |
| 19.75 | 0.004 | 0.005 | 0.005 | 0.007 | 0.008 | 0.010 |
| 20.25 | 0.004 | 0.004 | 0.004 | 0.005 | 0.007 | 0.010 |
| 20.75 | 0.003 | 0.003 | 0.003 | 0.005 | 0.007 | 0.009 |
| 21.25 | 0.002 | 0.002 | 0.003 | 0.005 | 0.006 | 0.008 |
| 21.75 | 0.002 | 0.002 | 0.003 | 0.004 | 0.006 | 0.008 |
| 22.25 | 0.002 | 0.002 | 0.002 | 0.004 | 0.006 | 0.008 |
| 22.75 | 0.001 | 0.001 | 0.002 | 0.004 | 0.007 | 0.009 |
| 23.25 | 0.001 | 0.002 | 0.002 | 0.004 | 0.007 | 0.009 |
| 23.75 | 0.002 | 0.002 | 0.002 | 0.005 | 0.009 | 0.011 |
| 24.25 | 0.002 | 0.001 | 0.002 | 0.006 | 0.012 | 0.012 |
| 24.75 | 0.000 | 0.001 | 0.002 | 0.009 | 0.016 | 0.013 |
| 25.25 | 0.000 | 0.001 | 0.005 | 0.014 | 0.021 | 0.015 |
| 25.75 | 0.000 | 0.003 | 0.016 | 0.024 | 0.021 | 0.014 |
| 26.25 | 0.008 | 0.018 | 0.038 | 0.025 | 0.018 | 0.013 |
| 26.75 | 0.046 | 0.043 | 0.036 | 0.016 | 0.012 | 0.010 |
| 27.25 | 0.055 | 0.033 | 0.014 | 0.008 | 0.007 | 0.008 |
| 27.75 | 0.014 | 0.007 | 0.003 | 0.004 | 0.005 | 0.007 |
| 28.25 | 0.000 | 0.001 | 0.002 | 0.003 | 0.004 | 0.007 |
| 28.75 | 0.000 | 0.001 | 0.001 | 0.002 | 0.003 | 0.006 |
| 29.25 | 0.000 | 0.000 | 0.001 | 0.002 | 0.002 | 0.004 |
| 29.75 | 0.000 | 0.000 | 0.001 | 0.001 | 0.002 | 0.002 |
| 30.25 | 0.000 | 0.000 | 0.001 | 0.001 | 0.001 | 0.002 |
| 30.75 | 0.000 | 0.000 | 0.000 | 0.001 | 0.001 | 0.001 |
| 31.25 | 0.000 | 0.000 | 0.000 | 0.001 | 0.001 | 0.001 |

The spectrum of Mn in 1/THz, smoothed by a Gaussian of σ = 0.30 THz, up to 31.2 THz and without the empty rows:

| THz | Harmonic | 300 K | 650 K | 1000 K | 1325 K | 1675 K |
| --- | --- | --- | --- | --- | --- | --- |
| 0.25 | 0.004 | 0.000 | 0.000 | 0.000 | 0.001 | 0.003 |
| 0.75 | 0.000 | 0.000 | 0.001 | 0.002 | 0.005 | 0.013 |
| 1.25 | 0.003 | 0.003 | 0.005 | 0.011 | 0.023 | 0.041 |
| 1.75 | 0.026 | 0.020 | 0.028 | 0.039 | 0.060 | 0.086 |
| 2.25 | 0.058 | 0.059 | 0.066 | 0.072 | 0.093 | 0.118 |
| 2.75 | 0.073 | 0.090 | 0.097 | 0.107 | 0.125 | 0.144 |
| 3.25 | 0.101 | 0.120 | 0.133 | 0.145 | 0.161 | 0.167 |
| 3.75 | 0.152 | 0.166 | 0.173 | 0.175 | 0.187 | 0.175 |
| 4.25 | 0.180 | 0.174 | 0.178 | 0.177 | 0.182 | 0.166 |
| 4.75 | 0.160 | 0.159 | 0.152 | 0.159 | 0.162 | 0.152 |
| 5.25 | 0.140 | 0.151 | 0.142 | 0.150 | 0.140 | 0.141 |
| 5.75 | 0.142 | 0.145 | 0.137 | 0.138 | 0.125 | 0.123 |
| 6.25 | 0.136 | 0.124 | 0.124 | 0.114 | 0.106 | 0.104 |
| 6.75 | 0.100 | 0.097 | 0.099 | 0.095 | 0.093 | 0.087 |
| 7.25 | 0.085 | 0.087 | 0.085 | 0.088 | 0.083 | 0.077 |
| 7.75 | 0.086 | 0.083 | 0.078 | 0.081 | 0.074 | 0.067 |
| 8.25 | 0.071 | 0.076 | 0.080 | 0.076 | 0.064 | 0.055 |
| 8.75 | 0.079 | 0.082 | 0.076 | 0.067 | 0.052 | 0.044 |
| 9.25 | 0.087 | 0.079 | 0.063 | 0.051 | 0.039 | 0.036 |
| 9.75 | 0.066 | 0.056 | 0.045 | 0.037 | 0.031 | 0.028 |
| 10.25 | 0.040 | 0.033 | 0.030 | 0.028 | 0.026 | 0.023 |
| 10.75 | 0.021 | 0.022 | 0.023 | 0.023 | 0.021 | 0.019 |
| 11.25 | 0.020 | 0.019 | 0.021 | 0.019 | 0.017 | 0.015 |
| 11.75 | 0.018 | 0.017 | 0.019 | 0.017 | 0.015 | 0.013 |
| 12.25 | 0.015 | 0.016 | 0.017 | 0.015 | 0.013 | 0.011 |
| 12.75 | 0.015 | 0.013 | 0.014 | 0.013 | 0.011 | 0.010 |
| 13.25 | 0.010 | 0.010 | 0.013 | 0.011 | 0.010 | 0.009 |
| 13.75 | 0.009 | 0.011 | 0.011 | 0.010 | 0.009 | 0.008 |
| 14.25 | 0.010 | 0.009 | 0.010 | 0.009 | 0.008 | 0.007 |
| 14.75 | 0.008 | 0.009 | 0.011 | 0.009 | 0.007 | 0.006 |
| 15.25 | 0.011 | 0.010 | 0.010 | 0.008 | 0.006 | 0.005 |
| 15.75 | 0.012 | 0.010 | 0.008 | 0.006 | 0.005 | 0.005 |
| 16.25 | 0.010 | 0.007 | 0.006 | 0.005 | 0.005 | 0.004 |
| 16.75 | 0.006 | 0.005 | 0.005 | 0.004 | 0.004 | 0.003 |
| 17.25 | 0.004 | 0.004 | 0.004 | 0.004 | 0.003 | 0.003 |
| 17.75 | 0.004 | 0.004 | 0.004 | 0.003 | 0.003 | 0.003 |
| 18.25 | 0.003 | 0.003 | 0.003 | 0.003 | 0.003 | 0.003 |
| 18.75 | 0.003 | 0.003 | 0.002 | 0.002 | 0.002 | 0.002 |
| 19.25 | 0.002 | 0.002 | 0.002 | 0.002 | 0.002 | 0.002 |
| 19.75 | 0.001 | 0.001 | 0.002 | 0.002 | 0.002 | 0.002 |
| 20.25 | 0.001 | 0.001 | 0.002 | 0.002 | 0.002 | 0.002 |
| 20.75 | 0.001 | 0.002 | 0.002 | 0.003 | 0.003 | 0.002 |
| 21.25 | 0.002 | 0.002 | 0.003 | 0.003 | 0.003 | 0.002 |
| 21.75 | 0.002 | 0.003 | 0.003 | 0.003 | 0.002 | 0.002 |
| 22.25 | 0.003 | 0.003 | 0.003 | 0.002 | 0.002 | 0.001 |
| 22.75 | 0.004 | 0.003 | 0.002 | 0.002 | 0.001 | 0.001 |
| 23.25 | 0.002 | 0.002 | 0.002 | 0.001 | 0.001 | 0.001 |
| 23.75 | 0.003 | 0.003 | 0.002 | 0.001 | 0.001 | 0.001 |
| 24.25 | 0.003 | 0.001 | 0.001 | 0.001 | 0.001 | 0.001 |
| 24.75 | 0.000 | 0.000 | 0.001 | 0.001 | 0.001 | 0.001 |
| 25.25 | 0.000 | 0.000 | 0.000 | 0.001 | 0.001 | 0.001 |
| 25.75 | 0.000 | 0.000 | 0.000 | 0.001 | 0.001 | 0.000 |
| 26.25 | 0.000 | 0.000 | 0.001 | 0.001 | 0.000 | 0.000 |
| 26.75 | 0.000 | 0.000 | 0.001 | 0.000 | 0.000 | 0.000 |

The spectrum of Sb in 1/THz, smoothed by a Gaussian of σ = 0.30 THz, up to 31.2 THz and without the empty rows:

| THz | Harmonic | 300 K | 650 K | 1000 K | 1325 K | 1675 K |
| --- | --- | --- | --- | --- | --- | --- |
| 0.25 | 0.008 | 0.000 | 0.000 | 0.000 | 0.001 | 0.001 |
| 0.75 | 0.001 | 0.000 | 0.001 | 0.002 | 0.005 | 0.008 |
| 1.25 | 0.004 | 0.004 | 0.007 | 0.015 | 0.029 | 0.040 |
| 1.75 | 0.041 | 0.030 | 0.045 | 0.057 | 0.078 | 0.092 |
| 2.25 | 0.082 | 0.080 | 0.093 | 0.094 | 0.109 | 0.122 |
| 2.75 | 0.100 | 0.129 | 0.124 | 0.123 | 0.128 | 0.137 |
| 3.25 | 0.131 | 0.153 | 0.145 | 0.136 | 0.139 | 0.146 |
| 3.75 | 0.148 | 0.143 | 0.153 | 0.143 | 0.148 | 0.147 |
| 4.25 | 0.141 | 0.139 | 0.141 | 0.144 | 0.141 | 0.134 |
| 4.75 | 0.125 | 0.137 | 0.124 | 0.130 | 0.123 | 0.112 |
| 5.25 | 0.110 | 0.116 | 0.109 | 0.110 | 0.103 | 0.099 |
| 5.75 | 0.100 | 0.103 | 0.098 | 0.095 | 0.089 | 0.088 |
| 6.25 | 0.090 | 0.092 | 0.089 | 0.082 | 0.079 | 0.083 |
| 6.75 | 0.066 | 0.071 | 0.074 | 0.078 | 0.084 | 0.087 |
| 7.25 | 0.063 | 0.073 | 0.078 | 0.089 | 0.094 | 0.090 |
| 7.75 | 0.084 | 0.088 | 0.096 | 0.094 | 0.090 | 0.082 |
| 8.25 | 0.102 | 0.098 | 0.103 | 0.091 | 0.080 | 0.072 |
| 8.75 | 0.103 | 0.094 | 0.085 | 0.076 | 0.063 | 0.059 |
| 9.25 | 0.084 | 0.073 | 0.060 | 0.057 | 0.048 | 0.045 |
| 9.75 | 0.056 | 0.050 | 0.042 | 0.041 | 0.039 | 0.037 |
| 10.25 | 0.036 | 0.033 | 0.030 | 0.031 | 0.032 | 0.031 |
| 10.75 | 0.026 | 0.025 | 0.024 | 0.027 | 0.027 | 0.026 |
| 11.25 | 0.023 | 0.021 | 0.022 | 0.024 | 0.024 | 0.022 |
| 11.75 | 0.020 | 0.018 | 0.022 | 0.021 | 0.021 | 0.020 |
| 12.25 | 0.019 | 0.019 | 0.020 | 0.019 | 0.018 | 0.018 |
| 12.75 | 0.019 | 0.016 | 0.015 | 0.016 | 0.015 | 0.015 |
| 13.25 | 0.011 | 0.011 | 0.012 | 0.014 | 0.014 | 0.013 |
| 13.75 | 0.008 | 0.009 | 0.010 | 0.012 | 0.013 | 0.013 |
| 14.25 | 0.008 | 0.008 | 0.011 | 0.013 | 0.012 | 0.012 |
| 14.75 | 0.009 | 0.010 | 0.012 | 0.012 | 0.012 | 0.011 |
| 15.25 | 0.011 | 0.012 | 0.013 | 0.012 | 0.011 | 0.011 |
| 15.75 | 0.015 | 0.013 | 0.012 | 0.011 | 0.011 | 0.010 |
| 16.25 | 0.014 | 0.012 | 0.011 | 0.011 | 0.010 | 0.010 |
| 16.75 | 0.013 | 0.011 | 0.011 | 0.011 | 0.010 | 0.010 |
| 17.25 | 0.012 | 0.011 | 0.011 | 0.010 | 0.010 | 0.010 |
| 17.75 | 0.011 | 0.010 | 0.010 | 0.010 | 0.010 | 0.009 |
| 18.25 | 0.011 | 0.010 | 0.010 | 0.010 | 0.010 | 0.009 |
| 18.75 | 0.009 | 0.009 | 0.010 | 0.010 | 0.010 | 0.009 |
| 19.25 | 0.011 | 0.009 | 0.010 | 0.011 | 0.009 | 0.008 |
| 19.75 | 0.010 | 0.010 | 0.010 | 0.011 | 0.009 | 0.008 |
| 20.25 | 0.014 | 0.011 | 0.009 | 0.009 | 0.008 | 0.007 |
| 20.75 | 0.012 | 0.009 | 0.007 | 0.007 | 0.006 | 0.006 |
| 21.25 | 0.008 | 0.006 | 0.006 | 0.006 | 0.005 | 0.005 |
| 21.75 | 0.006 | 0.006 | 0.005 | 0.005 | 0.005 | 0.004 |
| 22.25 | 0.005 | 0.005 | 0.004 | 0.004 | 0.003 | 0.003 |
| 22.75 | 0.004 | 0.004 | 0.003 | 0.003 | 0.003 | 0.003 |
| 23.25 | 0.002 | 0.002 | 0.002 | 0.002 | 0.002 | 0.002 |
| 23.75 | 0.002 | 0.002 | 0.002 | 0.002 | 0.002 | 0.002 |
| 24.25 | 0.002 | 0.001 | 0.001 | 0.001 | 0.001 | 0.001 |
| 24.75 | 0.000 | 0.000 | 0.001 | 0.001 | 0.001 | 0.001 |
| 25.25 | 0.000 | 0.000 | 0.001 | 0.001 | 0.001 | 0.001 |
| 25.75 | 0.000 | 0.000 | 0.000 | 0.001 | 0.001 | 0.001 |
| 26.25 | 0.000 | 0.000 | 0.001 | 0.001 | 0.001 | 0.001 |
| 26.75 | 0.000 | 0.000 | 0.001 | 0.001 | 0.001 | 0.001 |
| 27.25 | 0.000 | 0.000 | 0.000 | 0.000 | 0.001 | 0.001 |
| 27.75 | 0.000 | 0.000 | 0.000 | 0.000 | 0.000 | 0.001 |

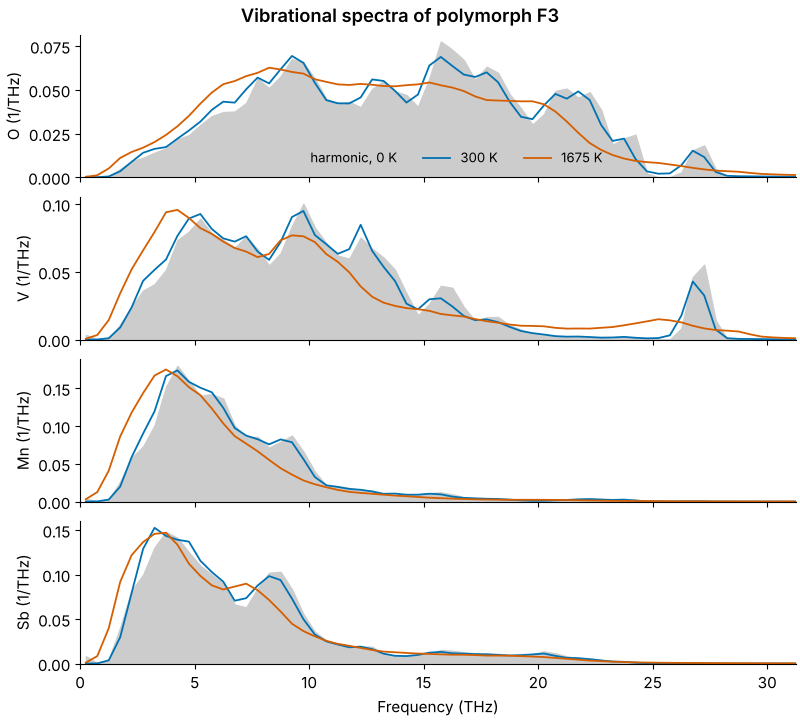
Each element's vibrational spectrum in polymorph F3, from its velocities at 300 and 1675 K, over the harmonic spectrum of the same box at 0 K (grey). Each curve has an area of 1.

Each element's mean frequency is the first moment of its spectrum before smoothing, from 0.2 THz to a quarter above the highest harmonic mode. Broad tails count in it, so it can rise while the peaks fall. The table has it in THz, with the error from the scatter between parts of the run, and its change from the harmonic one.

| Element | Harmonic | 300 K | 650 K | 1000 K | 1325 K | 1675 K |
| --- | --- | --- | --- | --- | --- | --- |
| O | 14.15 | 13.89 ± 0.06 (−1.9%) | 13.77 ± 0.07 (−2.7%) | 13.50 ± 0.03 (−4.6%) | 13.27 ± 0.05 (−6.3%) | 13.00 ± 0.03 (−8.2%) |
| V | 10.48 | 10.12 ± 0.06 (−3.4%) | 10.14 ± 0.10 (−3.2%) | 9.86 ± 0.12 (−5.9%) | 9.81 ± 0.07 (−6.4%) | 9.70 ± 0.03 (−7.4%) |
| Mn | 6.66 | 6.55 ± 0.08 (−1.7%) | 6.45 ± 0.02 (−3.1%) | 6.22 ± 0.06 (−6.5%) | 5.87 ± 0.02 (−11.8%) | 5.58 ± 0.04 (−16.2%) |
| Sb | 7.21 | 7.05 ± 0.06 (−2.2%) | 6.99 ± 0.04 (−3.1%) | 6.95 ± 0.08 (−3.6%) | 6.73 ± 0.04 (−6.7%) | 6.57 ± 0.03 (−9.0%) |

In the heating the potential warned, for 10% of the configurations, that its answers are less reliable.

In the runs beside the melt the potential warned, for 52% of the configurations, that its answers are less reliable.

In the runs at fixed temperatures the potential warned, for 1% of the configurations, that its answers are less reliable.

## Ion migration in Mn3VSb3O13, polymorph F3

Barriers to a vacancy's hops by the climbing-image nudged elastic band, in a learned interatomic potential that is given the cell's charge. It asks whether any ion moves easily enough to conduct. Only single vacancies are followed. Interstitials, the cost of making a vacancy, its trapping by dopants, grain boundaries and electronic conduction are left out, and the nuclei are classical. No run with vacancies was made. No barrier was checked in DFT.

Polymorph F3 has several orderings. Only F3-1 was run, and it stands for orderings that have 100% of the weight at 300 K. No run is long enough for the orderings to come to equilibrium, so each keeps the one that it began with unless atoms are seen to move.

### The cell

The hops below are between the numbered atoms of the cell as the potential relaxed it.

Relaxed again in the learned potential, the cell has 20 atoms, with a = 4.915, b = 5.210 and c = 9.389 Å, α = 79.8°, β = 78.2° and γ = 87.0°. Its volume is 11.583 Å³ per atom, 0.9% less than in r²SCAN+rVV10. This is the smallest cell with its shortest edges, and all directions below refer to it.

(This table is printed above, under “Molecular dynamics of Mn3VSb3O13, polymorph F3”.)

### Hops of an O vacancy

Taking out one O ion leaves a cell of charge +2, by the nominal charges, and that was given to the potential. The box was 3×3×2 cells, with 360 sites and a width of 14.4 Å. All energies are differences at one charge. In P1 the cell's 13 O sites are of 13 kinds, with 408 distinct hops of up to 6.5 Å. The shortest, and any others needed to join the sites, were calculated, 48 in all. A longer hop, or a way through another element's sites, can be easier, so the barriers below are upper bounds in that respect.

For each hop both ends were relaxed, and a band of seven images between them was relaxed with its highest image climbing to the saddle, until no nudged force was over 0.03 eV/Å. Each band follows, with the moving ion's fractional coordinates. Energies are measured from the lowest point of all the bands, which is the vacancy's lowest form and can lie between two sites. A band can settle on a ridge or fail to converge, so those that failed, and those within 0.25 eV of the highest crossing, were tried twice more from other starts. The lowest is kept.

Hop 1 takes the ion from the site of atom 12 in cell [0 0 0] to that of atom 8. At the highest image its neighbours are Sb at 1.89, Sb at 1.91, O at 2.55, O at 2.56, O at 2.62, O at 2.65 Å. The tries that converged had saddles at 2.110, 2.110 and 2.111 eV.

| Path (Å) | x | y | z | Energy (eV) |
| --- | --- | --- | --- | --- |
| 0.00 | 0.663 | 0.799 | 0.555 | 1.188 |
| 0.49 | 0.649 | 0.790 | 0.564 | 1.398 |
| 0.99 | 0.600 | 0.773 | 0.587 | 1.969 |
| 1.50 | 0.529 | 0.749 | 0.617 | 1.988 |
| 2.00 | 0.450 | 0.713 | 0.649 | 2.110 |
| 2.49 | 0.365 | 0.682 | 0.677 | 1.989 |
| 2.99 | 0.299 | 0.665 | 0.704 | 1.836 |
| 3.48 | 0.252 | 0.654 | 0.725 | 1.218 |
| 3.97 | 0.238 | 0.648 | 0.731 | 1.023 |

Hop 4 takes the ion from the site of atom 5 in cell [0 0 0] to that of atom 2. At the highest image its neighbours are V at 1.73, Mn at 1.89, Sb at 2.52, O at 2.58, O at 2.61, O at 2.64 Å.

| Path (Å) | x | y | z | Energy (eV) |
| --- | --- | --- | --- | --- |
| 0.00 | 0.325 | 0.268 | 0.281 | 0.432 |
| 0.68 | 0.339 | 0.277 | 0.279 | 0.268 |
| 1.35 | 0.322 | 0.306 | 0.274 | 0.355 |
| 1.99 | 0.312 | 0.313 | 0.271 | 0.000 |
| 2.61 | 0.355 | 0.385 | 0.242 | 0.238 |
| 3.22 | 0.406 | 0.477 | 0.207 | 0.610 |
| 3.82 | 0.455 | 0.567 | 0.175 | 0.751 |
| 4.14 | 0.470 | 0.610 | 0.162 | 0.500 |
| 4.47 | 0.473 | 0.636 | 0.156 | 0.329 |

Hop 5 takes the ion from the site of atom 9 in cell [0 −1 0] to that of atom 1. At the highest image its neighbours are V at 1.79, Sb at 1.86, O at 2.47, O at 2.51, O at 2.76, O at 2.81 Å.

| Path (Å) | x | y | z | Energy (eV) |
| --- | --- | --- | --- | --- |
| 0.00 | 0.873 | -0.011 | 0.250 | 0.378 |
| 1.05 | 0.828 | 0.067 | 0.194 | 1.103 |
| 2.09 | 0.788 | 0.105 | 0.111 | 1.803 |
| 2.55 | 0.740 | 0.143 | 0.084 | 1.565 |
| 3.01 | 0.692 | 0.177 | 0.052 | 1.252 |
| 3.47 | 0.656 | 0.197 | 0.032 | 1.182 |
| 3.93 | 0.634 | 0.208 | 0.015 | 1.377 |
| 4.40 | 0.600 | 0.238 | 0.007 | 1.331 |
| 4.86 | 0.561 | 0.275 | -0.003 | 1.211 |

Hop 6 takes the ion from the site of atom 10 in cell [1 0 −1] to that of atom 1. At the highest image its neighbours are Sb at 1.87, Mn at 1.99, O at 2.69, Sb at 2.71, O at 2.74, O at 2.90 Å. The tries that converged had saddles at 2.498, 2.498 and 2.497 eV.

| Path (Å) | x | y | z | Energy (eV) |
| --- | --- | --- | --- | --- |
| 0.00 | 1.115 | 0.059 | -0.114 | 0.375 |
| 0.47 | 1.092 | 0.075 | -0.113 | 0.625 |
| 0.93 | 1.037 | 0.100 | -0.099 | 1.967 |
| 1.38 | 0.970 | 0.130 | -0.080 | 2.497 |
| 1.79 | 0.916 | 0.161 | -0.061 | 2.278 |
| 2.20 | 0.853 | 0.191 | -0.039 | 1.694 |
| 2.60 | 0.783 | 0.213 | -0.020 | 1.042 |
| 3.00 | 0.711 | 0.222 | -0.009 | 0.683 |
| 3.39 | 0.661 | 0.224 | -0.003 | 0.604 |

Hop 11 takes the ion from the site of atom 12 in cell [0 0 0] to that of atom 3. At the highest image its neighbours are Sb at 1.92, Mn at 2.24, Mn at 2.37, Sb at 2.56, O at 2.58, O at 2.64 Å. The tries that converged had saddles at 2.689, 2.688 and 2.688 eV.

| Path (Å) | x | y | z | Energy (eV) |
| --- | --- | --- | --- | --- |
| 0.00 | 0.681 | 0.798 | 0.569 | 0.765 |
| 0.60 | 0.692 | 0.778 | 0.578 | 0.906 |
| 1.21 | 0.706 | 0.765 | 0.614 | 1.770 |
| 1.81 | 0.724 | 0.781 | 0.661 | 2.688 |
| 2.34 | 0.737 | 0.786 | 0.709 | 2.653 |
| 2.86 | 0.731 | 0.788 | 0.755 | 2.394 |
| 3.37 | 0.718 | 0.790 | 0.801 | 1.785 |
| 3.88 | 0.696 | 0.785 | 0.838 | 1.161 |
| 4.37 | 0.675 | 0.774 | 0.855 | 1.023 |

Hop 12 takes the ion from the site of atom 7 in cell [0 0 0] to that of atom 5. At the highest image its neighbours are Sb at 1.94, Mn at 2.03, O at 2.53, V at 2.56, O at 2.66, O at 2.78 Å. The tries that converged had saddles at 1.739, 1.738 and 1.665 eV.

| Path (Å) | x | y | z | Energy (eV) |
| --- | --- | --- | --- | --- |
| 0.00 | 0.249 | 0.184 | 0.575 | 0.326 |
| 0.73 | 0.288 | 0.192 | 0.521 | 0.882 |
| 1.45 | 0.323 | 0.228 | 0.455 | 1.665 |
| 1.87 | 0.341 | 0.253 | 0.415 | 1.551 |
| 2.27 | 0.355 | 0.255 | 0.393 | 1.607 |
| 2.68 | 0.353 | 0.239 | 0.366 | 1.561 |
| 3.08 | 0.341 | 0.234 | 0.344 | 1.440 |
| 3.48 | 0.332 | 0.232 | 0.325 | 1.225 |
| 3.88 | 0.322 | 0.234 | 0.307 | 1.107 |

Hop 13 takes the ion from the site of atom 11 in cell [0 0 0] to that of atom 9. At the highest image its neighbours are Mn at 1.81, Sb at 1.84, O at 2.54, O at 2.56, O at 2.61, O at 2.79 Å. The tries that converged had saddles at 2.361, 2.361 and 2.361 eV.

| Path (Å) | x | y | z | Energy (eV) |
| --- | --- | --- | --- | --- |
| 0.00 | 0.973 | 0.532 | 0.094 | 1.210 |
| 1.19 | 0.979 | 0.548 | 0.091 | 1.329 |
| 2.38 | 0.977 | 0.584 | 0.098 | 1.239 |
| 3.57 | 0.984 | 0.771 | 0.131 | 2.361 |
| 4.10 | 0.962 | 0.838 | 0.159 | 2.082 |
| 4.62 | 0.934 | 0.891 | 0.182 | 1.731 |
| 5.15 | 0.894 | 0.954 | 0.199 | 1.334 |
| 5.67 | 0.861 | 1.005 | 0.227 | 0.459 |
| 6.20 | 0.844 | 1.012 | 0.255 | 0.221 |

Hop 15 takes the ion from the site of atom 10 in cell [0 0 0] to that of atom 7. At the highest image its neighbours are Sb at 1.87, Mn at 2.14, O at 2.57, O at 2.68, Sb at 2.68, O at 2.70 Å. The tries that converged had saddles at 2.570, 2.570 and 2.570 eV.

| Path (Å) | x | y | z | Energy (eV) |
| --- | --- | --- | --- | --- |
| 0.00 | 0.117 | 0.044 | 0.883 | 1.108 |
| 0.52 | 0.105 | 0.055 | 0.852 | 1.323 |
| 1.05 | 0.112 | 0.081 | 0.805 | 2.025 |
| 1.57 | 0.125 | 0.110 | 0.756 | 2.420 |
| 2.10 | 0.146 | 0.139 | 0.703 | 2.570 |
| 2.54 | 0.177 | 0.169 | 0.666 | 2.138 |
| 2.98 | 0.194 | 0.194 | 0.631 | 1.509 |
| 3.42 | 0.206 | 0.206 | 0.606 | 0.765 |
| 3.86 | 0.220 | 0.202 | 0.592 | 0.603 |

Hop 17 takes the ion from the site of atom 12 in cell [0 −1 0] to that of atom 4. At the highest image its neighbours are Sb at 1.85, Mn at 1.94, O at 2.53, O at 2.59, O at 2.81, O at 2.86 Å.

| Path (Å) | x | y | z | Energy (eV) |
| --- | --- | --- | --- | --- |
| 0.00 | 0.675 | -0.184 | 0.559 | 1.390 |
| 0.60 | 0.671 | -0.177 | 0.566 | 1.593 |
| 1.19 | 0.681 | -0.101 | 0.587 | 2.639 |
| 1.77 | 0.700 | -0.017 | 0.604 | 3.144 |
| 2.25 | 0.699 | 0.054 | 0.616 | 2.783 |
| 2.72 | 0.689 | 0.128 | 0.628 | 2.043 |
| 3.19 | 0.682 | 0.186 | 0.651 | 1.498 |
| 3.66 | 0.674 | 0.220 | 0.672 | 1.191 |
| 4.13 | 0.656 | 0.249 | 0.688 | 1.023 |

Hop 18 takes the ion from the site of atom 5 in cell [0 0 0] to that of atom 1. At the highest image its neighbours are V at 1.65, Sb at 2.39, O at 2.58, O at 2.61, O at 2.75, O at 2.91 Å. The tries that converged had saddles at 2.019 and 2.019 eV.

| Path (Å) | x | y | z | Energy (eV) |
| --- | --- | --- | --- | --- |
| 0.00 | 0.322 | 0.214 | 0.285 | 0.376 |
| 0.43 | 0.330 | 0.201 | 0.255 | 0.526 |
| 0.87 | 0.352 | 0.187 | 0.214 | 1.040 |
| 1.31 | 0.387 | 0.185 | 0.170 | 1.697 |
| 1.77 | 0.436 | 0.186 | 0.132 | 2.019 |
| 2.15 | 0.479 | 0.169 | 0.100 | 1.495 |
| 2.54 | 0.528 | 0.180 | 0.065 | 0.890 |
| 2.92 | 0.574 | 0.199 | 0.033 | 0.501 |
| 3.31 | 0.617 | 0.213 | 0.012 | 0.328 |

Hop 19 takes the ion from the site of atom 8 in cell [0 0 0] to that of atom 4. At the highest image its neighbours are Sb at 1.92, Mn at 2.44, O at 2.52, O at 2.53, Mn at 2.62, Sb at 2.72 Å.

| Path (Å) | x | y | z | Energy (eV) |
| --- | --- | --- | --- | --- |
| 0.00 | 0.230 | 0.620 | 0.726 | 1.390 |
| 0.65 | 0.279 | 0.589 | 0.737 | 1.647 |
| 1.29 | 0.357 | 0.530 | 0.742 | 2.536 |
| 1.95 | 0.435 | 0.449 | 0.740 | 3.090 |
| 2.36 | 0.475 | 0.400 | 0.736 | 2.927 |
| 2.76 | 0.522 | 0.351 | 0.727 | 2.223 |
| 3.18 | 0.565 | 0.318 | 0.716 | 1.625 |
| 3.58 | 0.611 | 0.294 | 0.702 | 1.275 |
| 3.98 | 0.641 | 0.277 | 0.691 | 1.188 |

Hop 20 takes the ion from the site of atom 11 in cell [0 0 0] to that of atom 1. At the highest image its neighbours are V at 1.86, Mn at 2.07, Sb at 2.22, O at 2.51, O at 2.58, O at 2.64 Å.

| Path (Å) | x | y | z | Energy (eV) |
| --- | --- | --- | --- | --- |
| 0.00 | 0.971 | 0.526 | 0.090 | 0.378 |
| 0.47 | 0.949 | 0.509 | 0.073 | 0.603 |
| 0.94 | 0.915 | 0.483 | 0.050 | 1.010 |
| 1.43 | 0.880 | 0.446 | 0.038 | 1.973 |
| 1.92 | 0.839 | 0.394 | 0.033 | 2.393 |
| 2.34 | 0.799 | 0.334 | 0.028 | 1.763 |
| 2.76 | 0.746 | 0.284 | 0.022 | 0.844 |
| 3.17 | 0.684 | 0.253 | 0.016 | 0.350 |
| 3.57 | 0.638 | 0.232 | 0.011 | 0.221 |

Hop 21 takes the ion from the site of atom 4 in cell [0 1 0] to that of atom 3. At the highest image its neighbours are Sb at 1.86, Mn at 2.12, O at 2.61, O at 2.62, O at 2.71, O at 2.76 Å.

| Path (Å) | x | y | z | Energy (eV) |
| --- | --- | --- | --- | --- |
| 0.00 | 0.689 | 1.276 | 0.679 | 0.766 |
| 0.79 | 0.674 | 1.261 | 0.681 | 1.057 |
| 1.57 | 0.663 | 1.188 | 0.713 | 2.141 |
| 2.33 | 0.699 | 1.086 | 0.762 | 2.515 |
| 3.08 | 0.704 | 0.997 | 0.802 | 2.435 |
| 3.83 | 0.700 | 0.903 | 0.823 | 1.810 |
| 4.57 | 0.685 | 0.816 | 0.840 | 1.388 |
| 5.30 | 0.678 | 0.780 | 0.853 | 1.397 |
| 6.03 | 0.685 | 0.744 | 0.867 | 1.367 |

Hop 22 takes the ion from the site of atom 10 in cell [1 1 0] to that of atom 3. At the highest image its neighbours are Sb at 1.92, Sb at 2.46, O at 2.49, Mn at 2.60, O at 2.68, Sb at 2.68 Å. The tries that converged had saddles at 2.774, 2.775 and 2.774 eV.

| Path (Å) | x | y | z | Energy (eV) |
| --- | --- | --- | --- | --- |
| 0.00 | 1.105 | 1.038 | 0.885 | 0.766 |
| 0.37 | 1.084 | 1.021 | 0.877 | 0.816 |
| 0.73 | 1.048 | 0.988 | 0.865 | 1.076 |
| 1.09 | 1.009 | 0.949 | 0.854 | 1.559 |
| 1.44 | 0.959 | 0.916 | 0.848 | 2.275 |
| 1.79 | 0.904 | 0.894 | 0.846 | 2.774 |
| 2.35 | 0.813 | 0.863 | 0.843 | 1.819 |
| 2.91 | 0.729 | 0.814 | 0.849 | 0.788 |
| 3.48 | 0.684 | 0.782 | 0.857 | 0.602 |

Hop 23 takes the ion from the site of atom 8 in cell [0 0 0] to that of atom 7. At the highest image its neighbours are Sb at 1.85, Mn at 1.92, O at 2.54, O at 2.60, O at 2.80, O at 2.81 Å.

| Path (Å) | x | y | z | Energy (eV) |
| --- | --- | --- | --- | --- |
| 0.00 | 0.206 | 0.636 | 0.725 | 1.108 |
| 0.57 | 0.214 | 0.622 | 0.710 | 1.428 |
| 1.14 | 0.197 | 0.555 | 0.686 | 2.551 |
| 1.72 | 0.175 | 0.475 | 0.666 | 3.210 |
| 2.18 | 0.175 | 0.411 | 0.654 | 3.027 |
| 2.64 | 0.186 | 0.339 | 0.644 | 2.327 |
| 3.09 | 0.200 | 0.277 | 0.629 | 1.670 |
| 3.55 | 0.211 | 0.234 | 0.609 | 1.318 |
| 4.00 | 0.229 | 0.203 | 0.594 | 1.188 |

Hop 24 takes the ion from the site of atom 6 in cell [0 0 0] to that of atom 4. At the highest image its neighbours are Sb at 1.85, Mn at 2.08, O at 2.58, O at 2.65, O at 2.70, O at 2.76 Å.

| Path (Å) | x | y | z | Energy (eV) |
| --- | --- | --- | --- | --- |
| 0.00 | 0.760 | 0.408 | 0.383 | 1.368 |
| 0.62 | 0.768 | 0.397 | 0.405 | 1.669 |
| 1.24 | 0.772 | 0.379 | 0.448 | 2.433 |
| 1.84 | 0.767 | 0.351 | 0.499 | 2.815 |
| 2.43 | 0.747 | 0.313 | 0.559 | 3.067 |
| 2.92 | 0.718 | 0.278 | 0.601 | 3.004 |
| 3.41 | 0.697 | 0.251 | 0.641 | 2.321 |
| 3.89 | 0.683 | 0.246 | 0.673 | 1.522 |
| 4.37 | 0.661 | 0.252 | 0.690 | 1.296 |

Hop 26 takes the ion from the site of atom 12 in cell [0 −1 0] to that of atom 7. At the highest image its neighbours are Sb at 1.92, Mn at 2.31, O at 2.47, Sb at 2.61, O at 2.62, Sb at 2.68 Å. The tries that converged had saddles at 2.951, 2.951 and 2.951 eV.

| Path (Å) | x | y | z | Energy (eV) |
| --- | --- | --- | --- | --- |
| 0.00 | 0.653 | -0.176 | 0.563 | 1.108 |
| 0.42 | 0.627 | -0.149 | 0.554 | 1.233 |
| 0.85 | 0.591 | -0.115 | 0.548 | 1.620 |
| 1.29 | 0.545 | -0.057 | 0.543 | 2.471 |
| 1.73 | 0.508 | 0.005 | 0.544 | 2.951 |
| 2.24 | 0.448 | 0.068 | 0.548 | 2.497 |
| 2.72 | 0.370 | 0.110 | 0.558 | 1.740 |
| 3.21 | 0.299 | 0.142 | 0.574 | 1.192 |
| 3.69 | 0.246 | 0.169 | 0.591 | 1.023 |

Hop 27 takes the ion from the site of atom 7 in cell [1 0 0] to that of atom 4. At the highest image its neighbours are Mn at 2.05, Mn at 2.07, O at 2.72, Sb at 2.73, Sb at 2.76, O at 2.79 Å.

| Path (Å) | x | y | z | Energy (eV) |
| --- | --- | --- | --- | --- |
| 0.00 | 1.219 | 0.188 | 0.595 | 1.392 |
| 0.72 | 1.207 | 0.194 | 0.600 | 1.619 |
| 1.44 | 1.184 | 0.202 | 0.607 | 1.564 |
| 2.18 | 1.091 | 0.242 | 0.619 | 2.515 |
| 2.94 | 0.957 | 0.272 | 0.623 | 3.636 |
| 3.49 | 0.860 | 0.286 | 0.628 | 2.973 |
| 4.04 | 0.772 | 0.266 | 0.647 | 2.010 |
| 4.59 | 0.709 | 0.250 | 0.667 | 1.309 |
| 5.14 | 0.669 | 0.261 | 0.682 | 1.109 |

Hop 28 takes the ion from the site of atom 13 in cell [1 0 0] to that of atom 12. At the highest image its neighbours are Mn at 2.00, Mn at 2.03, Sb at 2.47, O at 2.51, Sb at 2.51, O at 2.82 Å. The tries that converged had saddles at 2.969, 2.969 and 3.035 eV.

| Path (Å) | x | y | z | Energy (eV) |
| --- | --- | --- | --- | --- |
| 0.00 | 1.195 | 0.680 | 0.431 | 1.024 |
| 0.48 | 1.152 | 0.674 | 0.447 | 1.183 |
| 0.95 | 1.077 | 0.670 | 0.465 | 2.068 |
| 1.43 | 0.995 | 0.678 | 0.475 | 2.969 |
| 1.90 | 0.919 | 0.688 | 0.491 | 2.118 |
| 2.38 | 0.838 | 0.716 | 0.509 | 1.391 |
| 2.86 | 0.773 | 0.751 | 0.534 | 0.951 |
| 3.33 | 0.715 | 0.785 | 0.558 | 0.384 |
| 3.80 | 0.678 | 0.806 | 0.564 | 0.192 |

Hop 29 takes the ion from the site of atom 6 in cell [−1 0 0] to that of atom 5. At the highest image its neighbours are Mn at 1.80, Mn at 1.98, V at 2.36, O at 2.45, O at 2.52, V at 2.61 Å. The tries that converged had saddles at 2.827, 2.775 and 2.775 eV.

| Path (Å) | x | y | z | Energy (eV) |
| --- | --- | --- | --- | --- |
| 0.00 | -0.226 | 0.406 | 0.379 | 0.326 |
| 0.58 | -0.174 | 0.383 | 0.372 | 0.726 |
| 1.15 | -0.087 | 0.343 | 0.345 | 1.908 |
| 1.73 | 0.001 | 0.310 | 0.318 | 2.425 |
| 2.30 | 0.100 | 0.295 | 0.300 | 2.775 |
| 2.66 | 0.160 | 0.294 | 0.296 | 2.455 |
| 3.02 | 0.219 | 0.290 | 0.291 | 1.802 |
| 3.38 | 0.262 | 0.277 | 0.292 | 1.372 |
| 3.73 | 0.285 | 0.263 | 0.292 | 1.294 |

Hop 30 takes the ion from the site of atom 9 in cell [0 0 0] to that of atom 2. At the highest image its neighbours are Sb at 1.88, Mn at 2.21, O at 2.55, V at 2.58, O at 2.58, O at 2.60 Å.

| Path (Å) | x | y | z | Energy (eV) |
| --- | --- | --- | --- | --- |
| 0.00 | 0.847 | 0.990 | 0.217 | 0.377 |
| 0.67 | 0.846 | 0.980 | 0.211 | 0.259 |
| 1.35 | 0.756 | 0.934 | 0.218 | 0.641 |
| 2.01 | 0.657 | 0.882 | 0.216 | 1.694 |
| 2.68 | 0.571 | 0.822 | 0.202 | 2.061 |
| 3.38 | 0.539 | 0.735 | 0.184 | 1.608 |
| 4.09 | 0.491 | 0.696 | 0.161 | 1.212 |
| 4.79 | 0.474 | 0.670 | 0.154 | 1.375 |
| 5.50 | 0.462 | 0.656 | 0.153 | 1.211 |

Hop 31 takes the ion from the site of atom 10 in cell [0 1 0] to that of atom 8. At the highest image its neighbours are Sb at 1.85, Mn at 2.14, O at 2.52, O at 2.74, O at 2.74, Sb at 2.81 Å. The tries that converged had saddles at 2.534 and 2.533 eV.

| Path (Å) | x | y | z | Energy (eV) |
| --- | --- | --- | --- | --- |
| 0.00 | 0.110 | 1.066 | 0.908 | 1.189 |
| 1.40 | 0.121 | 0.938 | 0.870 | 2.048 |
| 2.81 | 0.153 | 0.744 | 0.803 | 2.533 |
| 3.15 | 0.176 | 0.713 | 0.778 | 2.462 |
| 3.48 | 0.188 | 0.682 | 0.759 | 2.291 |
| 3.80 | 0.207 | 0.656 | 0.738 | 1.530 |
| 4.11 | 0.216 | 0.636 | 0.724 | 0.850 |
| 4.41 | 0.216 | 0.624 | 0.720 | 0.632 |
| 4.69 | 0.216 | 0.616 | 0.720 | 0.605 |

Hop 32 takes the ion from the site of atom 13 in cell [1 0 0] to that of atom 6. At the highest image its neighbours are Mn at 1.83, Mn at 2.44, O at 2.46, Sb at 2.46, Sb at 2.51, O at 2.57 Å.

| Path (Å) | x | y | z | Energy (eV) |
| --- | --- | --- | --- | --- |
| 0.00 | 1.212 | 0.697 | 0.427 | 1.295 |
| 0.43 | 1.182 | 0.674 | 0.432 | 1.375 |
| 0.86 | 1.131 | 0.635 | 0.442 | 1.784 |
| 1.30 | 1.063 | 0.596 | 0.449 | 2.914 |
| 1.74 | 0.991 | 0.571 | 0.447 | 3.785 |
| 2.31 | 0.903 | 0.525 | 0.439 | 2.558 |
| 2.88 | 0.838 | 0.470 | 0.416 | 1.254 |
| 3.48 | 0.783 | 0.424 | 0.396 | 0.510 |
| 4.07 | 0.757 | 0.398 | 0.385 | 0.193 |

Hop 34 takes the ion from the site of atom 9 in cell [−1 −1 0] to that of atom 5. At the highest image its neighbours are Mn at 1.79, Mn at 2.42, O at 2.45, V at 2.49, V at 2.57, O at 2.58 Å.

| Path (Å) | x | y | z | Energy (eV) |
| --- | --- | --- | --- | --- |
| 0.00 | -0.120 | -0.010 | 0.215 | 0.327 |
| 0.55 | -0.079 | 0.016 | 0.224 | 0.600 |
| 1.12 | -0.022 | 0.068 | 0.239 | 1.273 |
| 1.68 | 0.047 | 0.135 | 0.243 | 2.216 |
| 2.24 | 0.129 | 0.161 | 0.259 | 3.056 |
| 2.93 | 0.241 | 0.196 | 0.260 | 1.645 |
| 3.62 | 0.295 | 0.216 | 0.288 | 1.188 |
| 4.32 | 0.300 | 0.217 | 0.288 | 1.376 |
| 5.03 | 0.301 | 0.213 | 0.288 | 1.210 |

Hop 35 takes the ion from the site of atom 9 in cell [0 −1 0] to that of atom 6. At the highest image its neighbours are V at 1.67, Mn at 2.11, Mn at 2.50, O at 2.53, O at 2.54, O at 2.63 Å.

| Path (Å) | x | y | z | Energy (eV) |
| --- | --- | --- | --- | --- |
| 0.00 | 0.860 | -0.010 | 0.211 | 1.295 |
| 0.56 | 0.840 | 0.030 | 0.243 | 1.751 |
| 1.13 | 0.816 | 0.095 | 0.273 | 1.882 |
| 1.72 | 0.807 | 0.167 | 0.291 | 2.177 |
| 2.32 | 0.807 | 0.223 | 0.298 | 2.727 |
| 2.85 | 0.805 | 0.295 | 0.317 | 2.597 |
| 3.38 | 0.772 | 0.351 | 0.350 | 2.002 |
| 3.91 | 0.752 | 0.392 | 0.367 | 1.388 |
| 4.44 | 0.753 | 0.403 | 0.372 | 1.210 |

Hop 36 takes the ion from the site of atom 8 in cell [1 0 0] to that of atom 3. At the highest image its neighbours are Sb at 1.99, Mn at 2.00, O at 2.57, Sb at 2.65, O at 2.78, Sb at 2.86 Å.

| Path (Å) | x | y | z | Energy (eV) |
| --- | --- | --- | --- | --- |
| 0.00 | 1.220 | 0.635 | 0.718 | 0.766 |
| 0.56 | 1.190 | 0.656 | 0.728 | 0.959 |
| 1.12 | 1.130 | 0.693 | 0.761 | 1.742 |
| 1.69 | 1.066 | 0.727 | 0.798 | 2.153 |
| 2.24 | 0.978 | 0.754 | 0.816 | 2.599 |
| 2.77 | 0.888 | 0.758 | 0.825 | 3.047 |
| 3.37 | 0.791 | 0.775 | 0.830 | 2.308 |
| 3.97 | 0.728 | 0.776 | 0.842 | 1.408 |
| 4.56 | 0.689 | 0.772 | 0.855 | 1.188 |

Hop 37 takes the ion from the site of atom 13 in cell [0 −1 0] to that of atom 5. At the highest image its neighbours are Mn at 1.83, Mn at 2.00, O at 2.60, Sb at 2.64, O at 2.72, V at 2.77 Å. The tries that converged had saddles at 2.165, 2.165 and 2.455 eV.

| Path (Å) | x | y | z | Energy (eV) |
| --- | --- | --- | --- | --- |
| 0.00 | 0.226 | -0.291 | 0.421 | 0.326 |
| 0.87 | 0.267 | -0.212 | 0.397 | 0.835 |
| 1.74 | 0.280 | -0.085 | 0.353 | 2.165 |
| 2.28 | 0.295 | -0.016 | 0.325 | 1.589 |
| 2.82 | 0.331 | 0.059 | 0.310 | 0.697 |
| 3.37 | 0.327 | 0.130 | 0.306 | 0.175 |
| 3.94 | 0.314 | 0.192 | 0.300 | 0.041 |
| 4.54 | 0.314 | 0.197 | 0.300 | 0.192 |
| 5.14 | 0.315 | 0.204 | 0.297 | 0.193 |

Hop 38 takes the ion from the site of atom 12 in cell [0 0 0] to that of atom 4. At the highest image its neighbours are Sb at 1.85, Mn at 2.01, O at 2.59, O at 2.63, O at 2.74, O at 2.85 Å.

| Path (Å) | x | y | z | Energy (eV) |
| --- | --- | --- | --- | --- |
| 0.00 | 0.667 | 0.802 | 0.565 | 1.367 |
| 0.63 | 0.686 | 0.764 | 0.580 | 1.504 |
| 1.27 | 0.718 | 0.669 | 0.607 | 2.197 |
| 1.91 | 0.743 | 0.559 | 0.621 | 3.061 |
| 2.56 | 0.741 | 0.451 | 0.637 | 3.358 |
| 2.98 | 0.722 | 0.390 | 0.651 | 3.007 |
| 3.40 | 0.697 | 0.325 | 0.668 | 2.278 |
| 3.82 | 0.676 | 0.274 | 0.682 | 1.251 |
| 4.24 | 0.677 | 0.253 | 0.689 | 1.024 |

Hop 42 takes the ion from the site of atom 12 in cell [0 0 0] to that of atom 6. At the highest image its neighbours are Sb at 1.88, Mn at 1.96, O at 2.48, O at 2.67, O at 2.70, Mn at 2.76 Å. The tries that converged had saddles at 2.640 and 2.640 eV.

| Path (Å) | x | y | z | Energy (eV) |
| --- | --- | --- | --- | --- |
| 0.00 | 0.671 | 0.829 | 0.563 | 1.295 |
| 1.75 | 0.680 | 0.818 | 0.558 | 1.294 |
| 3.49 | 0.663 | 0.787 | 0.551 | 1.738 |
| 5.24 | 0.671 | 0.805 | 0.560 | 0.326 |
| 7.01 | 0.694 | 0.756 | 0.529 | 1.915 |
| 8.78 | 0.783 | 0.604 | 0.430 | 2.640 |
| 9.66 | 0.786 | 0.486 | 0.394 | 2.200 |
| 10.54 | 0.789 | 0.413 | 0.375 | 1.721 |
| 11.42 | 0.785 | 0.384 | 0.365 | 1.024 |

Hop 43 takes the ion from the site of atom 9 in cell [0 −1 0] to that of atom 5. At the highest image its neighbours are V at 1.62, O at 2.60, O at 2.62, O at 2.63, Mn at 2.65, O at 2.77 Å. The tries that converged had saddles at 1.727, 1.727 and 1.727 eV.

| Path (Å) | x | y | z | Energy (eV) |
| --- | --- | --- | --- | --- |
| 0.00 | 0.864 | -0.028 | 0.217 | 0.326 |
| 0.53 | 0.792 | -0.022 | 0.237 | 0.606 |
| 1.05 | 0.718 | 0.013 | 0.265 | 1.165 |
| 1.58 | 0.622 | 0.036 | 0.285 | 1.559 |
| 2.10 | 0.526 | 0.070 | 0.298 | 1.727 |
| 2.81 | 0.407 | 0.139 | 0.305 | 1.452 |
| 3.53 | 0.316 | 0.223 | 0.297 | 1.189 |
| 4.25 | 0.321 | 0.217 | 0.294 | 1.374 |
| 4.97 | 0.318 | 0.216 | 0.281 | 1.210 |

Hop 44 takes the ion from the site of atom 8 in cell [0 −1 0] to that of atom 7. At the highest image its neighbours are Sb at 1.85, Mn at 2.03, O at 2.62, O at 2.63, O at 2.75, O at 2.76 Å.

| Path (Å) | x | y | z | Energy (eV) |
| --- | --- | --- | --- | --- |
| 0.00 | 0.226 | -0.365 | 0.722 | 1.107 |
| 0.49 | 0.208 | -0.327 | 0.706 | 1.231 |
| 0.98 | 0.184 | -0.267 | 0.685 | 1.690 |
| 1.48 | 0.163 | -0.185 | 0.667 | 2.499 |
| 1.98 | 0.149 | -0.103 | 0.655 | 3.168 |
| 2.48 | 0.149 | -0.014 | 0.644 | 3.350 |
| 3.05 | 0.177 | 0.077 | 0.625 | 2.992 |
| 3.62 | 0.212 | 0.162 | 0.603 | 1.806 |
| 4.20 | 0.212 | 0.191 | 0.592 | 1.188 |

Hop 46 takes the ion from the site of atom 8 in cell [0 0 0] to that of atom 3. At the highest image its neighbours are Sb at 1.85, Mn at 2.19, O at 2.61, O at 2.69, O at 2.74, O at 2.77 Å.

| Path (Å) | x | y | z | Energy (eV) |
| --- | --- | --- | --- | --- |
| 0.00 | 0.225 | 0.631 | 0.720 | 0.766 |
| 0.63 | 0.265 | 0.611 | 0.742 | 0.988 |
| 1.26 | 0.321 | 0.596 | 0.777 | 2.058 |
| 1.89 | 0.386 | 0.611 | 0.815 | 3.427 |
| 2.52 | 0.464 | 0.649 | 0.842 | 3.758 |
| 3.01 | 0.523 | 0.684 | 0.856 | 3.191 |
| 3.48 | 0.586 | 0.720 | 0.869 | 2.322 |
| 3.94 | 0.639 | 0.749 | 0.869 | 1.415 |
| 4.39 | 0.683 | 0.772 | 0.859 | 1.190 |

A hop's forward barrier is its saddle less its start, and its backward one the saddle less its end. The last column is the furthest that any other atom ends from where it began, which is large when the hop rearranges its surroundings.

| Hop | Length (Å) | Start (eV) | Saddle (eV) | End (eV) | Forward (eV) | Back (eV) | Steps | Others move (Å) |
| --- | --- | --- | --- | --- | --- | --- | --- | --- |
| 1 | 2.47 | 1.188 | 2.110 | 1.023 | 0.922 | 1.087 | 74 | 0.32 |
| 2 | 2.49 | did not converge |  |  |  |  |  |  |
| 3 | 2.51 | did not converge |  |  |  |  |  |  |
| 4 | 2.52 | 0.432 | 0.751 | 0.329 | 0.319 | 0.423 | 98 | 0.21 |
| 5 | 2.58 | 0.378 | 1.803 | 1.211 | 1.425 | 0.593 | 197 | 0.70 |
| 6 | 2.67 | 0.375 | 2.497 | 0.604 | 2.123 | 1.893 | 102 | 0.37 |
| 7 | 2.67 | did not converge |  |  |  |  |  |  |
| 8 | 2.68 | did not converge |  |  |  |  |  |  |
| 9 | 2.68 | did not converge |  |  |  |  |  |  |
| 10 | 2.73 | did not converge |  |  |  |  |  |  |
| 11 | 2.73 | 0.765 | 2.688 | 1.023 | 1.923 | 1.665 | 132 | 0.30 |
| 12 | 2.74 | 0.326 | 1.665 | 1.107 | 1.339 | 0.558 | 290 | 0.39 |
| 13 | 2.74 | 1.210 | 2.361 | 0.221 | 1.150 | 2.139 | 187 | 0.65 |
| 14 | 2.74 | did not converge |  |  |  |  |  |  |
| 15 | 2.74 | 1.108 | 2.570 | 0.603 | 1.462 | 1.966 | 75 | 0.44 |
| 16 | 2.76 | did not converge |  |  |  |  |  |  |
| 17 | 2.77 | 1.390 | 3.144 | 1.023 | 1.754 | 2.121 | 108 | 0.54 |
| 18 | 2.78 | 0.376 | 2.019 | 0.328 | 1.642 | 1.691 | 68 | 0.35 |
| 19 | 2.78 | 1.390 | 3.090 | 1.188 | 1.700 | 1.902 | 109 | 0.51 |
| 20 | 2.78 | 0.378 | 2.393 | 0.221 | 2.015 | 2.173 | 93 | 0.46 |
| 21 | 2.78 | 0.766 | 2.515 | 1.367 | 1.748 | 1.148 | 382 | 0.55 |
| 22 | 2.78 | 0.766 | 2.774 | 0.602 | 2.008 | 2.172 | 76 | 0.29 |
| 23 | 2.79 | 1.108 | 3.210 | 1.188 | 2.102 | 2.022 | 93 | 0.39 |
| 24 | 2.80 | 1.368 | 3.067 | 1.296 | 1.699 | 1.771 | 123 | 0.58 |
| 25 | 2.80 | did not converge |  |  |  |  |  |  |
| 26 | 2.81 | 1.108 | 2.951 | 1.023 | 1.843 | 1.928 | 101 | 0.36 |
| 27 | 2.83 | 1.392 | 3.636 | 1.109 | 2.244 | 2.527 | 133 | 0.54 |
| 28 | 2.84 | 1.024 | 2.969 | 0.192 | 1.945 | 2.777 | 70 | 0.28 |
| 29 | 2.84 | 0.326 | 2.775 | 1.294 | 2.449 | 1.481 | 115 | 0.30 |
| 30 | 2.85 | 0.377 | 2.061 | 1.211 | 1.684 | 0.850 | 96 | 0.48 |
| 31 | 2.87 | 1.189 | 2.533 | 0.605 | 1.345 | 1.928 | 342 | 0.31 |
| 32 | 2.87 | 1.295 | 3.785 | 0.193 | 2.490 | 3.592 | 79 | 0.24 |
| 33 | 2.88 | did not converge |  |  |  |  |  |  |
| 34 | 2.88 | 0.327 | 3.056 | 1.210 | 2.730 | 1.846 | 89 | 0.50 |
| 35 | 2.89 | 1.295 | 2.727 | 1.210 | 1.431 | 1.516 | 75 | 0.39 |
| 36 | 2.89 | 0.766 | 3.047 | 1.188 | 2.281 | 1.858 | 233 | 0.28 |
| 37 | 2.89 | 0.326 | 2.165 | 0.193 | 1.839 | 1.972 | 225 | 0.27 |
| 38 | 2.89 | 1.367 | 3.358 | 1.024 | 1.991 | 2.334 | 86 | 0.52 |
| 39 | 2.89 | did not converge |  |  |  |  |  |  |
| 40 | 2.91 | did not converge |  |  |  |  |  |  |
| 41 | 2.92 | did not converge |  |  |  |  |  |  |
| 42 | 2.92 | 1.295 | 2.640 | 1.024 | 1.345 | 1.616 | 388 | 0.31 |
| 43 | 2.93 | 0.326 | 1.727 | 1.210 | 1.401 | 0.516 | 139 | 0.60 |
| 44 | 2.93 | 1.107 | 3.350 | 1.188 | 2.243 | 2.162 | 93 | 0.38 |
| 45 | 2.93 | did not converge |  |  |  |  |  |  |
| 46 | 2.94 | 0.766 | 3.758 | 1.190 | 2.992 | 2.568 | 74 | 0.40 |
| 47 | 2.94 | did not converge |  |  |  |  |  |  |
| 48 | 2.94 | did not converge |  |  |  |  |  |  |

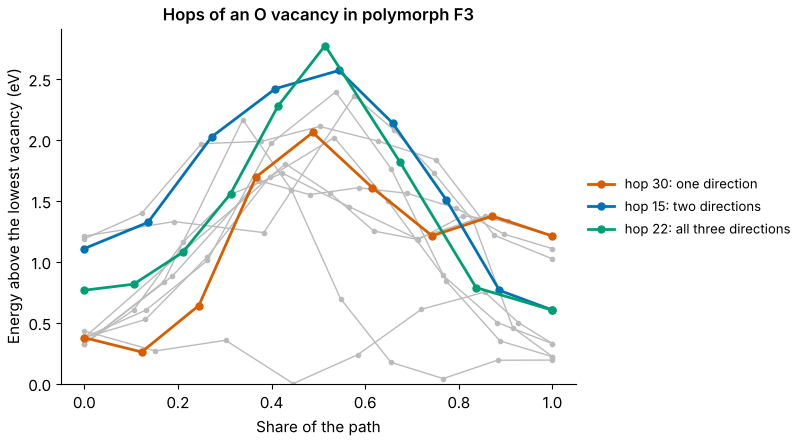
The energy along the ten lowest hops of an O vacancy in polymorph F3, and 2 more that open a way across, with a point for each image of the band. The coloured ones are those that first open a way across the crystal.

The ends also give a vacancy's energy on each kind of site. Where the lowest and highest differ, the vacancy can relax in more than one way.

| Atoms | Lowest end (eV) | Highest end (eV) |
| --- | --- | --- |
| 13 | 0.192 | 0.193 |
| 11 | 0.221 | 0.221 |
| 5 | 0.326 | 0.329 |
| 1 | 0.375 | 0.378 |
| 2 | 0.377 | 0.432 |
| 10 | 0.602 | 0.605 |
| 3 | 0.765 | 0.766 |
| 12 | 1.023 | 1.024 |
| 7 | 1.107 | 1.109 |
| 8 | 1.188 | 1.190 |
| 9 | 1.210 | 1.211 |
| 6 | 1.294 | 1.296 |
| 4 | 1.367 | 1.392 |

An easy hop may only rattle a vacancy between two sites. So the hops and their copies under the symmetry were added in order of their saddles, until they joined a site to its own image in another cell. That saddle, measured from the lowest vacancy, is the barrier to crossing the crystal.

| Crosses | Barrier (eV) | Set by hop |
| --- | --- | --- |
| along [0 1 0] | 2.061 | 30 |
| within the (1 0 1) planes | 2.570 | 15 |
| in all three directions | 2.774 | 22 |

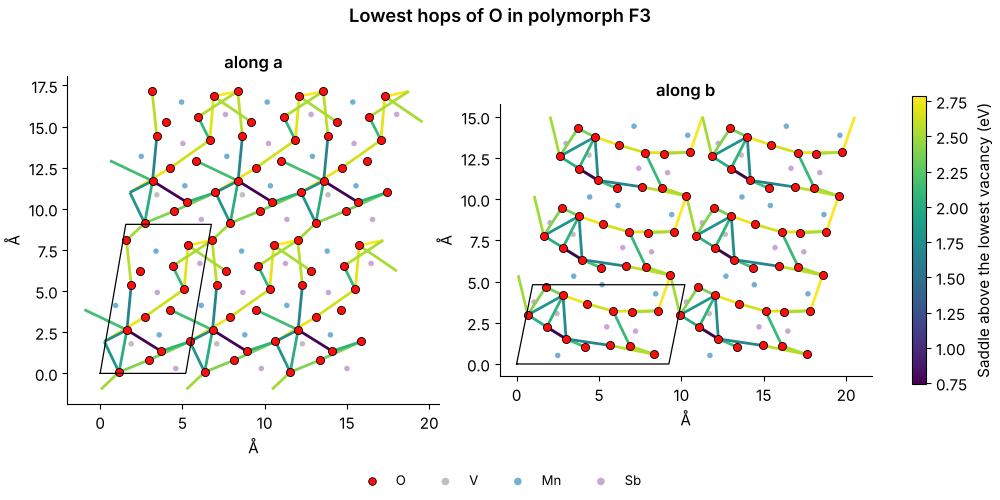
The O sites of polymorph F3 (outlined) and the hops between them whose saddles lie at most 2.77 eV above the lowest vacancy, drawn as straight lines and coloured by that height. They cross the crystal in all three directions. The black outline is the smallest cell (a, b, c = 4.91, 5.21, 9.39 Å; α, β, γ = 80°, 78°, 87°), whose axes needn't be the conventional cell's. Hops that overlap in projection may lie at different depths.

A vacancy's strain and charge reach its images, so the limiting hops were found again in 4×4×3 cells (960 sites, 19.2 Å wide). The largest of the changes in a hop's forward barrier, its backward barrier and its saddle's height above the band's lowest point is taken as the error, or 0.01 eV if it's less.

| Hop | The band's energies in the larger box (eV) | Forward and back there (eV) | In the first box (eV) |
| --- | --- | --- | --- |
| 15 | 0.000, 0.105, 0.529, 1.100, 1.538, 1.652, 1.229, -0.255, -0.516 | 1.652, 2.168 | 1.462, 1.966 |
| 22 | 0.000, 0.088, 0.506, 1.294, 2.031, 1.476, 0.407, -0.060, -0.154 | 2.031, 2.184 | 2.008, 2.172 |

An O vacancy crosses the crystal along [0 1 0] over 2.06 eV, within the (1 0 1) planes over 2.57 ± 0.20 eV and in all three directions over 2.77 ± 0.02 eV. The error is the change in the limiting hop's own barrier in a larger box,
  though a way in more directions may need an earlier row's hop too, and share its error. It leaves out any change in that hop's height above the lowest vacancy, and the potential's own error. Of the 48 bands, 16 did not converge and are left out, so an easier way may exist.

With no vacancies put in, no diffusion of O through the framework was resolved in 40 ps at up to 1675 K.

### Hops of an Mn vacancy

Taking out one Mn ion leaves a cell of charge -2, by the nominal charges, and that was given to the potential. The box was 3×3×2 cells, with 360 sites and a width of 14.4 Å. All energies are differences at one charge. In P1 the cell's 3 Mn sites are of 3 kinds, with 22 distinct hops of up to 6.5 Å. The shortest, and any others needed to join the sites, were calculated, 19 in all. A longer hop, or a way through another element's sites, can be easier, so the barriers below are upper bounds in that respect.

For each hop both ends were relaxed, and a band of seven images between them was relaxed with its highest image climbing to the saddle, until no nudged force was over 0.03 eV/Å. Each band follows, with the moving ion's fractional coordinates. Energies are measured from the lowest point of all the bands, which is the vacancy's lowest form and can lie between two sites. A band can settle on a ridge or fail to converge, so those that failed, and those within 0.25 eV of the highest crossing, were tried twice more from other starts. The lowest is kept.

Hop 1 takes the ion from the site of atom 16 in cell [1 −1 0] to that of atom 15. At the highest image its neighbours are O at 1.86, O at 1.94, O at 2.11, O at 2.45, O at 2.62, O at 2.77 Å. The tries that converged had saddles at 0.742, 0.768 and 0.742 eV.

| Path (Å) | x | y | z | Energy (eV) |
| --- | --- | --- | --- | --- |
| 0.00 | 1.100 | -0.359 | 0.265 | 0.225 |
| 0.43 | 1.100 | -0.332 | 0.268 | 0.322 |
| 0.88 | 1.110 | -0.274 | 0.275 | 0.712 |
| 1.33 | 1.108 | -0.223 | 0.282 | 0.742 |
| 1.81 | 1.144 | -0.158 | 0.287 | 0.662 |
| 2.30 | 1.096 | -0.126 | 0.325 | 0.652 |
| 2.80 | 1.039 | -0.093 | 0.365 | 0.351 |
| 3.31 | 1.013 | -0.052 | 0.395 | 0.077 |
| 3.82 | 1.008 | -0.019 | 0.414 | 0.000 |

Hop 2 takes the ion from the site of atom 16 in cell [1 0 0] to that of atom 15. At the highest image its neighbours are O at 1.91, O at 1.96, O at 2.01, O at 2.46, O at 2.67, O at 2.74 Å. The tries that converged had saddles at 1.302, 1.302 and 1.302 eV.

| Path (Å) | x | y | z | Energy (eV) |
| --- | --- | --- | --- | --- |
| 0.00 | 1.107 | 0.582 | 0.266 | 0.225 |
| 0.61 | 1.114 | 0.523 | 0.276 | 0.473 |
| 1.22 | 1.104 | 0.449 | 0.307 | 1.108 |
| 1.81 | 1.083 | 0.382 | 0.357 | 1.302 |
| 2.28 | 1.066 | 0.323 | 0.396 | 1.109 |
| 2.74 | 1.041 | 0.262 | 0.424 | 0.827 |
| 3.20 | 1.013 | 0.188 | 0.441 | 0.526 |
| 3.64 | 0.992 | 0.114 | 0.451 | 0.132 |
| 4.09 | 0.989 | 0.067 | 0.455 | 0.000 |

Hop 3 takes the ion from the site of atom 17 in cell [0 0 0] to that of atom 15. At the highest image its neighbours are O at 1.90, O at 1.93, O at 2.14, O at 2.24, O at 2.71, Sb at 2.82 Å.

| Path (Å) | x | y | z | Energy (eV) |
| --- | --- | --- | --- | --- |
| 0.00 | 0.892 | 0.399 | 0.816 | 0.225 |
| 0.60 | 0.918 | 0.359 | 0.792 | 0.464 |
| 1.21 | 0.943 | 0.296 | 0.757 | 1.308 |
| 1.84 | 0.944 | 0.212 | 0.725 | 2.458 |
| 2.47 | 0.935 | 0.122 | 0.694 | 2.917 |
| 3.18 | 0.937 | 0.039 | 0.647 | 2.493 |
| 3.89 | 0.955 | 0.018 | 0.582 | 1.752 |
| 4.58 | 0.974 | 0.047 | 0.514 | 0.778 |
| 5.29 | 0.993 | 0.051 | 0.465 | 0.383 |

Hop 4 takes the ion from the site of atom 17 in cell [0 −1 0] to that of atom 15. At the highest image its neighbours are O at 1.97, O at 1.97, O at 2.09, O at 2.12, O at 2.72, O at 2.76 Å. The tries that converged had saddles at 1.794, 1.794 and 1.794 eV.

| Path (Å) | x | y | z | Energy (eV) |
| --- | --- | --- | --- | --- |
| 0.00 | 0.884 | -0.589 | 0.817 | 0.228 |
| 0.64 | 0.875 | -0.539 | 0.778 | 0.549 |
| 1.28 | 0.889 | -0.468 | 0.721 | 1.064 |
| 1.92 | 0.914 | -0.388 | 0.673 | 1.409 |
| 2.57 | 0.946 | -0.275 | 0.644 | 1.794 |
| 3.21 | 0.976 | -0.164 | 0.615 | 1.443 |
| 3.87 | 0.999 | -0.085 | 0.567 | 1.130 |
| 4.53 | 1.009 | -0.011 | 0.507 | 0.691 |
| 5.19 | 1.002 | 0.039 | 0.460 | 0.383 |

Hop 5 takes the ion from the site of atom 17 in cell [−1 0 −1] to that of atom 16. At the highest image its neighbours are O at 1.86, O at 1.96, O at 2.00, O at 2.55, O at 2.57, V at 2.58 Å.

| Path (Å) | x | y | z | Energy (eV) |
| --- | --- | --- | --- | --- |
| 0.00 | -0.115 | 0.418 | -0.156 | 0.000 |
| 1.05 | 0.019 | 0.403 | -0.106 | 0.611 |
| 2.10 | 0.196 | 0.377 | -0.066 | 1.000 |
| 3.15 | 0.232 | 0.345 | -0.008 | 1.298 |
| 4.20 | 0.224 | 0.307 | 0.093 | 2.007 |
| 5.23 | 0.191 | 0.409 | 0.169 | 2.559 |
| 5.98 | 0.145 | 0.487 | 0.223 | 1.842 |
| 6.72 | 0.120 | 0.562 | 0.250 | 0.740 |
| 7.47 | 0.103 | 0.617 | 0.260 | 0.383 |

Hop 6 takes the ion from the site of atom 15 in cell [−1 0 0] to that of atom 15. At the highest image its neighbours are O at 1.96, O at 2.01, O at 2.11, O at 2.39, O at 2.44, V at 2.57 Å.

| Path (Å) | x | y | z | Energy (eV) |
| --- | --- | --- | --- | --- |
| 0.00 | 0.004 | 0.041 | 0.457 | 0.226 |
| 0.85 | 0.115 | 0.006 | 0.445 | 0.995 |
| 1.69 | 0.280 | -0.010 | 0.427 | 2.139 |
| 2.54 | 0.432 | -0.022 | 0.397 | 2.224 |
| 3.39 | 0.542 | -0.004 | 0.398 | 2.220 |
| 4.24 | 0.687 | 0.019 | 0.408 | 2.432 |
| 4.93 | 0.820 | 0.025 | 0.413 | 1.815 |
| 5.63 | 0.937 | 0.033 | 0.426 | 0.634 |
| 6.33 | 0.996 | 0.044 | 0.456 | 0.226 |

Hop 7 takes the ion from the site of atom 16 in cell [−1 0 0] to that of atom 16. At the highest image its neighbours are O at 1.92, O at 2.06, O at 2.18, O at 2.20, O at 2.22, Sb at 2.64 Å.

| Path (Å) | x | y | z | Energy (eV) |
| --- | --- | --- | --- | --- |
| 0.00 | -0.888 | 0.608 | 0.260 | 0.002 |
| 1.07 | -0.825 | 0.763 | 0.238 | 1.120 |
| 2.13 | -0.710 | 0.875 | 0.255 | 1.905 |
| 3.20 | -0.545 | 0.864 | 0.295 | 2.650 |
| 4.28 | -0.434 | 0.820 | 0.330 | 2.471 |
| 5.36 | -0.286 | 0.760 | 0.339 | 3.073 |
| 6.30 | -0.117 | 0.699 | 0.330 | 2.344 |
| 7.26 | 0.032 | 0.646 | 0.279 | 0.938 |
| 8.22 | 0.113 | 0.605 | 0.255 | 0.001 |

Hop 8 takes the ion from the site of atom 17 in cell [−1 0 0] to that of atom 17. At the highest image its neighbours are O at 1.91, O at 1.99, O at 2.01, O at 2.23, Sb at 2.97, Sb at 3.07 Å. The tries that converged had saddles at 1.607, 1.607 and 1.607 eV.

| Path (Å) | x | y | z | Energy (eV) |
| --- | --- | --- | --- | --- |
| 0.00 | -0.110 | 0.406 | 0.820 | 0.383 |
| 0.75 | -0.028 | 0.407 | 0.870 | 0.814 |
| 1.51 | 0.086 | 0.386 | 0.906 | 1.171 |
| 2.29 | 0.224 | 0.378 | 0.927 | 0.769 |
| 3.06 | 0.327 | 0.408 | 0.922 | 0.559 |
| 3.83 | 0.461 | 0.426 | 0.885 | 1.189 |
| 4.61 | 0.605 | 0.437 | 0.852 | 1.607 |
| 5.41 | 0.764 | 0.434 | 0.830 | 1.018 |
| 6.22 | 0.882 | 0.408 | 0.820 | 0.384 |

Hop 9 takes the ion from the site of atom 17 in cell [−1 0 0] to that of atom 16. At the highest image its neighbours are O at 1.89, O at 1.93, O at 2.21, O at 2.38, O at 2.42, Mn at 2.68 Å.

| Path (Å) | x | y | z | Energy (eV) |
| --- | --- | --- | --- | --- |
| 0.00 | -0.114 | 0.406 | 0.819 | 0.003 |
| 0.80 | -0.103 | 0.450 | 0.757 | 0.613 |
| 1.59 | -0.074 | 0.506 | 0.678 | 1.355 |
| 2.38 | -0.047 | 0.493 | 0.607 | 2.388 |
| 3.19 | -0.035 | 0.478 | 0.530 | 3.332 |
| 4.01 | 0.010 | 0.498 | 0.451 | 3.813 |
| 4.86 | 0.050 | 0.549 | 0.366 | 3.056 |
| 5.72 | 0.084 | 0.603 | 0.289 | 1.073 |
| 6.61 | 0.105 | 0.611 | 0.258 | 0.382 |

Hop 11 takes the ion from the site of atom 16 in cell [0 −1 0] to that of atom 16. At the highest image its neighbours are O at 2.02, O at 2.07, O at 2.09, O at 2.13, O at 2.34, O at 2.36 Å. The tries that converged had saddles at 2.096, 2.096 and 2.096 eV.

| Path (Å) | x | y | z | Energy (eV) |
| --- | --- | --- | --- | --- |
| 0.00 | 0.103 | -0.380 | 0.260 | 0.001 |
| 0.87 | 0.143 | -0.271 | 0.226 | 0.686 |
| 1.75 | 0.200 | -0.138 | 0.189 | 1.622 |
| 2.62 | 0.245 | -0.011 | 0.130 | 1.940 |
| 3.50 | 0.232 | 0.121 | 0.096 | 2.096 |
| 4.69 | 0.233 | 0.267 | 0.078 | 1.599 |
| 5.87 | 0.214 | 0.380 | 0.146 | 1.994 |
| 7.06 | 0.144 | 0.498 | 0.229 | 1.178 |
| 8.24 | 0.103 | 0.605 | 0.259 | 0.001 |

Hop 12 takes the ion from the site of atom 17 in cell [0 −1 0] to that of atom 17. At the highest image its neighbours are O at 1.97, O at 1.97, O at 2.05, O at 2.08, O at 2.41, O at 2.57 Å.

| Path (Å) | x | y | z | Energy (eV) |
| --- | --- | --- | --- | --- |
| 0.00 | 0.883 | -0.591 | 0.821 | 0.383 |
| 1.03 | 0.867 | -0.473 | 0.756 | 1.516 |
| 2.08 | 0.911 | -0.302 | 0.704 | 3.463 |
| 3.13 | 0.939 | -0.115 | 0.692 | 3.949 |
| 4.19 | 0.936 | 0.045 | 0.711 | 4.072 |
| 4.87 | 0.933 | 0.145 | 0.739 | 3.585 |
| 5.56 | 0.934 | 0.248 | 0.766 | 2.156 |
| 6.25 | 0.917 | 0.341 | 0.796 | 0.805 |
| 6.95 | 0.887 | 0.402 | 0.821 | 0.384 |

Hop 13 takes the ion from the site of atom 17 in cell [0 0 −1] to that of atom 16. At the highest image its neighbours are O at 1.91, O at 1.94, O at 2.01, O at 2.47, V at 2.55, O at 2.60 Å. The tries that converged had saddles at 2.098, 2.099 and 2.098 eV.

| Path (Å) | x | y | z | Energy (eV) |
| --- | --- | --- | --- | --- |
| 0.00 | 0.891 | 0.407 | -0.179 | 0.001 |
| 0.99 | 0.730 | 0.432 | -0.162 | 1.115 |
| 1.99 | 0.532 | 0.434 | -0.131 | 1.660 |
| 2.98 | 0.367 | 0.431 | -0.076 | 0.935 |
| 3.99 | 0.331 | 0.449 | 0.001 | 1.221 |
| 5.01 | 0.251 | 0.347 | 0.094 | 1.630 |
| 6.01 | 0.190 | 0.420 | 0.173 | 2.098 |
| 7.01 | 0.141 | 0.521 | 0.237 | 1.128 |
| 8.00 | 0.113 | 0.606 | 0.259 | 0.382 |

Hop 14 takes the ion from the site of atom 17 in cell [−1 1 −1] to that of atom 16. At the highest image its neighbours are O at 2.04, O at 2.04, O at 2.05, O at 2.14, O at 2.35, O at 2.49 Å. The tries that converged had saddles at 2.187, 2.186 and 2.186 eV.

| Path (Å) | x | y | z | Energy (eV) |
| --- | --- | --- | --- | --- |
| 0.00 | -0.112 | 1.402 | -0.176 | 0.000 |
| 1.14 | 0.032 | 1.395 | -0.106 | 0.791 |
| 2.28 | 0.233 | 1.385 | -0.070 | 1.077 |
| 3.41 | 0.218 | 1.275 | 0.016 | 1.487 |
| 4.52 | 0.236 | 1.132 | 0.084 | 2.186 |
| 5.44 | 0.251 | 0.992 | 0.129 | 1.915 |
| 6.37 | 0.215 | 0.874 | 0.202 | 1.611 |
| 7.28 | 0.148 | 0.737 | 0.221 | 1.059 |
| 8.18 | 0.104 | 0.619 | 0.256 | 0.383 |

Hop 15 takes the ion from the site of atom 16 in cell [0 0 0] to that of atom 15. At the highest image its neighbours are O at 1.81, O at 1.92, O at 2.12, O at 2.18, V at 2.41, Mn at 2.45 Å.

| Path (Å) | x | y | z | Energy (eV) |
| --- | --- | --- | --- | --- |
| 0.00 | 0.110 | 0.610 | 0.259 | 0.225 |
| 1.22 | 0.151 | 0.517 | 0.300 | 2.126 |
| 2.44 | 0.182 | 0.381 | 0.389 | 4.700 |
| 3.66 | 0.329 | 0.240 | 0.415 | 6.300 |
| 4.62 | 0.442 | 0.111 | 0.423 | 4.974 |
| 5.58 | 0.555 | 0.042 | 0.403 | 3.097 |
| 6.54 | 0.699 | 0.029 | 0.402 | 2.242 |
| 7.50 | 0.878 | 0.033 | 0.413 | 0.855 |
| 8.45 | 0.994 | 0.045 | 0.450 | 0.001 |

Hop 16 takes the ion from the site of atom 16 in cell [0 −1 0] to that of atom 15. At the highest image its neighbours are O at 1.81, O at 1.83, O at 1.93, O at 1.96, V at 2.61, Mn at 2.76 Å.

| Path (Å) | x | y | z | Energy (eV) |
| --- | --- | --- | --- | --- |
| 0.00 | 0.107 | -0.390 | 0.258 | 0.225 |
| 1.02 | 0.171 | -0.241 | 0.234 | 1.334 |
| 2.03 | 0.277 | -0.127 | 0.247 | 1.879 |
| 3.04 | 0.435 | -0.129 | 0.282 | 2.826 |
| 4.08 | 0.534 | -0.149 | 0.330 | 2.540 |
| 5.12 | 0.572 | -0.050 | 0.379 | 2.507 |
| 6.15 | 0.691 | 0.000 | 0.407 | 2.074 |
| 7.20 | 0.886 | 0.016 | 0.416 | 0.915 |
| 8.25 | 0.998 | 0.040 | 0.455 | 0.000 |

Hop 17 takes the ion from the site of atom 16 in cell [2 −1 0] to that of atom 15. At the highest image its neighbours are O at 1.92, O at 2.05, O at 2.13, O at 2.21, O at 2.38, Sb at 2.66 Å.

| Path (Å) | x | y | z | Energy (eV) |
| --- | --- | --- | --- | --- |
| 0.00 | 2.105 | -0.387 | 0.258 | 0.225 |
| 0.93 | 2.036 | -0.345 | 0.277 | 0.980 |
| 1.87 | 1.887 | -0.295 | 0.325 | 2.366 |
| 2.82 | 1.713 | -0.232 | 0.338 | 3.286 |
| 3.76 | 1.568 | -0.134 | 0.346 | 2.959 |
| 4.71 | 1.460 | -0.066 | 0.370 | 2.457 |
| 5.65 | 1.304 | -0.023 | 0.415 | 2.189 |
| 6.58 | 1.122 | 0.002 | 0.437 | 0.920 |
| 7.49 | 0.999 | 0.043 | 0.454 | 0.001 |

Hop 18 takes the ion from the site of atom 17 in cell [0 0 −1] to that of atom 15. At the highest image its neighbours are O at 1.91, O at 1.93, O at 2.10, O at 2.24, Mn at 2.47, O at 2.48 Å.

| Path (Å) | x | y | z | Energy (eV) |
| --- | --- | --- | --- | --- |
| 0.00 | 0.884 | 0.408 | -0.177 | 0.225 |
| 0.95 | 0.995 | 0.404 | -0.115 | 0.794 |
| 1.90 | 1.142 | 0.371 | -0.075 | 1.218 |
| 2.85 | 1.224 | 0.315 | -0.016 | 1.374 |
| 3.81 | 1.214 | 0.207 | 0.069 | 1.705 |
| 4.76 | 1.233 | 0.088 | 0.137 | 2.570 |
| 5.71 | 1.235 | -0.001 | 0.223 | 3.253 |
| 7.02 | 1.077 | 0.008 | 0.348 | 2.100 |
| 8.32 | 0.996 | 0.047 | 0.453 | 0.382 |

Hop 19 takes the ion from the site of atom 16 in cell [2 0 0] to that of atom 15. At the highest image its neighbours are O at 1.91, O at 1.92, O at 1.99, O at 2.35, V at 2.75, Mn at 2.77 Å.

| Path (Å) | x | y | z | Energy (eV) |
| --- | --- | --- | --- | --- |
| 0.00 | 2.106 | 0.611 | 0.259 | 0.225 |
| 1.43 | 2.090 | 0.516 | 0.248 | 2.469 |
| 2.84 | 2.045 | 0.404 | 0.221 | 3.432 |
| 4.24 | 1.851 | 0.291 | 0.240 | 3.997 |
| 5.63 | 1.641 | 0.192 | 0.289 | 4.379 |
| 7.00 | 1.501 | 0.053 | 0.368 | 3.398 |
| 8.35 | 1.452 | 0.034 | 0.393 | 3.260 |
| 9.70 | 1.230 | 0.029 | 0.433 | 1.779 |
| 11.05 | 1.006 | 0.045 | 0.454 | 0.002 |

A hop's forward barrier is its saddle less its start, and its backward one the saddle less its end. The last column is the furthest that any other atom ends from where it began, which is large when the hop rearranges its surroundings.

| Hop | Length (Å) | Start (eV) | Saddle (eV) | End (eV) | Forward (eV) | Back (eV) | Steps | Others move (Å) |
| --- | --- | --- | --- | --- | --- | --- | --- | --- |
| 1 | 3.12 | 0.225 | 0.742 | 0.000 | 0.517 | 0.742 | 173 | 0.36 |
| 2 | 3.21 | 0.225 | 1.302 | 0.000 | 1.077 | 1.302 | 64 | 0.50 |
| 3 | 4.12 | 0.225 | 2.917 | 0.383 | 2.692 | 2.534 | 61 | 0.21 |
| 4 | 4.30 | 0.228 | 1.794 | 0.383 | 1.566 | 1.411 | 69 | 0.23 |
| 5 | 4.77 | 0.000 | 2.559 | 0.383 | 2.559 | 2.176 | 134 | 0.56 |
| 6 | 4.91 | 0.226 | 2.432 | 0.226 | 2.206 | 2.207 | 104 | 0.18 |
| 7 | 4.91 | 0.002 | 3.073 | 0.001 | 3.071 | 3.072 | 89 | 0.54 |
| 8 | 4.91 | 0.383 | 1.607 | 0.384 | 1.225 | 1.223 | 75 | 0.24 |
| 9 | 5.09 | 0.003 | 3.813 | 0.382 | 3.810 | 3.430 | 83 | 0.55 |
| 10 | 5.21 | did not converge |  |  |  |  |  |  |
| 11 | 5.21 | 0.001 | 2.096 | 0.001 | 2.095 | 2.096 | 164 | 0.64 |
| 12 | 5.21 | 0.383 | 4.072 | 0.384 | 3.689 | 3.688 | 121 | 0.24 |
| 13 | 5.23 | 0.001 | 2.098 | 0.382 | 2.097 | 1.716 | 135 | 0.53 |
| 14 | 5.53 | 0.000 | 2.186 | 0.383 | 2.186 | 1.803 | 120 | 0.54 |
| 15 | 5.61 | 0.225 | 6.300 | 0.001 | 6.074 | 6.299 | 116 | 0.56 |
| 16 | 5.79 | 0.225 | 2.826 | 0.000 | 2.600 | 2.826 | 80 | 0.55 |
| 17 | 5.85 | 0.225 | 3.286 | 0.001 | 3.061 | 3.286 | 77 | 0.56 |
| 18 | 6.07 | 0.225 | 3.253 | 0.382 | 3.028 | 2.871 | 88 | 0.27 |
| 19 | 6.12 | 0.225 | 4.379 | 0.002 | 4.154 | 4.377 | 196 | 0.54 |

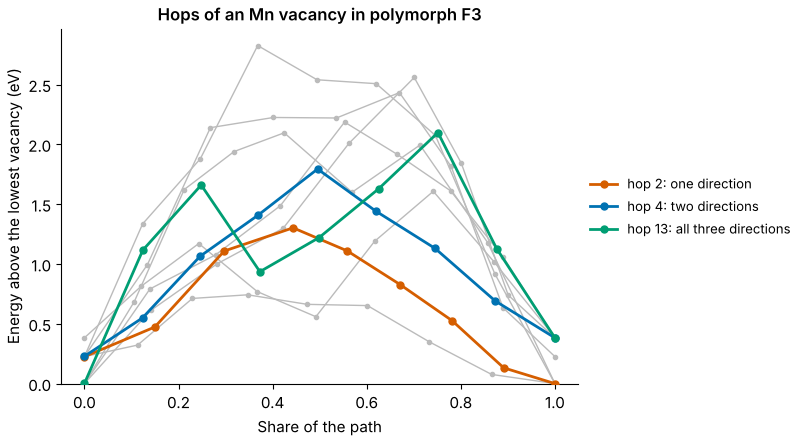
The energy along the ten lowest hops of an Mn vacancy in polymorph F3, with a point for each image of the band. The coloured ones are those that first open a way across the crystal.

The ends also give a vacancy's energy on each kind of site. Where the lowest and highest differ, the vacancy can relax in more than one way.

| Atoms | Lowest end (eV) | Highest end (eV) |
| --- | --- | --- |
| 16 | 0.000 | 0.003 |
| 15 | 0.225 | 0.228 |
| 17 | 0.382 | 0.384 |

An easy hop may only rattle a vacancy between two sites. So the hops and their copies under the symmetry were added in order of their saddles, until they joined a site to its own image in another cell. That saddle, measured from the lowest vacancy, is the barrier to crossing the crystal.

| Crosses | Barrier (eV) | Set by hop |
| --- | --- | --- |
| along [0 1 0] | 1.302 | 2 |
| within the (0 0 1) planes | 1.794 | 4 |
| in all three directions | 2.098 | 13 |

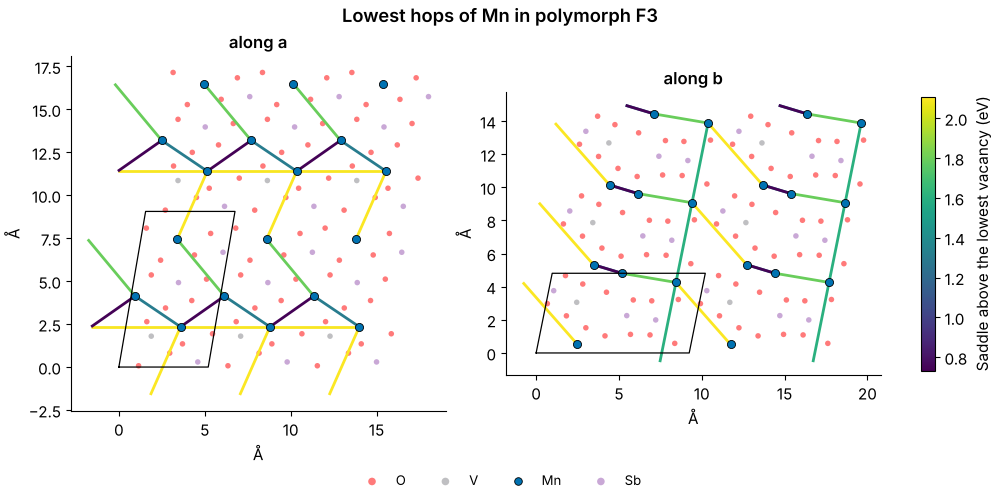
The Mn sites of polymorph F3 (outlined) and the hops between them whose saddles lie at most 2.10 eV above the lowest vacancy, drawn as straight lines and coloured by that height. They cross the crystal in all three directions. The black outline is the smallest cell (a, b, c = 4.91, 5.21, 9.39 Å; α, β, γ = 80°, 78°, 87°), whose axes needn't be the conventional cell's. Hops that overlap in projection may lie at different depths.

A vacancy's strain and charge reach its images, so the limiting hops were found again in 4×4×3 cells (960 sites, 19.2 Å wide). The largest of the changes in a hop's forward barrier, its backward barrier and its saddle's height above the band's lowest point is taken as the error, or 0.01 eV if it's less.

| Hop | The band's energies in the larger box (eV) | Forward and back there (eV) | In the first box (eV) |
| --- | --- | --- | --- |
| 2 | 0.000, 0.209, 0.867, 1.056, 0.872, 0.588, 0.289, -0.101, -0.227 | 1.056, 1.283 | 1.077, 1.302 |
| 4 | 0.000, 0.320, 0.841, 1.184, 1.548, 1.176, 0.871, 0.427, 0.163 | 1.548, 1.385 | 1.566, 1.411 |
| 13 | 0.000, 1.076, 1.641, 1.191, 1.270, 1.642, 2.144, 0.940, 0.386 | 2.144, 1.758 | 2.097, 1.716 |

An Mn vacancy crosses the crystal along [0 1 0] over 1.30 ± 0.02 eV, within the (0 0 1) planes over 1.79 ± 0.03 eV and in all three directions over 2.10 ± 0.05 eV. The error is the change in the limiting hop's own barrier in a larger box,
  though a way in more directions may need an earlier row's hop too, and share its error. It leaves out any change in that hop's height above the lowest vacancy, and the potential's own error. Of the 19 bands, 1 did not converge and is left out, so an easier way may exist.

With no vacancies put in, no diffusion of Mn through the framework was resolved in 40 ps at up to 1675 K.

No run with vacancies was made.

In the bands of O the potential warned, for 53% of the configurations, that its answers are less reliable.

Further known sources of error: forms, sites, paths or phases that the search missed.

## Field gradients and hyperfine fields at the nuclei of Mn3VSb3O13, polymorph F3

A nucleus with a spin above 1/2 isn't spherical, so its energy depends on its direction in the gradient of the electric field at its site. That gradient is a traceless tensor, zero at a cubic site, and comes mostly from the atom's own p and d electrons close to the nucleus. It is therefore a sensitive mark of how a site is bonded. Its principal values are ordered so that |Vxx| ≤ |Vyy| ≤ |Vzz|, and it is described by Vzz and the asymmetry η = |Vxx − Vyy|/|Vzz|. The sign of Vzz means little where η is near 1.

VASP finds the tensor from the all-electron density that the PAW method rebuilds inside each atom. The structures are held as they were relaxed in r²SCAN+rVV10, and the dispersion term, which hardly touches the density, is left out here. Each run is made in r²SCAN+U and again in LAK, a meta-GGA of another design, and the difference is the error bar. Each functional has its own zero of total energy, so the two energies can't be compared. The bar shows how far a value hangs on the functional, and leaves out the error of the structure, vibrations and spin–orbit coupling. Like atoms' values are averaged. A gradient under 0.005×10²¹ V/m² is within the numerical noise, and gets no η or coupling.

The coupling C_Q = eQVzz/h sets the levels of H = h C_Q [3Iz² − I(I + 1) + η(Ix² − Iy²)]/(4I(2I − 1)), whose transitions in no magnetic field are the lines of quadrupole resonance. Nuclear constants, which are inputs: ¹⁷O, spin 5/2, Q = -25.6 mb; ⁵¹V, spin 7/2, Q = -52 mb; ⁵⁵Mn, spin 5/2, Q = 330 mb; ¹²¹Sb, spin 5/2, Q = -543 mb.

In a magnet, the spin density at and around a nucleus gives it a field. The contact part has a share from the valence electrons and one from the core, which their exchange polarises. VASP estimates the core's share afterwards, and in PBE whatever the valence's functional. The field at an ion with a large moment also hangs strongly on how exchange is treated, so it is far less sure than the change between two meta-GGAs says. The core here is only what the PAW file freezes, so a semicore s shell that the file treats as valence counts in the valence share. The two shares have opposite signs at an ion with a large moment. The dipolar part, from the spin density round the nucleus, is a traceless tensor, of which the principal value of largest size is given. The orbital part is left out.

Ordering of polymorph F3: F3-1, P1, 20 atoms, standing for orderings with 100% of the polymorph's weight at 300 K.

Spins in F3-1 are parallel (ferromagnetic), the lowest order found in this cell; in MnSb2O6 are parallel (ferromagnetic), as relaxed, which need not be the lowest order; in Mn3V2O8 are parallel (ferromagnetic), as relaxed, which need not be the lowest order. The atoms of F3-1 stay where they were relaxed in another spin order, and ± leaves out relaxing them again. U − J is 2.2 eV on V (set by HSE06's moment) and 1.7 eV on Mn (set by HSE06's moment), in r²SCAN and LAK alike. The orbitals' filling isn't controlled, so a shell that can be filled in several ways need not be in the lowest, or in the same one in every run.

For reference, MnSb2O6 and Mn3V2O8 are relaxed in the same way and put through the same calculation. They made up the lowest mixture of competing phases at 0 K in the learned potential of the structure search. DFT may favour another mixture, so a sample that split could hold other phases, with other spectra.

### Mn3VSb3O13, polymorph F3, ordering F3-1

Within 0.02 Å its space group is P1, and its cell of 20 atoms has these vectors in Å, which fix x, y and z: a₁ = (4.9125, -0.0213, 0.0044); a₂ = (0.2544, 5.2337, 0.0051); a₃ = (1.9156, 1.5657, 9.0961). Each atom's number in VASP's tables for this cell (a supercell has its own), its site and its fractional coordinates are:

```
  1 O1    0.61950 0.21975 0.00925
  2 O2    0.46483 0.66484 0.14923
  3 O3    0.67204 0.76852 0.85802
  4 O4    0.65428 0.26651 0.68899
  5 O5    0.31350 0.22625 0.29254
  6 O6    0.76504 0.40620 0.37903
  7 O7    0.23125 0.18414 0.59068
  8 O8    0.22277 0.62970 0.72054
  9 O9    0.86003 0.98667 0.21457
 10 O10   0.12193 0.04398 0.89412
 11 O11   0.96972 0.53977 0.09044
 12 O12   0.66778 0.81732 0.56268
 13 O13   0.21336 0.69004 0.42639
 14 V1    0.63699 0.30045 0.19797
 15 Mn1   0.00434 0.04132 0.45208
 16 Mn2   0.10942 0.60372 0.25932
 17 Mn3   0.88354 0.40829 0.82282
 18 Sb1   0.78237 0.87252 0.03303
 19 Sb2   0.46893 0.50537 0.54238
 20 Sb3   0.41478 0.94604 0.73724
```

| Site | Atoms in the cell | Neighbours (within 1.2 times either atom's nearest, as they are or scaled by covalent radii, with no atom but hydrogen between; a cation among anions lists only those) |
| --- | --- | --- |
| O1 | 1 | 1 V at 1.92 Å; 1 Sb at 1.95 Å; 1 Mn at 2.08 Å |
| O2 | 1 | 1 Mn at 1.85 Å; 1 Sb at 1.96 Å; 1 V at 2.07 Å |
| O3 | 1 | 2 Sb at 1.97–2.00 Å; 1 Mn at 2.16 Å |
| O4 | 1 | 2 Sb at 2.02 Å; 1 Mn at 2.10 Å |
| O5 | 1 | 1 V at 1.68 Å; 2 Mn at 2.05–2.18 Å |
| O6 | 1 | 1 Sb at 2.02 Å; 2 Mn at 2.04–2.28 Å; 1 V at 2.10 Å |
| O7 | 1 | 2 Sb at 2.02 Å; 1 Mn at 2.13 Å |
| O8 | 1 | 2 Sb at 1.99–2.05 Å; 1 Mn at 2.04 Å |
| O9 | 1 | 1 V at 1.94 Å; 1 Sb at 2.02 Å |
| O10 | 1 | 2 Sb at 1.96–2.03 Å; 1 Mn at 2.27 Å |
| O11 | 1 | 1 Mn at 1.94 Å; 1 Sb at 1.98 Å; 1 V at 2.08 Å |
| O12 | 1 | 2 Sb at 2.00–2.05 Å; 1 Mn at 2.06 Å |
| O13 | 1 | 2 Mn at 1.88–2.10 Å; 1 Sb at 1.95 Å |
| V1 | 1 | 6 O at 1.68–2.10 Å |
| Mn1 | 1 | 5 O at 2.05–2.28 Å |
| Mn2 | 1 | 5 O at 1.85–2.18 Å |
| Mn3 | 1 | 5 O at 2.04–2.27 Å |
| Sb1 | 1 | 6 O at 1.95–2.03 Å |
| Sb2 | 1 | 6 O at 1.95–2.05 Å |
| Sb3 | 1 | 6 O at 1.96–2.05 Å |

The main run is in r²SCAN+U, on a 5×5×3 mesh of k-points. Its settings, its last cycles and its gradients are:

```
ENCUT = 600
LASPH = True
EDIFF = 4e-06
ISMEAR = 0
SIGMA = 0.03
ISPIN = 2
LDAU = True
LDAUL = -1 2 2 -1
LDAUU = 0.0 2.2 1.7 0.0
METAGGA = R2SCAN
LEFG = True
LHYPERFINE = True
NGYROMAG = 1 1 1 1

       N       E                     dE             d eps       ncg     rms          rms(c)
DAV:  21    -0.254599816563E+03   -0.19692E-04   -0.64278E-05 24120   0.108E-01    0.108E-02
DAV:  22    -0.254599827141E+03   -0.10578E-04   -0.24034E-05 20120   0.775E-02    0.835E-03
DAV:  23    -0.254599830753E+03   -0.36116E-05   -0.10595E-05 17544   0.512E-02
   1 F= -.25459983E+03 E0= -.25459983E+03  d E =-.215156E-28  mag=    15.0000

Electric field gradients (V/A^2)
---------------------------------------------------------------------
 ion       V_xx      V_yy      V_zz      V_xy      V_xz      V_yz
---------------------------------------------------------------------
   1     -54.919    64.532    -9.613   -26.751    -2.541     4.559
   2      29.029     8.202   -37.231     8.561   -77.091   -52.458
   3      11.600   -15.878     4.278   -40.566   106.460    23.981
   4     -18.266    31.762   -13.496    35.128    33.465   -71.954
   5      -3.168     4.220    -1.052     6.810    -7.917   -14.195
   6       0.585   -24.954    24.369   -14.578   -62.771    37.176
   7     -14.735    34.425   -19.690    33.371    31.666   -71.823
   8     -33.290    45.194   -11.903    51.656   -34.033    56.813
   9     -35.020    13.657    21.363   -15.753    37.703    39.995
  10       6.325   -21.777    15.452   -18.412  -109.876     1.387
  11     -26.066    31.183    -5.117   -15.842    47.183   -33.100
  12     -33.960    46.544   -12.584    49.830   -34.442    60.232
  13      17.101    -9.627    -7.474   -56.677    88.435     6.267
  14      16.238   -13.810    -2.428    17.231    -4.155    -7.969
  15     -18.529    -9.653    28.182   -20.853    30.320    19.687
  16      -5.889     4.727     1.162    -0.603    -5.809    -6.535
  17     -14.774    -1.686    16.461   -24.444    31.875    25.143
  18      53.242   -78.387    25.145    35.219   -22.339    31.536
  19      -4.907    -4.935     9.843    12.887   -32.220    24.620
  20      -5.319     0.611     4.708     7.920     1.153     7.720
```

For an error bar it is repeated in LAK+U, on a 5×5×3 mesh of k-points. Its settings, its last cycles and its gradients are:

```
ENCUT = 600
LASPH = True
EDIFF = 4e-06
ISMEAR = 0
SIGMA = 0.03
ISPIN = 2
LDAU = True
LDAUL = -1 2 2 -1
LDAUU = 0.0 2.2 1.7 0.0
METAGGA = LAK
LEFG = True
LHYPERFINE = True
NGYROMAG = 1 1 1 1

       N       E                     dE             d eps       ncg     rms          rms(c)
DAV:  23    -0.159330684399E+02   -0.18034E-04   -0.13346E-05 17792   0.701E-02    0.953E-03
DAV:  24    -0.159330581075E+02    0.10332E-04   -0.63680E-06 16504   0.568E-02    0.414E-03
DAV:  25    -0.159330583146E+02   -0.20714E-06   -0.42344E-06 15976   0.440E-02
   1 F= -.15933058E+02 E0= -.15933058E+02  d E =-.663728E-92  mag=    15.0001

Electric field gradients (V/A^2)
---------------------------------------------------------------------
 ion       V_xx      V_yy      V_zz      V_xy      V_xz      V_yz
---------------------------------------------------------------------
   1     -52.282    62.307   -10.025   -26.456    -1.316     4.474
   2      27.868     8.299   -36.167     7.951   -73.388   -50.373
   3      11.957   -16.036     4.079   -38.339   102.594    23.082
   4     -16.773    30.384   -13.611    34.136    32.024   -70.011
   5      -0.896     2.276    -1.381     7.425    -9.183   -14.022
   6       0.427   -24.099    23.672   -14.180   -61.067    36.384
   7     -13.083    33.175   -20.093    32.560    30.469   -70.069
   8     -32.247    43.372   -11.125    49.581   -32.439    54.648
   9     -33.458    12.635    20.824   -15.213    35.713    38.355
  10       6.213   -21.231    15.018   -17.080  -105.984     1.626
  11     -25.698    31.076    -5.378   -15.859    44.329   -32.129
  12     -32.625    44.788   -12.163    47.877   -32.774    58.266
  13      17.672   -10.258    -7.414   -54.046    85.211     4.914
  14      17.156   -14.713    -2.443    16.386    -5.405    -8.121
  15     -18.990    -9.917    28.907   -21.740    32.007    20.102
  16      -5.078     2.867     2.211     0.176    -5.530    -6.010
  17     -15.376    -0.773    16.148   -26.110    33.061    26.067
  18      50.720   -75.622    24.902    35.547   -21.693    30.471
  19      -5.149    -4.215     9.364    12.194   -31.640    23.903
  20      -5.731     1.275     4.455     6.955     0.739     7.778
```

VASP's hyperfine couplings need a net moment, so for those the cell is run in r²SCAN with its spins parallel, as a strong field would leave them.

```
       N       E                     dE             d eps       ncg     rms          rms(c)
DAV:  21    -0.254599816563E+03   -0.19692E-04   -0.64278E-05 24120   0.108E-01    0.108E-02
DAV:  22    -0.254599827141E+03   -0.10578E-04   -0.24034E-05 20120   0.775E-02    0.835E-03
DAV:  23    -0.254599830753E+03   -0.36116E-05   -0.10595E-05 17544   0.512E-02
   1 F= -.25459983E+03 E0= -.25459983E+03  d E =-.215156E-28  mag=    15.0000
```

In r²SCAN, every nucleus was given a gyromagnetic ratio of 1 MHz/T, so a coupling in MHz, times half of the cell's moment of 15.000 μB, is a field in tesla.

```
Fermi contact (isotropic) hyperfine coupling parameter (MHz)
 -------------------------------------------------------------
  ion      A_pw      A_1PS     A_1AE     A_1c      A_tot
 -------------------------------------------------------------
   1       0.042     0.042     0.545    -0.013     0.545
   2       0.069     0.069     0.392    -0.051     0.392
   3       0.068     0.069     0.852    -0.025     0.852
   4       0.084     0.084     0.799    -0.045     0.799
   5      -0.066    -0.065     0.754     0.119     0.753
   6       0.068     0.069     0.875    -0.023     0.875
   7       0.091     0.091     0.851    -0.049     0.850
   8       0.057     0.057     0.658    -0.023     0.658
   9       0.101     0.101     1.077    -0.047     1.076
  10       0.078     0.078     0.699    -0.045     0.699
  11      -0.024    -0.024     0.263     0.043     0.263
  12       0.065     0.065     0.724    -0.028     0.724
  13       0.052     0.052     0.962     0.001     0.962
  14       1.739     1.737     1.856    -2.668     1.857
  15       7.794     7.794     8.442   -12.940     8.441
  16       6.744     6.742     8.937   -11.252     8.939
  17       7.820     7.821     8.617   -12.977     8.617
  18      -0.009    -0.009     8.783     0.039     8.784
  19      -0.009    -0.009     8.268     0.039     8.268
  20      -0.006    -0.006     5.698     0.027     5.699

Dipolar hyperfine coupling parameters (MHz)
 ---------------------------------------------------------------------
  ion      A_xx      A_yy      A_zz      A_xy      A_xz      A_yz
 ---------------------------------------------------------------------
   1      -0.029    -0.033     0.062    -0.001    -0.052    -0.067
   2      -0.101     0.007     0.093     0.089     0.150     0.037
   3      -0.046     0.078    -0.031    -0.038    -0.026     0.025
   4       0.019    -0.041     0.022     0.019     0.023     0.084
   5       0.079     0.064    -0.143    -0.138    -0.087     0.010
   6       0.030     0.039    -0.069    -0.136     0.044    -0.030
   7       0.012    -0.028     0.016     0.027     0.025     0.074
   8       0.045    -0.047     0.002     0.010    -0.028    -0.053
   9       0.016     0.002    -0.018    -0.076     0.088    -0.025
  10      -0.016     0.038    -0.022    -0.061     0.035    -0.046
  11      -0.109     0.059     0.050    -0.018    -0.060    -0.008
  12       0.036    -0.044     0.007     0.010    -0.026    -0.046
  13       0.054     0.091    -0.145    -0.005    -0.077    -0.114
  14      -0.692     0.601     0.092    -0.252     0.816     0.084
  15       0.010     0.076    -0.086     0.017     0.006    -0.007
  16      -0.391     1.152    -0.760    -0.675    -0.067    -0.346
  17       0.028     0.005    -0.033     0.018    -0.053    -0.044
  18      -0.046     0.052    -0.006     0.005     0.023     0.017
  19       0.012    -0.053     0.041    -0.003     0.050    -0.012
  20      -0.016     0.026    -0.010     0.025     0.023    -0.001
```

VASP's hyperfine couplings need a net moment, so for those the cell is run in LAK with its spins parallel, as a strong field would leave them.

```
       N       E                     dE             d eps       ncg     rms          rms(c)
DAV:  23    -0.159330684399E+02   -0.18034E-04   -0.13346E-05 17792   0.701E-02    0.953E-03
DAV:  24    -0.159330581075E+02    0.10332E-04   -0.63680E-06 16504   0.568E-02    0.414E-03
DAV:  25    -0.159330583146E+02   -0.20714E-06   -0.42344E-06 15976   0.440E-02
   1 F= -.15933058E+02 E0= -.15933058E+02  d E =-.663728E-92  mag=    15.0001
```

In LAK, every nucleus was given a gyromagnetic ratio of 1 MHz/T, so a coupling in MHz, times half of the cell's moment of 15.000 μB, is a field in tesla.

```
Fermi contact (isotropic) hyperfine coupling parameter (MHz)
 -------------------------------------------------------------
  ion      A_pw      A_1PS     A_1AE     A_1c      A_tot
 -------------------------------------------------------------
   1       0.049     0.050     0.606    -0.018     0.605
   2       0.074     0.074     0.446    -0.053     0.446
   3       0.075     0.076     0.880    -0.031     0.880
   4       0.095     0.095     0.868    -0.053     0.868
   5      -0.066    -0.065     0.764     0.119     0.763
   6       0.084     0.085     0.937    -0.037     0.936
   7       0.100     0.100     0.911    -0.056     0.911
   8       0.067     0.067     0.718    -0.031     0.718
   9       0.116     0.116     1.165    -0.059     1.164
  10       0.086     0.086     0.733    -0.051     0.733
  11      -0.021    -0.020     0.279     0.040     0.278
  12       0.074     0.074     0.777    -0.035     0.777
  13       0.064     0.065     1.026    -0.009     1.025
  14       1.756     1.755     2.198    -2.682     2.199
  15       7.849     7.846     9.550   -12.965     9.553
  16       6.816     6.810    10.139   -11.313    10.146
  17       7.870     7.867     9.710   -12.995     9.713
  18      -0.008    -0.010     8.697     0.040     8.699
  19      -0.007    -0.009     8.108     0.041     8.110
  20      -0.005    -0.006     5.480     0.027     5.481

Dipolar hyperfine coupling parameters (MHz)
 ---------------------------------------------------------------------
  ion      A_xx      A_yy      A_zz      A_xy      A_xz      A_yz
 ---------------------------------------------------------------------
   1      -0.034    -0.037     0.071     0.004    -0.063    -0.075
   2      -0.088     0.004     0.085     0.081     0.137     0.035
   3      -0.050     0.089    -0.039    -0.046    -0.028     0.029
   4       0.022    -0.042     0.020     0.026     0.032     0.092
   5       0.071     0.072    -0.143    -0.145    -0.084     0.004
   6       0.028     0.046    -0.074    -0.131     0.046    -0.044
   7       0.017    -0.029     0.012     0.033     0.035     0.082
   8       0.049    -0.051     0.001     0.021    -0.034    -0.059
   9       0.016     0.002    -0.019    -0.084     0.094    -0.026
  10      -0.020     0.047    -0.027    -0.069     0.042    -0.053
  11      -0.106     0.046     0.060    -0.012    -0.050     0.002
  12       0.042    -0.047     0.005     0.020    -0.034    -0.053
  13       0.042     0.100    -0.142    -0.010    -0.070    -0.097
  14      -0.705     0.614     0.091    -0.236     0.825     0.084
  15       0.019     0.085    -0.104     0.022    -0.008    -0.018
  16      -0.379     1.137    -0.758    -0.670    -0.073    -0.349
  17       0.031     0.012    -0.044     0.029    -0.070    -0.055
  18      -0.047     0.052    -0.004    -0.005     0.031     0.019
  19       0.014    -0.054     0.040     0.000     0.055    -0.015
  20      -0.014     0.026    -0.012     0.031     0.024    -0.005
```

At Sb1, atom 18 of the table, the tensor's principal values are 30.08, 67.79 and -97.87 V/Å². As 1 V/Å² is 10²⁰ V/m², Vzz = -9.787×10²¹ V/m², and η = |3.008 − (6.779)|/9.787 = 0.39. Its coupling is C_Q = eQVzz/h = 0.02418 × (-543) × (-9.787) = 128.503 MHz.

| Site | Atoms | Vzz (10²¹ V/m²) | η |
| --- | --- | --- | --- |
| O1 | 1 | +7.056 ± 0.216 | 0.72 ± 0.02 |
| O2 | 1 | -10.273 ± 0.424 | 0.87 ± 0.01 |
| O3 | 1 | -11.878 ± 0.491 | 0.95 ± 0.02 |
| O4 | 1 | -9.585 ± 0.290 | 0.78 ± <0.01 |
| O5 | 1 | +2.052 ± 0.033 | 0.30 ± 0.06 |
| O6 | 1 | +8.910 ± 0.237 | 0.31 ± <0.01 |
| O7 | 1 | -9.485 ± 0.237 | 0.80 ± 0.01 |
| O8 | 1 | -9.832 ± 0.402 | 0.77 ± <0.01 |
| O9 | 1 | -6.778 ± 0.314 | 0.81 ± 0.01 |
| O10 | 1 | +12.218 ± 0.427 | 0.65 ± 0.01 |
| O11 | 1 | +6.796 ± 0.220 | 0.91 ± 0.03 |
| O12 | 1 | -9.958 ± 0.392 | 0.80 ± 0.01 |
| O13 | 1 | +10.787 ± 0.329 | 0.94 ± 0.03 |
| V1 | 1 | +2.589 ± 0.053 | 0.79 ± 0.04 |
| Mn1 | 1 | -5.165 ± 0.211 | 0.73 ± <0.01 |
| Mn2 | 1 | +1.036 ± 0.067 | 0.98 ± 0.16 |
| Mn3 | 1 | -5.621 ± 0.261 | 0.39 ± 0.04 |
| Sb1 | 1 | -9.787 ± 0.266 | 0.39 ± 0.01 |
| Sb2 | 1 | -4.666 ± 0.126 | 0.68 ± 0.01 |
| Sb3 | 1 | +1.267 ± 0.038 | 0.84 ± 0.06 |

| Site | Nucleus | C_Q (MHz) | Lines with no applied or hyperfine field (MHz) |
| --- | --- | --- | --- |
| O1 | ¹⁷O | -4.37 ± 0.13 | 0.95, 1.21 |
| O2 | ¹⁷O | +6.36 ± 0.26 | 1.54, 1.72 |
| O3 | ¹⁷O | +7.35 ± 0.30 | 1.88, 1.96 |
| O4 | ¹⁷O | +5.93 ± 0.18 | 1.35, 1.63 |
| O5 | ¹⁷O | -1.27 ± 0.02 | 0.21, 0.37 |
| O6 | ¹⁷O | -5.52 ± 0.15 | 0.91, 1.62 |
| O7 | ¹⁷O | +5.87 ± 0.15 | 1.35, 1.61 |
| O8 | ¹⁷O | +6.09 ± 0.25 | 1.38, 1.67 |
| O9 | ¹⁷O | +4.20 ± 0.19 | 0.98, 1.14 |
| O10 | ¹⁷O | -7.56 ± 0.26 | 1.57, 2.12 |
| O11 | ¹⁷O | -4.21 ± 0.14 | 1.05, 1.13 |
| O12 | ¹⁷O | +6.16 ± 0.24 | 1.43, 1.68 |
| O13 | ¹⁷O | -6.68 ± 0.20 | 1.70, 1.78 |
| V1 | ⁵¹V | -3.25 ± 0.07 | 0.52, 0.42, 0.65 |
| Mn1 | ⁵⁵Mn | -41.2 ± 1.7 | 9.1, 11.4 |
| Mn2 | ⁵⁵Mn | +8.27 ± 0.53 | 2.15, 2.20 |
| Mn3 | ⁵⁵Mn | -44.9 ± 2.1 | 7.8, 13.1 |
| Sb1 | ¹²¹Sb | +128.5 ± 3.5 | 22.2, 37.5 |
| Sb2 | ¹²¹Sb | +61.3 ± 1.7 | 13.0, 17.1 |
| Sb3 | ¹²¹Sb | -16.64 ± 0.50 | 3.96, 4.52 |

A contact field is the valence coupling A_tot and the core's A_1c together. The table's values are r²SCAN's, but for its last column. At Mn3 the field is (8.617 + (-12.977)) × 7.500 = -32.70 T. A negative field opposes the cell's net magnetic moment. Moments are those inside a sphere round each atom.

| Site | Moment (μB) | Valence part (T) | Core part (T) | Contact field (T) | Largest dipolar part (T) | Contact field in LAK (T) |
| --- | --- | --- | --- | --- | --- | --- |
| O1 | +0.015 | +4.09 | -0.10 | +3.99 ± 0.41 | +0.84 | +4.40 |
| O2 | +0.028 | +2.94 | -0.38 | +2.56 ± 0.39 | +1.53 | +2.95 |
| O3 | +0.026 | +6.39 | -0.19 | +6.20 ± 0.17 | +0.72 | +6.37 |
| O4 | +0.034 | +5.99 | -0.34 | +5.66 ± 0.46 | -0.74 | +6.11 |
| O5 | -0.042 | +5.65 | +0.89 | +6.54 ± 0.08 | +1.68 | +6.62 |
| O6 | +0.024 | +6.56 | -0.17 | +6.39 ± 0.35 | +1.36 | +6.74 |
| O7 | +0.037 | +6.38 | -0.37 | +6.01 ± 0.41 | +0.66 | +6.41 |
| O8 | +0.022 | +4.94 | -0.17 | +4.76 ± 0.39 | -0.61 | +5.15 |
| O9 | +0.041 | +8.07 | -0.35 | +7.72 ± 0.57 | +0.99 | +8.29 |
| O10 | +0.032 | +5.24 | -0.34 | +4.91 ± 0.21 | +0.78 | +5.12 |
| O11 | -0.017 | +1.97 | +0.32 | +2.30 ± 0.09 | -0.98 | +2.39 |
| O12 | +0.025 | +5.43 | -0.21 | +5.22 ± 0.35 | -0.53 | +5.57 |
| O13 | +0.015 | +7.22 | +0.01 | +7.22 ± 0.40 | -1.59 | +7.62 |
| V1 | +0.840 | +13.93 | -20.01 | -6.08 ± 2.46 | -9.31 | -3.62 |
| Mn1 | +3.872 | +63.31 | -97.05 | -33.74 ± 8.15 | -0.65 | -25.59 |
| Mn2 | +3.287 | +67.04 | -84.39 | -17.35 ± 8.59 | +10.85 | -8.75 |
| Mn3 | +3.890 | +64.63 | -97.33 | -32.70 ± 8.08 | +0.59 | -24.62 |
| Sb1 | +0.014 | +65.88 | +0.29 | +66.17 ± 0.63 | +0.43 | +65.54 |
| Sb2 | +0.014 | +62.01 | +0.29 | +62.30 ± 1.17 | +0.60 | +61.13 |
| Sb3 | +0.010 | +42.74 | +0.20 | +42.95 ± 1.63 | -0.32 | +41.31 |

### MnSb2O6, a competing phase

Within 0.02 Å its space group is P321, and its cell of 27 atoms has these vectors in Å, which fix x, y and z: a₁ = (0.0000, 0.0000, 4.7057); a₂ = (8.8274, 0.0000, 0.0000); a₃ = (-4.4137, 7.6447, 0.0000). Each atom's number in VASP's tables for this cell (a supercell has its own), its site and its fractional coordinates are:

```
  1 O1    0.22100 0.55500 0.77895
  2 O1    0.22100 0.22105 0.77605
  3 O1    0.22100 0.22395 0.44500
  4 O1    0.77900 0.77895 0.55500
  5 O1    0.77900 0.77605 0.22105
  6 O1    0.77900 0.44500 0.22395
  7 O2    0.76900 0.11688 0.58800
  8 O2    0.76900 0.41200 0.52888
  9 O2    0.76900 0.47112 0.88312
 10 O2    0.23100 0.58800 0.11688
 11 O2    0.23100 0.88312 0.47112
 12 O2    0.23100 0.52888 0.41200
 13 O3    0.26334 0.21374 0.10279
 14 O3    0.26334 0.89721 0.11094
 15 O3    0.26334 0.88906 0.78626
 16 O3    0.73666 0.10279 0.21374
 17 O3    0.73666 0.78626 0.88906
 18 O3    0.73666 0.11094 0.89721
 19 Mn1   0.50000 0.36799 0.00000
 20 Mn1   0.50000 0.63201 0.63201
 21 Mn1   0.50000 0.00000 0.36799
 22 Sb1   0.50000 0.00000 0.00000
 23 Sb2   0.99387 0.33333 0.66667
 24 Sb2   0.00613 0.66667 0.33333
 25 Sb3   0.00000 0.69540 0.00000
 26 Sb3   0.00000 0.00000 0.69540
 27 Sb3   0.00000 0.30460 0.30460
```

| Site | Atoms in the cell | Neighbours (within 1.2 times either atom's nearest, as they are or scaled by covalent radii, with no atom but hydrogen between; a cation among anions lists only those) |
| --- | --- | --- |
| O1 | 6 | 2 Sb at 2.00 Å; 1 Mn at 2.18 Å |
| O2 | 6 | 2 Sb at 1.98–2.03 Å; 1 Mn at 2.11 Å |
| O3 | 6 | 2 Sb at 1.98 Å; 1 Mn at 2.27 Å |
| Mn1 | 3 | 6 O at 2.11–2.27 Å |
| Sb1 | 1 | 6 O at 1.98 Å |
| Sb2 | 2 | 6 O at 1.98–2.00 Å |
| Sb3 | 3 | 6 O at 1.98–2.03 Å |

The main run is in r²SCAN+U, on a 5×3×3 mesh of k-points. Its settings, its last cycles and its gradients are:

```
ENCUT = 600
LASPH = True
EDIFF = 5.4e-06
ISMEAR = 0
SIGMA = 0.03
ISPIN = 2
LDAU = True
LDAUL = -1 2 -1
LDAUU = 0.0 1.7 0.0
METAGGA = R2SCAN
LEFG = True
LHYPERFINE = True
NGYROMAG = 1 1 1

       N       E                     dE             d eps       ncg     rms          rms(c)
DAV:  26    -0.355961640608E+03   -0.10731E-04   -0.24041E-05  6424   0.675E-02    0.444E-02
DAV:  27    -0.355961633598E+03    0.70101E-05   -0.82720E-06  5848   0.716E-02    0.360E-02
DAV:  28    -0.355961629693E+03    0.39055E-05   -0.38019E-05  8440   0.480E-02
   1 F= -.35596163E+03 E0= -.35596163E+03  d E =-.790904E-41  mag=    15.0000

Electric field gradients (V/A^2)
---------------------------------------------------------------------
 ion       V_xx      V_yy      V_zz      V_xy      V_xz      V_yz
---------------------------------------------------------------------
   1      -7.249    43.545   -36.296    69.285    45.806   -42.053
   2      90.895   -54.590   -36.305   -12.648    13.516    60.695
   3     -29.155    65.447   -36.292   -56.689   -59.322   -18.643
   4     -29.155    65.445   -36.291    56.645    59.322   -18.643
   5      -7.252    43.558   -36.305   -69.314   -45.806   -42.052
   6      90.901   -54.604   -36.297    12.620   -13.516    60.695
   7      80.552   -49.824   -30.728    -5.075     5.464    63.946
   8     -21.626    52.351   -30.725   -53.920   -58.111   -27.241
   9     -12.831    43.560   -30.729    58.991    52.648   -36.705
  10     -12.831    43.559   -30.729   -58.990   -52.648   -36.705
  11     -21.624    52.351   -30.727    53.917    58.111   -27.242
  12      80.555   -49.830   -30.725     5.074    -5.464    63.946
  13       0.429     3.035    -3.464    10.089   -31.469  -109.905
  14      11.119    -7.670    -3.449    -3.918   110.914    27.700
  15      -6.346     9.805    -3.459    -6.178   -79.445    82.205
  16      -6.344     9.811    -3.466     6.176    79.445    82.205
  17      11.117    -7.664    -3.453     3.910  -110.914    27.700
  18       0.426     3.027    -3.453   -10.096    31.469  -109.905
  19       0.936     8.682    -9.618     0.009    -0.000    -0.310
  20       6.737     2.881    -9.618    -3.341    -0.268     0.155
  21       6.737     2.881    -9.618     3.358     0.268     0.155
  22       4.830     4.830    -9.660    -0.001     0.000    -0.000
  23     -29.770   -29.771    59.541     0.000    -0.000     0.000
  24     -29.771   -29.770    59.541    -0.000    -0.000     0.000
  25      12.739   -27.575    14.835    -0.000    -0.000     0.883
  26     -17.496     2.661    14.835   -17.457    -0.765    -0.442
  27     -17.496     2.661    14.835    17.456     0.765    -0.442
```

For an error bar it is repeated in LAK+U, on a 5×3×3 mesh of k-points. Its settings, its last cycles and its gradients are:

```
ENCUT = 600
LASPH = True
EDIFF = 5.4e-06
ISMEAR = 0
SIGMA = 0.03
ISPIN = 2
LDAU = True
LDAUL = -1 2 -1
LDAUU = 0.0 1.7 0.0
METAGGA = LAK
LEFG = True
LHYPERFINE = True
NGYROMAG = 1 1 1

       N       E                     dE             d eps       ncg     rms          rms(c)
DAV:  29     0.390090257949E+02   -0.29655E-05   -0.45065E-04 12744   0.359E-01    0.146E-01
DAV:  30     0.390090117339E+02   -0.14061E-04   -0.10648E-04 11440   0.160E-01    0.101E-01
DAV:  31     0.390090082340E+02   -0.35000E-05   -0.12472E-05  6368   0.698E-02
   1 F= 0.39009008E+02 E0= 0.39009008E+02  d E =-.114741E-11  mag=    15.0000

Electric field gradients (V/A^2)
---------------------------------------------------------------------
 ion       V_xx      V_yy      V_zz      V_xy      V_xz      V_yz
---------------------------------------------------------------------
   1      -7.414    41.681   -34.267    67.055    44.193   -40.753
   2      87.512   -53.238   -34.274   -12.266    13.196    58.648
   3     -28.663    62.927   -34.263   -54.824   -57.389   -17.896
   4     -28.663    62.925   -34.262    54.793    57.389   -17.896
   5      -7.417    41.692   -34.274   -67.073   -44.193   -40.752
   6      87.517   -53.249   -34.268    12.248   -13.197    58.648
   7      77.388   -48.749   -28.639    -4.883     5.149    61.756
   8     -21.451    50.088   -28.637   -52.176   -56.057   -26.418
   9     -12.982    41.623   -28.641    57.067    50.908   -35.337
  10     -12.982    41.622   -28.640   -57.059   -50.908   -35.337
  11     -21.449    50.088   -28.639    52.181    56.056   -26.419
  12      77.391   -48.754   -28.637     4.890    -5.150    61.756
  13       0.078     3.109    -3.187    10.009   -30.659  -105.862
  14      11.012    -7.838    -3.174    -3.691   107.007    26.380
  15      -6.309     9.491    -3.182    -6.316   -76.349    79.482
  16      -6.308     9.497    -3.189     6.319    76.349    79.482
  17      11.010    -7.833    -3.177     3.689  -107.008    26.380
  18       0.075     3.102    -3.177   -10.009    30.658  -105.862
  19       1.335     8.206    -9.541     0.009     0.000     0.269
  20       6.479     3.062    -9.541    -2.961     0.233    -0.135
  21       6.478     3.062    -9.541     2.979    -0.233    -0.135
  22       4.876     4.878    -9.754    -0.000    -0.000     0.000
  23     -28.255   -28.255    56.511     0.000    -0.000    -0.000
  24     -28.256   -28.255    56.511     0.000     0.000     0.000
  25      12.017   -25.908    13.891     0.000     0.000     1.833
  26     -16.427     2.536    13.891   -16.422    -1.587    -0.916
  27     -16.427     2.536    13.891    16.422     1.588    -0.917
```

In r²SCAN, every nucleus was given a gyromagnetic ratio of 1 MHz/T, so a coupling in MHz, times half of the cell's moment of 15.000 μB, is a field in tesla.

```
Fermi contact (isotropic) hyperfine coupling parameter (MHz)
 -------------------------------------------------------------
  ion      A_pw      A_1PS     A_1AE     A_1c      A_tot
 -------------------------------------------------------------
   1       0.062     0.062     0.726    -0.025     0.726
   2       0.062     0.062     0.726    -0.025     0.726
   3       0.062     0.062     0.726    -0.025     0.726
   4       0.062     0.062     0.726    -0.025     0.726
   5       0.062     0.062     0.726    -0.025     0.726
   6       0.062     0.062     0.726    -0.025     0.726
   7       0.067     0.067     0.721    -0.030     0.721
   8       0.067     0.067     0.721    -0.030     0.721
   9       0.067     0.067     0.721    -0.030     0.721
  10       0.067     0.067     0.721    -0.030     0.721
  11       0.067     0.067     0.721    -0.030     0.721
  12       0.067     0.067     0.721    -0.030     0.721
  13       0.054     0.054     0.648    -0.021     0.648
  14       0.054     0.054     0.648    -0.021     0.648
  15       0.054     0.054     0.648    -0.021     0.648
  16       0.054     0.054     0.648    -0.021     0.648
  17       0.054     0.054     0.648    -0.021     0.648
  18       0.054     0.054     0.648    -0.021     0.648
  19       7.889     7.889     8.094   -13.094     8.094
  20       7.889     7.889     8.094   -13.094     8.094
  21       7.889     7.889     8.094   -13.094     8.094
  22      -0.002    -0.002     1.103     0.005     1.103
  23      -0.004    -0.004     3.859     0.018     3.859
  24      -0.004    -0.004     3.859     0.018     3.859
  25      -0.005    -0.005     5.277     0.025     5.277
  26      -0.005    -0.005     5.277     0.025     5.277
  27      -0.005    -0.005     5.277     0.025     5.277

Dipolar hyperfine coupling parameters (MHz)
 ---------------------------------------------------------------------
  ion      A_xx      A_yy      A_zz      A_xy      A_xz      A_yz
 ---------------------------------------------------------------------
   1       0.011    -0.028     0.017    -0.069     0.042    -0.038
   2      -0.078     0.061     0.017     0.017     0.012     0.055
   3       0.042    -0.058     0.017     0.051    -0.053    -0.017
   4       0.042    -0.058     0.017    -0.051     0.053    -0.017
   5       0.011    -0.028     0.017     0.069    -0.042    -0.038
   6      -0.078     0.061     0.017    -0.017    -0.012     0.055
   7      -0.083     0.064     0.019     0.011    -0.001     0.048
   8       0.037    -0.056     0.019     0.058    -0.041    -0.025
   9       0.017    -0.036     0.019    -0.069     0.042    -0.023
  10       0.017    -0.036     0.019     0.069    -0.042    -0.023
  11       0.037    -0.056     0.019    -0.058     0.041    -0.025
  12      -0.083     0.064     0.019    -0.011     0.001     0.048
  13       0.050    -0.032    -0.018    -0.038     0.059    -0.015
  14      -0.045     0.063    -0.018    -0.017    -0.016     0.058
  15       0.022    -0.004    -0.018     0.055    -0.042    -0.043
  16       0.022    -0.004    -0.018    -0.055     0.042    -0.043
  17      -0.045     0.063    -0.018     0.017     0.016     0.058
  18       0.050    -0.032    -0.018     0.038    -0.059    -0.015
  19      -0.020    -0.017     0.037     0.000    -0.000     0.001
  20      -0.018    -0.019     0.037    -0.001     0.001    -0.001
  21      -0.018    -0.019     0.037     0.001    -0.001    -0.001
  22       0.010     0.010    -0.021    -0.000    -0.000    -0.000
  23       0.005     0.005    -0.011    -0.000    -0.000    -0.000
  24       0.005     0.005    -0.011    -0.000     0.000     0.000
  25       0.017     0.014    -0.030    -0.000     0.000    -0.012
  26       0.014     0.016    -0.030    -0.001     0.010     0.006
  27       0.014     0.016    -0.030     0.001    -0.010     0.006
```

In LAK, every nucleus was given a gyromagnetic ratio of 1 MHz/T, so a coupling in MHz, times half of the cell's moment of 15.000 μB, is a field in tesla.

```
Fermi contact (isotropic) hyperfine coupling parameter (MHz)
 -------------------------------------------------------------
  ion      A_pw      A_1PS     A_1AE     A_1c      A_tot
 -------------------------------------------------------------
   1       0.069     0.069     0.774    -0.030     0.773
   2       0.069     0.069     0.774    -0.030     0.773
   3       0.069     0.069     0.774    -0.030     0.773
   4       0.069     0.069     0.774    -0.030     0.773
   5       0.069     0.069     0.774    -0.030     0.773
   6       0.069     0.069     0.774    -0.030     0.773
   7       0.076     0.077     0.788    -0.038     0.788
   8       0.076     0.077     0.788    -0.038     0.788
   9       0.076     0.077     0.788    -0.038     0.788
  10       0.076     0.077     0.788    -0.038     0.788
  11       0.076     0.077     0.788    -0.038     0.788
  12       0.076     0.077     0.788    -0.038     0.788
  13       0.060     0.060     0.676    -0.026     0.675
  14       0.060     0.060     0.676    -0.026     0.675
  15       0.060     0.060     0.676    -0.026     0.675
  16       0.060     0.060     0.676    -0.026     0.675
  17       0.060     0.060     0.676    -0.026     0.675
  18       0.060     0.060     0.676    -0.026     0.675
  19       7.938     7.934     9.329   -13.108     9.332
  20       7.938     7.934     9.329   -13.108     9.332
  21       7.938     7.934     9.329   -13.108     9.332
  22      -0.002    -0.002     1.034     0.005     1.034
  23      -0.003    -0.004     3.770     0.019     3.771
  24      -0.003    -0.004     3.770     0.019     3.771
  25      -0.004    -0.005     5.147     0.026     5.148
  26      -0.004    -0.005     5.147     0.026     5.148
  27      -0.004    -0.005     5.147     0.026     5.148

Dipolar hyperfine coupling parameters (MHz)
 ---------------------------------------------------------------------
  ion      A_xx      A_yy      A_zz      A_xy      A_xz      A_yz
 ---------------------------------------------------------------------
   1       0.010    -0.028     0.017    -0.076     0.050    -0.045
   2      -0.084     0.066     0.017     0.021     0.014     0.066
   3       0.047    -0.065     0.017     0.054    -0.064    -0.021
   4       0.047    -0.065     0.017    -0.054     0.064    -0.021
   5       0.010    -0.028     0.017     0.076    -0.050    -0.045
   6      -0.084     0.066     0.017    -0.021    -0.014     0.066
   7      -0.090     0.071     0.019     0.011    -0.001     0.060
   8       0.040    -0.059     0.019     0.064    -0.051    -0.031
   9       0.021    -0.040     0.019    -0.075     0.053    -0.029
  10       0.021    -0.040     0.019     0.075    -0.053    -0.029
  11       0.040    -0.059     0.019    -0.064     0.051    -0.031
  12      -0.090     0.071     0.019    -0.011     0.001     0.060
  13       0.061    -0.039    -0.022    -0.042     0.067    -0.016
  14      -0.051     0.073    -0.022    -0.022    -0.019     0.066
  15       0.023    -0.001    -0.022     0.065    -0.047    -0.049
  16       0.023    -0.001    -0.022    -0.065     0.047    -0.049
  17      -0.051     0.073    -0.022     0.022     0.019     0.066
  18       0.061    -0.039    -0.022     0.042    -0.067    -0.016
  19      -0.011    -0.024     0.035     0.000    -0.000     0.009
  20      -0.021    -0.014     0.035     0.006     0.008    -0.005
  21      -0.021    -0.014     0.035    -0.006    -0.008    -0.005
  22       0.010     0.010    -0.020    -0.000     0.000    -0.000
  23       0.005     0.005    -0.010    -0.000    -0.000     0.000
  24       0.005     0.005    -0.010    -0.000    -0.000    -0.000
  25       0.016     0.013    -0.029     0.000     0.000    -0.014
  26       0.014     0.015    -0.029    -0.001     0.012     0.007
  27       0.014     0.015    -0.029     0.001    -0.012     0.007
```

At Sb2, atom 23 of the table, the tensor's principal values are -29.77, -29.77 and 59.54 V/Å². As 1 V/Å² is 10²⁰ V/m², Vzz = 5.954×10²¹ V/m², and η = |-2.977 − (-2.977)|/5.954 = 0.00. Its coupling is C_Q = eQVzz/h = 0.02418 × (-543) × (5.954) = -78.175 MHz.

| Site | Atoms | Vzz (10²¹ V/m²) | η |
| --- | --- | --- | --- |
| O1 | 6 | -10.852 ± 0.369 | 0.71 ± <0.01 |
| O2 | 6 | -10.523 ± 0.368 | 0.54 ± 0.01 |
| O3 | 6 | +11.710 ± 0.396 | 0.92 ± 0.01 |
| Mn1 | 3 | -0.962 ± 0.008 | 0.80 ± 0.09 |
| Sb1 | 1 | -0.966 ± 0.009 | 0.00 ± <0.01 |
| Sb2 | 2 | +5.954 ± 0.303 | 0.00 ± <0.01 |
| Sb3 | 3 | -2.759 ± 0.160 | 0.08 ± <0.01 |

| Site | Nucleus | C_Q (MHz) | Lines with no applied or hyperfine field (MHz) |
| --- | --- | --- | --- |
| O1 | ¹⁷O | +6.72 ± 0.23 | 1.45, 1.87 |
| O2 | ¹⁷O | +6.51 ± 0.23 | 1.24, 1.86 |
| O3 | ¹⁷O | -7.25 ± 0.24 | 1.82, 1.94 |
| Mn1 | ⁵⁵Mn | -7.68 ± 0.06 | 1.78, 2.10 |
| Sb1 | ¹²¹Sb | +12.68 ± 0.12 | 1.90, 3.80 |
| Sb2 | ¹²¹Sb | -78.2 ± 4.0 | 11.7, 23.5 |
| Sb3 | ¹²¹Sb | +36.2 ± 2.1 | 5.5, 10.9 |

A contact field is the valence coupling A_tot and the core's A_1c together. The table's values are r²SCAN's, but for its last column. At Mn1 the field is (8.094 + (-13.094)) × 7.500 = -37.50 T. A negative field opposes the cell's net magnetic moment. Moments are those inside a sphere round each atom.

| Site | Moment (μB) | Valence part (T) | Core part (T) | Contact field (T) | Largest dipolar part (T) | Contact field in LAK (T) |
| --- | --- | --- | --- | --- | --- | --- |
| O1 | +0.026 | +5.45 | -0.19 | +5.26 ± 0.32 | +0.76 | +5.57 |
| O2 | +0.029 | +5.41 | -0.23 | +5.18 ± 0.44 | +0.71 | +5.63 |
| O3 | +0.022 | +4.86 | -0.16 | +4.70 ± 0.17 | +0.73 | +4.87 |
| Mn1 | +4.223 | +60.71 | -98.21 | -37.50 ± 9.18 | +0.28 | -28.32 |
| Sb1 | +0.003 | +8.27 | +0.04 | +8.31 ± 0.52 | -0.16 | +7.79 |
| Sb2 | +0.008 | +28.94 | +0.14 | +29.08 ± 0.65 | -0.08 | +28.43 |
| Sb3 | +0.010 | +39.58 | +0.19 | +39.77 ± 0.96 | -0.25 | +38.81 |

### Mn3V2O8, a competing phase

Within 0.02 Å its space group is Cmce, and its cell of 26 atoms has these vectors in Å, which fix x, y and z: a₁ = (-6.1330, 0.0000, 0.0000); a₂ = (-3.0665, 5.8410, 0.0000); a₃ = (0.0000, 0.0000, -8.3666). Each atom's number in VASP's tables for this cell (a supercell has its own), its site and its fractional coordinates are:

```
  1 O1    0.88886 0.76488 0.00011
  2 O1    0.65374 0.23512 0.99990
  3 O1    0.61114 0.23512 0.50010
  4 O1    0.84626 0.76488 0.49990
  5 O1    0.11114 0.23512 0.99990
  6 O1    0.34626 0.76488 0.00011
  7 O1    0.38886 0.76488 0.49990
  8 O1    0.15374 0.23512 0.50010
  9 O2    0.49996 0.00008 0.75109
 10 O2    0.50004 0.99992 0.24891
 11 O3    0.74634 0.50732 0.72681
 12 O3    0.25366 0.49268 0.27319
 13 O3    0.75366 0.49268 0.22681
 14 O2    0.00004 0.99992 0.25109
 15 O2    0.99996 0.00008 0.74891
 16 O3    0.24634 0.50732 0.77319
 17 V1    0.12062 0.75876 0.88151
 18 V1    0.87938 0.24124 0.11849
 19 V1    0.37938 0.24124 0.38151
 20 V1    0.62062 0.75876 0.61849
 21 Mn1   0.88815 0.72371 0.25000
 22 Mn1   0.61185 0.27629 0.75000
 23 Mn1   0.38815 0.72371 0.25000
 24 Mn1   0.11185 0.27629 0.75000
 25 Mn2   0.50000 0.00000 0.00000
 26 Mn2   0.00000 0.00000 0.50000
```

| Site | Atoms in the cell | Neighbours (within 1.2 times either atom's nearest, as they are or scaled by covalent radii, with no atom but hydrogen between; a cation among anions lists only those) |
| --- | --- | --- |
| O1 | 8 | 1 V at 1.72 Å; 2 Mn at 2.11–2.16 Å |
| O2 | 4 | 1 V at 1.79 Å; 3 Mn at 2.08–2.23 Å |
| O3 | 4 | 1 V at 1.73 Å; 2 Mn at 2.05 Å |
| V1 | 4 | 4 O at 1.72–1.79 Å |
| Mn1 | 4 | 6 O at 2.05–2.23 Å |
| Mn2 | 2 | 6 O at 2.08–2.16 Å |

The main run is in r²SCAN+U, on a 4×4×3 mesh of k-points. Its settings, its last cycles and its gradients are:

```
ENCUT = 600
LASPH = True
EDIFF = 5.199999999999999e-06
ISMEAR = 0
SIGMA = 0.03
ISPIN = 2
LDAU = True
LDAUL = -1 2 2
LDAUU = 0.0 2.2 1.7
METAGGA = R2SCAN
LEFG = True
LHYPERFINE = True
NGYROMAG = 1 1 1

       N       E                     dE             d eps       ncg     rms          rms(c)
DAV:  21    -0.309945767602E+03    0.47117E-04   -0.44817E-05 11728   0.672E-02    0.143E-02
DAV:  22    -0.309945755777E+03    0.11825E-04   -0.34491E-05 10680   0.531E-02    0.123E-02
DAV:  23    -0.309945756509E+03   -0.73192E-06   -0.45733E-06  7608   0.445E-02
   1 F= -.30994576E+03 E0= -.30994576E+03  d E =-.403352E-18  mag=    30.0000

Electric field gradients (V/A^2)
---------------------------------------------------------------------
 ion       V_xx      V_yy      V_zz      V_xy      V_xz      V_yz
---------------------------------------------------------------------
   1      14.480   -22.832     8.352    17.968   -19.152     6.037
   2      14.480   -22.832     8.352   -17.982    19.151     6.037
   3      14.480   -22.832     8.352    17.968    19.150    -6.034
   4      14.480   -22.832     8.352   -17.982   -19.152    -6.034
   5      14.480   -22.832     8.352    17.968   -19.152     6.037
   6      14.480   -22.832     8.352   -17.982    19.151     6.037
   7      14.480   -22.832     8.352    17.968    19.150    -6.034
   8      14.480   -22.832     8.352   -17.982   -19.152    -6.034
   9     -16.962    16.208     0.754    -0.013    -0.001   -27.675
  10     -16.962    16.208     0.754    -0.013    -0.001   -27.675
  11      -5.373    21.956   -16.582    -0.007    -0.001    20.227
  12      -5.373    21.956   -16.582    -0.007    -0.001    20.227
  13      -5.373    21.956   -16.582    -0.008    -0.001   -20.224
  14     -16.962    16.208     0.754    -0.013    -0.001    27.678
  15     -16.962    16.208     0.754    -0.013    -0.001    27.678
  16      -5.373    21.956   -16.582    -0.008    -0.001   -20.224
  17      -5.196     1.573     3.623     0.004     0.000     7.621
  18      -5.196     1.573     3.623     0.004     0.000     7.621
  19      -5.196     1.572     3.624     0.005     0.000    -7.622
  20      -5.196     1.572     3.624     0.005     0.000    -7.622
  21       2.030     3.235    -5.265     0.006    -0.441    -0.000
  22       2.030     3.234    -5.264     0.008     0.441    -0.001
  23       2.030     3.234    -5.264     0.008     0.441    -0.001
  24       2.030     3.235    -5.265     0.006    -0.441    -0.000
  25      -9.791    38.305   -28.514     0.008     0.000    10.659
  26      -9.791    38.305   -28.514     0.008     0.000   -10.660
```

For an error bar it is repeated in LAK+U, on a 4×4×3 mesh of k-points. Its settings, its last cycles and its gradients are:

```
ENCUT = 600
LASPH = True
EDIFF = 5.199999999999999e-06
ISMEAR = 0
SIGMA = 0.03
ISPIN = 2
LDAU = True
LDAUL = -1 2 2
LDAUU = 0.0 2.2 1.7
METAGGA = LAK
LEFG = True
LHYPERFINE = True
NGYROMAG = 1 1 1

       N       E                     dE             d eps       ncg     rms          rms(c)
DAV:  24    -0.145800663566E+03   -0.25278E-04   -0.32211E-06  7400   0.379E-02    0.300E-03
DAV:  25    -0.145800656668E+03    0.68979E-05   -0.18858E-06  7112   0.251E-02    0.134E-03
DAV:  26    -0.145800654169E+03    0.24991E-05   -0.18006E-06  6712   0.197E-02
   1 F= -.14580065E+03 E0= -.14580065E+03  d E =-.452418E-90  mag=    30.0000

Electric field gradients (V/A^2)
---------------------------------------------------------------------
 ion       V_xx      V_yy      V_zz      V_xy      V_xz      V_yz
---------------------------------------------------------------------
   1      16.134   -23.232     7.098    16.371   -20.503     5.814
   2      16.135   -23.233     7.099   -16.383    20.502     5.814
   3      16.134   -23.232     7.097    16.370    20.502    -5.811
   4      16.135   -23.233     7.099   -16.383   -20.503    -5.811
   5      16.134   -23.232     7.098    16.371   -20.503     5.814
   6      16.135   -23.233     7.099   -16.383    20.502     5.814
   7      16.134   -23.232     7.097    16.370    20.502    -5.811
   8      16.135   -23.233     7.099   -16.383   -20.503    -5.811
   9     -17.022    16.625     0.398    -0.010    -0.001   -28.170
  10     -17.022    16.625     0.398    -0.010    -0.001   -28.170
  11      -7.757    21.866   -14.109    -0.006    -0.000    21.030
  12      -7.757    21.866   -14.109    -0.006    -0.000    21.030
  13      -7.757    21.867   -14.109    -0.007    -0.001   -21.028
  14     -17.022    16.624     0.398    -0.010    -0.001    28.172
  15     -17.022    16.624     0.398    -0.010    -0.001    28.172
  16      -7.757    21.867   -14.109    -0.007    -0.001   -21.028
  17      -4.635     1.313     3.322     0.005     0.000     6.451
  18      -4.635     1.313     3.322     0.005     0.000     6.451
  19      -4.634     1.312     3.322     0.006     0.001    -6.452
  20      -4.634     1.312     3.322     0.006     0.001    -6.452
  21       2.719     2.967    -5.686     0.007    -0.151    -0.001
  22       2.720     2.965    -5.685     0.008     0.151    -0.001
  23       2.720     2.965    -5.685     0.008     0.151    -0.001
  24       2.719     2.967    -5.686     0.007    -0.151    -0.001
  25      -9.509    39.854   -30.345     0.009     0.000    12.162
  26      -9.509    39.854   -30.345     0.009     0.000   -12.163
```

In r²SCAN, every nucleus was given a gyromagnetic ratio of 1 MHz/T, so a coupling in MHz, times half of the cell's moment of 30.000 μB, is a field in tesla.

```
Fermi contact (isotropic) hyperfine coupling parameter (MHz)
 -------------------------------------------------------------
  ion      A_pw      A_1PS     A_1AE     A_1c      A_tot
 -------------------------------------------------------------
   1       0.011     0.011     0.452     0.015     0.451
   2       0.011     0.011     0.452     0.015     0.451
   3       0.011     0.011     0.452     0.015     0.451
   4       0.011     0.011     0.452     0.015     0.451
   5       0.011     0.011     0.452     0.015     0.451
   6       0.011     0.011     0.452     0.015     0.451
   7       0.011     0.011     0.452     0.015     0.451
   8       0.011     0.011     0.452     0.015     0.451
   9       0.044     0.044     0.664    -0.008     0.664
  10       0.044     0.044     0.664    -0.008     0.664
  11       0.015     0.015     0.471     0.012     0.471
  12       0.015     0.015     0.471     0.012     0.471
  13       0.015     0.015     0.471     0.012     0.471
  14       0.044     0.044     0.664    -0.008     0.664
  15       0.044     0.044     0.664    -0.008     0.664
  16       0.015     0.015     0.471     0.012     0.471
  17       0.327     0.327     0.618    -0.499     0.618
  18       0.327     0.327     0.618    -0.499     0.618
  19       0.327     0.327     0.618    -0.499     0.618
  20       0.327     0.327     0.618    -0.499     0.618
  21       3.862     3.862     4.072    -6.415     4.073
  22       3.862     3.862     4.072    -6.415     4.073
  23       3.862     3.862     4.072    -6.415     4.073
  24       3.862     3.862     4.072    -6.415     4.073
  25       3.868     3.868     4.160    -6.423     4.160
  26       3.868     3.868     4.160    -6.423     4.160

Dipolar hyperfine coupling parameters (MHz)
 ---------------------------------------------------------------------
  ion      A_xx      A_yy      A_zz      A_xy      A_xz      A_yz
 ---------------------------------------------------------------------
   1      -0.001    -0.015     0.016     0.017    -0.005    -0.009
   2      -0.001    -0.015     0.016    -0.017     0.005    -0.009
   3      -0.001    -0.015     0.016     0.017     0.005     0.009
   4      -0.001    -0.015     0.016    -0.017    -0.005     0.009
   5      -0.001    -0.015     0.016     0.017    -0.005    -0.009
   6      -0.001    -0.015     0.016    -0.017     0.005    -0.009
   7      -0.001    -0.015     0.016     0.017     0.005     0.009
   8      -0.001    -0.015     0.016    -0.017    -0.005     0.009
   9       0.017    -0.001    -0.016     0.000    -0.000     0.004
  10       0.017    -0.001    -0.016     0.000    -0.000     0.004
  11       0.010     0.022    -0.033     0.000     0.000    -0.007
  12       0.010     0.022    -0.033     0.000     0.000    -0.007
  13       0.010     0.022    -0.033     0.000    -0.000     0.007
  14       0.017    -0.001    -0.016     0.000    -0.000    -0.004
  15       0.017    -0.001    -0.016     0.000    -0.000    -0.004
  16       0.010     0.022    -0.033     0.000    -0.000     0.007
  17       0.017    -0.011    -0.005    -0.000     0.000     0.031
  18       0.017    -0.011    -0.005    -0.000     0.000     0.031
  19       0.017    -0.011    -0.005     0.000     0.000    -0.031
  20       0.017    -0.011    -0.005     0.000     0.000    -0.031
  21       0.018    -0.001    -0.017     0.000     0.008    -0.000
  22       0.018    -0.001    -0.017     0.000    -0.008    -0.000
  23       0.018    -0.001    -0.017     0.000    -0.008    -0.000
  24       0.018    -0.001    -0.017     0.000     0.008    -0.000
  25       0.009    -0.043     0.034     0.000     0.000     0.005
  26       0.009    -0.043     0.034     0.000     0.000    -0.005
```

In LAK, every nucleus was given a gyromagnetic ratio of 1 MHz/T, so a coupling in MHz, times half of the cell's moment of 30.000 μB, is a field in tesla.

```
Fermi contact (isotropic) hyperfine coupling parameter (MHz)
 -------------------------------------------------------------
  ion      A_pw      A_1PS     A_1AE     A_1c      A_tot
 -------------------------------------------------------------
   1       0.018     0.018     0.496     0.010     0.496
   2       0.018     0.018     0.496     0.010     0.496
   3       0.018     0.018     0.496     0.010     0.496
   4       0.018     0.018     0.496     0.010     0.496
   5       0.018     0.018     0.496     0.010     0.496
   6       0.018     0.018     0.496     0.010     0.496
   7       0.018     0.018     0.496     0.010     0.496
   8       0.018     0.018     0.496     0.010     0.496
   9       0.055     0.055     0.726    -0.017     0.726
  10       0.055     0.055     0.726    -0.017     0.726
  11       0.024     0.024     0.528     0.006     0.527
  12       0.024     0.024     0.528     0.006     0.527
  13       0.024     0.024     0.528     0.006     0.527
  14       0.055     0.055     0.726    -0.017     0.726
  15       0.055     0.055     0.726    -0.017     0.726
  16       0.024     0.024     0.528     0.006     0.527
  17       0.314     0.314     0.637    -0.476     0.637
  18       0.314     0.314     0.637    -0.476     0.637
  19       0.314     0.314     0.637    -0.476     0.637
  20       0.314     0.314     0.637    -0.476     0.637
  21       3.899     3.897     4.795    -6.436     4.798
  22       3.899     3.897     4.795    -6.436     4.798
  23       3.899     3.897     4.795    -6.436     4.798
  24       3.899     3.897     4.795    -6.436     4.798
  25       3.903     3.901     4.882    -6.443     4.884
  26       3.903     3.901     4.882    -6.443     4.884

Dipolar hyperfine coupling parameters (MHz)
 ---------------------------------------------------------------------
  ion      A_xx      A_yy      A_zz      A_xy      A_xz      A_yz
 ---------------------------------------------------------------------
   1      -0.003    -0.017     0.020     0.022    -0.002    -0.005
   2      -0.003    -0.017     0.020    -0.022     0.002    -0.005
   3      -0.003    -0.017     0.020     0.022     0.002     0.005
   4      -0.003    -0.017     0.020    -0.022    -0.002     0.005
   5      -0.003    -0.017     0.020     0.022    -0.002    -0.005
   6      -0.003    -0.017     0.020    -0.022     0.002    -0.005
   7      -0.003    -0.017     0.020     0.022     0.002     0.005
   8      -0.003    -0.017     0.020    -0.022    -0.002     0.005
   9       0.019    -0.004    -0.015     0.000     0.000     0.008
  10       0.019    -0.004    -0.015     0.000     0.000     0.008
  11       0.021     0.019    -0.039     0.000     0.000    -0.007
  12       0.021     0.019    -0.039     0.000     0.000    -0.007
  13       0.021     0.019    -0.039     0.000    -0.000     0.007
  14       0.019    -0.004    -0.015     0.000     0.000    -0.008
  15       0.019    -0.004    -0.015     0.000     0.000    -0.008
  16       0.021     0.019    -0.039     0.000    -0.000     0.007
  17       0.014    -0.010    -0.004     0.000     0.000     0.029
  18       0.014    -0.010    -0.004     0.000     0.000     0.029
  19       0.014    -0.010    -0.004     0.000     0.000    -0.029
  20       0.014    -0.010    -0.004     0.000     0.000    -0.029
  21       0.015    -0.001    -0.014     0.000     0.006    -0.000
  22       0.015    -0.001    -0.014     0.000    -0.006    -0.000
  23       0.015    -0.001    -0.014     0.000    -0.006    -0.000
  24       0.015    -0.001    -0.014     0.000     0.006    -0.000
  25       0.016    -0.052     0.036     0.000     0.000     0.001
  26       0.016    -0.052     0.036     0.000     0.000    -0.001
```

At Mn2, atom 25 of the table, the tensor's principal values are -9.79, -30.17 and 39.96 V/Å². As 1 V/Å² is 10²⁰ V/m², Vzz = 3.996×10²¹ V/m², and η = |-0.979 − (-3.017)|/3.996 = 0.51. Its coupling is C_Q = eQVzz/h = 0.02418 × (330) × (3.996) = 31.889 MHz.

| Site | Atoms | Vzz (10²¹ V/m²) | η |
| --- | --- | --- | --- |
| O1 | 8 | -3.432 ± 0.013 | 0.91 ± 0.05 |
| O2 | 4 | +3.722 ± 0.061 | 0.09 ± 0.01 |
| O3 | 4 | +3.062 ± 0.093 | 0.65 ± 0.14 |
| V1 | 4 | +1.029 ± 0.144 | 0.01 ± 0.04 |
| Mn1 | 4 | -0.529 ± 0.040 | 0.22 ± 0.18 |
| Mn2 | 2 | +3.996 ± 0.194 | 0.51 ± 0.04 |

| Site | Nucleus | C_Q (MHz) | Lines with no applied or hyperfine field (MHz) |
| --- | --- | --- | --- |
| O1 | ¹⁷O | +2.12 ± 0.01 | 0.53, 0.57 |
| O2 | ¹⁷O | -2.30 ± 0.04 | 0.35, 0.69 |
| O3 | ¹⁷O | -1.90 ± 0.06 | 0.39, 0.53 |
| V1 | ⁵¹V | -1.29 ± 0.18 | 0.09, 0.18, 0.28 |
| Mn1 | ⁵⁵Mn | -4.22 ± 0.32 | 0.67, 1.25 |
| Mn2 | ⁵⁵Mn | +31.9 ± 1.5 | 6.0, 9.1 |

A contact field is the valence coupling A_tot and the core's A_1c together. The table's values are r²SCAN's, but for its last column. At Mn2 the field is (4.160 + (-6.423)) × 15.000 = -33.95 T. A negative field opposes the cell's net magnetic moment. Moments are those inside a sphere round each atom.

| Site | Moment (μB) | Valence part (T) | Core part (T) | Contact field (T) | Largest dipolar part (T) | Contact field in LAK (T) |
| --- | --- | --- | --- | --- | --- | --- |
| O1 | +0.001 | +6.77 | +0.23 | +6.99 ± 0.60 | -0.40 | +7.59 |
| O2 | +0.029 | +9.96 | -0.12 | +9.84 ± 0.80 | +0.26 | +10.64 |
| O3 | +0.005 | +7.07 | +0.18 | +7.25 ± 0.75 | -0.51 | +8.00 |
| V1 | +0.330 | +9.27 | -7.49 | +1.79 ± 0.63 | -0.59 | +2.42 |
| Mn1 | +4.068 | +61.10 | -96.23 | -35.13 ± 10.56 | +0.30 | -24.57 |
| Mn2 | +4.074 | +62.40 | -96.35 | -33.95 ± 10.56 | -0.65 | -23.39 |

### Mössbauer parameters from our DFT code

A Mössbauer spectrum senses three things at a nucleus. The electrons' density there moves the centre of the lines, which is the isomer shift. An electric field gradient splits them through the nucleus's quadrupole moment, and a magnetic field splits them through its magnetic moment.

The VASP runs don't give the electrons' total density at a nucleus, so a second plane-wave program, our DFT code, was given the same cell and atomic positions for F3-1 and MnSb2O6. It was set to use r²SCAN and HSE06, a cutoff of 500 eV, Gaussian smearing and no spin–orbit coupling, with the atoms held still. Its PAW datasets are its own defaults, not VASP's. It was given no Hubbard U, since a value found for VASP doesn't carry over to it, so for F3-1 and MnSb2O6 the two programs also differ in that. Spins in F3-1 and MnSb2O6 were collinear and started from the same moments as in VASP's runs for the field gradients.

Our DFT code returns values at every nucleus. Those at Sb, which this study treats as a Mössbauer element, are listed below, rounded and with the atoms numbered as in VASP's tables. The column 'density' is the electrons' density at the nucleus in e/Å³. The column 'spin' is the density of spin-up minus spin-down electrons there, inner shells included, in the same unit, and 'moment' is the atom's spin moment in μB. The last six columns are the Cartesian components of the electric field gradient in 10²¹ V/m².

```
F3-1, r²SCAN, 4×4×2 k-points, smearing of 0.03 eV
warnings on these values: gradients_without_spin_orbit, stability_check_not_made
atom site       density      spin  moment       xx       yy       zz       xy       xz       yz
  18 Sb1    1349099.854   10.5947   0.017    5.376   -7.800    2.424    3.263   -2.270    3.423
  19 Sb2    1349099.296    9.2534   0.017   -0.672   -0.296    0.968    1.568   -3.123    2.591
  20 Sb3    1349093.328    6.4829   0.012   -0.796    0.343    0.454    0.996    0.279    0.841

F3-1, HSE06, 4×4×2 k-points, smearing of 0.03 eV
warnings on these values: gradients_without_spin_orbit, seeded_moment_not_kept, stability_check_not_made
atom site       density      spin  moment       xx       yy       zz       xy       xz       yz
  18 Sb1    1347832.370   -0.5562   0.001    6.172   -8.925    2.753    3.634   -2.519    3.650
  19 Sb2    1347831.553    5.7735   0.012   -0.945   -0.546    1.491    1.473   -3.768    2.967
  20 Sb3    1347827.078    3.9046   0.008   -0.882    0.172    0.710    1.067    0.355    0.904
```

```
MnSb2O6, r²SCAN, 4×3×3 k-points, smearing of 0.03 eV
warnings on these values: gradients_without_spin_orbit, stability_check_not_made
atom site       density      spin  moment       xx       yy       zz       xy       xz       yz
  22 Sb1    1349080.683    1.2648   0.003    0.718    0.718   -1.436    0.000    0.000    0.000
  23 Sb2    1349091.611    4.2625   0.009   -3.114   -3.114    6.228    0.000    0.000    0.000
  24 Sb2    1349091.611    4.2625   0.009   -3.114   -3.114    6.228    0.000    0.000    0.000
  25 Sb3    1349092.968    6.0410   0.012    1.389   -2.642    1.253    0.000    0.000   -0.115
  26 Sb3    1349092.968    6.0412   0.012   -1.634    0.381    1.253   -1.745    0.099    0.057
  27 Sb3    1349092.968    6.0412   0.012   -1.634    0.381    1.253    1.745   -0.099    0.057

MnSb2O6, HSE06, 3×2×2 k-points, smearing of 0.03 eV
warnings on these values: gradients_without_spin_orbit, stability_check_not_made
atom site       density      spin  moment       xx       yy       zz       xy       xz       yz
  22 Sb1    1347817.525    0.7721   0.002    0.563    0.563   -1.126    0.000    0.000    0.000
  23 Sb2    1347826.628    2.8330   0.007   -3.316   -3.316    6.631    0.000    0.000    0.000
  24 Sb2    1347826.628    2.8330   0.007   -3.316   -3.316    6.631    0.000    0.000    0.000
  25 Sb3    1347826.765    3.7078   0.008    1.752   -3.134    1.382    0.000    0.000   -0.208
  26 Sb3    1347826.765    3.7078   0.008   -1.912    0.531    1.382   -2.116    0.180    0.104
  27 Sb3    1347826.765    3.7078   0.008   -1.912    0.531    1.382    2.116   -0.180    0.104
```

The warning gradients_without_spin_orbit means that spin–orbit coupling, which was left out, can change the field gradients at and near heavy atoms. The warning stability_check_not_made means that the run didn't test whether a lower electronic state lies close to the one that it found.

Where a site has several atoms, its value is their mean. Where r²SCAN gives a and HSE06 gives b, the result is (a + b)/2 ± |a − b|/2. That ± shows how much the choice of functional matters, together with the k-mesh where the two runs' meshes differ. It leaves out any error that both runs share, such as from the structure or from the atoms' vibrations.

The isomer shift between two sites of one isotope is δ = α Δρ, where Δρ is the difference between the electrons' densities at their nuclei. The factor α depends on how the nucleus's size changes when it is excited, and can have either sign. These runs don't give α, so no shift is stated in mm/s, and whether a spectrometer would resolve two sites is left open. The ratios between one element's differences in density are still those between its differences in isomer shift. A measured line also moves with the atoms' vibrations (the second-order Doppler shift), which isn't included.

Nearly all of the density at a nucleus comes from the innermost shells, which bonding hardly changes, and its total depends on the functional. So a difference is only taken within one functional, from a calculated site that serves as the element's zero. The zero for Sb is Sb1 of MnSb2O6. There r²SCAN's total minus HSE06's is 1349080.683 − 1347817.525 = +1263.158 e/Å³.

| Phase | Site | Atoms | r²SCAN | HSE06 | Density difference Δρ (e/Å³) |
| --- | --- | --- | --- | --- | --- |
| F3-1 | Sb1 | 1 | 1349099.854 − 1349080.683 = +19.171 | 1347832.370 − 1347817.525 = +14.845 | +17.01 ± 2.16 |
| F3-1 | Sb2 | 1 | 1349099.296 − 1349080.683 = +18.613 | 1347831.553 − 1347817.525 = +14.028 | +16.32 ± 2.29 |
| F3-1 | Sb3 | 1 | 1349093.328 − 1349080.683 = +12.645 | 1347827.078 − 1347817.525 = +9.553 | +11.10 ± 1.55 |
| MnSb2O6 | Sb1 | 1 | 1349080.683 − 1349080.683 = +0.000 | 1347817.525 − 1347817.525 = +0.000 | 0 (by definition) |
| MnSb2O6 | Sb2 | 2 | 1349091.611 − 1349080.683 = +10.928 | 1347826.628 − 1347817.525 = +9.103 | +10.02 ± 0.91 |
| MnSb2O6 | Sb3 | 3 | 1349092.968 − 1349080.683 = +12.285 | 1347826.765 − 1347817.525 = +9.240 | +10.76 ± 1.52 |

Among the sites of Sb in F3-1, Sb1 and Sb3 lie farthest apart in density, and so in isomer shift. Their difference is 1349099.854 − 1349093.328 = +6.526 e/Å³ in r²SCAN and 1347832.370 − 1347827.078 = +5.292 e/Å³ in HSE06, or +5.91 ± 0.62 e/Å³. Between F3-1 and a competing phase, the two sites of Sb in the table that an isomer shift would separate least are Sb3 of F3-1 and Sb3 of MnSb2O6. Their difference is 1349093.328 − 1349092.968 = +0.360 e/Å³ in r²SCAN and 1347827.078 − 1347826.765 = +0.313 e/Å³ in HSE06, or +0.34 ± 0.02 e/Å³.

The field gradient sets the quadrupole splitting, and our DFT code's is a second program's value to set beside VASP's. Each atom's tensor above is diagonalised by itself, and the site's eigenvalues are named so that |Vzz| ≥ |Vyy| ≥ |Vxx|. The asymmetry is η = (Vxx − Vyy)/Vzz. The eigenvalues are in 10²¹ V/m².

| Phase | Site | Functional | Vxx | Vyy | Vzz | η |
| --- | --- | --- | --- | --- | --- | --- |
| F3-1 | Sb1 | r²SCAN | +3.041 | +6.749 | -9.790 | (3.041 − 6.749)/(-9.790) = 0.379 |
| F3-1 | Sb1 | HSE06 | +3.317 | +7.684 | -11.001 | (3.317 − 7.684)/(-11.001) = 0.397 |
| F3-1 | Sb2 | r²SCAN | +1.092 | +3.787 | -4.878 | (1.092 − 3.787)/(-4.878) = 0.552 |
| F3-1 | Sb2 | HSE06 | +0.734 | +4.778 | -5.512 | (0.734 − 4.778)/(-5.512) = 0.734 |
| F3-1 | Sb3 | r²SCAN | -0.194 | -1.395 | +1.590 | (-0.194 − (-1.395))/1.590 = 0.755 |
| F3-1 | Sb3 | HSE06 | -0.173 | -1.561 | +1.734 | (-0.173 − (-1.561))/1.734 = 0.800 |
| MnSb2O6 | Sb1 | r²SCAN | +0.718 | +0.718 | -1.436 | (0.718 − 0.718)/(-1.436) = 0.000 |
| MnSb2O6 | Sb1 | HSE06 | +0.563 | +0.563 | -1.126 | (0.563 − 0.563)/(-1.126) = 0.000 |
| MnSb2O6 | Sb2 | r²SCAN | -3.114 | -3.114 | +6.228 | (-3.114 − (-3.114))/6.228 = 0.000 |
| MnSb2O6 | Sb2 | HSE06 | -3.316 | -3.316 | +6.631 | (-3.316 − (-3.316))/6.631 = 0.000 |
| MnSb2O6 | Sb3 | r²SCAN | +1.256 | +1.389 | -2.645 | (1.256 − 1.389)/(-2.645) = 0.050 |
| MnSb2O6 | Sb3 | HSE06 | +1.392 | +1.753 | -3.143 | (1.392 − 1.753)/(-3.143) = 0.115 |

Taken together, the runs give these gradients.

| Phase | Site | Atoms | Vzz (10²¹ V/m²) | η |
| --- | --- | --- | --- | --- |
| F3-1 | Sb1 | 1 | -10.40 ± 0.61 | 0.39 ± 0.01 |
| F3-1 | Sb2 | 1 | -5.20 ± 0.32 | 0.64 ± 0.09 |
| F3-1 | Sb3 | 1 | +1.66 ± 0.07 | 0.78 ± 0.02 |
| MnSb2O6 | Sb1 | 1 | -1.28 ± 0.16 | 0.00 ± <0.01 |
| MnSb2O6 | Sb2 | 2 | +6.43 ± 0.20 | 0.00 ± <0.01 |
| MnSb2O6 | Sb3 | 3 | -2.89 ± 0.25 | 0.08 ± 0.03 |

A spin density s at the nucleus makes the Fermi contact field B = (2/3) μ₀ μB s, which splits the lines magnetically while the spins are ordered. With SciPy's physical constants, 1 e/Å³ gives (2/3) × 1.25664×10⁻⁶ T m/A × 9.27401×10⁻²⁴ A m² × 10³⁰ m⁻³ = 7.769 T. No site here shows a moment of at least 0.5 μB on each atom in every run to give its field a direction, so only the size of s is used, and the field is written with no sign.

| Phase | Site | Atoms | Cell's starting spins | r²SCAN | HSE06 | Contact field (T) |
| --- | --- | --- | --- | --- | --- | --- |
| F3-1 | Sb1 | 1 | parallel | 7.769 × 10.5947 = 82.31 | 7.769 × 0.5562 = 4.32 | 43.3 ± 39.0 |
| F3-1 | Sb2 | 1 | parallel | 7.769 × 9.2534 = 71.89 | 7.769 × 5.7735 = 44.85 | 58.4 ± 13.5 |
| F3-1 | Sb3 | 1 | parallel | 7.769 × 6.4829 = 50.37 | 7.769 × 3.9046 = 30.33 | 40.3 ± 10.0 |
| MnSb2O6 | Sb1 | 1 | parallel | 7.769 × 1.2648 = 9.83 | 7.769 × 0.7721 = 6.00 | 7.9 ± 1.9 |
| MnSb2O6 | Sb2 | 2 | parallel | 7.769 × 4.2625 = 33.12 | 7.769 × 2.8330 = 22.01 | 27.6 ± 5.6 |
| MnSb2O6 | Sb3 | 3 | parallel | 7.769 × 6.0411 = 46.93 | 7.769 × 3.7078 = 28.81 | 37.9 ± 9.1 |

This is only the contact part of the hyperfine field. A measured splitting also holds the orbital and dipolar parts, which aren't included here.

### Pictures

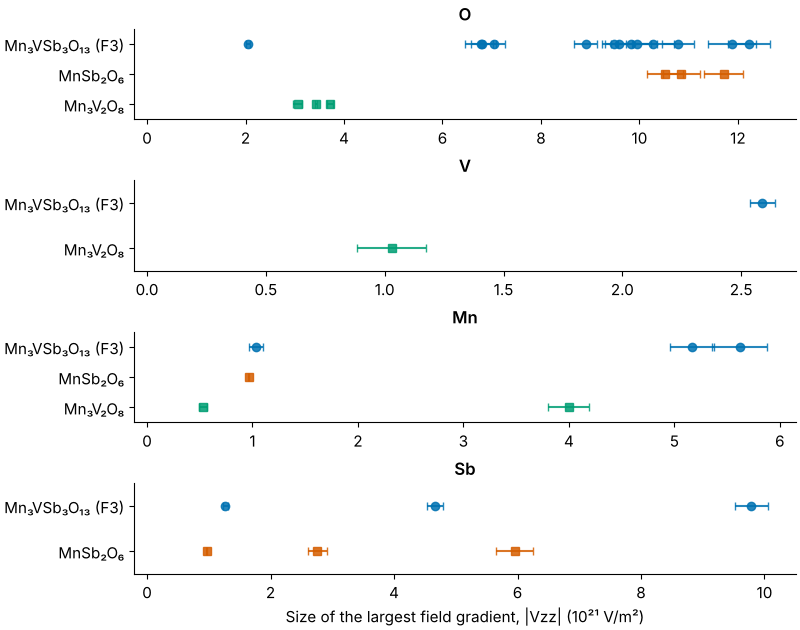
The size of the largest principal field gradient, |Vzz|, at each site of Mn3VSb3O13 (F3), as circles, and of its competing phases, as squares, in VASP's r²SCAN+U. A bar is the change to LAK. Each element has its own scale.


Each is the whole time from the start to the converged result. Like runs can differ several times over from one machine to another.

```
Our DFT code, r²SCAN, densities at the nuclei, Mn3VSb3O13 (F3-1), 20 atoms, 500 eV, 4×4×2 k-points: 0.88 min on 16 virtual CPU cores (Intel(R) Xeon(R) Processor)
Our DFT code, HSE06, densities at the nuclei, Mn3VSb3O13 (F3-1), 20 atoms, 500 eV, 4×4×2 k-points: 4.7 min on 16 virtual CPU cores (Intel(R) Xeon(R) Processor @ 2.30GHz)
Our DFT code, r²SCAN, densities at the nuclei, MnSb2O6, 27 atoms, 500 eV, 4×3×3 k-points: 0.63 min on 16 virtual CPU cores (Intel(R) Xeon(R) Processor @ 2.50GHz)
Our DFT code, HSE06, densities at the nuclei, MnSb2O6, 27 atoms, 500 eV, 3×2×2 k-points: 1.6 min on 16 virtual CPU cores (Intel(R) Xeon(R) Processor @ 2.50GHz)
```

Further known sources of error: the PAW files or their frozen cores.

## Core-level photoemission of Mn3VSb3O13, polymorph F3

A core electron's binding energy is the cost of taking it out, and has two parts. The first is the depth of its level in the ground state, which follows the electrostatic potential at the atom. The second is the energy that the other electrons gain as they screen the hole. The second's change between crystals can outweigh the first's, so both are calculated. What the hole adds to the depth is E(hole) − E(ground) + the level in that supercell + the images' correction, or in a metal less the Fermi level in place of that correction. Softer PAW files move the zero of all levels, so a supercell's level differs from that in the crystal's own cell.

The depths come from the crystal's own cell, in r²SCAN+U at a cutoff of 500 eV, on the structure that r²SCAN+rVV10 relaxed. They are repeated in LAK, a meta-GGA of another design, for an error bar. A level includes exchange and correlation, and feels the potential over its own shell, so its shifts differ from shell to shell, and from those of the electrostatic potential at the core. The holes are made one at a time in supercells, in the same functional at 450 eV with the atoms held, and with softer PAW files for the atoms that only screen. They are made on sites that are picked to differ in depth and in neighbours, and each other site takes the screening of the one that is most like it in both.

Every energy with a hole holds a constant of that atom's PAW file, so the sums below aren't binding energies, and only their differences between crystals or sites have meaning. Each crystal's energies are counted from its own valence top, or from its Fermi level if it has no gap. A spectrometer counts from the Fermi level, whose place in a gap depends on the sample, so a measurement would shift all of one insulator's lines together, and their spacings are the safer test. Spin–orbit partners, multiplets and satellites aren't calculated.

Ordering of polymorph F3: F3-1, P1, 20 atoms, standing for orderings with 100% of the polymorph's weight at 300 K.

Spins in F3-1 are parallel (ferromagnetic), the lowest order found in this cell; in MnSb2O6 are parallel (ferromagnetic), as relaxed, which need not be the lowest order; in Mn3V2O8 are parallel (ferromagnetic), as relaxed, which need not be the lowest order. The atoms of F3-1 stay where they were relaxed in another spin order, and ± leaves out relaxing them again. A hole's supercell may have them parallel. U − J is 2.2 eV on V (set by HSE06's moment) and 1.7 eV on Mn (set by HSE06's moment), in r²SCAN and LAK alike. The orbitals' filling isn't controlled, so a shell that can be filled in several ways need not be in the lowest, or in the same one in every run.

For reference, MnSb2O6 and Mn3V2O8 are relaxed in the same way and put through the same calculation. They made up the lowest mixture of competing phases at 0 K in the learned potential of the structure search. DFT may favour another mixture, so a sample that split could hold other phases, with other spectra.

### Mn3VSb3O13, polymorph F3, ordering F3-1

Within 0.02 Å its space group is P1, and its cell of 20 atoms has these vectors in Å, which fix x, y and z: a₁ = (4.9125, -0.0213, 0.0044); a₂ = (0.2544, 5.2337, 0.0051); a₃ = (1.9156, 1.5657, 9.0961). Each atom's number in VASP's tables for this cell (a supercell has its own), its site and its fractional coordinates are:

(This output is printed above, under “Field gradients and hyperfine fields at the nuclei of Mn3VSb3O13, polymorph F3”.)

(This table is printed above, under “Field gradients and hyperfine fields at the nuclei of Mn3VSb3O13, polymorph F3”.)

The ground state in r²SCAN+U, on a 5×5×3 mesh, where the highest filled level is at 5.5821 and the lowest empty one at 6.7435 eV. Its core levels, by atom, are:

```
       N       E                     dE             d eps       ncg     rms          rms(c)
DAV:  24    -0.254561915785E+03    0.41925E-06   -0.60319E-06 16256   0.502E-02
   1 F= -.25456192E+03 E0= -.25456192E+03  d E =-.776082E-14  mag=    15.0000

the core state eigenenergies are
   1-  1s   -512.8346
   2-  1s   -512.5934
   3-  1s   -513.3419
   4-  1s   -513.3825
   5-  1s   -512.9754
   6-  1s   -513.5974
   7-  1s   -513.3080
   8-  1s   -513.2772
   9-  1s   -512.7427
  10-  1s   -513.2663
  11-  1s   -513.2054
  12-  1s   -513.3366
  13-  1s   -513.0471
  14-  1s  -5401.3575  2s   -607.3707  2p   -508.5403
  15-  1s  -6467.8384  2s   -746.3882  2p   -633.5330
  16-  1s  -6469.8128  2s   -748.8115  2p   -635.9225
  17-  1s  -6467.7425  2s   -746.2798  2p   -633.4255
  18-  1s -30410.0889  2s  -4645.3936  2p  -4175.7140  3s   -914.3998  3p   -760.0882
       3d   -524.7229  4s   -147.6116  4p    -99.8677
  19-  1s -30410.5506  2s  -4645.8459  2p  -4176.1678  3s   -914.8322  3p   -760.5207
       3d   -525.1574  4s   -148.0064  4p   -100.2572
  20-  1s -30410.5345  2s  -4645.8284  2p  -4176.1501  3s   -914.8187  3p   -760.5072
       3d   -525.1433  4s   -148.0001  4p   -100.2516
```

The ground state in LAK+U, on a 5×5×3 mesh, where the highest filled level is at 5.7497 and the lowest empty one at 7.0461 eV. Its core levels, by atom, are:

```
       N       E                     dE             d eps       ncg     rms          rms(c)
DAV:  22    -0.159148888116E+02   -0.69416E-06   -0.27817E-05 20120   0.812E-02
   1 F= -.15914889E+02 E0= -.15914889E+02  d E =-.213670E-47  mag=    15.0001

the core state eigenenergies are
   1-  1s   -513.2567
   2-  1s   -513.0217
   3-  1s   -513.7908
   4-  1s   -513.8259
   5-  1s   -513.4131
   6-  1s   -514.0270
   7-  1s   -513.7471
   8-  1s   -513.7264
   9-  1s   -513.1810
  10-  1s   -513.7237
  11-  1s   -513.6397
  12-  1s   -513.7793
  13-  1s   -513.4643
  14-  1s  -5409.9987  2s   -611.3390  2p   -512.9292
  15-  1s  -6477.0665  2s   -750.4532  2p   -638.1142
  16-  1s  -6479.3152  2s   -753.1349  2p   -640.7748
  17-  1s  -6476.9800  2s   -750.3568  2p   -638.0182
  18-  1s -30432.7815  2s  -4657.8673  2p  -4189.3154  3s   -919.1723  3p   -764.9832
       3d   -530.1606  4s   -149.7652  4p   -101.9028
  19-  1s -30433.2486  2s  -4658.3247  2p  -4189.7743  3s   -919.6092  3p   -765.4201
       3d   -530.5995  4s   -150.1623  4p   -102.2949
  20-  1s -30433.2349  2s  -4658.3089  2p  -4189.7584  3s   -919.5961  3p   -765.4071
       3d   -530.5861  4s   -150.1549  4p   -102.2877
```

A level's depth is the highest filled level less its own energy:

| Site | Shell | Depth in r²SCAN (eV) | Depth in LAK (eV) |
| --- | --- | --- | --- |
| O1 | 1s | 518.417 | 519.006 |
| O2 | 1s | 518.175 | 518.771 |
| O3 | 1s | 518.924 | 519.540 |
| O4 | 1s | 518.965 | 519.576 |
| O5 | 1s | 518.558 | 519.163 |
| O6 | 1s | 519.179 | 519.777 |
| O7 | 1s | 518.890 | 519.497 |
| O8 | 1s | 518.859 | 519.476 |
| O9 | 1s | 518.325 | 518.931 |
| O10 | 1s | 518.848 | 519.473 |
| O11 | 1s | 518.788 | 519.389 |
| O12 | 1s | 518.919 | 519.529 |
| O13 | 1s | 518.629 | 519.214 |
| V1 | 2p | 514.122 | 518.679 |
| Mn1 | 2p | 639.115 | 643.864 |
| Mn2 | 2p | 641.505 | 646.524 |
| Mn3 | 2p | 639.008 | 643.768 |
| Sb1 | 3d | 530.305 | 535.910 |
| Sb2 | 3d | 530.740 | 536.349 |
| Sb3 | 3d | 530.725 | 536.336 |

Its holes are made in a supercell of 80 atoms, in which a hole's images lie at least 10.3 Å away. The electron leaves the cell, whose charge a uniform background cancels.

The charge's images are screened by the electrons' permittivity, which r²SCAN gives, for independent particles and at zero frequency, as:

```
  frequency dependent      REAL DIELECTRIC FUNCTION (independent particle, no local field effects) density-density
     E(ev)        X           Y           Z
  ------------------------------------------------
    0.000000    5.243032    4.827056    4.967398
```

Only the diagonal is shown and used.

With it, Ewald's sum for a point charge in this supercell gives 0.424 eV, which the images have taken off the hole's energy and is added back.

A hole in O5's 1s shell, on a 3×3×3 mesh, with a net moment of 60 μB before it. The net moment is held, since making a hole flips no spin. The settings with the hole are below, and then the last cycles without it and with it.

```
ENCUT = 450
LREAL = Auto
NBANDS = 346
ISMEAR = 0
SIGMA = 0.03
ISPIN = 2
LDAU = True
LDAUL = -1 -1 2 2 -1
LDAUU = 0.0 0.0 2.2 1.7 0.0
METAGGA = R2SCAN
ICORELEVEL = 2
CLNT = 1
CLN = 1
CLL = 0
CLZ = 1
NELECT = 604.0
NUPDOWN = 60

       N       E                     dE             d eps       ncg     rms          rms(c)
DAV:  18    -0.101899120104E+04   -0.16827E-03   -0.11990E-03 31995   0.160E-01    0.570E-02
DAV:  19    -0.101899123934E+04   -0.38303E-04   -0.19570E-04 17160   0.102E-01
   1 F= -.10189912E+04 E0= -.10189912E+04  d E =-.474799E-14  mag=    60.0009
the core state eigenenergies are
   1-  1s   -512.9798

       N       E                     dE             d eps       ncg     rms          rms(c)
DAV:  23    -0.115188432976E+04   -0.10660E-03   -0.26134E-04 19215   0.938E-02    0.427E-02
DAV:  24    -0.115188437098E+04   -0.41219E-04   -0.40046E-04 20220   0.157E-01
   1 F= -.11518844E+04 E0= -.11518844E+04  d E =-.179973E-10  mag=    60.0000
```

VASP's list of core levels for the supercell without the hole has it at -512.9798 eV. So the hole adds (-1151.884) − (-1018.991) + (-512.980) + 0.424 = -645.449 eV to the level's depth.

A hole in O10's 1s shell, on a 3×3×3 mesh, with a net moment of 60 μB before it. The net moment is held, since making a hole flips no spin. The settings with the hole are below, and then the last cycles without it and with it.

```
ENCUT = 450
LREAL = Auto
NBANDS = 346
ISMEAR = 0
SIGMA = 0.03
ISPIN = 2
LDAU = True
LDAUL = -1 -1 2 2 -1
LDAUU = 0.0 0.0 2.2 1.7 0.0
METAGGA = R2SCAN
ICORELEVEL = 2
CLNT = 1
CLN = 1
CLL = 0
CLZ = 1
NELECT = 604.0
NUPDOWN = 60

       N       E                     dE             d eps       ncg     rms          rms(c)
DAV:  18    -0.101898630341E+04   -0.17012E-03   -0.11614E-03 31050   0.160E-01    0.567E-02
DAV:  19    -0.101898634718E+04   -0.43770E-04   -0.21179E-04 17265   0.104E-01
   1 F= -.10189863E+04 E0= -.10189863E+04  d E =-.176302E-59  mag=    60.0009
the core state eigenenergies are
   1-  1s   -513.2662

       N       E                     dE             d eps       ncg     rms          rms(c)
DAV:  11    -0.115130699570E+04   -0.17883E-03   -0.14128E-03 31365   0.215E-01    0.106E-01
DAV:  12    -0.115130700399E+04   -0.82843E-05   -0.45868E-04 21765   0.159E-01
   1 F= -.11513070E+04 E0= -.11513070E+04  d E =-.859287E-43  mag=    60.0000
```

VASP's list of core levels for the supercell without the hole has it at -513.2662 eV. So the hole adds (-1151.307) − (-1018.986) + (-513.266) + 0.424 = -645.163 eV to the level's depth.

A hole in V1's 2p shell, on a 3×3×3 mesh, with a net moment of 60 μB before it. The atom's own moment goes from 0.84 to 1.91 μB. The net moment is held, since making a hole flips no spin. The hole pulls an empty level down to the valence top or below it, and the gap, which is negative if an empty level of one spin lies under a filled one of the other, goes from 1.11 to 0.01 eV. Electrons flow into that level, and the charge may spread. The settings with the hole are below, and then the last cycles without it and with it.

```
ENCUT = 450
LREAL = Auto
NBANDS = 346
ISMEAR = 0
SIGMA = 0.1
ISPIN = 2
LDAU = True
LDAUL = -1 2 2 2 -1
LDAUU = 0.0 2.2 2.2 1.7 0.0
METAGGA = R2SCAN
ICORELEVEL = 2
CLNT = 2
CLN = 2
CLL = 1
CLZ = 1
NELECT = 604.0
NUPDOWN = 60

       N       E                     dE             d eps       ncg     rms          rms(c)
DAV:  22    -0.101899131838E+04   -0.12008E-03   -0.96759E-04 14896   0.137E-01    0.218E-02
DAV:  23    -0.101899137742E+04   -0.59033E-04   -0.52067E-04 14792   0.945E-02
   1 F= -.10189914E+04 E0= -.10189914E+04  d E =-.174562E-10  mag=    59.9987
the core state eigenenergies are
  53-  1s  -5401.1844  2s   -607.2231  2p   -508.3893

       N       E                     dE             d eps       ncg     rms          rms(c)
DAV:  21    -0.131171308310E+04   -0.10645E-03   -0.10243E-03 14568   0.964E-02    0.129E-02
DAV:  22    -0.131171314066E+04   -0.57556E-04   -0.54150E-04 14344   0.767E-02
   1 F= -.13117131E+04 E0= -.13116794E+04  d E =-.674035E-01  mag=    60.0000
```

VASP's list of core levels for the supercell without the hole has it at -508.3893 eV. So the hole adds (-1311.679) − (-1018.991) + (-508.389) + 0.424 = -800.653 eV to the level's depth.

A hole in Mn1's 2p shell, on a 3×3×3 mesh, with a net moment of 60 μB before it. The atom's own moment goes from 3.87 to 3.85 μB. The net moment is held, since making a hole flips no spin. The settings with the hole are below, and then the last cycles without it and with it.

```
ENCUT = 450
LREAL = Auto
NBANDS = 346
ISMEAR = 0
SIGMA = 0.1
ISPIN = 2
LDAU = True
LDAUL = -1 2 2 2 -1
LDAUU = 0.0 2.2 1.7 1.7 0.0
METAGGA = R2SCAN
ICORELEVEL = 2
CLNT = 3
CLN = 2
CLL = 1
CLZ = 1
NELECT = 604.0
NUPDOWN = 60

       N       E                     dE             d eps       ncg     rms          rms(c)
DAV:  22    -0.101899131838E+04   -0.12008E-03   -0.96759E-04 14896   0.137E-01    0.218E-02
DAV:  23    -0.101899137742E+04   -0.59032E-04   -0.52067E-04 14792   0.945E-02
   1 F= -.10189914E+04 E0= -.10189914E+04  d E =-.174562E-10  mag=    59.9987
the core state eigenenergies are
  57-  1s  -6467.6608  2s   -746.2374  2p   -633.3784

       N       E                     dE             d eps       ncg     rms          rms(c)
DAV:  28    -0.141192926010E+04   -0.42318E-04   -0.98658E-04 22072   0.125E-01    0.340E-02
DAV:  29    -0.141192926226E+04   -0.21612E-05   -0.13359E-04 14464   0.102E-01
   1 F= -.14119293E+04 E0= -.14119293E+04  d E =-.561589E-11  mag=    60.0000
```

VASP's list of core levels for the supercell without the hole has it at -633.3784 eV. So the hole adds (-1411.929) − (-1018.991) + (-633.378) + 0.424 = -1025.892 eV to the level's depth.

A hole in Mn2's 2p shell, on a 3×3×3 mesh, with a net moment of 60 μB before it. The atom's own moment goes from 3.28 to 3.83 μB. The net moment is held, since making a hole flips no spin. The hole pulls an empty level down to the valence top or below it, and the gap, which is negative if an empty level of one spin lies under a filled one of the other, goes from 1.11 to 0.00 eV. Electrons flow into that level, and the charge may spread. The settings with the hole are below, and then the last cycles without it and with it.

```
ENCUT = 450
LREAL = Auto
NBANDS = 346
ISMEAR = 0
SIGMA = 0.1
ISPIN = 2
LDAU = True
LDAUL = -1 2 2 2 -1
LDAUU = 0.0 2.2 1.7 1.7 0.0
METAGGA = R2SCAN
ICORELEVEL = 2
CLNT = 3
CLN = 2
CLL = 1
CLZ = 1
NELECT = 604.0
NUPDOWN = 60

       N       E                     dE             d eps       ncg     rms          rms(c)
DAV:  22    -0.101899131838E+04   -0.12008E-03   -0.96759E-04 14896   0.137E-01    0.218E-02
DAV:  23    -0.101899137742E+04   -0.59033E-04   -0.52067E-04 14792   0.945E-02
   1 F= -.10189914E+04 E0= -.10189914E+04  d E =-.174562E-10  mag=    59.9987
the core state eigenenergies are
  57-  1s  -6469.6380  2s   -748.6611  2p   -635.7685

       N       E                     dE             d eps       ncg     rms          rms(c)
DAV:  34    -0.141211341226E+04   -0.11422E-03   -0.13416E-03 30888   0.253E-01    0.110E-01
DAV:  35    -0.141211334754E+04    0.64718E-04   -0.11917E-04 14720   0.116E-01
   1 F= -.14121133E+04 E0= -.14120811E+04  d E =-.644373E-01  mag=    60.0000
```

VASP's list of core levels for the supercell without the hole has it at -635.7685 eV. So the hole adds (-1412.081) − (-1018.991) + (-635.769) + 0.424 = -1028.434 eV to the level's depth.

A hole in Sb1's 3d shell, on a 3×3×3 mesh, with a net moment of 60 μB before it. The net moment is held, since making a hole flips no spin. The settings with the hole are below, and then the last cycles without it and with it.

```
ENCUT = 450
LREAL = Auto
NBANDS = 351
ISMEAR = 0
SIGMA = 0.03
ISPIN = 2
LDAU = True
LDAUL = -1 2 2 -1 -1
LDAUU = 0.0 2.2 1.7 0.0 0.0
NELECT = 614.0
METAGGA = R2SCAN
ICORELEVEL = 2
CLNT = 4
CLN = 3
CLL = 2
CLZ = 1
NUPDOWN = 60

       N       E                     dE             d eps       ncg     rms          rms(c)
DAV:  30    -0.101887355623E+04   -0.11013E-03   -0.10956E-03 15136   0.103E-01    0.313E-03
DAV:  31    -0.101887362685E+04   -0.70614E-04   -0.70623E-04 14928   0.902E-02
   1 F= -.10188736E+04 E0= -.10188736E+04  d E =-.895388E-36  mag=    59.9998
the core state eigenenergies are
  69-  1s -30410.0451  2s  -4645.3510  2p  -4175.6712  3s   -914.3594  3p   -760.0478
       3d   -524.6823  4s   -147.5748  4p    -99.8313

       N       E                     dE             d eps       ncg     rms          rms(c)
DAV:  15    -0.130125742363E+04   -0.15009E-04   -0.87418E-04 23312   0.164E-01    0.415E-02
DAV:  16    -0.130125743751E+04   -0.13873E-04   -0.23269E-04 16080   0.152E-01
   1 F= -.13012574E+04 E0= -.13012574E+04  d E =-.261016E-19  mag=    60.0000
```

VASP's list of core levels for the supercell without the hole has it at -524.6823 eV. So the hole adds (-1301.257) − (-1018.874) + (-524.682) + 0.424 = -806.642 eV to the level's depth.

A hole in Sb3's 3d shell, on a 3×3×3 mesh, with a net moment of 60 μB before it. The net moment is held, since making a hole flips no spin. The settings with the hole are below, and then the last cycles without it and with it.

```
ENCUT = 450
LREAL = Auto
NBANDS = 351
ISMEAR = 0
SIGMA = 0.03
ISPIN = 2
LDAU = True
LDAUL = -1 2 2 -1 -1
LDAUU = 0.0 2.2 1.7 0.0 0.0
NELECT = 614.0
METAGGA = R2SCAN
ICORELEVEL = 2
CLNT = 4
CLN = 3
CLL = 2
CLZ = 1
NUPDOWN = 60

       N       E                     dE             d eps       ncg     rms          rms(c)
DAV:  30    -0.101887956714E+04   -0.10256E-03   -0.10193E-03 15120   0.994E-02    0.337E-03
DAV:  31    -0.101887963493E+04   -0.67794E-04   -0.67742E-04 14992   0.870E-02
   1 F= -.10188796E+04 E0= -.10188796E+04  d E =-.367155E-33  mag=    59.9999
the core state eigenenergies are
  69-  1s -30410.4887  2s  -4645.7836  2p  -4176.1052  3s   -914.7760  3p   -760.4645
       3d   -525.1005  4s   -147.9608  4p   -100.2126

       N       E                     dE             d eps       ncg     rms          rms(c)
DAV:  15    -0.130083254862E+04    0.32721E-04   -0.90968E-04 21840   0.163E-01    0.359E-02
DAV:  16    -0.130083261126E+04   -0.62641E-04   -0.59154E-04 19752   0.123E-01
   1 F= -.13008326E+04 E0= -.13008326E+04  d E =-.102568E-22  mag=    60.0000
```

VASP's list of core levels for the supercell without the hole has it at -525.1005 eV. So the hole adds (-1300.833) − (-1018.880) + (-525.101) + 0.424 = -806.630 eV to the level's depth.

| Site | Depth (eV) | Hole taken from | What it adds (eV) | Sum (eV) |
| --- | --- | --- | --- | --- |
| O1 | 518.417 | O5 | -645.449 | -127.032 |
| O2 | 518.175 | O5 | -645.449 | -127.273 |
| O3 | 518.924 | O10 | -645.163 | -126.239 |
| O4 | 518.965 | O10 | -645.163 | -126.198 |
| O5 | 518.558 | O5 | -645.449 | -126.891 |
| O6 | 519.179 | O5 | -645.449 | -126.269 |
| O7 | 518.890 | O10 | -645.163 | -126.273 |
| O8 | 518.859 | O10 | -645.163 | -126.304 |
| O9 | 518.325 | O5 | -645.449 | -127.124 |
| O10 | 518.848 | O10 | -645.163 | -126.314 |
| O11 | 518.788 | O10 | -645.163 | -126.375 |
| O12 | 518.919 | O10 | -645.163 | -126.244 |
| O13 | 518.629 | O5 | -645.449 | -126.820 |
| V1 | 514.122 | V1 | -800.653 | -286.531 |
| Mn1 | 639.115 | Mn1 | -1025.892 | -386.777 |
| Mn2 | 641.505 | Mn2 | -1028.434 | -386.930 |
| Mn3 | 639.008 | Mn1 | -1025.892 | -386.885 |
| Sb1 | 530.305 | Sb1 | -806.642 | -276.337 |
| Sb2 | 530.740 | Sb3 | -806.630 | -275.890 |
| Sb3 | 530.725 | Sb3 | -806.630 | -275.904 |

### MnSb2O6, a competing phase

Within 0.02 Å its space group is P321, and its cell of 27 atoms has these vectors in Å, which fix x, y and z: a₁ = (0.0000, 0.0000, 4.7057); a₂ = (8.8274, 0.0000, 0.0000); a₃ = (-4.4137, 7.6447, 0.0000). Each atom's number in VASP's tables for this cell (a supercell has its own), its site and its fractional coordinates are:

(This output is printed above, under “Field gradients and hyperfine fields at the nuclei of Mn3VSb3O13, polymorph F3”.)

(This table is printed above, under “Field gradients and hyperfine fields at the nuclei of Mn3VSb3O13, polymorph F3”.)

The ground state in r²SCAN+U, on a 5×3×3 mesh, where the highest filled level is at 5.8775 and the lowest empty one at 6.5067 eV. Its core levels, by atom, are:

```
       N       E                     dE             d eps       ncg     rms          rms(c)
DAV:  24    -0.355957147571E+03    0.14261E-05   -0.83096E-06  6264   0.629E-02
   1 F= -.35595715E+03 E0= -.35595715E+03  d E =-.370546E-38  mag=    15.0000

the core state eigenenergies are
   1-  1s   -512.9624
   2-  1s   -512.9624
   3-  1s   -512.9624
   4-  1s   -512.9624
   5-  1s   -512.9624
   6-  1s   -512.9624
   7-  1s   -512.7731
   8-  1s   -512.7731
   9-  1s   -512.7731
  10-  1s   -512.7731
  11-  1s   -512.7731
  12-  1s   -512.7731
  13-  1s   -513.0058
  14-  1s   -513.0059
  15-  1s   -513.0058
  16-  1s   -513.0058
  17-  1s   -513.0059
  18-  1s   -513.0059
  19-  1s  -6467.2266  2s   -745.7181  2p   -632.8676
  20-  1s  -6467.2266  2s   -745.7181  2p   -632.8676
  21-  1s  -6467.2266  2s   -745.7181  2p   -632.8676
  22-  1s -30410.0859  2s  -4645.3803  2p  -4175.7009  3s   -914.3885  3p   -760.0769
       3d   -524.7110  4s   -147.6032  4p    -99.8586
  23-  1s -30409.9137  2s  -4645.2206  2p  -4175.5406  3s   -914.2300  3p   -759.9184
       3d   -524.5529  4s   -147.4460  4p    -99.7023
  24-  1s -30409.9137  2s  -4645.2206  2p  -4175.5406  3s   -914.2300  3p   -759.9184
       3d   -524.5529  4s   -147.4460  4p    -99.7023
  25-  1s -30410.1979  2s  -4645.4897  2p  -4175.8117  3s   -914.4774  3p   -760.1659
       3d   -524.8023  4s   -147.6539  4p    -99.9047
  26-  1s -30410.1979  2s  -4645.4897  2p  -4175.8117  3s   -914.4774  3p   -760.1659
       3d   -524.8023  4s   -147.6539  4p    -99.9047
  27-  1s -30410.1979  2s  -4645.4897  2p  -4175.8117  3s   -914.4774  3p   -760.1659
       3d   -524.8023  4s   -147.6539  4p    -99.9047
```

The ground state in LAK+U, on a 5×3×3 mesh, where the highest filled level is at 6.0503 and the lowest empty one at 6.9914 eV. Its core levels, by atom, are:

```
       N       E                     dE             d eps       ncg     rms          rms(c)
DAV:  28     0.389393574485E+02   -0.97111E-06   -0.51043E-06  5632   0.501E-02
   1 F= 0.38939357E+02 E0= 0.38939357E+02  d E =-.124139E-11  mag=    15.0001

the core state eigenenergies are
   1-  1s   -513.4059
   2-  1s   -513.4058
   3-  1s   -513.4059
   4-  1s   -513.4060
   5-  1s   -513.4058
   6-  1s   -513.4059
   7-  1s   -513.2120
   8-  1s   -513.2121
   9-  1s   -513.2121
  10-  1s   -513.2120
  11-  1s   -513.2121
  12-  1s   -513.2121
  13-  1s   -513.4492
  14-  1s   -513.4491
  15-  1s   -513.4492
  16-  1s   -513.4491
  17-  1s   -513.4492
  18-  1s   -513.4491
  19-  1s  -6476.4593  2s   -749.7881  2p   -637.4527
  20-  1s  -6476.4593  2s   -749.7881  2p   -637.4527
  21-  1s  -6476.4593  2s   -749.7881  2p   -637.4527
  22-  1s -30432.7913  2s  -4657.8664  2p  -4189.3148  3s   -919.1702  3p   -764.9811
       3d   -530.1584  4s   -149.7618  4p   -101.8978
  23-  1s -30432.5923  2s  -4657.6804  2p  -4189.1281  3s   -918.9888  3p   -764.7997
       3d   -529.9769  4s   -149.5869  4p   -101.7247
  24-  1s -30432.5923  2s  -4657.6804  2p  -4189.1281  3s   -918.9888  3p   -764.7997
       3d   -529.9769  4s   -149.5869  4p   -101.7247
  25-  1s -30432.8933  2s  -4657.9654  2p  -4189.4151  3s   -919.2500  3p   -765.0609
       3d   -530.2402  4s   -149.8039  4p   -101.9361
  26-  1s -30432.8933  2s  -4657.9654  2p  -4189.4151  3s   -919.2500  3p   -765.0609
       3d   -530.2402  4s   -149.8039  4p   -101.9361
  27-  1s -30432.8933  2s  -4657.9654  2p  -4189.4151  3s   -919.2500  3p   -765.0609
       3d   -530.2402  4s   -149.8039  4p   -101.9361
```

A level's depth is the highest filled level less its own energy:

| Site | Shell | Depth in r²SCAN (eV) | Depth in LAK (eV) |
| --- | --- | --- | --- |
| O1 | 1s | 518.840 | 519.456 |
| O2 | 1s | 518.651 | 519.262 |
| O3 | 1s | 518.883 | 519.499 |
| Mn1 | 2p | 638.745 | 643.503 |
| Sb1 | 3d | 530.589 | 536.209 |
| Sb2 | 3d | 530.430 | 536.027 |
| Sb3 | 3d | 530.680 | 536.290 |

Its holes are made in a supercell of 54 atoms, in which a hole's images lie at least 8.8 Å away. The electron leaves the cell, whose charge a uniform background cancels.

The charge's images are screened by the electrons' permittivity, which r²SCAN gives, for independent particles and at zero frequency, as:

```
  frequency dependent      REAL DIELECTRIC FUNCTION (independent particle, no local field effects) density-density
     E(ev)        X           Y           Z
  ------------------------------------------------
    0.000000    4.230203    4.230203    4.048288
```

Only the diagonal is shown and used.

With it, Ewald's sum for a point charge in this supercell gives 0.579 eV, which the images have taken off the hole's energy and is added back.

A hole in O1's 1s shell, on a 3×3×3 mesh, with a net moment of 30 μB before it. The net moment is held, since making a hole flips no spin. The settings with the hole are below, and then the last cycles without it and with it.

```
ENCUT = 450
LREAL = Auto
NBANDS = 207
ISMEAR = 0
SIGMA = 0.03
ISPIN = 2
LDAU = True
LDAUL = -1 -1 2 -1
LDAUU = 0.0 0.0 1.7 0.0
METAGGA = R2SCAN
ICORELEVEL = 2
CLNT = 1
CLN = 1
CLL = 0
CLZ = 1
NELECT = 366.0
NUPDOWN = 30

       N       E                     dE             d eps       ncg     rms          rms(c)
DAV:  17    -0.712844520137E+03    0.71786E-04   -0.16487E-03 15012   0.160E-01    0.384E-02
DAV:  18    -0.712844478390E+03    0.41747E-04   -0.37050E-04  9063   0.126E-01
   1 F= -.71284448E+03 E0= -.71284448E+03  d E =-.132170E-15  mag=    29.9990
the core state eigenenergies are
   1-  1s   -512.6134

       N       E                     dE             d eps       ncg     rms          rms(c)
DAV:  11    -0.845819337220E+03   -0.22146E-03   -0.11273E-03 16065   0.171E-01    0.834E-02
DAV:  12    -0.845819320536E+03    0.16684E-04   -0.15464E-04 10494   0.182E-01
   1 F= -.84581932E+03 E0= -.84581932E+03  d E =-.280875E-17  mag=    30.0000
```

VASP's list of core levels for the supercell without the hole has it at -512.6134 eV. So the hole adds (-845.819) − (-712.844) + (-512.613) + 0.579 = -645.009 eV to the level's depth.

A hole in Mn1's 2p shell, on a 3×3×3 mesh, with a net moment of 30 μB before it. The atom's own moment goes from 4.22 to 4.06 μB. The net moment is held, since making a hole flips no spin. The settings with the hole are below, and then the last cycles without it and with it.

```
ENCUT = 450
LREAL = Auto
NBANDS = 207
ISMEAR = 0
SIGMA = 0.1
ISPIN = 2
LDAU = True
LDAUL = -1 2 2 -1
LDAUU = 0.0 1.7 1.7 0.0
METAGGA = R2SCAN
ICORELEVEL = 2
CLNT = 2
CLN = 2
CLL = 1
CLZ = 1
NELECT = 366.0
NUPDOWN = 30

       N       E                     dE             d eps       ncg     rms          rms(c)
DAV:  17    -0.712847385377E+03    0.50660E-04   -0.11762E-03 10560   0.131E-01    0.364E-02
DAV:  18    -0.712847354624E+03    0.30753E-04   -0.18530E-04  6000   0.114E-01
   1 F= -.71284735E+03 E0= -.71284735E+03  d E =-.203517E-05  mag=    29.9988
the core state eigenenergies are
  37-  1s  -6466.7039  2s   -745.2215  2p   -632.3673

       N       E                     dE             d eps       ncg     rms          rms(c)
DAV:  62    -0.110647606301E+04    0.99843E-04   -0.31808E-04  7816   0.147E-01    0.210E-01
DAV:  63    -0.110647608542E+04   -0.22413E-04   -0.17492E-04  6672   0.100E-01
   1 F= -.11064761E+04 E0= -.11064761E+04  d E =-.207334E-04  mag=    30.0000
```

VASP's list of core levels for the supercell without the hole has it at -632.3673 eV. So the hole adds (-1106.476) − (-712.847) + (-632.367) + 0.579 = -1025.417 eV to the level's depth.

A hole in Sb1's 3d shell, on a 3×3×3 mesh, with a net moment of 30 μB before it. The net moment is held, since making a hole flips no spin. The settings with the hole are below, and then the last cycles without it and with it.

```
ENCUT = 450
LREAL = Auto
NBANDS = 212
ISMEAR = 0
SIGMA = 0.03
ISPIN = 2
LDAU = True
LDAUL = -1 2 -1 -1
LDAUU = 0.0 1.7 0.0 0.0
NELECT = 376.0
METAGGA = R2SCAN
ICORELEVEL = 2
CLNT = 3
CLN = 3
CLL = 2
CLZ = 1
NUPDOWN = 30

       N       E                     dE             d eps       ncg     rms          rms(c)
DAV:  18    -0.712733567470E+03    0.56876E-04   -0.29915E-04  6696   0.153E-01    0.214E-02
DAV:  19    -0.712733569905E+03   -0.24350E-05   -0.11861E-04  6292   0.998E-02
   1 F= -.71273357E+03 E0= -.71273357E+03  d E =-.888885E-30  mag=    29.9991
the core state eigenenergies are
  43-  1s -30409.7315  2s  -4645.0270  2p  -4175.3474  3s   -914.0371  3p   -759.7255
       3d   -524.3594  4s   -147.2549  4p    -99.5106

       N       E                     dE             d eps       ncg     rms          rms(c)
DAV:  12    -0.995400419269E+03   -0.15967E-04   -0.14918E-03 11544   0.219E-01    0.394E-02
DAV:  13    -0.995400427867E+03   -0.85982E-05   -0.76399E-05  5952   0.134E-01
   1 F= -.99540043E+03 E0= -.99540039E+03  d E =-.719659E-04  mag=    30.0000
```

VASP's list of core levels for the supercell without the hole has it at -524.3594 eV. So the hole adds (-995.400) − (-712.734) + (-524.359) + 0.579 = -806.447 eV to the level's depth.

| Site | Depth (eV) | Hole taken from | What it adds (eV) | Sum (eV) |
| --- | --- | --- | --- | --- |
| O1 | 518.840 | O1 | -645.009 | -126.169 |
| O2 | 518.651 | O1 | -645.009 | -126.358 |
| O3 | 518.883 | O1 | -645.009 | -126.126 |
| Mn1 | 638.745 | Mn1 | -1025.417 | -386.672 |
| Sb1 | 530.589 | Sb1 | -806.447 | -275.859 |
| Sb2 | 530.430 | Sb1 | -806.447 | -276.017 |
| Sb3 | 530.680 | Sb1 | -806.447 | -275.767 |

### Mn3V2O8, a competing phase

Within 0.02 Å its space group is Cmce, and its cell of 26 atoms has these vectors in Å, which fix x, y and z: a₁ = (-6.1330, 0.0000, 0.0000); a₂ = (-3.0665, 5.8410, 0.0000); a₃ = (0.0000, 0.0000, -8.3666). Each atom's number in VASP's tables for this cell (a supercell has its own), its site and its fractional coordinates are:

(This output is printed above, under “Field gradients and hyperfine fields at the nuclei of Mn3VSb3O13, polymorph F3”.)

(This table is printed above, under “Field gradients and hyperfine fields at the nuclei of Mn3VSb3O13, polymorph F3”.)

The ground state in r²SCAN+U, on a 4×4×3 mesh, where the highest filled level is at 5.4114 and the lowest empty one at 6.7455 eV. Its core levels, by atom, are:

```
       N       E                     dE             d eps       ncg     rms          rms(c)
DAV:  24    -0.309825697964E+03   -0.20163E-05   -0.30094E-06  7256   0.220E-02
   1 F= -.30982570E+03 E0= -.30982570E+03  d E =-.470304E-14  mag=    30.0000

the core state eigenenergies are
   1-  1s   -513.5899
   2-  1s   -513.5899
   3-  1s   -513.5899
   4-  1s   -513.5899
   5-  1s   -513.5899
   6-  1s   -513.5899
   7-  1s   -513.5899
   8-  1s   -513.5899
   9-  1s   -513.7125
  10-  1s   -513.7125
  11-  1s   -513.6827
  12-  1s   -513.6827
  13-  1s   -513.6827
  14-  1s   -513.7125
  15-  1s   -513.7125
  16-  1s   -513.6827
  17-  1s  -5402.6855  2s   -608.9392  2p   -510.0923
  18-  1s  -5402.6855  2s   -608.9392  2p   -510.0923
  19-  1s  -5402.6855  2s   -608.9392  2p   -510.0923
  20-  1s  -5402.6855  2s   -608.9392  2p   -510.0923
  21-  1s  -6468.3378  2s   -746.9219  2p   -634.0636
  22-  1s  -6468.3378  2s   -746.9219  2p   -634.0636
  23-  1s  -6468.3378  2s   -746.9219  2p   -634.0636
  24-  1s  -6468.3378  2s   -746.9219  2p   -634.0636
  25-  1s  -6468.4428  2s   -747.0180  2p   -634.1606
  26-  1s  -6468.4428  2s   -747.0180  2p   -634.1606
```

The ground state in LAK+U, on a 4×4×3 mesh, where the highest filled level is at 5.5582 and the lowest empty one at 7.0613 eV. Its core levels, by atom, are:

```
       N       E                     dE             d eps       ncg     rms          rms(c)
DAV:  22    -0.145659438031E+03    0.43713E-05   -0.30457E-06  7752   0.324E-02
   1 F= -.14565944E+03 E0= -.14565944E+03  d E =-.288148E-31  mag=    30.0000

the core state eigenenergies are
   1-  1s   -514.0640
   2-  1s   -514.0641
   3-  1s   -514.0640
   4-  1s   -514.0641
   5-  1s   -514.0640
   6-  1s   -514.0641
   7-  1s   -514.0640
   8-  1s   -514.0641
   9-  1s   -514.1495
  10-  1s   -514.1495
  11-  1s   -514.1599
  12-  1s   -514.1599
  13-  1s   -514.1599
  14-  1s   -514.1495
  15-  1s   -514.1495
  16-  1s   -514.1599
  17-  1s  -5411.4159  2s   -612.9621  2p   -514.5494
  18-  1s  -5411.4159  2s   -612.9621  2p   -514.5494
  19-  1s  -5411.4159  2s   -612.9621  2p   -514.5494
  20-  1s  -5411.4159  2s   -612.9621  2p   -514.5494
  21-  1s  -6477.5984  2s   -751.0087  2p   -638.6682
  22-  1s  -6477.5984  2s   -751.0087  2p   -638.6682
  23-  1s  -6477.5984  2s   -751.0087  2p   -638.6682
  24-  1s  -6477.5984  2s   -751.0087  2p   -638.6682
  25-  1s  -6477.7109  2s   -751.1128  2p   -638.7731
  26-  1s  -6477.7109  2s   -751.1128  2p   -638.7731
```

A level's depth is the highest filled level less its own energy:

| Site | Shell | Depth in r²SCAN (eV) | Depth in LAK (eV) |
| --- | --- | --- | --- |
| O1 | 1s | 519.001 | 519.622 |
| O2 | 1s | 519.124 | 519.708 |
| O3 | 1s | 519.094 | 519.718 |
| V1 | 2p | 515.504 | 520.108 |
| Mn1 | 2p | 639.475 | 644.226 |
| Mn2 | 2p | 639.572 | 644.331 |

Its holes are made in a supercell of 78 atoms, in which a hole's images lie at least 10.4 Å away. The electron leaves the cell, whose charge a uniform background cancels.

The charge's images are screened by the electrons' permittivity, which r²SCAN gives, for independent particles and at zero frequency, as:

```
  frequency dependent      REAL DIELECTRIC FUNCTION (independent particle, no local field effects) density-density
     E(ev)        X           Y           Z          XY          YZ          ZX
  --------------------------------------------------------------------------------------------------------------
    0.000000    6.377095    6.356402    6.417909   -0.000000    0.000000    0.000000
```

With it, Ewald's sum for a point charge in this supercell gives 0.337 eV, which the images have taken off the hole's energy and is added back.

A hole in O2's 1s shell, on a 3×3×3 mesh, with a net moment of 90 μB before it. The net moment is held, since making a hole flips no spin. The settings with the hole are below, and then the last cycles without it and with it.

```
ENCUT = 450
LREAL = Auto
NBANDS = 414
ISMEAR = 0
SIGMA = 0.03
ISPIN = 2
LDAU = True
LDAUL = -1 -1 2 2
LDAUU = 0.0 0.0 2.2 1.7
METAGGA = R2SCAN
ICORELEVEL = 2
CLNT = 1
CLN = 1
CLL = 0
CLZ = 1
NELECT = 714.0
NUPDOWN = 90

       N       E                     dE             d eps       ncg     rms          rms(c)
DAV:  23    -0.928817169718E+03   -0.78817E-04   -0.69791E-04 19275   0.740E-02    0.155E-02
DAV:  24    -0.928817202630E+03   -0.32911E-04   -0.38021E-04 19065   0.779E-02
   1 F= -.92881720E+03 E0= -.92881720E+03  d E =-.112539E-12  mag=    90.0001
the core state eigenenergies are
   1-  1s   -514.4486

       N       E                     dE             d eps       ncg     rms          rms(c)
DAV:  14    -0.106029383463E+04    0.49177E-04   -0.11239E-03 33600   0.207E-01    0.807E-02
DAV:  15    -0.106029382299E+04    0.11634E-04   -0.67700E-04 26535   0.101E-01
   1 F= -.10602938E+04 E0= -.10602938E+04  d E =-.485941E-27  mag=    90.0000
```

VASP's list of core levels for the supercell without the hole has it at -514.4486 eV. So the hole adds (-1060.294) − (-928.817) + (-514.449) + 0.337 = -645.588 eV to the level's depth.

A hole in O3's 1s shell, on a 3×3×3 mesh, with a net moment of 90 μB before it. The net moment is held, since making a hole flips no spin. The settings with the hole are below, and then the last cycles without it and with it.

```
ENCUT = 450
LREAL = Auto
NBANDS = 414
ISMEAR = 0
SIGMA = 0.03
ISPIN = 2
LDAU = True
LDAUL = -1 -1 2 2
LDAUU = 0.0 0.0 2.2 1.7
METAGGA = R2SCAN
ICORELEVEL = 2
CLNT = 1
CLN = 1
CLL = 0
CLZ = 1
NELECT = 714.0
NUPDOWN = 90

       N       E                     dE             d eps       ncg     rms          rms(c)
DAV:  22    -0.928823187062E+03   -0.19819E-03   -0.12646E-03 19320   0.136E-01    0.160E-02
DAV:  23    -0.928823263499E+03   -0.76437E-04   -0.68892E-04 19320   0.747E-02
   1 F= -.92882326E+03 E0= -.92882326E+03  d E =-.127254E-19  mag=    90.0002
the core state eigenenergies are
   1-  1s   -514.4118

       N       E                     dE             d eps       ncg     rms          rms(c)
DAV:  14    -0.106034882192E+04    0.87752E-04   -0.12841E-03 32505   0.177E-01    0.785E-02
DAV:  15    -0.106034886156E+04   -0.39636E-04   -0.60418E-04 24420   0.121E-01
   1 F= -.10603489E+04 E0= -.10603489E+04  d E =-.545701E-21  mag=    90.0000
```

VASP's list of core levels for the supercell without the hole has it at -514.4118 eV. So the hole adds (-1060.349) − (-928.823) + (-514.412) + 0.337 = -645.600 eV to the level's depth.

A hole in V1's 2p shell, on a 3×3×3 mesh, with a net moment of 90 μB before it. The net moment is held, since making a hole flips no spin. The hole pulls an empty level down to the valence top or below it, and the gap, which is negative if an empty level of one spin lies under a filled one of the other, goes from 1.38 to 0.05 eV. Electrons flow into that level, and the charge may spread. The settings with the hole are below, and then the last cycles without it and with it.

```
ENCUT = 450
LREAL = Auto
NBANDS = 414
ISMEAR = 0
SIGMA = 0.03
ISPIN = 2
LDAU = True
LDAUL = -1 2 2 2
LDAUU = 0.0 2.2 2.2 1.7
METAGGA = R2SCAN
ICORELEVEL = 2
CLNT = 2
CLN = 2
CLL = 1
CLZ = 1
NELECT = 714.0
NUPDOWN = 90

       N       E                     dE             d eps       ncg     rms          rms(c)
DAV:  24    -0.928827367360E+03   -0.11315E-03   -0.10541E-03 18344   0.903E-02    0.185E-02
DAV:  25    -0.928827426628E+03   -0.59268E-04   -0.60560E-04 18104   0.792E-02
   1 F= -.92882743E+03 E0= -.92882743E+03  d E =-.182377E-35  mag=    90.0000
the core state eigenenergies are
  49-  1s  -5403.2462  2s   -609.5205  2p   -510.6707

       N       E                     dE             d eps       ncg     rms          rms(c)
DAV:  39    -0.121970194311E+04   -0.47061E-03   -0.67509E-04 22152   0.916E-02    0.666E-01
DAV:  40    -0.121970189806E+04    0.45052E-04   -0.15126E-04 15576   0.913E-02
   1 F= -.12197019E+04 E0= -.12197012E+04  d E =-.147536E-02  mag=    90.0000
```

VASP's list of core levels for the supercell without the hole has it at -510.6707 eV. So the hole adds (-1219.701) − (-928.827) + (-510.671) + 0.337 = -801.207 eV to the level's depth.

A hole in Mn2's 2p shell, on a 3×3×3 mesh, with a net moment of 90 μB before it. The atom's own moment goes from 4.07 to 4.01 μB. The net moment is held, since making a hole flips no spin. The settings with the hole are below, and then the last cycles without it and with it.

```
ENCUT = 450
LREAL = Auto
NBANDS = 414
ISMEAR = 0
SIGMA = 0.1
ISPIN = 2
LDAU = True
LDAUL = -1 2 2 2
LDAUU = 0.0 2.2 1.7 1.7
METAGGA = R2SCAN
ICORELEVEL = 2
CLNT = 3
CLN = 2
CLL = 1
CLZ = 1
NELECT = 714.0
NUPDOWN = 90

       N       E                     dE             d eps       ncg     rms          rms(c)
DAV:  24    -0.928832775309E+03   -0.11413E-03   -0.10623E-03 18296   0.896E-02    0.199E-02
DAV:  25    -0.928832836275E+03   -0.60966E-04   -0.60934E-04 18120   0.827E-02
   1 F= -.92883284E+03 E0= -.92883284E+03  d E =-.124787E-15  mag=    89.9999
the core state eigenenergies are
  61-  1s  -6468.9921  2s   -747.5932  2p   -634.7321

       N       E                     dE             d eps       ncg     rms          rms(c)
DAV:  27    -0.132070119888E+04   -0.38076E-03   -0.17663E-03 36344   0.228E-01    0.122E-01
DAV:  28    -0.132070112812E+04    0.70753E-04   -0.26591E-04 20216   0.192E-01
   1 F= -.13207011E+04 E0= -.13207011E+04  d E =-.360084E-11  mag=    90.0000
```

VASP's list of core levels for the supercell without the hole has it at -634.7321 eV. So the hole adds (-1320.701) − (-928.833) + (-634.732) + 0.337 = -1026.263 eV to the level's depth.

| Site | Depth (eV) | Hole taken from | What it adds (eV) | Sum (eV) |
| --- | --- | --- | --- | --- |
| O1 | 519.001 | O3 | -645.600 | -126.599 |
| O2 | 519.124 | O2 | -645.588 | -126.464 |
| O3 | 519.094 | O3 | -645.600 | -126.506 |
| V1 | 515.504 | V1 | -801.207 | -285.704 |
| Mn1 | 639.475 | Mn2 | -1026.263 | -386.788 |
| Mn2 | 639.572 | Mn2 | -1026.263 | -386.691 |

### Shifts

The mean of O's sums in MnSb2O6, weighted by atoms, is -126.218 eV. So O1's line lies at -127.032 − (-126.218) = -0.81 eV from it. The column without the hole is the same difference of the depths alone, and the error bar is how much that changes in LAK.

| Element | Reference | Mean of its sums (eV) |
| --- | --- | --- |
| O | MnSb2O6 | -126.218 |
| V | Mn3V2O8 | -285.704 |
| Mn | MnSb2O6 | -386.672 |
| Sb | MnSb2O6 | -275.866 |

| Line | Phase | Site | Atoms | Reference | Shift (eV) | That shell's level, without the hole (eV) | Own hole |
| --- | --- | --- | --- | --- | --- | --- | --- |
| O 1s | F3-1 | O1 | 1 | MnSb2O6 | -0.81 ± 0.03 | -0.37 | no |
| O 1s | F3-1 | O2 | 1 | MnSb2O6 | -1.06 ± 0.02 | -0.62 | no |
| O 1s | F3-1 | O3 | 1 | MnSb2O6 | -0.02 ± <0.01 | +0.13 | no |
| O 1s | F3-1 | O4 | 1 | MnSb2O6 | +0.02 ± <0.01 | +0.17 | no |
| O 1s | F3-1 | O5 | 1 | MnSb2O6 | -0.67 ± 0.01 | -0.23 | yes |
| O 1s | F3-1 | O6 | 1 | MnSb2O6 | -0.05 ± 0.02 | +0.39 | no |
| O 1s | F3-1 | O7 | 1 | MnSb2O6 | -0.06 ± 0.01 | +0.10 | no |
| O 1s | F3-1 | O8 | 1 | MnSb2O6 | -0.09 ± <0.01 | +0.07 | no |
| O 1s | F3-1 | O9 | 1 | MnSb2O6 | -0.91 ± 0.01 | -0.47 | no |
| O 1s | F3-1 | O10 | 1 | MnSb2O6 | -0.10 ± 0.01 | +0.06 | yes |
| O 1s | F3-1 | O11 | 1 | MnSb2O6 | -0.16 ± 0.01 | +0.00 | no |
| O 1s | F3-1 | O12 | 1 | MnSb2O6 | -0.03 ± <0.01 | +0.13 | no |
| O 1s | F3-1 | O13 | 1 | MnSb2O6 | -0.60 ± 0.03 | -0.16 | no |
| O 1s | MnSb2O6 | O1 | 6 | MnSb2O6 | +0.05 ± <0.01 | +0.05 | yes |
| O 1s | MnSb2O6 | O2 | 6 | MnSb2O6 | -0.14 ± <0.01 | -0.14 | no |
| O 1s | MnSb2O6 | O3 | 6 | MnSb2O6 | +0.09 ± <0.01 | +0.09 | no |
| O 1s | Mn3V2O8 | O1 | 8 | MnSb2O6 | -0.38 ± 0.01 | +0.21 | no |
| O 1s | Mn3V2O8 | O2 | 4 | MnSb2O6 | -0.25 ± 0.03 | +0.33 | yes |
| O 1s | Mn3V2O8 | O3 | 4 | MnSb2O6 | -0.29 ± 0.01 | +0.30 | yes |
| V 2p | F3-1 | V1 | 1 | Mn3V2O8 | -0.83 ± 0.13 | -1.38 | yes |
| Mn 2p | F3-1 | Mn1 | 1 | MnSb2O6 | -0.11 ± 0.43 | +0.37 | yes |
| Mn 2p | F3-1 | Mn2 | 1 | MnSb2O6 | -0.26 ± 0.69 | +2.76 | yes |
| Mn 2p | F3-1 | Mn3 | 1 | MnSb2O6 | -0.21 ± 0.43 | +0.26 | no |
| Mn 2p | Mn3V2O8 | Mn1 | 4 | MnSb2O6 | -0.12 ± 0.01 | +0.73 | no |
| Mn 2p | Mn3V2O8 | Mn2 | 2 | MnSb2O6 | -0.02 ± <0.01 | +0.83 | yes |
| Sb 3d | F3-1 | Sb1 | 1 | MnSb2O6 | -0.47 ± <0.01 | -0.28 | yes |
| Sb 3d | F3-1 | Sb2 | 1 | MnSb2O6 | -0.02 ± <0.01 | +0.16 | no |
| Sb 3d | F3-1 | Sb3 | 1 | MnSb2O6 | -0.04 ± <0.01 | +0.14 | yes |
| Sb 3d | MnSb2O6 | Sb1 | 1 | MnSb2O6 | +0.01 ± 0.01 | +0.01 | yes |
| Sb 3d | MnSb2O6 | Sb2 | 2 | MnSb2O6 | -0.15 ± 0.01 | -0.15 | no |
| Sb 3d | MnSb2O6 | Sb3 | 3 | MnSb2O6 | +0.10 ± <0.01 | +0.10 | no |

Where a hole closes the gap in one of two crystals that are compared, that crystal's correction for images is added to the ± of that line's shifts and spacings, and where it does in both, the difference between their corrections is.

The spacing of two elements' lines needs no valence top, and no correction for images while both holes stay compact, so its change from a competing phase is the surer mark. Its error bar is how much the same change, taken from the depths alone, differs in LAK.

| Lines | Phase | Competing phase | Difference of the mean sums (eV) | The same in the competing phase (eV) | Change (eV) |
| --- | --- | --- | --- | --- | --- |
| V 2p − O 1s | F3-1 | Mn3V2O8 | -159.965 | -159.162 | -0.80 ± 0.13 |
| Mn 2p − O 1s | F3-1 | MnSb2O6 | -260.298 | -260.454 | +0.16 ± 0.52 |
| Mn 2p − O 1s | F3-1 | Mn3V2O8 | -260.298 | -260.214 | -0.08 ± 0.52 |
| Sb 3d − O 1s | F3-1 | MnSb2O6 | -149.478 | -149.648 | +0.17 ± 0.01 |
| Mn 2p − V 2p | F3-1 | Mn3V2O8 | -100.333 | -101.052 | +0.72 ± 0.65 |
| Sb 3d − Mn 2p | F3-1 | MnSb2O6 | 110.820 | 110.806 | +0.01 ± 0.51 |

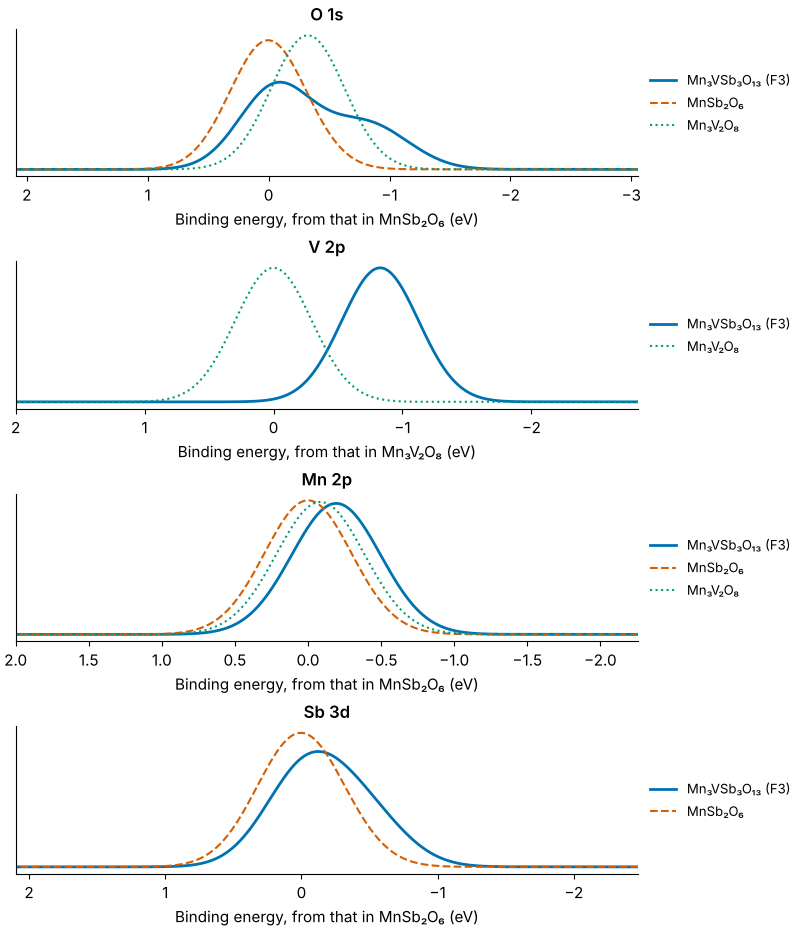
The core-level photoemission lines of Mn3VSb3O13 (F3) and of its competing phases, with a core hole, in r²SCAN+U. Each crystal's energies are counted from its own valence top, or Fermi level if it has no gap, so unless both are metals, an offset between two crystals' lines includes the difference between those zeros. Each panel's zero is the mean line of the phase that its axis names. Lines are drawn 0.7 eV wide, without spin–orbit partners or satellites.


Each is the whole time from the start to the converged result. Like runs can differ several times over from one machine to another.

```
```

Further known sources of error: forms, sites, paths or phases that the search missed; a numerical error that none of the above covers.

## Valence photoemission of Mn3VSb3O13, polymorph F3

An X-ray ejects a valence electron from close to a nucleus, where its orbital is much as in the free atom. So the spectrum is the density of filled states, with each element's s, p, d and f parts weighted by that atomic shell's cross-section: I(E) = Σ (σ/s) × D(E), with s the share that is explained below. The weights fall at different rates as the photons harden, so two photon energies tell the orbitals apart.

The states are from r²SCAN+U, at a cutoff of 500 eV, on the structure that r²SCAN+rVV10 relaxed, and are repeated in LAK, a meta-GGA of another design, for an error bar. Their energies are Kohn–Sham levels, which put localised bands at too small a binding energy. Spin–orbit splitting, satellites, lifetimes and the angle of emission are left out. Spectra are broadened to 0.6 eV at half height.

A cross-section is for a whole electron, while D(E) counts only the part of each state that lies inside the atoms' spheres. So each cross-section is divided by the share of the free atom's orbital that lies inside the same sphere. That is rough where the share is small, as for a cation's empty outer shells.

Nothing bound by more than 34 eV is shown.

Ordering of polymorph F3: F3-1, P1, 20 atoms, standing for orderings with 100% of the polymorph's weight at 300 K.

Spins in F3-1 are parallel (ferromagnetic), the lowest order found in this cell; in MnSb2O6 are parallel (ferromagnetic), as relaxed, which need not be the lowest order; in Mn3V2O8 are parallel (ferromagnetic), as relaxed, which need not be the lowest order. The atoms of F3-1 stay where they were relaxed in another spin order, and ± leaves out relaxing them again. U − J is 2.2 eV on V (set by HSE06's moment) and 1.7 eV on Mn (set by HSE06's moment), in r²SCAN and LAK alike. The orbitals' filling isn't controlled, so a shell that can be filled in several ways need not be in the lowest, or in the same one in every run.

For reference, MnSb2O6 and Mn3V2O8 are relaxed in the same way and put through the same calculation. They made up the lowest mixture of competing phases at 0 K in the learned potential of the structure search. DFT may favour another mixture, so a sample that split could hold other phases, with other spectra.

The cross-sections are calculated for free atoms in their ground configurations, in the Hartree–Fock–Slater model, without relativity. For each electron of a shell l they are σ = (4π²αω/3)[l R(l − 1)² + (l + 1) R(l + 1)²]/(2l + 1), with R the radial dipole integral to the continuum. Each orbital is given the cross-section of the element's outermost shell of that kind. Where the filled s or p shell beneath is in the valence too, states within 6 eV of that deep band's peak are given the deep shell's cross-section instead. A d or f part with no such shell in the valence is mostly the neighbours' tails, and gets no weight.

| Shell | Level in the free atom (eV) | Barns per electron at 1.5 keV | Barns per electron at 6 keV | Radius set for the sphere (Å) | Share inside it |
| --- | --- | --- | --- | --- | --- |
| O 2s | -29.2 | 934 | 18.3 | 0.85 | 0.85 |
| O 2p | -14.2 | 63.5 | 0.31 | 0.85 | 0.778 |
| V 4s | -6.6 | 262 | 11.9 | 1.45 | 0.361 |
| V 4p | -3.5 | 66.4 | 1 | 1.45 | 0.122 |
| V 3d | -9.8 | 137 | 0.454 | 1.45 | 0.957 |
| Mn 4s | -7.2 | 308 | 14.9 | 1.39 | 0.402 |
| Mn 4p | -3.6 | 81 | 1.36 | 1.39 | 0.135 |
| Mn 3d | -12.1 | 278 | 1.03 | 1.39 | 0.973 |
| Sb 5s | -14.9 | 737 | 50.7 | 1.39 | 0.737 |
| Sb 5p | -7.3 | 516 | 23.3 | 1.39 | 0.503 |
| Sb 4d | -43.0 | 4230 | 58.2 | 1.39 | 0.998 |

### Mn3VSb3O13, polymorph F3, ordering F3-1

In r²SCAN+U, on a 6×5×3 mesh, the highest filled level is at 5.5822 eV. The settings and the last cycles are below, and then, as a sample of VASP's projections, those of the highest filled band of spin up at the first k-point. The atoms are 13 O, 1 V, 3 Mn, 3 Sb, in that order.

```
ENCUT = 500
ISMEAR = 0
SIGMA = 0.03
ISPIN = 2
LDAU = True
LDAUL = -1 2 2 -1
LDAUU = 0.0 2.2 1.7 0.0
METAGGA = R2SCAN
LORBIT = 1
RWIGS = 0.85 1.45 1.39 1.39

       N       E                     dE             d eps       ncg     rms          rms(c)
DAV:  20    -0.254562482806E+03   -0.26453E-04   -0.14993E-04 23624   0.163E-01    0.152E-02
DAV:  21    -0.254562498651E+03   -0.15845E-04   -0.58007E-05 20840   0.152E-01
   1 F= -.25456250E+03 E0= -.25456250E+03  d E =-.293284E-34  mag=    14.9999

band    98 # energy    5.43494197 # occ.  1.00000000
ion      s     py     pz     px    dxy    dyz    dz2    dxz  x2-y2  fy3x2   fxyz   fyz2    fz3   fxz2   fzx2    fx3    tot
    1  0.002  0.007  0.007  0.007  0.000  0.000  0.000  0.000  0.000  0.000  0.000  0.000  0.000  0.000  0.000  0.000  0.024
    2  0.000  0.000  0.000  0.001  0.000  0.000  0.000  0.000  0.000  0.000  0.000  0.000  0.000  0.000  0.000  0.000  0.001
    3  0.002  0.011  0.001  0.002  0.000  0.000  0.000  0.000  0.000  0.000  0.000  0.000  0.000  0.000  0.000  0.000  0.016
    4  0.000  0.000  0.001  0.000  0.000  0.000  0.000  0.000  0.000  0.000  0.000  0.000  0.000  0.000  0.000  0.000  0.002
    5  0.001  0.010  0.017  0.000  0.000  0.000  0.000  0.001  0.000  0.000  0.000  0.000  0.000  0.000  0.000  0.000  0.029
    6  0.003  0.025  0.004  0.000  0.000  0.000  0.000  0.000  0.000  0.000  0.000  0.000  0.000  0.000  0.000  0.000  0.033
    7  0.001  0.000  0.002  0.000  0.000  0.000  0.000  0.000  0.000  0.000  0.000  0.000  0.000  0.000  0.000  0.000  0.003
    8  0.000  0.002  0.003  0.026  0.000  0.000  0.000  0.000  0.000  0.000  0.000  0.000  0.000  0.000  0.000  0.000  0.032
    9  0.002  0.006  0.019  0.002  0.000  0.000  0.000  0.000  0.000  0.000  0.000  0.000  0.000  0.000  0.000  0.000  0.028
   10  0.001  0.006  0.004  0.001  0.000  0.000  0.000  0.000  0.000  0.000  0.000  0.000  0.000  0.000  0.000  0.000  0.012
   11  0.001  0.000  0.000  0.000  0.000  0.000  0.000  0.000  0.000  0.000  0.000  0.000  0.000  0.000  0.000  0.000  0.001
   12  0.002  0.008  0.007  0.027  0.000  0.000  0.000  0.000  0.000  0.000  0.000  0.000  0.000  0.000  0.000  0.000  0.044
   13  0.003  0.024  0.005  0.001  0.000  0.000  0.000  0.000  0.000  0.000  0.000  0.000  0.000  0.000  0.000  0.000  0.034
   14  0.000  0.001  0.000  0.000  0.001  0.040  0.024  0.040  0.002  0.000  0.000  0.000  0.001  0.001  0.000  0.000  0.110
   15  0.001  0.000  0.000  0.001  0.138  0.019  0.013  0.102  0.036  0.000  0.000  0.000  0.000  0.000  0.000  0.000  0.311
   16  0.002  0.000  0.001  0.000  0.005  0.000  0.007  0.004  0.004  0.000  0.000  0.000  0.000  0.000  0.000  0.000  0.024
   17  0.003  0.000  0.000  0.001  0.073  0.024  0.021  0.050  0.012  0.000  0.000  0.000  0.000  0.000  0.000  0.000  0.185
   18  0.001  0.003  0.001  0.000  0.000  0.000  0.000  0.000  0.000  0.000  0.000  0.000  0.000  0.000  0.000  0.000  0.006
   19  0.000  0.002  0.003  0.002  0.000  0.000  0.003  0.000  0.001  0.000  0.001  0.000  0.000  0.000  0.000  0.000  0.012
   20  0.000  0.000  0.001  0.003  0.000  0.000  0.001  0.000  0.000  0.000  0.000  0.000  0.000  0.000  0.000  0.000  0.007
tot    0.024  0.106  0.078  0.075  0.218  0.084  0.069  0.197  0.055  0.001  0.001  0.001  0.001  0.001  0.001  0.001  0.915
```

In LAK+U, on a 6×5×3 mesh, the highest filled level is at 5.7498 eV. The settings and the last cycles are below, and then, as a sample of VASP's projections, those of the highest filled band of spin up at the first k-point. The atoms are 13 O, 1 V, 3 Mn, 3 Sb, in that order.

```
ENCUT = 500
ISMEAR = 0
SIGMA = 0.03
ISPIN = 2
LDAU = True
LDAUL = -1 2 2 -1
LDAUU = 0.0 2.2 1.7 0.0
METAGGA = LAK
LORBIT = 1
RWIGS = 0.85 1.45 1.39 1.39

       N       E                     dE             d eps       ncg     rms          rms(c)
DAV:  20    -0.159154207571E+02    0.27081E-04   -0.17091E-04 24952   0.187E-01    0.184E-02
DAV:  21    -0.159154372769E+02   -0.16520E-04   -0.60774E-05 20816   0.135E-01
   1 F= -.15915437E+02 E0= -.15915437E+02  d E =-.723333E-44  mag=    15.0000

band    98 # energy    5.60138865 # occ.  1.00000000
ion      s     py     pz     px    dxy    dyz    dz2    dxz  x2-y2  fy3x2   fxyz   fyz2    fz3   fxz2   fzx2    fx3    tot
    1  0.002  0.008  0.007  0.008  0.000  0.000  0.000  0.000  0.000  0.000  0.000  0.000  0.000  0.000  0.000  0.000  0.025
    2  0.000  0.000  0.000  0.001  0.000  0.000  0.000  0.000  0.000  0.000  0.000  0.000  0.000  0.000  0.000  0.000  0.001
    3  0.002  0.011  0.001  0.002  0.000  0.000  0.000  0.000  0.000  0.000  0.000  0.000  0.000  0.000  0.000  0.000  0.016
    4  0.000  0.000  0.002  0.000  0.000  0.000  0.000  0.000  0.000  0.000  0.000  0.000  0.000  0.000  0.000  0.000  0.003
    5  0.001  0.009  0.017  0.000  0.000  0.000  0.000  0.001  0.000  0.000  0.000  0.000  0.000  0.000  0.000  0.000  0.028
    6  0.003  0.023  0.004  0.000  0.000  0.000  0.000  0.000  0.000  0.000  0.000  0.000  0.000  0.000  0.000  0.000  0.030
    7  0.001  0.000  0.003  0.000  0.000  0.000  0.000  0.000  0.000  0.000  0.000  0.000  0.000  0.000  0.000  0.000  0.004
    8  0.000  0.002  0.003  0.027  0.000  0.000  0.000  0.000  0.000  0.000  0.000  0.000  0.000  0.000  0.000  0.000  0.033
    9  0.001  0.005  0.017  0.002  0.000  0.000  0.000  0.000  0.000  0.000  0.000  0.000  0.000  0.000  0.000  0.000  0.025
   10  0.001  0.006  0.004  0.002  0.000  0.000  0.000  0.000  0.000  0.000  0.000  0.000  0.000  0.000  0.000  0.000  0.012
   11  0.001  0.001  0.000  0.000  0.000  0.000  0.000  0.000  0.000  0.000  0.000  0.000  0.000  0.000  0.000  0.000  0.001
   12  0.002  0.008  0.007  0.029  0.000  0.000  0.000  0.000  0.000  0.000  0.000  0.000  0.000  0.000  0.000  0.000  0.046
   13  0.003  0.024  0.005  0.001  0.000  0.000  0.000  0.000  0.000  0.000  0.000  0.000  0.000  0.000  0.000  0.000  0.034
   14  0.000  0.001  0.000  0.000  0.001  0.028  0.020  0.034  0.003  0.000  0.000  0.000  0.001  0.001  0.000  0.000  0.090
   15  0.002  0.000  0.000  0.001  0.144  0.022  0.013  0.110  0.038  0.000  0.000  0.000  0.000  0.000  0.000  0.000  0.330
   16  0.002  0.000  0.001  0.000  0.003  0.000  0.005  0.003  0.003  0.000  0.000  0.000  0.000  0.000  0.000  0.000  0.018
   17  0.003  0.000  0.000  0.001  0.075  0.026  0.022  0.055  0.013  0.000  0.000  0.000  0.000  0.000  0.000  0.000  0.196
   18  0.000  0.002  0.001  0.000  0.000  0.000  0.000  0.000  0.000  0.000  0.000  0.000  0.000  0.000  0.000  0.000  0.005
   19  0.000  0.001  0.003  0.002  0.000  0.000  0.002  0.000  0.001  0.000  0.001  0.001  0.000  0.000  0.000  0.000  0.012
   20  0.000  0.000  0.001  0.003  0.000  0.000  0.001  0.000  0.000  0.000  0.000  0.000  0.000  0.000  0.000  0.000  0.007
tot    0.023  0.101  0.076  0.080  0.224  0.077  0.065  0.203  0.058  0.001  0.001  0.001  0.001  0.001  0.001  0.001  0.916
```

The filled states of r²SCAN+U, per eV and atom, summed from VASP's projections with a Gaussian of standard deviation 0.15 eV, and the two spectra in barns per eV and atom, are below. Rows with next to no filled states are left out.

| Binding energy (eV) | O s | O p | V s | V p | V d | V f | Mn s | Mn p | Mn d | Mn f | Sb s | Sb p | Sb d | Sb f | At 1.5 keV | At 6 keV |
| --- | --- | --- | --- | --- | --- | --- | --- | --- | --- | --- | --- | --- | --- | --- | --- | --- |
| -0.4 | 0.000 | 0.000 | 0.000 | 0.000 | 0.000 | 0.000 | 0.000 | 0.000 | 0.000 | 0.000 | 0.000 | 0.000 | 0.000 | 0.000 | 3.21 | 0.0305 |
| -0.2 | 0.000 | 0.005 | 0.000 | 0.000 | 0.001 | 0.000 | 0.000 | 0.000 | 0.011 | 0.000 | 0.000 | 0.000 | 0.000 | 0.000 | 11.8 | 0.115 |
| 0.0 | 0.002 | 0.028 | 0.000 | 0.000 | 0.008 | 0.000 | 0.001 | 0.000 | 0.059 | 0.000 | 0.001 | 0.001 | 0.001 | 0.000 | 26.6 | 0.267 |
| 0.2 | 0.004 | 0.047 | 0.000 | 0.000 | 0.018 | 0.000 | 0.001 | 0.001 | 0.102 | 0.000 | 0.001 | 0.002 | 0.001 | 0.001 | 40.2 | 0.408 |
| 0.4 | 0.003 | 0.044 | 0.000 | 0.000 | 0.026 | 0.000 | 0.001 | 0.001 | 0.086 | 0.000 | 0.001 | 0.002 | 0.001 | 0.001 | 48.2 | 0.48 |
| 0.6 | 0.002 | 0.066 | 0.000 | 0.001 | 0.050 | 0.000 | 0.001 | 0.001 | 0.096 | 0.001 | 0.001 | 0.002 | 0.001 | 0.001 | 56.5 | 0.539 |
| 0.8 | 0.003 | 0.093 | 0.000 | 0.001 | 0.051 | 0.001 | 0.002 | 0.002 | 0.143 | 0.001 | 0.001 | 0.002 | 0.002 | 0.001 | 63 | 0.583 |
| 1.0 | 0.003 | 0.076 | 0.000 | 0.001 | 0.024 | 0.001 | 0.001 | 0.002 | 0.133 | 0.001 | 0.001 | 0.002 | 0.002 | 0.001 | 60.9 | 0.545 |
| 1.2 | 0.002 | 0.052 | 0.000 | 0.001 | 0.007 | 0.001 | 0.001 | 0.001 | 0.099 | 0.000 | 0.001 | 0.001 | 0.001 | 0.001 | 59.5 | 0.496 |
| 1.4 | 0.001 | 0.109 | 0.000 | 0.001 | 0.005 | 0.001 | 0.001 | 0.001 | 0.153 | 0.001 | 0.001 | 0.001 | 0.002 | 0.001 | 72.7 | 0.563 |
| 1.6 | 0.002 | 0.211 | 0.000 | 0.001 | 0.010 | 0.002 | 0.001 | 0.002 | 0.227 | 0.002 | 0.001 | 0.002 | 0.003 | 0.003 | 94 | 0.722 |
| 1.8 | 0.002 | 0.210 | 0.000 | 0.001 | 0.014 | 0.002 | 0.001 | 0.002 | 0.240 | 0.002 | 0.001 | 0.003 | 0.003 | 0.003 | 110 | 0.882 |
| 2.0 | 0.002 | 0.280 | 0.000 | 0.003 | 0.016 | 0.004 | 0.001 | 0.003 | 0.232 | 0.003 | 0.001 | 0.004 | 0.005 | 0.004 | 121 | 1.05 |
| 2.2 | 0.003 | 0.415 | 0.000 | 0.004 | 0.017 | 0.006 | 0.001 | 0.004 | 0.188 | 0.004 | 0.002 | 0.004 | 0.007 | 0.007 | 129 | 1.22 |
| 2.4 | 0.003 | 0.478 | 0.001 | 0.004 | 0.017 | 0.006 | 0.002 | 0.004 | 0.130 | 0.004 | 0.001 | 0.004 | 0.009 | 0.008 | 134 | 1.36 |
| 2.6 | 0.003 | 0.496 | 0.001 | 0.004 | 0.016 | 0.006 | 0.002 | 0.006 | 0.109 | 0.005 | 0.001 | 0.004 | 0.011 | 0.009 | 138 | 1.5 |
| 2.8 | 0.003 | 0.483 | 0.001 | 0.005 | 0.015 | 0.005 | 0.002 | 0.006 | 0.104 | 0.004 | 0.001 | 0.005 | 0.012 | 0.009 | 146 | 1.66 |
| 3.0 | 0.003 | 0.482 | 0.001 | 0.006 | 0.016 | 0.005 | 0.002 | 0.008 | 0.099 | 0.004 | 0.001 | 0.005 | 0.015 | 0.008 | 161 | 1.91 |
| 3.2 | 0.003 | 0.521 | 0.001 | 0.007 | 0.016 | 0.005 | 0.002 | 0.010 | 0.099 | 0.005 | 0.002 | 0.006 | 0.020 | 0.009 | 180 | 2.23 |
| 3.4 | 0.003 | 0.539 | 0.002 | 0.008 | 0.017 | 0.004 | 0.003 | 0.012 | 0.099 | 0.005 | 0.002 | 0.008 | 0.024 | 0.009 | 194 | 2.47 |
| 3.6 | 0.003 | 0.514 | 0.002 | 0.008 | 0.019 | 0.003 | 0.004 | 0.013 | 0.095 | 0.004 | 0.001 | 0.008 | 0.023 | 0.009 | 193 | 2.54 |
| 3.8 | 0.003 | 0.462 | 0.003 | 0.008 | 0.024 | 0.003 | 0.004 | 0.013 | 0.086 | 0.004 | 0.001 | 0.009 | 0.019 | 0.008 | 184 | 2.48 |
| 4.0 | 0.004 | 0.440 | 0.003 | 0.007 | 0.028 | 0.002 | 0.005 | 0.014 | 0.091 | 0.003 | 0.001 | 0.009 | 0.018 | 0.008 | 176 | 2.43 |
| 4.2 | 0.004 | 0.413 | 0.004 | 0.006 | 0.028 | 0.002 | 0.006 | 0.013 | 0.098 | 0.003 | 0.001 | 0.010 | 0.017 | 0.008 | 169 | 2.41 |
| 4.4 | 0.004 | 0.378 | 0.004 | 0.006 | 0.027 | 0.002 | 0.006 | 0.012 | 0.098 | 0.002 | 0.001 | 0.011 | 0.014 | 0.007 | 162 | 2.41 |
| 4.6 | 0.004 | 0.370 | 0.005 | 0.007 | 0.028 | 0.002 | 0.007 | 0.013 | 0.097 | 0.002 | 0.002 | 0.013 | 0.013 | 0.007 | 157 | 2.45 |
| 4.8 | 0.005 | 0.353 | 0.005 | 0.008 | 0.030 | 0.002 | 0.008 | 0.013 | 0.087 | 0.002 | 0.002 | 0.015 | 0.012 | 0.006 | 152 | 2.51 |
| 5.0 | 0.005 | 0.314 | 0.005 | 0.007 | 0.030 | 0.002 | 0.009 | 0.012 | 0.073 | 0.002 | 0.002 | 0.017 | 0.011 | 0.004 | 146 | 2.58 |
| 5.2 | 0.006 | 0.295 | 0.006 | 0.006 | 0.029 | 0.002 | 0.009 | 0.011 | 0.072 | 0.002 | 0.002 | 0.019 | 0.010 | 0.004 | 143 | 2.68 |
| 5.4 | 0.006 | 0.278 | 0.006 | 0.005 | 0.027 | 0.002 | 0.009 | 0.010 | 0.081 | 0.001 | 0.002 | 0.023 | 0.010 | 0.003 | 142 | 2.79 |
| 5.6 | 0.006 | 0.266 | 0.006 | 0.005 | 0.027 | 0.002 | 0.010 | 0.008 | 0.082 | 0.001 | 0.002 | 0.026 | 0.009 | 0.003 | 138 | 2.87 |
| 5.8 | 0.006 | 0.231 | 0.005 | 0.004 | 0.023 | 0.001 | 0.009 | 0.007 | 0.064 | 0.001 | 0.002 | 0.030 | 0.008 | 0.002 | 132 | 2.95 |
| 6.0 | 0.006 | 0.215 | 0.003 | 0.003 | 0.019 | 0.001 | 0.008 | 0.006 | 0.047 | 0.001 | 0.001 | 0.040 | 0.007 | 0.002 | 126 | 3.08 |
| 6.2 | 0.006 | 0.212 | 0.003 | 0.003 | 0.017 | 0.001 | 0.007 | 0.006 | 0.042 | 0.001 | 0.001 | 0.047 | 0.006 | 0.002 | 123 | 3.22 |
| 6.4 | 0.005 | 0.197 | 0.002 | 0.002 | 0.014 | 0.001 | 0.006 | 0.005 | 0.037 | 0.001 | 0.001 | 0.050 | 0.005 | 0.002 | 121 | 3.38 |
| 6.6 | 0.006 | 0.197 | 0.002 | 0.002 | 0.010 | 0.001 | 0.006 | 0.006 | 0.028 | 0.001 | 0.001 | 0.056 | 0.004 | 0.002 | 124 | 3.67 |
| 6.8 | 0.007 | 0.221 | 0.001 | 0.001 | 0.009 | 0.001 | 0.008 | 0.007 | 0.028 | 0.001 | 0.002 | 0.068 | 0.004 | 0.003 | 132 | 4.05 |
| 7.0 | 0.008 | 0.230 | 0.001 | 0.001 | 0.008 | 0.001 | 0.009 | 0.006 | 0.029 | 0.001 | 0.002 | 0.076 | 0.004 | 0.003 | 132 | 4.19 |
| 7.2 | 0.007 | 0.198 | 0.001 | 0.001 | 0.006 | 0.000 | 0.008 | 0.005 | 0.024 | 0.001 | 0.001 | 0.070 | 0.003 | 0.002 | 115 | 3.71 |
| 7.4 | 0.004 | 0.130 | 0.000 | 0.000 | 0.003 | 0.000 | 0.006 | 0.003 | 0.015 | 0.001 | 0.001 | 0.048 | 0.002 | 0.001 | 80.1 | 2.63 |
| 7.6 | 0.001 | 0.047 | 0.000 | 0.000 | 0.001 | 0.000 | 0.002 | 0.001 | 0.006 | 0.000 | 0.000 | 0.018 | 0.001 | 0.000 | 41.5 | 1.38 |
| 7.8 | 0.000 | 0.006 | 0.000 | 0.000 | 0.000 | 0.000 | 0.000 | 0.000 | 0.001 | 0.000 | 0.000 | 0.002 | 0.000 | 0.000 | 14.9 | 0.501 |
| 8.2 | 0.000 | 0.001 | 0.000 | 0.000 | 0.000 | 0.000 | 0.000 | 0.000 | 0.000 | 0.000 | 0.001 | 0.000 | 0.000 | 0.000 | 8.02 | 0.385 |
| 8.4 | 0.003 | 0.009 | 0.000 | 0.000 | 0.000 | 0.000 | 0.001 | 0.000 | 0.000 | 0.000 | 0.008 | 0.001 | 0.000 | 0.000 | 24.1 | 1.18 |
| 8.6 | 0.011 | 0.036 | 0.000 | 0.000 | 0.001 | 0.000 | 0.002 | 0.001 | 0.002 | 0.000 | 0.032 | 0.003 | 0.001 | 0.001 | 47.4 | 2.31 |
| 8.8 | 0.015 | 0.051 | 0.000 | 0.000 | 0.001 | 0.000 | 0.003 | 0.002 | 0.004 | 0.001 | 0.046 | 0.004 | 0.001 | 0.001 | 60.3 | 2.94 |
| 9.0 | 0.011 | 0.035 | 0.000 | 0.000 | 0.001 | 0.000 | 0.001 | 0.001 | 0.003 | 0.000 | 0.032 | 0.003 | 0.001 | 0.001 | 55.3 | 2.71 |
| 9.2 | 0.006 | 0.019 | 0.000 | 0.000 | 0.000 | 0.000 | 0.000 | 0.001 | 0.002 | 0.000 | 0.019 | 0.002 | 0.000 | 0.000 | 50.5 | 2.52 |
| 9.4 | 0.009 | 0.031 | 0.000 | 0.000 | 0.001 | 0.000 | 0.001 | 0.001 | 0.002 | 0.000 | 0.035 | 0.002 | 0.001 | 0.000 | 63.4 | 3.25 |
| 9.6 | 0.018 | 0.060 | 0.001 | 0.000 | 0.001 | 0.000 | 0.002 | 0.002 | 0.004 | 0.001 | 0.069 | 0.004 | 0.001 | 0.001 | 79.9 | 4.16 |
| 9.8 | 0.014 | 0.050 | 0.001 | 0.000 | 0.001 | 0.000 | 0.002 | 0.001 | 0.004 | 0.001 | 0.058 | 0.003 | 0.001 | 0.001 | 74.4 | 3.9 |
| 10.0 | 0.006 | 0.022 | 0.000 | 0.000 | 0.000 | 0.000 | 0.001 | 0.001 | 0.002 | 0.000 | 0.027 | 0.001 | 0.000 | 0.000 | 53 | 2.81 |
| 10.2 | 0.004 | 0.016 | 0.000 | 0.000 | 0.000 | 0.000 | 0.000 | 0.000 | 0.001 | 0.000 | 0.020 | 0.001 | 0.000 | 0.000 | 41.3 | 2.26 |
| 10.4 | 0.005 | 0.023 | 0.000 | 0.000 | 0.000 | 0.000 | 0.000 | 0.000 | 0.001 | 0.000 | 0.031 | 0.001 | 0.000 | 0.000 | 47.5 | 2.67 |
| 10.6 | 0.007 | 0.037 | 0.000 | 0.000 | 0.000 | 0.000 | 0.000 | 0.001 | 0.001 | 0.000 | 0.054 | 0.002 | 0.001 | 0.000 | 58.1 | 3.33 |
| 10.8 | 0.006 | 0.036 | 0.000 | 0.000 | 0.000 | 0.000 | 0.000 | 0.001 | 0.001 | 0.000 | 0.055 | 0.002 | 0.000 | 0.000 | 55.3 | 3.21 |
| 11.0 | 0.003 | 0.018 | 0.000 | 0.000 | 0.000 | 0.000 | 0.000 | 0.000 | 0.000 | 0.000 | 0.029 | 0.001 | 0.000 | 0.000 | 36.6 | 2.15 |
| 11.2 | 0.001 | 0.004 | 0.000 | 0.000 | 0.000 | 0.000 | 0.000 | 0.000 | 0.000 | 0.000 | 0.006 | 0.000 | 0.000 | 0.000 | 16 | 0.947 |
| 11.4 | 0.000 | 0.000 | 0.000 | 0.000 | 0.000 | 0.000 | 0.000 | 0.000 | 0.000 | 0.000 | 0.000 | 0.000 | 0.000 | 0.000 | 4.42 | 0.263 |
| 18.2 | 0.015 | 0.000 | 0.000 | 0.000 | 0.000 | 0.000 | 0.000 | 0.000 | 0.000 | 0.000 | 0.000 | 0.000 | 0.001 | 0.000 | 82.5 | 1.55 |
| 18.4 | 0.138 | 0.000 | 0.000 | 0.003 | 0.004 | 0.002 | 0.000 | 0.001 | 0.002 | 0.000 | 0.000 | 0.001 | 0.007 | 0.001 | 223 | 4.19 |
| 18.6 | 0.335 | 0.001 | 0.001 | 0.007 | 0.010 | 0.003 | 0.001 | 0.004 | 0.005 | 0.001 | 0.000 | 0.003 | 0.017 | 0.001 | 398 | 7.51 |
| 18.8 | 0.412 | 0.001 | 0.003 | 0.009 | 0.013 | 0.004 | 0.002 | 0.006 | 0.007 | 0.002 | 0.001 | 0.004 | 0.020 | 0.001 | 529 | 10 |
| 19.0 | 0.494 | 0.001 | 0.005 | 0.013 | 0.014 | 0.005 | 0.003 | 0.007 | 0.007 | 0.002 | 0.001 | 0.006 | 0.021 | 0.002 | 568 | 10.9 |
| 19.2 | 0.383 | 0.001 | 0.003 | 0.007 | 0.007 | 0.003 | 0.003 | 0.005 | 0.005 | 0.002 | 0.001 | 0.008 | 0.016 | 0.003 | 521 | 10.2 |
| 19.4 | 0.297 | 0.002 | 0.002 | 0.003 | 0.003 | 0.001 | 0.002 | 0.004 | 0.004 | 0.001 | 0.002 | 0.014 | 0.009 | 0.003 | 479 | 9.65 |
| 19.6 | 0.413 | 0.003 | 0.002 | 0.004 | 0.004 | 0.001 | 0.003 | 0.005 | 0.005 | 0.002 | 0.003 | 0.025 | 0.008 | 0.005 | 500 | 10.4 |
| 19.8 | 0.453 | 0.003 | 0.002 | 0.003 | 0.003 | 0.001 | 0.003 | 0.005 | 0.006 | 0.002 | 0.005 | 0.030 | 0.006 | 0.006 | 513 | 10.8 |
| 20.0 | 0.389 | 0.003 | 0.003 | 0.002 | 0.002 | 0.001 | 0.003 | 0.004 | 0.004 | 0.001 | 0.005 | 0.028 | 0.004 | 0.005 | 456 | 9.79 |
| 20.2 | 0.277 | 0.002 | 0.003 | 0.001 | 0.001 | 0.000 | 0.004 | 0.003 | 0.002 | 0.001 | 0.005 | 0.020 | 0.002 | 0.004 | 346 | 7.58 |
| 20.4 | 0.152 | 0.002 | 0.002 | 0.001 | 0.000 | 0.000 | 0.002 | 0.001 | 0.001 | 0.000 | 0.007 | 0.010 | 0.002 | 0.002 | 241 | 5.47 |
| 20.6 | 0.113 | 0.002 | 0.001 | 0.001 | 0.000 | 0.000 | 0.001 | 0.001 | 0.001 | 0.000 | 0.012 | 0.006 | 0.001 | 0.001 | 187 | 4.53 |
| 20.8 | 0.139 | 0.002 | 0.002 | 0.001 | 0.000 | 0.000 | 0.001 | 0.001 | 0.001 | 0.000 | 0.021 | 0.005 | 0.001 | 0.001 | 180 | 4.57 |
| 21.0 | 0.149 | 0.003 | 0.002 | 0.001 | 0.000 | 0.000 | 0.002 | 0.001 | 0.001 | 0.000 | 0.025 | 0.004 | 0.001 | 0.001 | 170 | 4.44 |
| 21.2 | 0.089 | 0.002 | 0.001 | 0.000 | 0.000 | 0.000 | 0.001 | 0.001 | 0.001 | 0.000 | 0.016 | 0.003 | 0.001 | 0.000 | 140 | 3.74 |
| 21.4 | 0.074 | 0.001 | 0.000 | 0.000 | 0.000 | 0.000 | 0.000 | 0.001 | 0.000 | 0.000 | 0.016 | 0.002 | 0.001 | 0.000 | 117 | 3.21 |
| 21.6 | 0.086 | 0.002 | 0.000 | 0.000 | 0.000 | 0.000 | 0.001 | 0.001 | 0.000 | 0.000 | 0.020 | 0.002 | 0.000 | 0.000 | 107 | 2.99 |
| 21.8 | 0.075 | 0.001 | 0.000 | 0.000 | 0.000 | 0.000 | 0.001 | 0.000 | 0.000 | 0.000 | 0.018 | 0.001 | 0.000 | 0.000 | 85.8 | 2.43 |
| 22.0 | 0.028 | 0.000 | 0.000 | 0.000 | 0.000 | 0.000 | 0.000 | 0.000 | 0.000 | 0.000 | 0.007 | 0.000 | 0.000 | 0.000 | 49 | 1.4 |
| 22.2 | 0.003 | 0.000 | 0.000 | 0.000 | 0.000 | 0.000 | 0.000 | 0.000 | 0.000 | 0.000 | 0.001 | 0.000 | 0.000 | 0.000 | 17.9 | 0.512 |
| 30.0 | 0.000 | 0.000 | 0.000 | 0.000 | 0.000 | 0.000 | 0.000 | 0.000 | 0.000 | 0.000 | 0.000 | 0.000 | 0.009 | 0.000 | 472 | 6.51 |
| 30.2 | 0.000 | 0.000 | 0.000 | 0.000 | 0.000 | 0.000 | 0.000 | 0.000 | 0.000 | 0.000 | 0.000 | 0.000 | 0.201 | 0.000 | 1640 | 22.7 |
| 30.4 | 0.001 | 0.001 | 0.000 | 0.000 | 0.000 | 0.000 | 0.000 | 0.000 | 0.000 | 0.000 | 0.000 | 0.000 | 0.855 | 0.000 | 3760 | 51.8 |
| 30.6 | 0.005 | 0.003 | 0.000 | 0.000 | 0.000 | 0.000 | 0.000 | 0.000 | 0.000 | 0.000 | 0.000 | 0.000 | 1.497 | 0.000 | 6190 | 85.4 |
| 30.8 | 0.008 | 0.004 | 0.000 | 0.000 | 0.000 | 0.000 | 0.000 | 0.000 | 0.000 | 0.000 | 0.000 | 0.000 | 2.294 | 0.000 | 7480 | 103 |
| 31.0 | 0.012 | 0.005 | 0.000 | 0.000 | 0.000 | 0.000 | 0.000 | 0.000 | 0.000 | 0.000 | 0.000 | 0.000 | 1.741 | 0.000 | 6330 | 87.2 |
| 31.2 | 0.009 | 0.003 | 0.000 | 0.000 | 0.000 | 0.000 | 0.000 | 0.000 | 0.000 | 0.000 | 0.000 | 0.000 | 0.676 | 0.000 | 3600 | 49.6 |
| 31.4 | 0.001 | 0.000 | 0.000 | 0.000 | 0.000 | 0.000 | 0.000 | 0.000 | 0.000 | 0.000 | 0.000 | 0.000 | 0.084 | 0.000 | 1330 | 18.3 |
| 31.6 | 0.000 | 0.000 | 0.000 | 0.000 | 0.000 | 0.000 | 0.000 | 0.000 | 0.000 | 0.000 | 0.000 | 0.000 | 0.002 | 0.000 | 302 | 4.17 |

The peaks at 1.5 keV are below. A peak's place in LAK is the energy that has the same share of the electrons above it.

| Phase | Binding energy (eV) | In LAK (eV) | Height (b/eV per atom) | Made of |
| --- | --- | --- | --- | --- |
| F3-1 | 3.5 ± <0.1 | 3.5 | 195 | Sb d 48%, O p 21%, Mn d 14% |
| F3-1 | 6.9 ± <0.1 | 6.9 | 134 | Sb p 53%, O p 13%, Sb d 12% |
| F3-1 | 9.7 ± 0.1 | 9.6 | 80.5 | Sb s 66%, O s 18% |
| F3-1 | 10.7 ± 0.1 | 10.6 | 59.1 | Sb s 78%, O s 11% |
| F3-1 | 19.0 ± 0.5 | 19.5 | 568 | O s 82%, Sb d 14% |
| F3-1 | 19.7 ± 0.5 | 20.2 | 513 | O s 87% |
| F3-1 | 30.8 ± 0.3 | 31.1 | 7480 | Sb d 100% |

### MnSb2O6, a competing phase

In r²SCAN+U, on a 6×4×4 mesh, the highest filled level is at 5.8796 eV. The settings and the last cycles are below, and then, as a sample of VASP's projections, those of the highest filled band of spin up at the first k-point. The atoms are 18 O, 3 Mn, 6 Sb, in that order.

```
ENCUT = 500
ISMEAR = 0
SIGMA = 0.03
ISPIN = 2
LDAU = True
LDAUL = -1 2 -1
LDAUU = 0.0 1.7 0.0
METAGGA = R2SCAN
LORBIT = 1
RWIGS = 0.85 1.39 1.39

       N       E                     dE             d eps       ncg     rms          rms(c)
DAV:  20    -0.355957912709E+03   -0.22651E-04   -0.52800E-04 14288   0.366E-01    0.781E-02
DAV:  21    -0.355957926049E+03   -0.13339E-04   -0.19086E-04 12114   0.181E-01
   1 F= -.35595793E+03 E0= -.35595793E+03  d E =-.139028E-38  mag=    15.0000

band   129 # energy    5.80748443 # occ.  1.00000000
ion      s     py     pz     px    dxy    dyz    dz2    dxz  x2-y2  fy3x2   fxyz   fyz2    fz3   fxz2   fzx2    fx3    tot
    1  0.001  0.013  0.012  0.004  0.000  0.000  0.000  0.000  0.000  0.000  0.000  0.000  0.000  0.000  0.000  0.000  0.030
    2  0.001  0.013  0.012  0.004  0.000  0.000  0.000  0.000  0.000  0.000  0.000  0.000  0.000  0.000  0.000  0.000  0.030
    3  0.001  0.000  0.012  0.017  0.000  0.000  0.000  0.000  0.000  0.000  0.000  0.000  0.000  0.000  0.000  0.000  0.030
    4  0.001  0.000  0.012  0.017  0.000  0.000  0.000  0.000  0.000  0.000  0.000  0.000  0.000  0.000  0.000  0.000  0.030
    5  0.001  0.013  0.012  0.004  0.000  0.000  0.000  0.000  0.000  0.000  0.000  0.000  0.000  0.000  0.000  0.000  0.030
    6  0.001  0.013  0.012  0.004  0.000  0.000  0.000  0.000  0.000  0.000  0.000  0.000  0.000  0.000  0.000  0.000  0.030
    7  0.000  0.007  0.008  0.001  0.000  0.000  0.000  0.000  0.000  0.000  0.000  0.000  0.000  0.000  0.000  0.000  0.016
    8  0.000  0.004  0.008  0.004  0.000  0.000  0.000  0.000  0.000  0.000  0.000  0.000  0.000  0.000  0.000  0.000  0.016
    9  0.000  0.000  0.008  0.007  0.000  0.000  0.000  0.000  0.000  0.000  0.000  0.000  0.000  0.000  0.000  0.000  0.016
   10  0.000  0.000  0.008  0.007  0.000  0.000  0.000  0.000  0.000  0.000  0.000  0.000  0.000  0.000  0.000  0.000  0.016
   11  0.000  0.004  0.008  0.004  0.000  0.000  0.000  0.000  0.000  0.000  0.000  0.000  0.000  0.000  0.000  0.000  0.016
   12  0.000  0.007  0.008  0.001  0.000  0.000  0.000  0.000  0.000  0.000  0.000  0.000  0.000  0.000  0.000  0.000  0.016
   13  0.001  0.001  0.001  0.001  0.000  0.000  0.000  0.000  0.000  0.000  0.000  0.000  0.000  0.000  0.000  0.000  0.004
   14  0.001  0.002  0.001  0.000  0.000  0.000  0.000  0.000  0.000  0.000  0.000  0.000  0.000  0.000  0.000  0.000  0.004
   15  0.001  0.000  0.001  0.002  0.000  0.000  0.000  0.000  0.000  0.000  0.000  0.000  0.000  0.000  0.000  0.000  0.004
   16  0.001  0.000  0.001  0.002  0.000  0.000  0.000  0.000  0.000  0.000  0.000  0.000  0.000  0.000  0.000  0.000  0.004
   17  0.001  0.002  0.001  0.000  0.000  0.000  0.000  0.000  0.000  0.000  0.000  0.000  0.000  0.000  0.000  0.000  0.004
   18  0.001  0.001  0.001  0.001  0.000  0.000  0.000  0.000  0.000  0.000  0.000  0.000  0.000  0.000  0.000  0.000  0.004
   19  0.000  0.000  0.000  0.002  0.000  0.132  0.001  0.000  0.065  0.000  0.000  0.000  0.000  0.000  0.000  0.000  0.199
   20  0.000  0.001  0.000  0.000  0.049  0.033  0.000  0.099  0.016  0.000  0.000  0.000  0.000  0.000  0.000  0.000  0.199
   21  0.000  0.001  0.000  0.000  0.049  0.033  0.001  0.099  0.016  0.000  0.000  0.000  0.000  0.000  0.000  0.000  0.199
   22  0.000  0.000  0.000  0.000  0.000  0.000  0.000  0.000  0.000  0.000  0.000  0.000  0.000  0.000  0.000  0.000  0.001
   23  0.000  0.000  0.000  0.000  0.000  0.000  0.000  0.000  0.000  0.000  0.000  0.000  0.001  0.000  0.000  0.000  0.002
   24  0.000  0.000  0.000  0.000  0.000  0.000  0.000  0.000  0.000  0.000  0.000  0.000  0.001  0.000  0.000  0.000  0.002
   25  0.000  0.000  0.000  0.001  0.000  0.003  0.000  0.000  0.002  0.000  0.002  0.000  0.000  0.000  0.000  0.000  0.007
   26  0.000  0.001  0.000  0.000  0.001  0.001  0.000  0.002  0.000  0.000  0.000  0.000  0.000  0.000  0.001  0.000  0.007
   27  0.000  0.001  0.000  0.000  0.001  0.001  0.000  0.002  0.000  0.000  0.000  0.000  0.000  0.000  0.001  0.000  0.007
tot    0.015  0.086  0.122  0.085  0.100  0.203  0.002  0.203  0.100  0.001  0.002  0.000  0.002  0.000  0.002  0.001  0.924
```

In LAK+U, on a 6×4×4 mesh, the highest filled level is at 6.0516 eV. The settings and the last cycles are below, and then, as a sample of VASP's projections, those of the highest filled band of spin up at the first k-point. The atoms are 18 O, 3 Mn, 6 Sb, in that order.

```
ENCUT = 500
ISMEAR = 0
SIGMA = 0.03
ISPIN = 2
LDAU = True
LDAUL = -1 2 -1
LDAUU = 0.0 1.7 0.0
METAGGA = LAK
LORBIT = 1
RWIGS = 0.85 1.39 1.39

       N       E                     dE             d eps       ncg     rms          rms(c)
DAV:  24     0.389387543705E+02   -0.33781E-04   -0.26937E-05  9304   0.174E-01    0.756E-02
DAV:  25     0.389387812491E+02    0.26879E-04   -0.24230E-05  9232   0.166E-01
   1 F= 0.38938781E+02 E0= 0.38938781E+02  d E =-.285279E-38  mag=    14.9997

band   129 # energy    5.98259002 # occ.  1.00000000
ion      s     py     pz     px    dxy    dyz    dz2    dxz  x2-y2  fy3x2   fxyz   fyz2    fz3   fxz2   fzx2    fx3    tot
    1  0.001  0.012  0.011  0.004  0.000  0.000  0.000  0.000  0.000  0.000  0.000  0.000  0.000  0.000  0.000  0.000  0.030
    2  0.001  0.013  0.011  0.004  0.000  0.000  0.000  0.000  0.000  0.000  0.000  0.000  0.000  0.000  0.000  0.000  0.030
    3  0.001  0.000  0.011  0.017  0.000  0.000  0.000  0.000  0.000  0.000  0.000  0.000  0.000  0.000  0.000  0.000  0.030
    4  0.001  0.000  0.011  0.017  0.000  0.000  0.000  0.000  0.000  0.000  0.000  0.000  0.000  0.000  0.000  0.000  0.030
    5  0.001  0.012  0.011  0.004  0.000  0.000  0.000  0.000  0.000  0.000  0.000  0.000  0.000  0.000  0.000  0.000  0.030
    6  0.001  0.013  0.011  0.004  0.000  0.000  0.000  0.000  0.000  0.000  0.000  0.000  0.000  0.000  0.000  0.000  0.030
    7  0.000  0.007  0.008  0.001  0.000  0.000  0.000  0.000  0.000  0.000  0.000  0.000  0.000  0.000  0.000  0.000  0.016
    8  0.000  0.004  0.008  0.004  0.000  0.000  0.000  0.000  0.000  0.000  0.000  0.000  0.000  0.000  0.000  0.000  0.016
    9  0.000  0.000  0.008  0.007  0.000  0.000  0.000  0.000  0.000  0.000  0.000  0.000  0.000  0.000  0.000  0.000  0.016
   10  0.000  0.000  0.008  0.007  0.000  0.000  0.000  0.000  0.000  0.000  0.000  0.000  0.000  0.000  0.000  0.000  0.016
   11  0.000  0.004  0.008  0.004  0.000  0.000  0.000  0.000  0.000  0.000  0.000  0.000  0.000  0.000  0.000  0.000  0.016
   12  0.000  0.007  0.008  0.001  0.000  0.000  0.000  0.000  0.000  0.000  0.000  0.000  0.000  0.000  0.000  0.000  0.016
   13  0.001  0.001  0.001  0.001  0.000  0.000  0.000  0.000  0.000  0.000  0.000  0.000  0.000  0.000  0.000  0.000  0.004
   14  0.001  0.002  0.001  0.000  0.000  0.000  0.000  0.000  0.000  0.000  0.000  0.000  0.000  0.000  0.000  0.000  0.004
   15  0.001  0.000  0.001  0.002  0.000  0.000  0.000  0.000  0.000  0.000  0.000  0.000  0.000  0.000  0.000  0.000  0.004
   16  0.001  0.000  0.001  0.002  0.000  0.000  0.000  0.000  0.000  0.000  0.000  0.000  0.000  0.000  0.000  0.000  0.004
   17  0.001  0.002  0.001  0.000  0.000  0.000  0.000  0.000  0.000  0.000  0.000  0.000  0.000  0.000  0.000  0.000  0.004
   18  0.001  0.001  0.001  0.001  0.000  0.000  0.000  0.000  0.000  0.000  0.000  0.000  0.000  0.000  0.000  0.000  0.004
   19  0.000  0.000  0.000  0.002  0.000  0.134  0.001  0.000  0.066  0.000  0.000  0.000  0.000  0.000  0.000  0.000  0.202
   20  0.000  0.001  0.000  0.000  0.049  0.033  0.001  0.100  0.016  0.000  0.000  0.000  0.000  0.000  0.000  0.000  0.201
   21  0.000  0.001  0.000  0.000  0.049  0.034  0.001  0.100  0.017  0.000  0.000  0.000  0.000  0.000  0.000  0.000  0.202
   22  0.000  0.000  0.000  0.000  0.000  0.000  0.000  0.000  0.000  0.000  0.000  0.000  0.000  0.000  0.000  0.000  0.001
   23  0.000  0.000  0.000  0.000  0.000  0.000  0.000  0.000  0.000  0.000  0.000  0.000  0.001  0.000  0.000  0.000  0.002
   24  0.000  0.000  0.000  0.000  0.000  0.000  0.000  0.000  0.000  0.000  0.000  0.000  0.001  0.000  0.000  0.000  0.002
   25  0.000  0.000  0.000  0.001  0.000  0.003  0.000  0.000  0.002  0.000  0.002  0.000  0.000  0.000  0.000  0.000  0.007
   26  0.000  0.001  0.000  0.000  0.001  0.001  0.000  0.002  0.000  0.000  0.000  0.000  0.000  0.000  0.001  0.000  0.007
   27  0.000  0.001  0.000  0.000  0.001  0.001  0.000  0.002  0.000  0.000  0.000  0.000  0.000  0.000  0.001  0.000  0.007
tot    0.014  0.084  0.120  0.084  0.101  0.205  0.002  0.205  0.102  0.001  0.002  0.000  0.002  0.000  0.002  0.001  0.925
```

The filled states of r²SCAN+U, per eV and atom, summed from VASP's projections with a Gaussian of standard deviation 0.15 eV, and the two spectra in barns per eV and atom, are below. Rows with next to no filled states are left out.

| Binding energy (eV) | O s | O p | Mn s | Mn p | Mn d | Sb s | Sb p | Sb d | Sb f | At 1.5 keV | At 6 keV |
| --- | --- | --- | --- | --- | --- | --- | --- | --- | --- | --- | --- |
| -0.4 | 0.000 | 0.000 | 0.000 | 0.000 | 0.001 | 0.000 | 0.000 | 0.000 | 0.000 | 4.17 | 0.0345 |
| -0.2 | 0.000 | 0.007 | 0.000 | 0.000 | 0.014 | 0.000 | 0.000 | 0.000 | 0.000 | 15.9 | 0.136 |
| 0.0 | 0.002 | 0.038 | 0.000 | 0.001 | 0.084 | 0.000 | 0.001 | 0.001 | 0.001 | 37.7 | 0.339 |
| 0.2 | 0.004 | 0.065 | 0.000 | 0.001 | 0.157 | 0.001 | 0.003 | 0.002 | 0.002 | 60.4 | 0.575 |
| 0.4 | 0.006 | 0.063 | 0.000 | 0.001 | 0.177 | 0.002 | 0.004 | 0.003 | 0.001 | 71.2 | 0.72 |
| 0.6 | 0.006 | 0.052 | 0.000 | 0.001 | 0.174 | 0.002 | 0.004 | 0.002 | 0.001 | 64.2 | 0.678 |
| 0.8 | 0.003 | 0.025 | 0.000 | 0.000 | 0.088 | 0.001 | 0.002 | 0.001 | 0.001 | 44 | 0.461 |
| 1.0 | 0.000 | 0.012 | 0.000 | 0.000 | 0.025 | 0.000 | 0.000 | 0.000 | 0.000 | 31.3 | 0.267 |
| 1.2 | 0.000 | 0.047 | 0.000 | 0.000 | 0.084 | 0.000 | 0.000 | 0.001 | 0.001 | 44.1 | 0.28 |
| 1.4 | 0.000 | 0.092 | 0.000 | 0.000 | 0.210 | 0.000 | 0.001 | 0.002 | 0.002 | 76.4 | 0.48 |
| 1.6 | 0.001 | 0.112 | 0.000 | 0.001 | 0.337 | 0.001 | 0.002 | 0.003 | 0.003 | 105 | 0.708 |
| 1.8 | 0.001 | 0.150 | 0.000 | 0.001 | 0.325 | 0.002 | 0.003 | 0.004 | 0.003 | 110 | 0.811 |
| 2.0 | 0.001 | 0.305 | 0.000 | 0.001 | 0.126 | 0.001 | 0.002 | 0.004 | 0.007 | 98.6 | 0.818 |
| 2.2 | 0.001 | 0.455 | 0.000 | 0.001 | 0.044 | 0.001 | 0.002 | 0.007 | 0.011 | 99.2 | 0.938 |
| 2.4 | 0.002 | 0.530 | 0.001 | 0.002 | 0.067 | 0.001 | 0.003 | 0.012 | 0.013 | 122 | 1.27 |
| 2.6 | 0.002 | 0.590 | 0.001 | 0.003 | 0.081 | 0.001 | 0.004 | 0.019 | 0.013 | 153 | 1.71 |
| 2.8 | 0.002 | 0.584 | 0.001 | 0.004 | 0.064 | 0.001 | 0.005 | 0.024 | 0.013 | 182 | 2.16 |
| 3.0 | 0.003 | 0.590 | 0.001 | 0.005 | 0.051 | 0.001 | 0.006 | 0.031 | 0.013 | 213 | 2.65 |
| 3.2 | 0.003 | 0.630 | 0.001 | 0.008 | 0.052 | 0.001 | 0.007 | 0.040 | 0.014 | 243 | 3.13 |
| 3.4 | 0.003 | 0.649 | 0.002 | 0.011 | 0.056 | 0.001 | 0.009 | 0.044 | 0.014 | 257 | 3.4 |
| 3.6 | 0.003 | 0.570 | 0.003 | 0.012 | 0.055 | 0.001 | 0.011 | 0.040 | 0.013 | 243 | 3.32 |
| 3.8 | 0.003 | 0.447 | 0.003 | 0.011 | 0.053 | 0.001 | 0.012 | 0.030 | 0.011 | 214 | 3.04 |
| 4.0 | 0.003 | 0.390 | 0.003 | 0.010 | 0.056 | 0.002 | 0.014 | 0.024 | 0.010 | 188 | 2.84 |
| 4.2 | 0.004 | 0.385 | 0.006 | 0.009 | 0.067 | 0.002 | 0.018 | 0.022 | 0.011 | 173 | 2.81 |
| 4.4 | 0.005 | 0.344 | 0.008 | 0.007 | 0.060 | 0.002 | 0.021 | 0.018 | 0.010 | 161 | 2.84 |
| 4.6 | 0.006 | 0.308 | 0.009 | 0.006 | 0.044 | 0.002 | 0.025 | 0.015 | 0.009 | 151 | 2.92 |
| 4.8 | 0.006 | 0.286 | 0.009 | 0.005 | 0.033 | 0.002 | 0.031 | 0.014 | 0.008 | 145 | 3.06 |
| 5.0 | 0.006 | 0.280 | 0.008 | 0.005 | 0.026 | 0.002 | 0.038 | 0.014 | 0.007 | 143 | 3.22 |
| 5.2 | 0.006 | 0.257 | 0.005 | 0.004 | 0.020 | 0.002 | 0.042 | 0.013 | 0.006 | 139 | 3.27 |
| 5.4 | 0.006 | 0.218 | 0.002 | 0.004 | 0.016 | 0.002 | 0.044 | 0.011 | 0.005 | 130 | 3.23 |
| 5.6 | 0.006 | 0.192 | 0.002 | 0.003 | 0.012 | 0.002 | 0.046 | 0.010 | 0.004 | 124 | 3.24 |
| 5.8 | 0.007 | 0.191 | 0.003 | 0.003 | 0.011 | 0.002 | 0.049 | 0.009 | 0.003 | 126 | 3.46 |
| 6.0 | 0.007 | 0.212 | 0.004 | 0.003 | 0.011 | 0.002 | 0.059 | 0.009 | 0.004 | 136 | 3.89 |
| 6.2 | 0.008 | 0.234 | 0.004 | 0.003 | 0.012 | 0.002 | 0.073 | 0.009 | 0.004 | 147 | 4.34 |
| 6.4 | 0.009 | 0.233 | 0.003 | 0.003 | 0.012 | 0.002 | 0.078 | 0.008 | 0.004 | 152 | 4.65 |
| 6.6 | 0.010 | 0.227 | 0.003 | 0.003 | 0.012 | 0.002 | 0.081 | 0.007 | 0.003 | 155 | 4.9 |
| 6.8 | 0.011 | 0.235 | 0.004 | 0.004 | 0.011 | 0.003 | 0.090 | 0.006 | 0.003 | 158 | 5.13 |
| 7.0 | 0.011 | 0.243 | 0.005 | 0.004 | 0.011 | 0.003 | 0.096 | 0.006 | 0.003 | 153 | 5.07 |
| 7.2 | 0.009 | 0.196 | 0.005 | 0.003 | 0.008 | 0.004 | 0.080 | 0.004 | 0.003 | 131 | 4.4 |
| 7.4 | 0.006 | 0.129 | 0.003 | 0.002 | 0.005 | 0.003 | 0.055 | 0.003 | 0.002 | 95 | 3.25 |
| 7.6 | 0.003 | 0.075 | 0.002 | 0.001 | 0.003 | 0.002 | 0.033 | 0.002 | 0.001 | 58.3 | 2.03 |
| 7.8 | 0.001 | 0.020 | 0.001 | 0.000 | 0.001 | 0.002 | 0.008 | 0.000 | 0.000 | 32.5 | 1.22 |
| 8.0 | 0.003 | 0.012 | 0.001 | 0.000 | 0.000 | 0.008 | 0.002 | 0.000 | 0.000 | 27.2 | 1.19 |
| 8.2 | 0.008 | 0.027 | 0.002 | 0.000 | 0.001 | 0.020 | 0.003 | 0.001 | 0.001 | 38.7 | 1.79 |
| 8.4 | 0.012 | 0.039 | 0.002 | 0.001 | 0.001 | 0.030 | 0.005 | 0.001 | 0.001 | 55 | 2.58 |
| 8.6 | 0.014 | 0.042 | 0.001 | 0.001 | 0.002 | 0.036 | 0.004 | 0.001 | 0.001 | 71.5 | 3.39 |
| 8.8 | 0.019 | 0.054 | 0.002 | 0.001 | 0.003 | 0.051 | 0.005 | 0.002 | 0.001 | 88.7 | 4.27 |
| 9.0 | 0.023 | 0.068 | 0.002 | 0.001 | 0.003 | 0.068 | 0.007 | 0.002 | 0.002 | 96.9 | 4.73 |
| 9.2 | 0.018 | 0.055 | 0.001 | 0.001 | 0.002 | 0.057 | 0.006 | 0.001 | 0.001 | 84.2 | 4.16 |
| 9.4 | 0.009 | 0.027 | 0.000 | 0.000 | 0.001 | 0.030 | 0.003 | 0.001 | 0.001 | 59.8 | 3 |
| 9.6 | 0.005 | 0.018 | 0.000 | 0.000 | 0.001 | 0.021 | 0.002 | 0.000 | 0.000 | 46.4 | 2.38 |
| 9.8 | 0.006 | 0.023 | 0.000 | 0.000 | 0.001 | 0.028 | 0.003 | 0.001 | 0.001 | 55.6 | 2.93 |
| 10.0 | 0.011 | 0.045 | 0.000 | 0.000 | 0.001 | 0.056 | 0.005 | 0.001 | 0.001 | 81.5 | 4.39 |
| 10.2 | 0.014 | 0.065 | 0.000 | 0.001 | 0.001 | 0.087 | 0.006 | 0.002 | 0.001 | 104 | 5.71 |
| 10.4 | 0.012 | 0.062 | 0.000 | 0.001 | 0.001 | 0.087 | 0.005 | 0.002 | 0.001 | 105 | 5.87 |
| 10.6 | 0.007 | 0.047 | 0.000 | 0.001 | 0.001 | 0.069 | 0.004 | 0.001 | 0.001 | 84.7 | 4.83 |
| 10.8 | 0.003 | 0.025 | 0.000 | 0.000 | 0.000 | 0.038 | 0.002 | 0.000 | 0.000 | 59.1 | 3.44 |
| 11.0 | 0.003 | 0.019 | 0.000 | 0.000 | 0.000 | 0.029 | 0.001 | 0.000 | 0.000 | 43.1 | 2.55 |
| 11.2 | 0.003 | 0.021 | 0.000 | 0.000 | 0.000 | 0.033 | 0.001 | 0.000 | 0.000 | 35.5 | 2.12 |
| 11.4 | 0.002 | 0.015 | 0.000 | 0.000 | 0.000 | 0.025 | 0.001 | 0.000 | 0.000 | 25.9 | 1.56 |
| 11.6 | 0.000 | 0.005 | 0.000 | 0.000 | 0.000 | 0.008 | 0.000 | 0.000 | 0.000 | 13.5 | 0.825 |
| 11.8 | 0.000 | 0.001 | 0.000 | 0.000 | 0.000 | 0.001 | 0.000 | 0.000 | 0.000 | 4.62 | 0.285 |
| 18.4 | 0.015 | 0.000 | 0.000 | 0.000 | 0.000 | 0.000 | 0.000 | 0.002 | 0.000 | 116 | 2.12 |
| 18.6 | 0.165 | 0.000 | 0.001 | 0.001 | 0.001 | 0.000 | 0.002 | 0.016 | 0.001 | 318 | 5.87 |
| 18.8 | 0.471 | 0.001 | 0.002 | 0.003 | 0.002 | 0.002 | 0.007 | 0.042 | 0.003 | 534 | 9.93 |
| 19.0 | 0.469 | 0.002 | 0.001 | 0.002 | 0.003 | 0.002 | 0.011 | 0.038 | 0.004 | 597 | 11.2 |
| 19.2 | 0.329 | 0.002 | 0.001 | 0.001 | 0.002 | 0.002 | 0.012 | 0.022 | 0.004 | 525 | 10.1 |
| 19.4 | 0.316 | 0.002 | 0.001 | 0.001 | 0.002 | 0.003 | 0.017 | 0.015 | 0.005 | 457 | 9.11 |
| 19.6 | 0.317 | 0.002 | 0.001 | 0.001 | 0.002 | 0.003 | 0.022 | 0.011 | 0.006 | 441 | 9.06 |
| 19.8 | 0.332 | 0.003 | 0.001 | 0.001 | 0.001 | 0.002 | 0.029 | 0.007 | 0.006 | 467 | 9.88 |
| 20.0 | 0.454 | 0.004 | 0.001 | 0.002 | 0.002 | 0.003 | 0.046 | 0.006 | 0.009 | 492 | 10.6 |
| 20.2 | 0.388 | 0.004 | 0.001 | 0.001 | 0.001 | 0.006 | 0.040 | 0.004 | 0.007 | 439 | 9.69 |
| 20.4 | 0.212 | 0.003 | 0.001 | 0.001 | 0.001 | 0.009 | 0.021 | 0.002 | 0.003 | 328 | 7.49 |
| 20.6 | 0.159 | 0.003 | 0.000 | 0.001 | 0.001 | 0.016 | 0.012 | 0.002 | 0.002 | 247 | 5.93 |
| 20.8 | 0.162 | 0.003 | 0.000 | 0.001 | 0.001 | 0.021 | 0.011 | 0.002 | 0.002 | 213 | 5.38 |
| 21.0 | 0.134 | 0.003 | 0.000 | 0.000 | 0.001 | 0.022 | 0.007 | 0.002 | 0.001 | 198 | 5.21 |
| 21.2 | 0.132 | 0.003 | 0.000 | 0.001 | 0.000 | 0.028 | 0.005 | 0.002 | 0.001 | 197 | 5.37 |
| 21.4 | 0.156 | 0.004 | 0.000 | 0.001 | 0.000 | 0.036 | 0.005 | 0.002 | 0.001 | 201 | 5.64 |
| 21.6 | 0.143 | 0.003 | 0.001 | 0.001 | 0.000 | 0.036 | 0.003 | 0.001 | 0.001 | 186 | 5.31 |
| 21.8 | 0.108 | 0.002 | 0.001 | 0.000 | 0.000 | 0.029 | 0.002 | 0.001 | 0.000 | 144 | 4.17 |
| 22.0 | 0.058 | 0.001 | 0.000 | 0.000 | 0.000 | 0.016 | 0.001 | 0.000 | 0.000 | 88.3 | 2.58 |
| 22.2 | 0.017 | 0.000 | 0.000 | 0.000 | 0.000 | 0.005 | 0.000 | 0.000 | 0.000 | 40.1 | 1.18 |
| 22.4 | 0.002 | 0.000 | 0.000 | 0.000 | 0.000 | 0.001 | 0.000 | 0.000 | 0.000 | 12.5 | 0.372 |
| 30.0 | 0.000 | 0.000 | 0.000 | 0.000 | 0.000 | 0.000 | 0.000 | 0.001 | 0.000 | 325 | 4.48 |
| 30.2 | 0.000 | 0.000 | 0.000 | 0.000 | 0.000 | 0.000 | 0.000 | 0.056 | 0.000 | 1710 | 23.5 |
| 30.4 | 0.000 | 0.000 | 0.000 | 0.000 | 0.000 | 0.000 | 0.000 | 0.781 | 0.000 | 5330 | 73.4 |
| 30.6 | 0.003 | 0.002 | 0.000 | 0.000 | 0.000 | 0.000 | 0.000 | 2.893 | 0.000 | 10200 | 140 |
| 30.8 | 0.013 | 0.007 | 0.000 | 0.000 | 0.000 | 0.000 | 0.000 | 3.869 | 0.000 | 12200 | 168 |
| 31.0 | 0.025 | 0.008 | 0.000 | 0.000 | 0.000 | 0.000 | 0.000 | 2.430 | 0.000 | 9540 | 132 |
| 31.2 | 0.013 | 0.003 | 0.000 | 0.000 | 0.000 | 0.000 | 0.000 | 0.797 | 0.000 | 4920 | 67.9 |
| 31.4 | 0.001 | 0.000 | 0.000 | 0.000 | 0.000 | 0.000 | 0.000 | 0.074 | 0.000 | 1640 | 22.7 |
| 31.6 | 0.000 | 0.000 | 0.000 | 0.000 | 0.000 | 0.000 | 0.000 | 0.001 | 0.000 | 338 | 4.67 |

The peaks at 1.5 keV are below. A peak's place in LAK is the energy that has the same share of the electrons above it.

| Phase | Binding energy (eV) | In LAK (eV) | Height (b/eV per atom) | Made of |
| --- | --- | --- | --- | --- |
| MnSb2O6 | 0.4 ± <0.1 | 0.4 | 71.2 | Mn d 64%, Sb d 14% |
| MnSb2O6 | 3.4 ± <0.1 | 3.4 | 257 | Sb d 66%, O p 19% |
| MnSb2O6 | 6.8 ± <0.1 | 6.8 | 158 | Sb p 57%, Sb d 17%, O p 12% |
| MnSb2O6 | 9.0 ± 0.1 | 8.9 | 96.9 | Sb s 58%, O s 22% |
| MnSb2O6 | 10.3 ± 0.1 | 10.2 | 108 | Sb s 72%, O s 12% |
| MnSb2O6 | 19.0 ± 0.5 | 19.5 | 597 | O s 75%, Sb d 23% |
| MnSb2O6 | 20.0 ± 0.5 | 20.5 | 492 | O s 86% |
| MnSb2O6 | 30.8 ± 0.3 | 31.1 | 12200 | Sb d 100% |

### Mn3V2O8, a competing phase

In r²SCAN+U, on a 5×5×4 mesh, the highest filled level is at 5.4106 eV. The settings and the last cycles are below, and then, as a sample of VASP's projections, those of the highest filled band of spin up at the first k-point. The atoms are 16 O, 4 V, 6 Mn, in that order.

```
ENCUT = 500
ISMEAR = 0
SIGMA = 0.03
ISPIN = 2
LDAU = True
LDAUL = -1 2 2
LDAUU = 0.0 2.2 1.7
METAGGA = R2SCAN
LORBIT = 1
RWIGS = 0.85 1.45 1.39

       N       E                     dE             d eps       ncg     rms          rms(c)
DAV:  21    -0.309823979735E+03    0.47128E-04   -0.60465E-05 16520   0.750E-02    0.151E-02
DAV:  22    -0.309823964972E+03    0.14763E-04   -0.21328E-05 14048   0.712E-02
   1 F= -.30982396E+03 E0= -.30982396E+03  d E =-.138569E-34  mag=    30.0000

band   134 # energy    5.41063314 # occ.  1.00000000
ion      s     py     pz     px    dxy    dyz    dz2    dxz  x2-y2  fy3x2   fxyz   fyz2    fz3   fxz2   fzx2    fx3    tot
    1  0.000  0.009  0.021  0.001  0.000  0.000  0.000  0.000  0.000  0.000  0.000  0.000  0.000  0.000  0.000  0.000  0.031
    2  0.000  0.009  0.021  0.001  0.000  0.000  0.000  0.000  0.000  0.000  0.000  0.000  0.000  0.000  0.000  0.000  0.031
    3  0.000  0.009  0.021  0.001  0.000  0.000  0.000  0.000  0.000  0.000  0.000  0.000  0.000  0.000  0.000  0.000  0.031
    4  0.000  0.009  0.021  0.001  0.000  0.000  0.000  0.000  0.000  0.000  0.000  0.000  0.000  0.000  0.000  0.000  0.031
    5  0.000  0.009  0.021  0.001  0.000  0.000  0.000  0.000  0.000  0.000  0.000  0.000  0.000  0.000  0.000  0.000  0.031
    6  0.000  0.009  0.021  0.001  0.000  0.000  0.000  0.000  0.000  0.000  0.000  0.000  0.000  0.000  0.000  0.000  0.031
    7  0.000  0.009  0.021  0.001  0.000  0.000  0.000  0.000  0.000  0.000  0.000  0.000  0.000  0.000  0.000  0.000  0.031
    8  0.000  0.009  0.021  0.001  0.000  0.000  0.000  0.000  0.000  0.000  0.000  0.000  0.000  0.000  0.000  0.000  0.031
    9  0.000  0.000  0.000  0.017  0.000  0.000  0.000  0.000  0.000  0.000  0.000  0.000  0.000  0.000  0.000  0.000  0.017
   10  0.000  0.000  0.000  0.017  0.000  0.000  0.000  0.000  0.000  0.000  0.000  0.000  0.000  0.000  0.000  0.000  0.017
   11  0.000  0.000  0.000  0.007  0.000  0.000  0.000  0.000  0.000  0.000  0.000  0.000  0.000  0.000  0.000  0.000  0.007
   12  0.000  0.000  0.000  0.007  0.000  0.000  0.000  0.000  0.000  0.000  0.000  0.000  0.000  0.000  0.000  0.000  0.007
   13  0.000  0.000  0.000  0.007  0.000  0.000  0.000  0.000  0.000  0.000  0.000  0.000  0.000  0.000  0.000  0.000  0.007
   14  0.000  0.000  0.000  0.017  0.000  0.000  0.000  0.000  0.000  0.000  0.000  0.000  0.000  0.000  0.000  0.000  0.017
   15  0.000  0.000  0.000  0.017  0.000  0.000  0.000  0.000  0.000  0.000  0.000  0.000  0.000  0.000  0.000  0.000  0.017
   16  0.000  0.000  0.000  0.007  0.000  0.000  0.000  0.000  0.000  0.000  0.000  0.000  0.000  0.000  0.000  0.000  0.007
   17  0.000  0.000  0.000  0.003  0.001  0.000  0.000  0.000  0.000  0.000  0.003  0.000  0.000  0.001  0.000  0.001  0.009
   18  0.000  0.000  0.000  0.003  0.001  0.000  0.000  0.000  0.000  0.000  0.003  0.000  0.000  0.001  0.000  0.001  0.009
   19  0.000  0.000  0.000  0.003  0.001  0.000  0.000  0.000  0.000  0.000  0.003  0.000  0.000  0.001  0.000  0.001  0.009
   20  0.000  0.000  0.000  0.003  0.001  0.000  0.000  0.000  0.000  0.000  0.003  0.000  0.000  0.001  0.000  0.001  0.009
   21  0.000  0.000  0.000  0.000  0.000  0.000  0.112  0.003  0.004  0.000  0.000  0.000  0.000  0.000  0.000  0.000  0.120
   22  0.000  0.000  0.000  0.000  0.000  0.000  0.112  0.003  0.004  0.000  0.000  0.000  0.000  0.000  0.000  0.000  0.120
   23  0.000  0.000  0.000  0.000  0.000  0.000  0.112  0.003  0.004  0.000  0.000  0.000  0.000  0.000  0.000  0.000  0.120
   24  0.000  0.000  0.000  0.000  0.000  0.000  0.112  0.003  0.004  0.000  0.000  0.000  0.000  0.000  0.000  0.000  0.120
   25 -0.000  0.000  0.000  0.000  0.024  0.000  0.000  0.002  0.000  0.000  0.000  0.000  0.000  0.000  0.000  0.000  0.026
   26  0.000  0.000  0.000  0.000  0.024  0.000  0.000  0.002  0.000  0.000  0.000  0.000  0.000  0.000  0.000  0.000  0.026
tot    0.002  0.070  0.167  0.118  0.053  0.000  0.451  0.017  0.017  0.000  0.011  0.000  0.000  0.006  0.000  0.003  0.914
```

In LAK+U, on a 5×5×4 mesh, the highest filled level is at 5.5576 eV. The settings and the last cycles are below, and then, as a sample of VASP's projections, those of the highest filled band of spin up at the first k-point. The atoms are 16 O, 4 V, 6 Mn, in that order.

```
ENCUT = 500
ISMEAR = 0
SIGMA = 0.03
ISPIN = 2
LDAU = True
LDAUL = -1 2 2
LDAUU = 0.0 2.2 1.7
METAGGA = LAK
LORBIT = 1
RWIGS = 0.85 1.45 1.39

       N       E                     dE             d eps       ncg     rms          rms(c)
DAV:  20    -0.145657724644E+03    0.75170E-04   -0.50353E-05 15880   0.956E-02    0.111E-02
DAV:  21    -0.145657715751E+03    0.88927E-05   -0.38274E-05 14784   0.101E-01
   1 F= -.14565772E+03 E0= -.14565772E+03  d E =-.384953E-67  mag=    30.0000

band   134 # energy    5.55764612 # occ.  1.00000000
ion      s     py     pz     px    dxy    dyz    dz2    dxz  x2-y2  fy3x2   fxyz   fyz2    fz3   fxz2   fzx2    fx3    tot
    1  0.000  0.008  0.021  0.001  0.000  0.000  0.000  0.000  0.000  0.000  0.000  0.000  0.000  0.000  0.000  0.000  0.031
    2  0.000  0.008  0.021  0.001  0.000  0.000  0.000  0.000  0.000  0.000  0.000  0.000  0.000  0.000  0.000  0.000  0.031
    3  0.000  0.008  0.021  0.001  0.000  0.000  0.000  0.000  0.000  0.000  0.000  0.000  0.000  0.000  0.000  0.000  0.031
    4  0.000  0.008  0.021  0.001  0.000  0.000  0.000  0.000  0.000  0.000  0.000  0.000  0.000  0.000  0.000  0.000  0.031
    5  0.000  0.008  0.021  0.001  0.000  0.000  0.000  0.000  0.000  0.000  0.000  0.000  0.000  0.000  0.000  0.000  0.031
    6  0.000  0.008  0.021  0.001  0.000  0.000  0.000  0.000  0.000  0.000  0.000  0.000  0.000  0.000  0.000  0.000  0.031
    7  0.000  0.008  0.021  0.001  0.000  0.000  0.000  0.000  0.000  0.000  0.000  0.000  0.000  0.000  0.000  0.000  0.031
    8  0.000  0.008  0.021  0.001  0.000  0.000  0.000  0.000  0.000  0.000  0.000  0.000  0.000  0.000  0.000  0.000  0.031
    9  0.000  0.000  0.000  0.017  0.000  0.000  0.000  0.000  0.000  0.000  0.000  0.000  0.000  0.000  0.000  0.000  0.017
   10  0.000  0.000  0.000  0.017  0.000  0.000  0.000  0.000  0.000  0.000  0.000  0.000  0.000  0.000  0.000  0.000  0.017
   11  0.000  0.000  0.000  0.007  0.000  0.000  0.000  0.000  0.000  0.000  0.000  0.000  0.000  0.000  0.000  0.000  0.007
   12  0.000  0.000  0.000  0.007  0.000  0.000  0.000  0.000  0.000  0.000  0.000  0.000  0.000  0.000  0.000  0.000  0.007
   13  0.000  0.000  0.000  0.007  0.000  0.000  0.000  0.000  0.000  0.000  0.000  0.000  0.000  0.000  0.000  0.000  0.007
   14  0.000  0.000  0.000  0.017  0.000  0.000  0.000  0.000  0.000  0.000  0.000  0.000  0.000  0.000  0.000  0.000  0.017
   15  0.000  0.000  0.000  0.017  0.000  0.000  0.000  0.000  0.000  0.000  0.000  0.000  0.000  0.000  0.000  0.000  0.017
   16  0.000  0.000  0.000  0.007  0.000  0.000  0.000  0.000  0.000  0.000  0.000  0.000  0.000  0.000  0.000  0.000  0.007
   17  0.000  0.000  0.000  0.003  0.001  0.000  0.000  0.000  0.000  0.000  0.003  0.000  0.000  0.001  0.000  0.001  0.009
   18  0.000  0.000  0.000  0.003  0.001  0.000  0.000  0.000  0.000  0.000  0.003  0.000  0.000  0.001  0.000  0.001  0.009
   19  0.000  0.000  0.000  0.003  0.001  0.000  0.000  0.000  0.000  0.000  0.003  0.000  0.000  0.001  0.000  0.001  0.009
   20  0.000  0.000  0.000  0.003  0.001  0.000  0.000  0.000  0.000  0.000  0.003  0.000  0.000  0.001  0.000  0.001  0.009
   21  0.000  0.000  0.000  0.000  0.000  0.000  0.113  0.003  0.004  0.000  0.000  0.000  0.000  0.000  0.000  0.000  0.121
   22  0.000  0.000  0.000  0.000  0.000  0.000  0.113  0.003  0.004  0.000  0.000  0.000  0.000  0.000  0.000  0.000  0.121
   23  0.000  0.000  0.000  0.000  0.000  0.000  0.113  0.003  0.004  0.000  0.000  0.000  0.000  0.000  0.000  0.000  0.121
   24  0.000  0.000  0.000  0.000  0.000  0.000  0.113  0.003  0.004  0.000  0.000  0.000  0.000  0.000  0.000  0.000  0.121
   25  0.000  0.000  0.000  0.000  0.024  0.000  0.000  0.002  0.000  0.000  0.000  0.000  0.000  0.000  0.000  0.000  0.026
   26  0.000  0.000  0.000  0.000  0.024  0.000  0.000  0.002  0.000  0.000  0.000  0.000  0.000  0.000  0.000  0.000  0.026
tot    0.002  0.067  0.166  0.118  0.053  0.000  0.454  0.017  0.017  0.000  0.011  0.000  0.000  0.006  0.000  0.003  0.914
```

The filled states of r²SCAN+U, per eV and atom, summed from VASP's projections with a Gaussian of standard deviation 0.15 eV, and the two spectra in barns per eV and atom, are below. Rows with next to no filled states are left out.

| Binding energy (eV) | O s | O p | V s | V p | V d | V f | Mn s | Mn p | Mn d | Mn f | At 1.5 keV | At 6 keV |
| --- | --- | --- | --- | --- | --- | --- | --- | --- | --- | --- | --- | --- |
| -0.2 | 0.000 | 0.002 | 0.000 | 0.000 | 0.000 | 0.000 | 0.000 | 0.000 | 0.004 | 0.000 | 6.55 | 0.0335 |
| 0.0 | 0.000 | 0.019 | 0.000 | 0.001 | 0.002 | 0.001 | 0.000 | 0.000 | 0.032 | 0.000 | 21.5 | 0.116 |
| 0.2 | 0.001 | 0.064 | 0.001 | 0.003 | 0.010 | 0.003 | 0.000 | 0.000 | 0.117 | 0.000 | 48.6 | 0.277 |
| 0.4 | 0.004 | 0.113 | 0.002 | 0.006 | 0.024 | 0.005 | 0.000 | 0.001 | 0.234 | 0.001 | 78.7 | 0.471 |
| 0.6 | 0.007 | 0.113 | 0.003 | 0.006 | 0.037 | 0.004 | 0.000 | 0.002 | 0.277 | 0.001 | 97 | 0.604 |
| 0.8 | 0.008 | 0.089 | 0.003 | 0.005 | 0.045 | 0.003 | 0.001 | 0.002 | 0.264 | 0.001 | 97.3 | 0.62 |
| 1.0 | 0.007 | 0.067 | 0.002 | 0.004 | 0.051 | 0.002 | 0.001 | 0.002 | 0.232 | 0.000 | 81.1 | 0.515 |
| 1.2 | 0.004 | 0.034 | 0.001 | 0.002 | 0.035 | 0.001 | 0.000 | 0.001 | 0.132 | 0.000 | 54.1 | 0.334 |
| 1.4 | 0.001 | 0.010 | 0.000 | 0.000 | 0.007 | 0.000 | 0.000 | 0.000 | 0.033 | 0.000 | 34.9 | 0.2 |
| 1.6 | 0.000 | 0.028 | 0.000 | 0.001 | 0.003 | 0.001 | 0.000 | 0.001 | 0.071 | 0.000 | 44.8 | 0.235 |
| 1.8 | 0.001 | 0.079 | 0.001 | 0.003 | 0.010 | 0.003 | 0.001 | 0.001 | 0.234 | 0.001 | 83.6 | 0.43 |
| 2.0 | 0.001 | 0.113 | 0.002 | 0.005 | 0.022 | 0.004 | 0.002 | 0.002 | 0.423 | 0.001 | 130 | 0.661 |
| 2.2 | 0.001 | 0.122 | 0.002 | 0.006 | 0.032 | 0.004 | 0.002 | 0.003 | 0.545 | 0.001 | 161 | 0.816 |
| 2.4 | 0.001 | 0.189 | 0.002 | 0.008 | 0.037 | 0.006 | 0.002 | 0.003 | 0.502 | 0.002 | 167 | 0.872 |
| 2.6 | 0.001 | 0.326 | 0.002 | 0.012 | 0.042 | 0.010 | 0.002 | 0.004 | 0.412 | 0.003 | 153 | 0.85 |
| 2.8 | 0.001 | 0.369 | 0.002 | 0.011 | 0.037 | 0.013 | 0.002 | 0.006 | 0.252 | 0.004 | 126 | 0.78 |
| 3.0 | 0.001 | 0.434 | 0.002 | 0.011 | 0.032 | 0.016 | 0.002 | 0.009 | 0.128 | 0.006 | 104 | 0.727 |
| 3.2 | 0.001 | 0.482 | 0.002 | 0.012 | 0.029 | 0.018 | 0.003 | 0.012 | 0.099 | 0.007 | 93.9 | 0.734 |
| 3.4 | 0.001 | 0.476 | 0.002 | 0.012 | 0.028 | 0.018 | 0.003 | 0.014 | 0.100 | 0.006 | 92.8 | 0.785 |
| 3.6 | 0.002 | 0.450 | 0.002 | 0.015 | 0.030 | 0.015 | 0.005 | 0.016 | 0.106 | 0.006 | 93 | 0.842 |
| 3.8 | 0.002 | 0.403 | 0.003 | 0.019 | 0.034 | 0.011 | 0.005 | 0.014 | 0.100 | 0.005 | 90.6 | 0.874 |
| 4.0 | 0.002 | 0.339 | 0.003 | 0.019 | 0.037 | 0.008 | 0.005 | 0.011 | 0.085 | 0.005 | 87.5 | 0.905 |
| 4.2 | 0.002 | 0.321 | 0.006 | 0.020 | 0.043 | 0.007 | 0.005 | 0.011 | 0.082 | 0.004 | 90.7 | 1.01 |
| 4.4 | 0.003 | 0.385 | 0.011 | 0.026 | 0.061 | 0.008 | 0.005 | 0.014 | 0.088 | 0.006 | 102 | 1.23 |
| 4.6 | 0.003 | 0.443 | 0.017 | 0.032 | 0.084 | 0.009 | 0.004 | 0.017 | 0.084 | 0.007 | 117 | 1.52 |
| 4.8 | 0.003 | 0.487 | 0.025 | 0.033 | 0.109 | 0.011 | 0.004 | 0.019 | 0.086 | 0.007 | 130 | 1.75 |
| 5.0 | 0.003 | 0.495 | 0.028 | 0.030 | 0.133 | 0.012 | 0.004 | 0.019 | 0.092 | 0.006 | 139 | 1.88 |
| 5.2 | 0.002 | 0.499 | 0.026 | 0.027 | 0.152 | 0.013 | 0.005 | 0.019 | 0.104 | 0.004 | 145 | 1.9 |
| 5.4 | 0.002 | 0.523 | 0.024 | 0.027 | 0.165 | 0.013 | 0.007 | 0.021 | 0.131 | 0.004 | 151 | 1.91 |
| 5.6 | 0.002 | 0.506 | 0.021 | 0.024 | 0.162 | 0.011 | 0.008 | 0.025 | 0.132 | 0.003 | 153 | 1.92 |
| 5.8 | 0.001 | 0.486 | 0.019 | 0.021 | 0.165 | 0.011 | 0.011 | 0.028 | 0.122 | 0.002 | 156 | 2.03 |
| 6.0 | 0.001 | 0.518 | 0.019 | 0.022 | 0.194 | 0.012 | 0.019 | 0.029 | 0.134 | 0.002 | 162 | 2.26 |
| 6.2 | 0.001 | 0.521 | 0.020 | 0.021 | 0.208 | 0.013 | 0.029 | 0.026 | 0.135 | 0.002 | 160 | 2.46 |
| 6.4 | 0.002 | 0.407 | 0.019 | 0.016 | 0.164 | 0.011 | 0.036 | 0.018 | 0.092 | 0.001 | 137 | 2.38 |
| 6.6 | 0.001 | 0.254 | 0.010 | 0.011 | 0.099 | 0.007 | 0.034 | 0.009 | 0.050 | 0.000 | 100 | 1.97 |
| 6.8 | 0.001 | 0.139 | 0.005 | 0.008 | 0.055 | 0.004 | 0.025 | 0.004 | 0.027 | 0.000 | 65.5 | 1.42 |
| 7.0 | 0.001 | 0.087 | 0.005 | 0.005 | 0.037 | 0.003 | 0.018 | 0.002 | 0.019 | 0.000 | 38.9 | 0.906 |
| 7.2 | 0.000 | 0.026 | 0.002 | 0.002 | 0.011 | 0.001 | 0.006 | 0.000 | 0.006 | 0.000 | 18.7 | 0.45 |
| 7.4 | 0.000 | 0.002 | 0.000 | 0.000 | 0.001 | 0.000 | 0.000 | 0.000 | 0.001 | 0.000 | 6.08 | 0.149 |
| 18.6 | 0.002 | 0.000 | 0.000 | 0.000 | 0.000 | 0.000 | 0.000 | 0.000 | 0.000 | 0.000 | 49.5 | 0.954 |
| 18.8 | 0.051 | 0.000 | 0.000 | 0.004 | 0.005 | 0.001 | 0.000 | 0.001 | 0.001 | 0.000 | 214 | 4.12 |
| 19.0 | 0.397 | 0.001 | 0.003 | 0.030 | 0.036 | 0.007 | 0.001 | 0.006 | 0.006 | 0.002 | 565 | 10.9 |
| 19.2 | 1.006 | 0.001 | 0.011 | 0.072 | 0.087 | 0.019 | 0.003 | 0.015 | 0.018 | 0.004 | 958 | 18.6 |
| 19.4 | 1.135 | 0.001 | 0.017 | 0.077 | 0.090 | 0.022 | 0.006 | 0.019 | 0.021 | 0.005 | 1100 | 21.7 |
| 19.6 | 0.820 | 0.001 | 0.029 | 0.043 | 0.049 | 0.021 | 0.008 | 0.015 | 0.013 | 0.004 | 943 | 18.8 |
| 19.8 | 0.515 | 0.001 | 0.033 | 0.018 | 0.019 | 0.017 | 0.008 | 0.009 | 0.006 | 0.003 | 658 | 13.4 |
| 20.0 | 0.295 | 0.000 | 0.025 | 0.007 | 0.007 | 0.011 | 0.008 | 0.004 | 0.002 | 0.001 | 407 | 8.49 |
| 20.2 | 0.170 | 0.000 | 0.017 | 0.003 | 0.003 | 0.007 | 0.007 | 0.002 | 0.001 | 0.000 | 230 | 4.89 |
| 20.4 | 0.068 | 0.000 | 0.007 | 0.001 | 0.001 | 0.003 | 0.003 | 0.000 | 0.000 | 0.000 | 111 | 2.39 |
| 20.6 | 0.012 | 0.000 | 0.001 | 0.000 | 0.000 | 0.001 | 0.001 | 0.000 | 0.000 | 0.000 | 40.1 | 0.878 |
| 20.8 | 0.001 | 0.000 | 0.000 | 0.000 | 0.000 | 0.000 | 0.000 | 0.000 | 0.000 | 0.000 | 9.85 | 0.217 |

The peaks at 1.5 keV are below. A peak's place in LAK is the energy that has the same share of the electrons above it.

| Phase | Binding energy (eV) | In LAK (eV) | Height (b/eV per atom) | Made of |
| --- | --- | --- | --- | --- |
| Mn3V2O8 | 0.7 ± <0.1 | 0.7 | 99.3 | Mn d 73% |
| Mn3V2O8 | 2.4 ± <0.1 | 2.4 | 167 | Mn d 80%, O p 10% |
| Mn3V2O8 | 6.1 ± <0.1 | 6.1 | 163 | O p 25%, Mn d 22%, V d 17%, Mn s 11% |
| Mn3V2O8 | 19.4 ± 0.5 | 19.9 | 1100 | O s 93% |

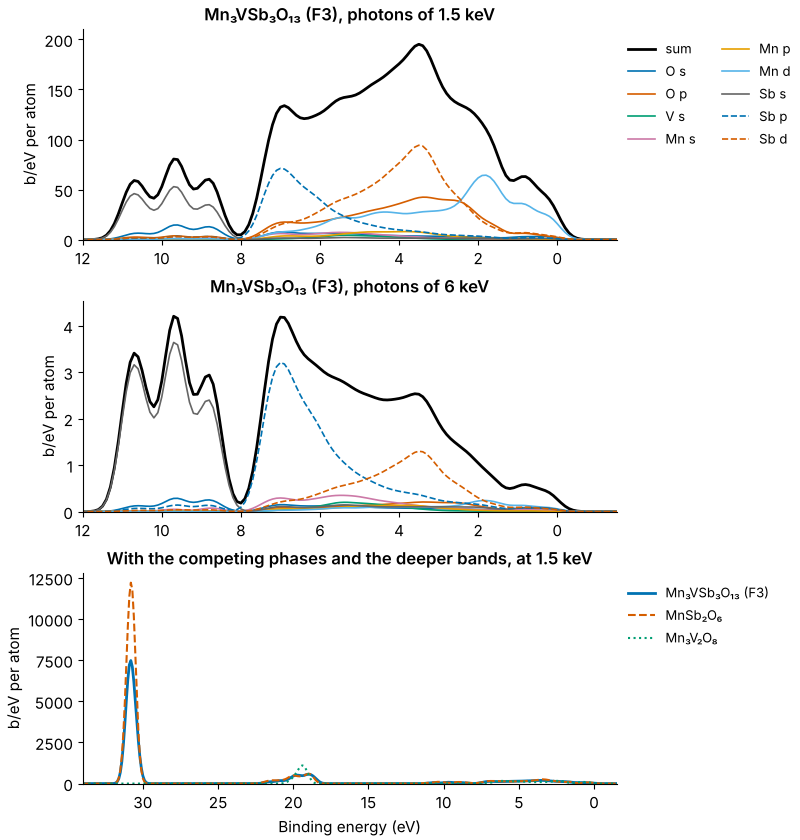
The valence photoemission of Mn3VSb3O13 (F3) in r²SCAN+U without spin–orbit coupling, by orbital at two photon energies, and beside its competing phases. Each crystal's energies are counted from its own valence top, or Fermi level if it has no gap, and lines are drawn 0.6 eV wide. The first two panels are scaled to the upper band, so a deeper peak may run off them.


Each is the whole time from the start to the converged result. Like runs can differ several times over from one machine to another.

```
```

Further known sources of error: a numerical error that none of the above covers.

